# Simulated properties of Mn2NiHgO6, polymorph S5 (part 1 of 2)

The nominal charges in Mn2NiHgO6 are Mn +4, Ni +2, Hg +2 and O -2. A structure search gave the polymorphs and their orderings their names. “The learned potential” is the interatomic potential of that search. PET-MAD and PET-OMat are open learned potentials, and are named wherever they're used. Our DFT code, like VASP, is a plane-wave DFT code. r²SCAN+EpsX is a hybrid whose share of exact exchange is set by the crystal's calculated ε∞. These logs supplement a report on the compound, whose other calculations supply the inputs that aren't derived here.

S5, an ordered state, as relaxed in r²SCAN+rVV10 with no U, in fractional coordinates:
P-1; a 5.763, b 6.424, c 7.607, α 108.4, β 100.4, γ 102.8
Mn 2i 0.930 0.000 0.666
Mn 2i 0.255 0.007 0.997
Ni 2i 0.583 0.988 0.327
Hg 1h 0.500 0.500 0.500
Hg 1c 0.000 0.500 0.000
O 2i 0.401 0.174 0.485
O 2i 0.929 0.170 0.506
O 2i 0.421 0.830 0.849
O 2i 0.921 0.832 0.837
O 2i 0.237 0.179 0.842
O 2i 0.770 0.177 0.840
Mn has 6 O at 1.85–1.96 Å; Ni has 6 O at 2.00–2.04 Å; Hg has 2 O at 2.00–2.04 Å.
By those neighbours, the Mn polyhedra share edges with one another and form sheets; the Ni polyhedra share edges with one another and form isolated groups; no two Hg share an anion. All the bonds between cations and anions together form a three-dimensional network.

A calculation below may use another cell or other axes, or relax the structure again.

## Magnetism of Mn2NiHgO6, polymorph S5

These runs look for the magnetic ground state. They fix a Hubbard U, try several fillings of the open shells, and go on to compare spin orders where there are any to compare.

Starting structure, polymorph S5, as r²SCAN+rVV10 relaxed it
atoms  volume (Å³ an atom)
20     12.547

Our DFT code, linear response in r²SCAN+U, polymorph S5, in a first state, with U in = Mn 4.0 eV, Ni 4.0 eV, cell repeated 2×2×1
Crystal: 80 atoms, lattice volume = 1003.775 Å³
Mn (atom 12 and its equivalents): n₀ = 4.9390, χ₀ = -0.2903 eV⁻¹, χ = -0.1088 eV⁻¹, U = 5.742 eV
Mn (atom 13 and its equivalents): n₀ = 4.9395, χ₀ = -0.2920 eV⁻¹, χ = -0.1089 eV⁻¹, U = 5.755 eV
Ni (atom 16 and its equivalents): n₀ = 8.2363, χ₀ = -0.0707 eV⁻¹, χ = -0.0516 eV⁻¹, U = 5.224 eV

Our DFT code, linear response in r²SCAN+U, polymorph S5, in the lowest state of the search below, with U in = Mn 5.75 eV, Ni 5.22 eV, cell repeated 2×2×1
Crystal: 80 atoms, lattice volume = 1003.775 Å³
Mn (atom 12 and its equivalents): n₀ = 4.9140, χ₀ = -0.2595 eV⁻¹, χ = -0.1030 eV⁻¹, U = 5.857 eV
Mn (atom 13 and its equivalents): n₀ = 4.9154, χ₀ = -0.2600 eV⁻¹, χ = -0.1028 eV⁻¹, U = 5.883 eV
Ni (atom 16 and its equivalents): n₀ = 8.2154, χ₀ = -0.0603 eV⁻¹, χ = -0.0461 eV⁻¹, U = 5.113 eV

U by element, polymorph S5. The U used comes from the state before the last search, as the mean over that element's sites, and the last column is how far it moves when recalculated in that search's lowest state
element  U used (eV)  from             change (eV)
Mn       5.75         linear response  0.12
Ni       5.22         linear response  -0.11

Occupation-matrix control in r²SCAN+U, polymorph S5, Mn with 3 electrons: 12 of 12 starts converged, and the lowest 10 end within 1 meV an ion of each other
above lowest (eV an ion)  gap (eV)  moments (μB)
0.0000                    1.13      O |m| 0.00 to 0.19 Mn |m| 2.96 to 2.99 Ni +1.71,+1.71

Occupation-matrix control in r²SCAN+U, polymorph S5, Ni with 8 electrons: 12 of 12 starts converged (the shell has 10 high-spin fillings), and the lowest 10 are listed
start                               above lowest (eV an ion)  gap (eV)  moments (μB)
↑ z2 xz yz x2-y2 xy, ↓ xz yz xy     0.0000                    1.13      O |m| 0.00 to 0.19 Mn |m| 2.96 to 2.99 Ni +1.71,+1.71
↑ z2 xz yz x2-y2 xy, ↓ z2 xz yz     0.0000                    1.13      O |m| 0.00 to 0.19 Mn |m| 2.96 to 2.99 Ni +1.71,+1.71
↑ z2 xz yz xy, ↓ z2 xz yz xy        0.9170                    1.17      O |m| 0.06 to 0.23 Mn |m| 2.96 to 3.00 Ni +0.02,+0.02
↑ z2 xz yz x2-y2 xy, ↓ xz yz x2-y2  1.0505                    1.13      O |m| 0.01 to 0.19 Mn |m| 2.96 to 2.99 Ni +1.75,+1.75
↑ z2 xz yz x2-y2 xy, ↓ z2 xz xy     1.1073                    0.80      O |m| 0.01 to 0.19 Mn |m| 2.96 to 2.99 Ni +1.75,+1.75
↑ z2 xz yz x2-y2 xy, ↓ xz x2-y2 xy  1.1074                    0.80      O |m| 0.01 to 0.19 Mn |m| 2.96 to 2.99 Ni +1.75,+1.75
↑ z2 xz yz x2-y2 xy, ↓ yz x2-y2 xy  1.1404                    0.88      O |m| 0.03 to 0.19 Mn |m| 2.95 to 2.99 Ni +1.75,+1.75
↑ z2 xz yz x2-y2 xy, ↓ z2 yz xy     1.1404                    0.88      O |m| 0.03 to 0.19 Mn |m| 2.95 to 2.99 Ni +1.75,+1.75
↑ xz yz x2-y2 xy, ↓ xz yz x2-y2 xy  2.4876                    0.14      O |m| 0.08 to 0.22 Mn |m| 2.99 to 3.03 Ni -0.01,-0.01
↑ z2 xz yz x2-y2 xy, ↓ z2 x2-y2 xy  2.8268                    0.92      O |m| 0.04 to 0.19 Mn |m| 2.95 to 2.98 Ni +1.79,+1.79

U-ramping in r²SCAN+U, polymorph S5
share of U  E (eV)        gap (eV)
0           -61784.29583  1.158
0.1         -61782.56803  1.254
0.2         -61780.87506  1.273
0.4         -61777.5896   1.291
0.6         -61774.43784  1.273
0.8         -61771.42676  1.217
1           -61768.56969  1.131

The routes to the ground state at that U, polymorph S5. Each is named for its start, which the run is free to leave. The fillings tried have the nominal charge's count of electrons, or one within an electron of it. Where none of them beat the state that the search began with, an element's lowest filling is that state's
route                          E (eV)        gap (eV)  moments (μB)
lowest of all                  -61768.63123  1.428     O |m| 0.11 to 0.24 Mn +2.96,+2.99,+2.96,+2.99 Ni -1.71,-1.71
each element's lowest filling  -61768.56969  1.13      O |m| 0.00 to 0.19 Mn +2.96,+2.99,+2.96,+2.99 Ni +1.71,+1.71
Our code's search              -61768.63123  1.428     O |m| 0.11 to 0.24 Mn +2.96,+2.99,+2.96,+2.99 Ni -1.71,-1.71
U-ramping                      -61768.56969  1.131     O |m| 0.00 to 0.19 Mn +2.96,+2.99,+2.96,+2.99 Ni +1.71,+1.71

Unlike fillings after relaxation of the cell and atoms in r²SCAN+U+D4, polymorph S5. The spin orders are calculated on filling 1
state      atoms  volume (Å³ an atom)  space group  E (eV)        gap (eV)  moments (μB)
filling 1  20     13.17                P-1          -61770.61493  0.895     O |m| 0.02 to 0.25 Mn +3.17,+3.21,+3.17,+3.21 Ni +1.73,+1.73
filling 2  20     13.15                P-1          -61768.76308  0.944     O |m| 0.09 to 0.32 Mn +3.17,+3.22,+3.17,+3.22 Ni +0.01,+0.01

The same in HSE06+D4, polymorph S5
state      E (eV)        gap (eV)  moments (μB)
filling 1  -61707.34214  2.25      Mn +2.76,+2.78,+2.76,+2.78 Ni +1.70,+1.70
filling 2  -61705.98515  2.078     O |m| 0.00 to 0.12 Mn +2.75,+2.79,+2.75,+2.79 Ni +0.02,+0.02

The primitive cell to which the supercells and wavevectors below refer, and its spins, polymorph S5
a =   5.9214  -0.0080  -0.0167  (Å; length 5.921)
b =  -1.3220   6.2789  -0.0278  (Å; length 6.417)
c =  -1.4222  -2.9136   7.1052  (Å; length 7.810)
element  fractional position   moment (μB)
Mn       0.9273 0.9987 0.6658  +3.17
Mn       0.2531 0.0046 0.9971  +3.21
Mn       0.0736 0.0016 0.3335  +3.17
Mn       0.7478 0.9958 0.0022  +3.21
Ni       0.5822 0.9851 0.3276  +1.73
Ni       0.4187 0.0152 0.6717  +1.73

Collinear spin orders in r²SCAN+U, polymorph S5: the lowest 14 of 50, each against parallel spins in its own supercell (rows of the matrix on the primitive cell)
supercell    spins         above parallel (meV a primitive cell)  gap (eV)
100/020/001  uuududdddudu  -59.168                                1.41
100/010/001  uuuudd        -56.724                                1.16
101/011/002  uuuuuduuuudu  -33.765                                1.15
100/010/001  uuuuud        -28.832                                0.99
100/020/001  uuuduuddduuu  -28.361                                1.07
100/020/001  uuudduddduud  -0.415                                 1.12
101/010/002  uddududuudud  22.130                                 1.60
100/011/002  uududddduduu  22.784                                 1.34
101/011/002  uddduuduuudd  24.989                                 1.53
100/011/002  uuuuudddddud  64.303                                 1.21
101/011/002  udddudduuuud  79.109                                 1.33
100/011/002  uuduuudduddd  83.518                                 1.24
101/011/002  uduudududdud  111.048                                1.47
101/010/002  ududuudududd  115.804                                1.27

The order that is called the lowest from here on, polymorph S5
uuududdddudu in 100/020/001

Our DFT code, HSE06, polymorph S5, the lowest order, run in supercell 100/020/001
Crystal: 40 atoms, lattice volume = 526.803 Å³
Magnetization: 0.0000 μB (208.0000 up, 208.0000 down)
Absolute magnetization: 35.6934 μB (∫|ρ↑−ρ↓|, with the PAW one-centre terms)
E sigma→0 (E₀):  -123407.843374 eV

Our DFT code, HSE06, polymorph S5, a rival (uuuudd in 100/010/001), run in supercell 100/020/001
Crystal: 40 atoms, lattice volume = 526.803 Å³
Magnetization: 16.0000 μB (216.0000 up, 200.0000 down)
Absolute magnetization: 35.7111 μB (∫|ρ↑−ρ↓|, with the PAW one-centre terms)
E sigma→0 (E₀):  -123407.842191 eV

Classical Monte Carlo on the fitted couplings, without anisotropy, polymorph S5. Those that aren't determined keep the damped fit's own values. The order parameter m is the root of the spins' share in their strongest wavevector, and the other columns are the largest cell's. χ is from the net moment's mean square with nothing subtracted, so in a cell with a net moment it grows with the cell
T (K)  m, 384 spins  m, 1296 spins  m, 4800 spins  C (k_B a spin)  χ (μB/T a spin)  net moment / saturation  wavevector
39.9   0.741         0.779          0.770          1.06            0.234            0.032                    0 0.5 0
50     0.687         0.746          0.755          1.07            0.17             0.030                    0 0.5 0
65.5   0.644         0.676          0.690          0.99            0.312            0.046                    0 0.5 0
81     0.585         0.584          0.549          1.02            0.298            0.051                    0 0.5 0
108    0.527         0.460          0.432          0.92            0.249            0.054                    0 0.5 0
143    0.476         0.382          0.330          1.01            0.398            0.079                    0 0.5 0
176    0.399         0.279          0.184          0.91            0.233            0.066                    0 0.3 0
234    0.280         0.171          0.101          0.67            0.0546           0.037                    0 0.4 0
300    0.241         0.144          0.082          0.42            0.0245           0.028                    0 0.4 0

Peaks in that Monte Carlo, polymorph S5
spins  peak of m's variance (K)  maximum of smoothed C (K)  its height (k_B a spin)
384    74.78                     42.9                       1.19
1296   59.76                     5                          1.23
4800   126.9                     164                        1.16
peak of m's variance for 8 sets of couplings drawn from the fit's errors, each cooled through half as many temperatures, 384 spins (K): 152.0, 238.21, 30.34, 212.54, 169.97, 189.03, 104.49, 107.9
their standard deviation (K): 67.38
m at the lowest temperature (2 K), from the smallest cell to the largest: 0.989, 0.988, 0.988
the largest cell's strongest wavevector at the 44 temperatures below the peak: 0 0.5 0 at 41; 0 0.4 0 at 3
its highest m there: 0.988

The lowest order after its own relaxation in r²SCAN+U+D4, polymorph S5. A supercell has its own k-mesh, so this energy doesn't compare with the primitive cell's
state         atoms  volume (Å³ an atom)  space group  E (eV)         gap (eV)  moments (μB)
lowest order  40     13.165               P-1          -123541.35657  1.404     O |m| 0.12 to 0.33 Mn +3.17,+3.21,+3.17,-3.21,-3.17,-3.21,-3.17,+3.21 Ni +1.73,-1.73,-1.73,+1.73



Our DFT code, the lowest of the runs with spin–orbit coupling, polymorph S5. Fully relativistic potentials give this energy a zero of its own.
r²SCAN+U gives a shell that isn't half full too little orbital moment, in an f shell by several times, so its orbital and total moments here are unreliable
Magnetization: |M| = 0.0000 μB,  M = (-0.0000, -0.0000, -0.0000) μB
E sigma→0 (E₀):  -123422.738403 eV
--- Hubbard shell moments (per corrected site; Tr N in electrons; μ in μ_B) ---
  shell 0 (Mn): Tr N=4.9074  μ_S=(-0.9470, +3.0910, +1.6501)  μ_L=(+0.0035, -0.0087, -0.0051)  μ=(-0.9435, +3.0823, +1.6449)
  shell 1 (Mn): Tr N=4.9100  μ_S=(-0.9593, +3.1315, +1.6714)  μ_L=(+0.0026, -0.0100, -0.0056)  μ=(-0.9567, +3.1215, +1.6658)
  shell 2 (Mn): Tr N=4.9074  μ_S=(-0.9470, +3.0910, +1.6501)  μ_L=(+0.0035, -0.0087, -0.0051)  μ=(-0.9435, +3.0823, +1.6449)
  shell 3 (Mn): Tr N=4.9100  μ_S=(+0.9593, -3.1315, -1.6714)  μ_L=(-0.0026, +0.0100, +0.0056)  μ=(+0.9567, -3.1215, -1.6658)
  shell 4 (Ni): Tr N=8.2137  μ_S=(-0.4575, +1.4933, +0.7973)  μ_L=(-0.0226, +0.0731, +0.0390)  μ=(-0.4801, +1.5663, +0.8363)
  (the other shells' lines are left out)

Our DFT code, high-frequency dielectric tensor by linear response in HSE06, polymorph S5, and the hybrid's share of exact exchange
  5.585    0.148    0.008
  0.148    4.118   -0.661
  0.008   -0.661    5.505
3 / trace = 3 / 15.207 = 0.197
Our DFT code warned that the k-mesh looks too coarse for this response.

On the structure relaxed in r2SCAN+EpsX+D4, polymorph S5 (40 atoms, P-1, 12.43 Å³ an atom). The gaps are between the points of a coarse k-mesh, and so are upper limits
method and order                E (eV)         gap (eV)  net moment (μB)  moments (μB)
r2SCAN+EpsX+D4, lowest order    -123537.53306  3.578     0.0              Mn +2.61,+2.63,+2.61,-2.63,-2.61,-2.63,-2.61,+2.63 Ni +1.69,-1.69,-1.69,+1.69
r2SCAN+EpsX+D4, parallel spins  -123537.33409  3.215     32.0             Mn +2.60,+2.62,+2.60,+2.62,+2.60,+2.62,+2.60,+2.62 Ni +1.71,+1.71,+1.71,+1.71
HSE06+D4, lowest order          -123416.19477  3.028     0.0              Mn +2.59,+2.61,+2.59,-2.61,-2.59,-2.61,-2.59,+2.61 Ni +1.66,-1.66,-1.66,+1.66

The lowest order's own cell after that relaxation, and its moments over 0.3 μB, polymorph S5
a =  -5.7614   0.0246   0.0081  (Å; length 5.761)
b =   1.3657   2.8450  -6.8995  (Å; length 7.587)
c =  -1.7880  -9.6403  -6.9251  (Å; length 12.004)
element  fractional position   moment (μB)
Mn       0.5697 0.8342 0.5010  +2.61
Mn       0.2480 0.5060 0.4973  +2.63
Mn       0.4295 0.1667 0.4989  +2.61
Mn       0.2513 0.9948 0.0025  -2.63
Ni       0.4128 0.6654 0.0064  +1.69
Ni       0.0865 0.8354 0.4934  -1.69
Mn       0.0698 0.3342 0.0010  -2.61
Mn       0.7480 0.0060 0.9973  -2.63
Mn       0.9295 0.6667 0.9989  -2.61
Mn       0.7513 0.4948 0.5025  +2.63
Ni       0.9128 0.1654 0.5064  -1.69
Ni       0.5865 0.3354 0.9934  +1.69

### Limits

An order is the lowest only among the collinear ones that were tried, and on the one state of the open shells that they started from. Any temperature is for classical spins with fitted couplings. For an open f shell that isn't half filled, those leave out the shell's large anisotropy, and the temperature is no prediction.

## The Hubbard U of Mn2NiHgO6, polymorph S5

Semilocal functionals spread the electrons of a partly filled d or f shell too far, because each electron partly repels itself. DFT+U adds a penalty on fractional occupations of that shell, and its strength U has to come from somewhere. Here it is calculated in two ways, in VASP 6.6.1 with r²SCAN.

The structure is polymorph S5. These are its lattice vectors in Å, and its atoms with their fractional coordinates:

```
   5.7624   -0.0657   -0.0294
  -1.3474    6.2809    0.0539
  -1.3711   -2.8064    6.9362
1 O 0.4013 0.1742 0.4852
2 O 0.9294 0.1702 0.5057
3 O 0.4212 0.8303 0.8494
4 O 0.0706 0.8298 0.4943
5 O 0.9215 0.8317 0.8367
6 O 0.5987 0.8258 0.5148
7 O 0.5788 0.1697 0.1506
8 O 0.2373 0.1787 0.8423
9 O 0.0785 0.1683 0.1633
10 O 0.7699 0.1773 0.8401
11 O 0.2301 0.8227 0.1599
12 O 0.7627 0.8213 0.1577
13 Mn 0.9300 0.0001 0.6659
14 Mn 0.2551 0.0066 0.9974
15 Mn 0.0700 0.9999 0.3341
16 Mn 0.7449 0.9934 0.0026
17 Ni 0.5831 0.9881 0.3275
18 Ni 0.4169 0.0119 0.6725
19 Hg 0.5000 0.5000 0.5000
20 Hg 0.0000 0.5000 0.0000
```

### The U that matches a hybrid functional

A hybrid functional removes part of the same self-interaction error as a U does, with no parameter for each element. So one way to fix U is to ask at which value r²SCAN+U leaves the same moment on the open shell as HSE06 does. That moment measures how far the shell's electrons are shared with its neighbours. All these runs have the cell of 20 atoms, a 3×2×2 k-mesh and a cutoff of 500 eV, so that they can be compared directly. The U has Dudarev's form, in which it stands for U − J, and is the same on every open shell. Every run starts from the orbitals at U = 4 eV, directly or through its neighbours in U, and is restarted if it doesn't settle, sometimes from free atoms. The inputs shown are excerpts, and the cycles shown are the last start's last. HSE06 has PRECFOCK = Fast. In the tables of moments, ion 13 is Mn, ion 14 is Mn, ion 15 is Mn, ion 16 is Mn, ion 17 is Ni, ion 18 is Ni.

#### r²SCAN+U at U = 0 eV

```
DAV:   8    -0.292831436422E+03   -0.47659E-04   -0.60097E-05  3944   0.167E-01    0.256E-02
DAV:   9    -0.292831454173E+03   -0.17751E-04   -0.18887E-05  2680   0.107E-01
   1 F= -.29283145E+03 E0= -.29283145E+03  d E =-.382687E-24  mag=    16.0000

 magnetization (x)
# of ion       s       p       d       f       tot
   13        0.018   0.022   2.774   0.001   2.814
   14        0.019   0.023   2.783   0.001   2.825
   15        0.018   0.022   2.774   0.001   2.814
   16        0.019   0.023   2.783   0.001   2.825
   17        0.009   0.004   1.661   0.000   1.674
   18        0.009   0.004   1.661   0.000   1.674
```

| Spin | Highest filled level (eV) | Lowest empty level (eV) |
| --- | --- | --- |
| 1 | 4.0768 | 5.3177 |
| 2 | 3.5188 | 5.2571 |

The gap is 5.2571 − (4.0768) = 1.1803 eV.

#### r²SCAN+U at U = 2 eV

```
DAV:   9    -0.286110095889E+03   -0.22207E-04   -0.34753E-05  3120   0.133E-01    0.164E-02
DAV:  10    -0.286110103407E+03   -0.75189E-05   -0.17658E-05  2712   0.894E-02
   1 F= -.28611010E+03 E0= -.28611010E+03  d E =-.136968E-31  mag=    16.0000

 magnetization (x)
# of ion       s       p       d       f       tot
   13        0.019   0.023   2.908   0.001   2.951
   14        0.020   0.024   2.921   0.001   2.966
   15        0.019   0.023   2.908   0.001   2.951
   16        0.020   0.024   2.921   0.001   2.966
   17        0.010   0.005   1.706   0.000   1.722
   18        0.010   0.005   1.706   0.000   1.722
```

| Spin | Highest filled level (eV) | Lowest empty level (eV) |
| --- | --- | --- |
| 1 | 3.8163 | 5.2142 |
| 2 | 2.9681 | 5.8071 |

The gap is 5.2142 − (3.8163) = 1.3979 eV.

#### r²SCAN+U at U = 4 eV

```
ENCUT = 500
LASPH = True
LMAXMIX = 6
EDIFF = 1.9999999999999998e-05
ISMEAR = 0
SIGMA = 0.03
ISPIN = 2
LDAU = True
LDAUTYPE = 2
LDAUL = -1 2 2 -1
LDAUU = 0 4 4 0
LDAUJ = 0 0 0 0
METAGGA = R2SCAN
ISTART = 0
ICHARG = 2
```

```
DAV:  17    -0.279819020933E+03   -0.39984E-04   -0.84271E-04  7624   0.829E-01    0.653E-02
DAV:  18    -0.279819039421E+03   -0.18488E-04   -0.12399E-04  5160   0.423E-01
   1 F= -.27981904E+03 E0= -.27981904E+03  d E =-.682350E-66  mag=    15.9994

 magnetization (x)
# of ion       s       p       d       f       tot
   13        0.020   0.025   3.052   0.001   3.097
   14        0.021   0.026   3.070   0.001   3.118
   15        0.020   0.025   3.052   0.001   3.097
   16        0.021   0.026   3.070   0.001   3.118
   17        0.011   0.007   1.749   0.000   1.766
   18        0.011   0.007   1.749   0.000   1.766
```

| Spin | Highest filled level (eV) | Lowest empty level (eV) |
| --- | --- | --- |
| 1 | 3.6152 | 5.0887 |
| 2 | 2.5088 | 6.1504 |

The gap is 5.0887 − (3.6152) = 1.4735 eV.

#### r²SCAN+U at U = 6 eV

```
DAV:   8    -0.273925667564E+03   -0.12961E-03   -0.47637E-04  6560   0.352E-01    0.330E-02
DAV:   9    -0.273925686196E+03   -0.18632E-04   -0.82024E-05  4440   0.240E-01
   1 F= -.27392569E+03 E0= -.27392569E+03  d E =-.322468E-19  mag=    16.0000

 magnetization (x)
# of ion       s       p       d       f       tot
   13        0.022   0.027   3.214   0.001   3.264
   14        0.023   0.028   3.241   0.001   3.293
   15        0.022   0.027   3.214   0.001   3.264
   16        0.023   0.028   3.241   0.001   3.293
   17        0.011   0.008   1.785   0.000   1.804
   18        0.011   0.008   1.785   0.000   1.804
```

| Spin | Highest filled level (eV) | Lowest empty level (eV) |
| --- | --- | --- |
| 1 | 3.4724 | 4.9264 |
| 2 | 2.3027 | 6.2519 |

The gap is 4.9264 − (3.4724) = 1.4540 eV.

#### r²SCAN+U at U = 8 eV

```
DAV:   8    -0.268427326347E+03   -0.21244E-03   -0.63724E-04  6896   0.436E-01    0.348E-02
DAV:   9    -0.268427345035E+03   -0.18688E-04   -0.12887E-04  5160   0.248E-01
   1 F= -.26842735E+03 E0= -.26842735E+03  d E =-.825959E-17  mag=    16.0000

 magnetization (x)
# of ion       s       p       d       f       tot
   13        0.024   0.030   3.392   0.001   3.447
   14        0.025   0.031   3.424   0.001   3.481
   15        0.024   0.030   3.392   0.001   3.447
   16        0.025   0.031   3.424   0.001   3.481
   17        0.012   0.009   1.814   0.000   1.835
   18        0.012   0.009   1.814   0.000   1.835
```

| Spin | Highest filled level (eV) | Lowest empty level (eV) |
| --- | --- | --- |
| 1 | 3.3702 | 4.7373 |
| 2 | 2.2475 | 6.3110 |

The gap is 4.7373 − (3.3702) = 1.3671 eV.

#### r²SCAN+U at U = 10 eV

```
DAV:   9    -0.263326637904E+03   -0.49720E-04   -0.13886E-04  5296   0.269E-01    0.183E-02
DAV:  10    -0.263326643602E+03   -0.56976E-05   -0.69190E-05  4360   0.132E-01
   1 F= -.26332664E+03 E0= -.26332664E+03  d E =-.270999E-16  mag=    16.0000

 magnetization (x)
# of ion       s       p       d       f       tot
   13        0.026   0.033   3.567   0.001   3.627
   14        0.027   0.034   3.601   0.001   3.662
   15        0.026   0.033   3.567   0.001   3.627
   16        0.027   0.034   3.601   0.001   3.662
   17        0.013   0.011   1.838   0.000   1.861
   18        0.013   0.011   1.838   0.000   1.861
```

| Spin | Highest filled level (eV) | Lowest empty level (eV) |
| --- | --- | --- |
| 1 | 3.2917 | 4.5446 |
| 2 | 2.2103 | 6.3460 |

The gap is 4.5446 − (3.2917) = 1.2529 eV.

#### HSE06

```
ENCUT = 500
LASPH = True
LMAXMIX = 6
EDIFF = 7.999999999999999e-05
ISMEAR = 0
SIGMA = 0.03
ISPIN = 2
GGA = PE
LHFCALC = True
HFSCREEN = 0.20787
PRECFOCK = Fast
ISTART = 1
ICHARG = 0
```

```
DAV:   8    -0.179145166394E+03    0.14160E-03   -0.71885E-04  5472   0.351E-01    0.284E-01
DAV:   9    -0.179145089601E+03    0.76793E-04   -0.42713E-04  4088   0.266E-01
   1 F= -.17914509E+03 E0= -.17914509E+03  d E =-.154232E-71  mag=    16.0000

 magnetization (x)
# of ion       s       p       d       f       tot
   13        0.018   0.025   2.905   0.001   2.948
   14        0.019   0.026   2.917   0.001   2.963
   15        0.018   0.025   2.905   0.001   2.948
   16        0.019   0.026   2.917   0.001   2.963
   17        0.008   0.002   1.725   0.001   1.736
   18        0.008   0.002   1.725   0.001   1.736
```

| Spin | Highest filled level (eV) | Lowest empty level (eV) |
| --- | --- | --- |
| 1 | 3.0073 | 5.5827 |
| 2 | 2.1777 | 6.0336 |

The gap is 5.5827 − (3.0073) = 2.5754 eV.

#### Matching

HSE06's gap is 2.5754 eV, and the scan's gaps run from 1.1803 to 1.4735 eV. No two neighbouring runs with a gap and HSE06's spin state lie on either side of it, so the gap fixes no U.

The gap reaches half of HSE06's at U = 0 + 2 × (1.2877 − 1.1803) / (1.3979 − 1.1803) = 0.99 eV.

Mn's mean moment is 2.9110 μB in HSE06, and 2.7785 and 2.9145 at U = 0 and 2 eV. So U = 0 + 2 × (2.9110 − 2.7785) / (2.9145 − 2.7785) = 1.95 eV. Atom by atom the same working gives 1.96, 1.94, 1.96, 1.94, and those that match have a standard deviation of 0.01 eV. The moment changes by 0.0680 μB per eV there, so its last printed digit is worth 0.01 eV. In quadrature these give ± 0.02 eV (1.0%), which is numerical only.

Ni's mean moment is 1.7250 μB in HSE06, and 1.7060 and 1.7490 at U = 2 and 4 eV. So U = 2 + 2 × (1.7250 − 1.7060) / (1.7490 − 1.7060) = 2.88 eV. Atom by atom the same working gives 2.88, 2.88, and those that match have a standard deviation of 0.00 eV. The moment changes by 0.0215 μB per eV there, so its last printed digit is worth 0.05 eV. In quadrature these give ± 0.05 eV (1.7%), which is numerical only.

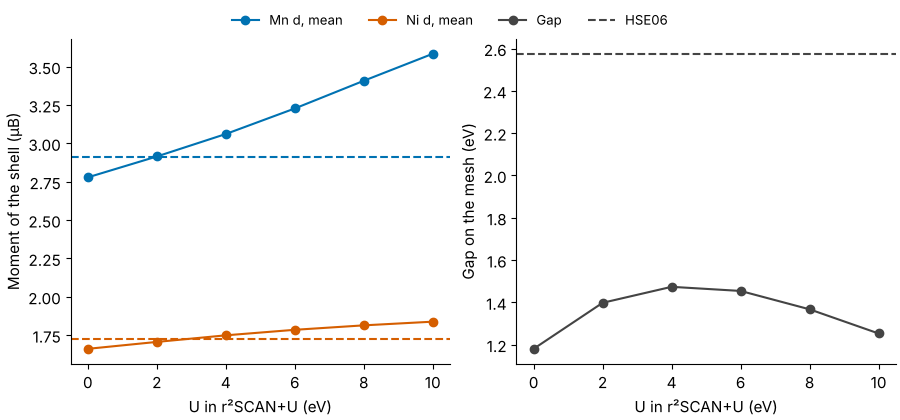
The open shell's moment (left) and the gap (right) in r²SCAN+U against U. The dashed lines are HSE06's values on the same cell and k-mesh.

### Linear response

The exact energy is straight between whole numbers of electrons, and a semilocal functional's is curved. DFT+U assumes that the same should hold for one shell. Linear response measures that curvature. The levels of one atom's shell are lowered by a small amount α, and the shell's electrons N are counted. With the density held the answer is χ₀ = dN/dα, which comes from the orbitals mixing anew, and in a metal also from their refilling. Once the density is self-consistent it is χ, which the electrons' repulsion has made smaller. Then U = 1/χ − 1/χ₀. In VASP the shift is LDAUTYPE = 3, whose LDAUU and LDAUJ lower the two spins' levels. It can't be joined with a U, so the state that answers is plain r²SCAN's. A meta-GGA's potential depends on the kinetic-energy density too, so that is held along with the density. The occupation matrices are held with them, which is why the bare count is read from the table of charges. Only the shifted atom's own answer is inverted, and not the matrix over all sites.

#### Mn (atom 14), in a cell of 20 atoms

The cell is the primitive one, which puts the shifted atom's nearest image 5.76 Å away, and the k-mesh is 3×3×3. The shifted atom is made a species of its own, so these outputs number the ions anew, with it as ion 1. Of the other Mn, ion 18 lies 2.84 Å from it, ion 19 lies 2.96 Å from it, ion 20 lies 2.84 Å from it.

The main lines of the ground state's input and its cycles, both from its last start if it needed several, the shell's occupation matrix for each spin, and the charges and moments:

```
ENCUT = 500
LASPH = True
LMAXMIX = 6
EDIFF = 4e-07
ISMEAR = 0
SIGMA = 0.03
ISPIN = 2
METAGGA = R2SCAN
LDAU = True
LDAUTYPE = 3
LDAUL = 2 -1 -1 -1 2
LDAUU = 0 0 0 0 0
LDAUJ = 0 0 0 0 0
ISTART = 0
ICHARG = 2
```

```
       N       E                     dE             d eps       ncg     rms          rms(c)
DAV:   1     0.576618064010E+04    0.57662E+04   -0.94591E+04 11088   0.304E+03
DAV:   2     0.108762956284E+04   -0.46786E+04   -0.43810E+04 10532   0.129E+03
DAV:   3    -0.116275055998E+03   -0.12039E+04   -0.11174E+04 14197   0.776E+02
DAV:   4    -0.345796215229E+03   -0.22952E+03   -0.19906E+03 14576   0.413E+02
DAV:   5    -0.407720564912E+03   -0.61924E+02   -0.55086E+02 14672   0.266E+02
DAV:   6    -0.422712281917E+03   -0.14992E+02   -0.13975E+02 14616   0.156E+02    0.775E+01
DAV:   7    -0.298822628175E+03    0.12389E+03   -0.26964E+02 12928   0.317E+02    0.563E+01
DAV:   8    -0.291074136487E+03    0.77485E+01   -0.82140E+01 12280   0.302E+02    0.402E+01
DAV:   9    -0.290721706086E+03    0.35243E+00   -0.23356E+01 14160   0.114E+02    0.246E+01
DAV:  10    -0.291930796197E+03   -0.12091E+01   -0.46041E+00 14104   0.503E+01    0.207E+01
DAV:  11    -0.292342586721E+03   -0.41179E+00   -0.34499E+00 11856   0.799E+01    0.960E+00
DAV:  12    -0.292839210635E+03   -0.49662E+00   -0.30134E+00 14544   0.153E+01    0.710E+00
DAV:  13    -0.292865847701E+03   -0.26637E-01   -0.39183E-01 14208   0.140E+01    0.353E+00
DAV:  14    -0.292839415905E+03    0.26432E-01   -0.10097E-01 14160   0.767E+00    0.173E+00
DAV:  15    -0.292835156376E+03    0.42595E-02   -0.42775E-02 14616   0.400E+00    0.545E-01
DAV:  16    -0.292833697572E+03    0.14588E-02   -0.11456E-02 14560   0.202E+00    0.248E-01
DAV:  17    -0.292834047051E+03   -0.34948E-03   -0.22002E-03 14592   0.100E+00    0.927E-02
DAV:  18    -0.292834190049E+03   -0.14300E-03   -0.41501E-04 14672   0.366E-01    0.660E-02
DAV:  19    -0.292834197567E+03   -0.75181E-05   -0.76573E-05 14504   0.180E-01    0.345E-02
DAV:  20    -0.292834214126E+03   -0.16559E-04   -0.25247E-05 14240   0.698E-02    0.181E-02
DAV:  21    -0.292834218999E+03   -0.48732E-05   -0.81054E-06 12888   0.690E-02    0.743E-03
DAV:  22    -0.292834217472E+03    0.15275E-05   -0.84206E-07  6400   0.251E-02    0.320E-03
DAV:  23    -0.292834216608E+03    0.86363E-06   -0.38447E-07  5144   0.165E-02    0.199E-03
DAV:  24    -0.292834215578E+03    0.10298E-05   -0.31446E-07  4768   0.120E-02    0.114E-03
DAV:  25    -0.292834215183E+03    0.39527E-06   -0.25246E-07  4592   0.117E-02
   1 F= -.29283422E+03 E0= -.29283422E+03  d E =-.640702E-65  mag=    16.0000
```

```
spin component  1
  0.7996 -0.0023  0.0022 -0.2226 -0.0089
 -0.0023  0.6385 -0.0121  0.0101 -0.2475
  0.0022 -0.0121  0.9289  0.0027 -0.0078
 -0.2226  0.0101  0.0027  0.5635 -0.0046
 -0.0089 -0.2475 -0.0078 -0.0046  0.7174
spin component  2
  0.1529  0.0034  0.0010  0.0900  0.0068
  0.0034  0.1996  0.0008 -0.0042  0.0970
  0.0010  0.0008  0.0864 -0.0017  0.0028
  0.0900 -0.0042 -0.0017  0.2468  0.0034
  0.0068  0.0970  0.0028  0.0034  0.1710
```

```
 total charge
# of ion       s       p       d       f       tot
    1        2.161   6.276   4.476   0.049  12.961
   18        2.163   6.285   4.480   0.050  12.979
   19        2.163   6.285   4.480   0.050  12.979
   20        2.161   6.276   4.476   0.049  12.961

 magnetization (x)
# of ion       s       p       d       f       tot
    1        0.019   0.023   2.783   0.001   2.825
   18        0.018   0.022   2.774   0.001   2.814
   19        0.018   0.022   2.774   0.001   2.814
   20        0.019   0.023   2.783   0.001   2.825
```

The two traces add to 3.6479 + 0.8567 = 4.5046 d electrons. The table of charges is a slightly different projection, and has 4.476. A run with the density held has this input, and a self-consistent one ICHARG = 1 in place of 11:

```
ENCUT = 500
LASPH = True
LMAXMIX = 6
EDIFF = 4e-07
ISMEAR = 0
SIGMA = 0.03
ISPIN = 2
METAGGA = R2SCAN
LDAU = True
LDAUTYPE = 3
LDAUL = 2 -1 -1 -1 2
LDAUU = 0.2 0.0 0.0 0.0 0.0
LDAUJ = 0.2 0.0 0.0 0.0 0.0
ISTART = 1
ICHARG = 11
```

With the density held, and LDAUU = 0 and LDAUJ = 0, which should give back the ground state:

```
DAV:   5    -0.292834215245E+03   -0.94005E-08   -0.95099E-08  4592   0.628E-03
DAV:   6    -0.292834215253E+03   -0.81636E-08   -0.82174E-08  4592   0.616E-03
   1 F= -.29283422E+03 E0= -.29283422E+03  d E =-.122087E-15  mag=    16.0000

 total charge
# of ion       s       p       d       f       tot
    1        2.161   6.276   4.476   0.049  12.961
   18        2.163   6.285   4.480   0.050  12.979
   19        2.163   6.285   4.480   0.050  12.979
   20        2.161   6.276   4.476   0.049  12.961

 magnetization (x)
# of ion       s       p       d       f       tot
    1        0.019   0.023   2.783   0.001   2.825
   18        0.018   0.022   2.774   0.001   2.814
   19        0.018   0.022   2.774   0.001   2.814
   20        0.019   0.023   2.783   0.001   2.825
```

With the density held, and LDAUU = 0.2 and LDAUJ = 0.2:

```
DAV:   5    -0.293741508914E+03   -0.14160E-06   -0.14159E-06  4608   0.202E-02
DAV:   6    -0.293741508998E+03   -0.83892E-07   -0.83959E-07  4592   0.151E-02
   1 F= -.29374151E+03 E0= -.29374151E+03  d E =-.708783E-16  mag=    16.0000

 total charge
# of ion       s       p       d       f       tot
    1        2.161   6.276   4.540   0.048  13.025
   18        2.163   6.285   4.479   0.050  12.978
   19        2.163   6.285   4.480   0.050  12.978
   20        2.161   6.276   4.474   0.048  12.959

 magnetization (x)
# of ion       s       p       d       f       tot
    1        0.019   0.023   2.780   0.001   2.822
   18        0.018   0.022   2.773   0.001   2.814
   19        0.018   0.022   2.774   0.001   2.814
   20        0.019   0.023   2.782   0.001   2.825
```

With the density held, and LDAUU = -0.2 and LDAUJ = -0.2:

```
DAV:   5    -0.291939528275E+03   -0.14660E-06   -0.14660E-06  4656   0.210E-02
DAV:   6    -0.291939528361E+03   -0.86278E-07   -0.86339E-07  4592   0.151E-02
   1 F= -.29193953E+03 E0= -.29193953E+03  d E =-.226191E-15  mag=    16.0000

 total charge
# of ion       s       p       d       f       tot
    1        2.161   6.276   4.414   0.049  12.899
   18        2.163   6.285   4.481   0.050  12.980
   19        2.163   6.285   4.481   0.050  12.979
   20        2.161   6.276   4.477   0.049  12.963

 magnetization (x)
# of ion       s       p       d       f       tot
    1        0.019   0.023   2.785   0.001   2.827
   18        0.018   0.022   2.774   0.001   2.814
   19        0.018   0.022   2.774   0.001   2.814
   20        0.019   0.022   2.784   0.001   2.826
```

Self-consistent, with LDAUU = 0.2 and LDAUJ = 0.2:

```
DAV:   9    -0.293736721496E+03   -0.56796E-06   -0.29166E-07  4640   0.104E-02    0.124E-03
DAV:  10    -0.293736721874E+03   -0.37781E-06   -0.20442E-07  4592   0.101E-02
   1 F= -.29373672E+03 E0= -.29373672E+03  d E =-.638438E-29  mag=    16.0000

spin component  1
  0.8006 -0.0023  0.0022 -0.2212 -0.0089
 -0.0023  0.6406 -0.0119  0.0101 -0.2460
  0.0022 -0.0119  0.9291  0.0027 -0.0078
 -0.2212  0.0101  0.0027  0.5659 -0.0045
 -0.0089 -0.2460 -0.0078 -0.0045  0.7189
spin component  2
  0.1547  0.0035  0.0010  0.0906  0.0069
  0.0035  0.2016  0.0008 -0.0042  0.0976
  0.0010  0.0008  0.0876 -0.0017  0.0028
  0.0906 -0.0042 -0.0017  0.2490  0.0035
  0.0069  0.0976  0.0028  0.0035  0.1728
```

The traces are 3.6551 + 0.8657 = 4.5208.

Self-consistent, with LDAUU = -0.2 and LDAUJ = -0.2:

```
DAV:   9    -0.291934941585E+03    0.41619E-06   -0.26367E-07  4616   0.118E-02    0.117E-03
DAV:  10    -0.291934941223E+03    0.36274E-06   -0.26247E-07  4632   0.834E-03
   1 F= -.29193494E+03 E0= -.29193494E+03  d E =-.126666E-27  mag=    16.0000

spin component  1
  0.7987 -0.0023  0.0022 -0.2240 -0.0090
 -0.0023  0.6365 -0.0122  0.0102 -0.2491
  0.0022 -0.0122  0.9287  0.0027 -0.0079
 -0.2240  0.0102  0.0027  0.5610 -0.0046
 -0.0090 -0.2491 -0.0079 -0.0046  0.7159
spin component  2
  0.1510  0.0034  0.0010  0.0895  0.0067
  0.0034  0.1977  0.0008 -0.0041  0.0965
  0.0010  0.0008  0.0851 -0.0016  0.0027
  0.0895 -0.0041 -0.0016  0.2446  0.0034
  0.0067  0.0965  0.0027  0.0034  0.1693
```

The traces are 3.6408 + 0.8477 = 4.4885.

With the density held, and LDAUU = 0.1 and LDAUJ = 0.1:

```
DAV:   5    -0.293286258965E+03   -0.11265E-06   -0.11264E-06  4592   0.180E-02
DAV:   6    -0.293286259042E+03   -0.77183E-07   -0.77098E-07  4592   0.145E-02
   1 F= -.29328626E+03 E0= -.29328626E+03  d E =-.924097E-16  mag=    16.0000

 total charge
# of ion       s       p       d       f       tot
    1        2.161   6.276   4.507   0.048  12.993
   18        2.163   6.285   4.480   0.050  12.978
   19        2.163   6.285   4.480   0.050  12.978
   20        2.161   6.276   4.475   0.048  12.960

 magnetization (x)
# of ion       s       p       d       f       tot
    1        0.019   0.023   2.782   0.001   2.824
   18        0.018   0.022   2.774   0.001   2.814
   19        0.018   0.022   2.774   0.001   2.814
   20        0.019   0.023   2.783   0.001   2.825
```

With the density held, and LDAUU = -0.1 and LDAUJ = -0.1:

```
DAV:   5    -0.292385321968E+03   -0.11764E-06   -0.11774E-06  4592   0.183E-02
DAV:   6    -0.292385322049E+03   -0.81433E-07   -0.81409E-07  4592   0.149E-02
   1 F= -.29238532E+03 E0= -.29238532E+03  d E =-.165927E-15  mag=    16.0000

 total charge
# of ion       s       p       d       f       tot
    1        2.161   6.276   4.445   0.049  12.930
   18        2.163   6.285   4.481   0.050  12.979
   19        2.163   6.285   4.480   0.050  12.979
   20        2.161   6.276   4.477   0.049  12.962

 magnetization (x)
# of ion       s       p       d       f       tot
    1        0.019   0.023   2.784   0.001   2.826
   18        0.018   0.022   2.774   0.001   2.814
   19        0.018   0.022   2.774   0.001   2.814
   20        0.019   0.023   2.783   0.001   2.825
```

Self-consistent, with LDAUU = 0.1 and LDAUJ = 0.1:

```
DAV:   9    -0.293285063193E+03   -0.16442E-06   -0.13746E-07  4592   0.890E-03    0.566E-04
DAV:  10    -0.293285063371E+03   -0.17887E-06   -0.11673E-07  4592   0.763E-03
   1 F= -.29328506E+03 E0= -.29328506E+03  d E =-.141774E-28  mag=    16.0000

spin component  1
  0.8001 -0.0023  0.0022 -0.2219 -0.0089
 -0.0023  0.6396 -0.0120  0.0101 -0.2468
  0.0022 -0.0120  0.9290  0.0027 -0.0078
 -0.2219  0.0101  0.0027  0.5647 -0.0046
 -0.0089 -0.2468 -0.0078 -0.0046  0.7181
spin component  2
  0.1538  0.0034  0.0010  0.0903  0.0068
  0.0034  0.2006  0.0008 -0.0042  0.0973
  0.0010  0.0008  0.0870 -0.0017  0.0028
  0.0903 -0.0042 -0.0017  0.2479  0.0034
  0.0068  0.0973  0.0028  0.0034  0.1719
```

The traces are 3.6515 + 0.8612 = 4.5127.

Self-consistent, with LDAUU = -0.1 and LDAUJ = -0.1:

```
DAV:   9    -0.292384174441E+03    0.15787E-06   -0.13475E-07  4592   0.954E-03    0.606E-04
DAV:  10    -0.292384174279E+03    0.16193E-06   -0.11181E-07  4592   0.719E-03
   1 F= -.29238417E+03 E0= -.29238417E+03  d E =-.602948E-28  mag=    16.0000

spin component  1
  0.7991 -0.0023  0.0022 -0.2233 -0.0090
 -0.0023  0.6375 -0.0121  0.0102 -0.2483
  0.0022 -0.0121  0.9288  0.0027 -0.0079
 -0.2233  0.0102  0.0027  0.5622 -0.0046
 -0.0090 -0.2483 -0.0079 -0.0046  0.7166
spin component  2
  0.1519  0.0034  0.0010  0.0898  0.0068
  0.0034  0.1987  0.0008 -0.0041  0.0968
  0.0010  0.0008  0.0858 -0.0016  0.0027
  0.0898 -0.0041 -0.0016  0.2457  0.0034
  0.0068  0.0968  0.0027  0.0034  0.1702
```

The traces are 3.6442 + 0.8523 = 4.4965.

With the density held, and LDAUU = 0.2 and LDAUJ = -0.2:

```
DAV:   5    -0.293398709972E+03   -0.14414E-06   -0.14412E-06  4640   0.204E-02
DAV:   6    -0.293398710058E+03   -0.85522E-07   -0.85621E-07  4592   0.152E-02
   1 F= -.29339871E+03 E0= -.29339871E+03  d E =-.578284E-16  mag=    16.0000

 total charge
# of ion       s       p       d       f       tot
    1        2.161   6.276   4.474   0.049  12.960
   18        2.163   6.285   4.480   0.050  12.978
   19        2.163   6.285   4.480   0.050  12.978
   20        2.161   6.276   4.475   0.049  12.960

 magnetization (x)
# of ion       s       p       d       f       tot
    1        0.019   0.022   2.845   0.001   2.887
   18        0.018   0.022   2.773   0.001   2.813
   19        0.018   0.022   2.773   0.001   2.813
   20        0.019   0.022   2.781   0.001   2.823
```

With the density held, and LDAUU = -0.2 and LDAUJ = 0.2:

```
DAV:   5    -0.292282327216E+03   -0.14408E-06   -0.14406E-06  4624   0.208E-02
DAV:   6    -0.292282327301E+03   -0.84634E-07   -0.84677E-07  4592   0.149E-02
   1 F= -.29228233E+03 E0= -.29228233E+03  d E =-.275908E-15  mag=    16.0000

 total charge
# of ion       s       p       d       f       tot
    1        2.161   6.276   4.479   0.048  12.965
   18        2.163   6.285   4.481   0.050  12.979
   19        2.163   6.285   4.480   0.050  12.979
   20        2.161   6.276   4.477   0.048  12.962

 magnetization (x)
# of ion       s       p       d       f       tot
    1        0.019   0.023   2.719   0.001   2.762
   18        0.018   0.022   2.775   0.001   2.815
   19        0.018   0.022   2.774   0.001   2.814
   20        0.019   0.023   2.785   0.001   2.827
```

Self-consistent, with LDAUU = 0.2 and LDAUJ = -0.2:

```
DAV:   9    -0.293402974418E+03   -0.14610E-06   -0.35505E-07  5040   0.137E-02    0.129E-03
DAV:  10    -0.293402974661E+03   -0.24305E-06   -0.20671E-07  4592   0.958E-03
   1 F= -.29340297E+03 E0= -.29340297E+03  d E =-.204925E-27  mag=    16.0000

spin component  1
  0.8071 -0.0023  0.0021 -0.2126 -0.0087
 -0.0023  0.6530 -0.0111  0.0098 -0.2367
  0.0021 -0.0111  0.9303  0.0025 -0.0072
 -0.2126  0.0098  0.0025  0.5809 -0.0043
 -0.0087 -0.2367 -0.0072 -0.0043  0.7279
spin component  2
  0.1427  0.0030  0.0011  0.0851  0.0063
  0.0030  0.1877  0.0007 -0.0038  0.0924
  0.0011  0.0007  0.0804 -0.0015  0.0022
  0.0851 -0.0038 -0.0015  0.2327  0.0033
  0.0063  0.0924  0.0022  0.0033  0.1609
```

The traces are 3.6992 + 0.8044 = 4.5036.

Self-consistent, with LDAUU = -0.2 and LDAUJ = 0.2:

```
DAV:   9    -0.292286704400E+03   -0.74200E-07   -0.48408E-07  5160   0.142E-02    0.148E-03
DAV:  10    -0.292286704201E+03    0.19965E-06   -0.21804E-07  4616   0.107E-02
   1 F= -.29228670E+03 E0= -.29228670E+03  d E =-.300763E-29  mag=    16.0000

spin component  1
  0.7918 -0.0023  0.0023 -0.2329 -0.0092
 -0.0023  0.6235 -0.0131  0.0105 -0.2585
  0.0023 -0.0131  0.9272  0.0029 -0.0085
 -0.2329  0.0105  0.0029  0.5456 -0.0048
 -0.0092 -0.2585 -0.0085 -0.0048  0.7065
spin component  2
  0.1638  0.0039  0.0010  0.0952  0.0074
  0.0039  0.2123  0.0008 -0.0045  0.1017
  0.0010  0.0008  0.0929 -0.0018  0.0034
  0.0952 -0.0045 -0.0018  0.2615  0.0036
  0.0074  0.1017  0.0034  0.0036  0.1818
```

The traces are 3.5946 + 0.9123 = 4.5069.

For shifts of ±0.2 eV, χ₀ = (4.540 − 4.414) / 0.4 = 0.31500 and χ = (4.5208 − 4.4885) / 0.4 = 0.08075 electrons per eV. So U = 1/χ − 1/χ₀ = 12.38 − 3.17 = 9.21 eV, which the rounding of the printed numbers leaves uncertain by 0.05.

The energy falls by Nα + χα²/2, so the last cycles' energies give the same quantities by another road: χ₀ = (2 × (-292.8342153) − (-293.7415090) − (-291.9395284)) / 0.2² = 0.31517, and χ = (2 × (-292.8342152) − (-293.7367219) − (-291.9349412)) / 0.2² = 0.08082. From these U = 9.20 eV.

For shifts of ±0.1 eV, χ₀ = (4.507 − 4.445) / 0.2 = 0.31000 and χ = (4.5127 − 4.4965) / 0.2 = 0.08100 electrons per eV. So U = 1/χ − 1/χ₀ = 12.35 − 3.23 = 9.12 eV, which the rounding of the printed numbers leaves uncertain by 0.10.

The energy falls by Nα + χα²/2, so the last cycles' energies give the same quantities by another road: χ₀ = (2 × (-292.8342153) − (-293.2862590) − (-292.3853220)) / 0.1² = 0.31506, and χ = (2 × (-292.8342152) − (-293.2850634) − (-292.3841743)) / 0.1² = 0.08073. From these U = 9.21 eV.

For Hund's J the two spins are counted apart. With the density held they are half the sum and half the difference of the charge and the moment.

| Run | Lowering of ↑ (eV) | Of ↓ (eV) | ↑ electrons | ↓ electrons |
| --- | --- | --- | --- | --- |
| bare | 0.2 | 0.2 | 3.6600 | 0.8800 |
| bare | -0.2 | -0.2 | 3.5995 | 0.8145 |
| bare | 0.2 | -0.2 | 3.6595 | 0.8145 |
| bare | -0.2 | 0.2 | 3.5990 | 0.8800 |
| screened | 0.2 | 0.2 | 3.6551 | 0.8657 |
| screened | -0.2 | -0.2 | 3.6408 | 0.8477 |
| screened | 0.2 | -0.2 | 3.6992 | 0.8044 |
| screened | -0.2 | 0.2 | 3.5946 | 0.9123 |

Half the sum of the two kinds of shift's slopes is the answer to ↑ alone, and half their difference that to ↓ alone. With a row for each spin that answers and a column for each that is shifted, χ₀ = [[0.1513, 0.0000], [0.0000, 0.1638]] and χ = [[0.1486, -0.1129], [-0.1124, 0.1574]]. Then f = χ⁻¹ − χ₀⁻¹ = [[8.09, 10.54], [10.50, 7.78]] eV, and J = (f↑↓ + f↓↑ − f↑↑ − f↓↓) / 4 = 1.29 eV. With no numerical error f↑↓ and f↓↑ would be equal. That formula weighs the two spins equally. Under opposite shifts they really change by a = 0.2615 and b = -0.2697 per eV, and with those weights J = −((f↑↑ − f↓↑)a + (f↑↓ − f↓↓)b) / (2(a − b)) = 1.30 eV. The latter is the one quoted, and moving the printed numbers at random by their rounding moves it by 0.010 eV.

#### Mn (atom 14), in a cell of 40 atoms

The cell is the primitive one repeated 2×1×1, which puts the shifted atom's nearest image 6.42 Å away, and the k-mesh is 2×3×3. The shifted atom is made a species of its own, so these outputs number the ions anew, with it as ion 1. Of the other Mn, ion 34 lies 5 Å from it, ion 35 lies 2.96 Å from it, ion 36 lies 2.84 Å from it, ion 37 lies 2.84 Å from it, ion 38 lies 5.76 Å from it, ion 39 lies 4.94 Å from it, ion 40 lies 2.93 Å from it.

The main lines of the ground state's input and its cycles, both from its last start if it needed several, the shell's occupation matrix for each spin, and the charges and moments:

```
ENCUT = 500
LASPH = True
LMAXMIX = 6
EDIFF = 8e-07
ISMEAR = 0
SIGMA = 0.03
ISPIN = 2
METAGGA = R2SCAN
LDAU = True
LDAUTYPE = 3
LDAUL = 2 -1 -1 -1 2
LDAUU = 0 0 0 0 0
LDAUJ = 0 0 0 0 0
ISTART = 0
ICHARG = 2
```

```
       N       E                     dE             d eps       ncg     rms          rms(c)
DAV:   1     0.131414286416E+05    0.13141E+05   -0.17052E+05 15662   0.305E+03
DAV:   2     0.326180524626E+04   -0.98796E+04   -0.91366E+04 13480   0.134E+03
DAV:   3     0.212241778241E+03   -0.30496E+04   -0.28266E+04 18342   0.844E+02
DAV:   4    -0.513688910577E+03   -0.72593E+03   -0.62149E+03 20798   0.527E+02
DAV:   5    -0.736146152878E+03   -0.22246E+03   -0.19261E+03 20620   0.354E+02
DAV:   6    -0.815839287677E+03   -0.79693E+02   -0.71930E+02 20960   0.216E+02    0.104E+02
DAV:   7    -0.589408559623E+03    0.22643E+03   -0.48863E+02 20032   0.336E+02    0.674E+01
DAV:   8    -0.580774896712E+03    0.86337E+01   -0.14580E+02 18224   0.285E+02    0.560E+01
DAV:   9    -0.585506966558E+03   -0.47321E+01   -0.67816E+01 19824   0.138E+02    0.449E+01
DAV:  10    -0.583194348655E+03    0.23126E+01   -0.27958E+01 20168   0.104E+02    0.303E+01
DAV:  11    -0.584383596290E+03   -0.11892E+01   -0.80469E+00 20632   0.590E+01    0.239E+01
DAV:  12    -0.585042226749E+03   -0.65863E+00   -0.60149E+00 18144   0.716E+01    0.110E+01
DAV:  13    -0.585747596287E+03   -0.70537E+00   -0.50478E+00 20784   0.208E+01    0.783E+00
DAV:  14    -0.585732608328E+03    0.14988E-01   -0.80226E-01 19272   0.159E+01    0.321E+00
DAV:  15    -0.585663058446E+03    0.69550E-01   -0.41915E-01 20488   0.123E+01    0.204E+00
DAV:  16    -0.585673440504E+03   -0.10382E-01   -0.15088E-01 20960   0.422E+00    0.819E-01
DAV:  17    -0.585671020896E+03    0.24196E-02   -0.32643E-02 20440   0.237E+00    0.664E-01
DAV:  18    -0.585671978007E+03   -0.95711E-03   -0.11488E-02 20584   0.160E+00    0.189E-01
DAV:  19    -0.585672248794E+03   -0.27079E-03   -0.43937E-03 20792   0.837E-01    0.109E-01
DAV:  20    -0.585672419628E+03   -0.17083E-03   -0.10769E-03 20944   0.348E-01    0.912E-02
DAV:  21    -0.585672417124E+03    0.25036E-05   -0.31569E-04 20928   0.284E-01    0.533E-02
DAV:  22    -0.585672438118E+03   -0.20995E-04   -0.12659E-04 18936   0.191E-01    0.223E-02
DAV:  23    -0.585672437711E+03    0.40751E-06   -0.48278E-05 18976   0.906E-02    0.152E-02
DAV:  24    -0.585672447550E+03   -0.98396E-05   -0.11298E-05 13416   0.520E-02    0.803E-03
DAV:  25    -0.585672448390E+03   -0.83975E-06   -0.42273E-06 11168   0.333E-02    0.328E-03
DAV:  26    -0.585672448219E+03    0.17088E-06   -0.20464E-06  9536   0.205E-02
   1 F= -.58567245E+03 E0= -.58567245E+03  d E =-.976651E-59  mag=    32.0000
```

```
spin component  1
  0.7996 -0.0023  0.0022 -0.2227 -0.0089
 -0.0023  0.6385 -0.0121  0.0101 -0.2476
  0.0022 -0.0121  0.9289  0.0027 -0.0079
 -0.2227  0.0101  0.0027  0.5634 -0.0046
 -0.0089 -0.2476 -0.0079 -0.0046  0.7174
spin component  2
  0.1528  0.0034  0.0010  0.0901  0.0068
  0.0034  0.1998  0.0009 -0.0042  0.0970
  0.0010  0.0009  0.0864 -0.0017  0.0028
  0.0901 -0.0042 -0.0017  0.2468  0.0034
  0.0068  0.0970  0.0028  0.0034  0.1711
```

```
 total charge
# of ion       s       p       d       f       tot
    1        2.161   6.276   4.476   0.049  12.961
   34        2.163   6.285   4.480   0.050  12.979
   35        2.163   6.285   4.480   0.050  12.979
   36        2.161   6.276   4.476   0.049  12.961
   37        2.163   6.285   4.480   0.050  12.979
   38        2.161   6.276   4.476   0.049  12.961
   39        2.163   6.285   4.480   0.050  12.979
   40        2.161   6.276   4.476   0.049  12.961

 magnetization (x)
# of ion       s       p       d       f       tot
    1        0.019   0.023   2.783   0.001   2.825
   34        0.018   0.022   2.774   0.001   2.814
   35        0.018   0.022   2.774   0.001   2.814
   36        0.019   0.023   2.783   0.001   2.825
   37        0.018   0.022   2.774   0.001   2.814
   38        0.019   0.023   2.783   0.001   2.825
   39        0.018   0.022   2.774   0.001   2.814
   40        0.019   0.023   2.783   0.001   2.825
```

The two traces add to 3.6478 + 0.8569 = 4.5047 d electrons. The table of charges is a slightly different projection, and has 4.476. A run with the density held has this input, and a self-consistent one ICHARG = 1 in place of 11:

```
ENCUT = 500
LASPH = True
LMAXMIX = 6
EDIFF = 8e-07
ISMEAR = 0
SIGMA = 0.03
ISPIN = 2
METAGGA = R2SCAN
LDAU = True
LDAUTYPE = 3
LDAUL = 2 -1 -1 -1 2
LDAUU = 0.2 0.0 0.0 0.0 0.0
LDAUJ = 0.2 0.0 0.0 0.0 0.0
ISTART = 1
ICHARG = 11
```

With the density held, and LDAUU = 0 and LDAUJ = 0, which should give back the ground state:

```
DAV:   5    -0.585672451155E+03   -0.80370E-07   -0.80782E-07  6304   0.136E-02
DAV:   6    -0.585672451223E+03   -0.68176E-07   -0.67855E-07  6152   0.109E-02
   1 F= -.58567245E+03 E0= -.58567245E+03  d E =-.174035E-19  mag=    32.0000

 total charge
# of ion       s       p       d       f       tot
    1        2.161   6.276   4.476   0.049  12.961
   34        2.163   6.285   4.480   0.050  12.979
   35        2.163   6.285   4.480   0.050  12.979
   36        2.161   6.276   4.476   0.049  12.961
   37        2.163   6.285   4.480   0.050  12.979
   38        2.161   6.276   4.476   0.049  12.961
   39        2.163   6.285   4.480   0.050  12.979
   40        2.161   6.276   4.476   0.049  12.961

 magnetization (x)
# of ion       s       p       d       f       tot
    1        0.019   0.023   2.783   0.001   2.825
   34        0.018   0.022   2.774   0.001   2.814
   35        0.018   0.022   2.774   0.001   2.814
   36        0.019   0.023   2.783   0.001   2.825
   37        0.018   0.022   2.774   0.001   2.814
   38        0.019   0.023   2.783   0.001   2.825
   39        0.018   0.022   2.774   0.001   2.814
   40        0.019   0.023   2.783   0.001   2.825
```

With the density held, and LDAUU = 0.2 and LDAUJ = 0.2:

```
DAV:   5    -0.586579757341E+03   -0.27803E-06   -0.27764E-06  6632   0.237E-02
DAV:   6    -0.586579757544E+03   -0.20227E-06   -0.20281E-06  6176   0.177E-02
   1 F= -.58657976E+03 E0= -.58657976E+03  d E =-.135952E-19  mag=    32.0000

 total charge
# of ion       s       p       d       f       tot
    1        2.161   6.276   4.540   0.048  13.025
   34        2.163   6.285   4.480   0.050  12.978
   35        2.163   6.285   4.480   0.050  12.978
   36        2.161   6.276   4.475   0.048  12.960
   37        2.163   6.285   4.479   0.050  12.978
   38        2.161   6.276   4.476   0.049  12.961
   39        2.163   6.285   4.480   0.050  12.978
   40        2.161   6.276   4.475   0.048  12.960

 magnetization (x)
# of ion       s       p       d       f       tot
    1        0.019   0.023   2.779   0.001   2.821
   34        0.018   0.022   2.774   0.001   2.814
   35        0.018   0.022   2.773   0.001   2.814
   36        0.019   0.023   2.782   0.001   2.824
   37        0.018   0.022   2.773   0.001   2.814
   38        0.019   0.023   2.783   0.001   2.825
   39        0.018   0.022   2.774   0.001   2.814
   40        0.019   0.023   2.782   0.001   2.825
```

With the density held, and LDAUU = -0.2 and LDAUJ = -0.2:

```
DAV:   5    -0.584777775136E+03   -0.28468E-06   -0.28436E-06  6808   0.241E-02
DAV:   6    -0.584777775344E+03   -0.20734E-06   -0.20718E-06  6264   0.175E-02
   1 F= -.58477778E+03 E0= -.58477778E+03  d E =-.241984E-19  mag=    32.0000

 total charge
# of ion       s       p       d       f       tot
    1        2.161   6.276   4.414   0.049  12.899
   34        2.163   6.285   4.480   0.050  12.979
   35        2.163   6.285   4.481   0.050  12.979
   36        2.161   6.276   4.477   0.049  12.962
   37        2.163   6.285   4.481   0.050  12.980
   38        2.161   6.276   4.476   0.049  12.961
   39        2.163   6.285   4.480   0.050  12.979
   40        2.161   6.276   4.476   0.049  12.962

 magnetization (x)
# of ion       s       p       d       f       tot
    1        0.019   0.023   2.784   0.001   2.827
   34        0.018   0.022   2.774   0.001   2.814
   35        0.018   0.022   2.774   0.001   2.814
   36        0.019   0.023   2.783   0.001   2.825
   37        0.018   0.022   2.774   0.001   2.814
   38        0.019   0.023   2.783   0.001   2.825
   39        0.018   0.022   2.774   0.001   2.814
   40        0.019   0.023   2.783   0.001   2.825
```

Self-consistent, with LDAUU = 0.2 and LDAUJ = 0.2:

```
DAV:   9    -0.586574956790E+03   -0.16046E-06   -0.50915E-07  6472   0.113E-02    0.121E-03
DAV:  10    -0.586574957115E+03   -0.32547E-06   -0.38066E-07  6184   0.111E-02
   1 F= -.58657496E+03 E0= -.58657496E+03  d E =-.177547E-29  mag=    32.0000

spin component  1
  0.8005 -0.0023  0.0022 -0.2213 -0.0089
 -0.0023  0.6406 -0.0119  0.0101 -0.2460
  0.0022 -0.0119  0.9291  0.0027 -0.0078
 -0.2213  0.0101  0.0027  0.5659 -0.0046
 -0.0089 -0.2460 -0.0078 -0.0046  0.7189
spin component  2
  0.1547  0.0035  0.0010  0.0906  0.0069
  0.0035  0.2017  0.0009 -0.0042  0.0976
  0.0010  0.0009  0.0877 -0.0017  0.0028
  0.0906 -0.0042 -0.0017  0.2489  0.0035
  0.0069  0.0976  0.0028  0.0035  0.1728
```

The traces are 3.6550 + 0.8658 = 4.5208.

Self-consistent, with LDAUU = -0.2 and LDAUJ = -0.2:

```
DAV:   9    -0.584773172917E+03   -0.23036E-07   -0.50452E-07  6752   0.108E-02    0.119E-03
DAV:  10    -0.584773172655E+03    0.26201E-06   -0.36697E-07  6256   0.967E-03
   1 F= -.58477317E+03 E0= -.58477317E+03  d E =-.936577E-29  mag=    32.0000

spin component  1
  0.7986 -0.0023  0.0022 -0.2241 -0.0090
 -0.0023  0.6364 -0.0122  0.0102 -0.2491
  0.0022 -0.0122  0.9287  0.0027 -0.0079
 -0.2241  0.0102  0.0027  0.5609 -0.0046
 -0.0090 -0.2491 -0.0079 -0.0046  0.7159
spin component  2
  0.1510  0.0034  0.0010  0.0895  0.0067
  0.0034  0.1978  0.0009 -0.0041  0.0965
  0.0010  0.0009  0.0852 -0.0016  0.0027
  0.0895 -0.0041 -0.0016  0.2446  0.0034
  0.0067  0.0965  0.0027  0.0034  0.1693
```

The traces are 3.6405 + 0.8479 = 4.4884.

With the density held, and LDAUU = 0.2 and LDAUJ = -0.2:

```
DAV:   5    -0.586236875404E+03   -0.27727E-06   -0.27713E-06  6808   0.238E-02
DAV:   6    -0.586236875607E+03   -0.20240E-06   -0.20253E-06  6280   0.176E-02
   1 F= -.58623688E+03 E0= -.58623688E+03  d E =-.110391E-19  mag=    32.0000

 total charge
# of ion       s       p       d       f       tot
    1        2.161   6.276   4.474   0.049  12.960
   34        2.163   6.285   4.480   0.050  12.979
   35        2.163   6.285   4.480   0.050  12.978
   36        2.161   6.276   4.475   0.049  12.961
   37        2.163   6.285   4.480   0.050  12.978
   38        2.161   6.276   4.476   0.049  12.961
   39        2.163   6.285   4.480   0.050  12.979
   40        2.161   6.276   4.476   0.049  12.961

 magnetization (x)
# of ion       s       p       d       f       tot
    1        0.019   0.022   2.845   0.001   2.887
   34        0.018   0.022   2.774   0.001   2.814
   35        0.018   0.022   2.773   0.001   2.813
   36        0.019   0.022   2.782   0.001   2.824
   37        0.018   0.022   2.773   0.001   2.813
   38        0.019   0.023   2.782   0.001   2.825
   39        0.018   0.022   2.774   0.001   2.814
   40        0.019   0.023   2.782   0.001   2.824
```

With the density held, and LDAUU = -0.2 and LDAUJ = 0.2:

```
DAV:   5    -0.585120657073E+03   -0.28542E-06   -0.28487E-06  6632   0.241E-02
DAV:   6    -0.585120657281E+03   -0.20731E-06   -0.20747E-06  6160   0.176E-02
   1 F= -.58512066E+03 E0= -.58512066E+03  d E =-.297375E-19  mag=    32.0000

 total charge
# of ion       s       p       d       f       tot
    1        2.161   6.276   4.479   0.048  12.965
   34        2.163   6.285   4.480   0.050  12.979
   35        2.163   6.285   4.480   0.050  12.979
   36        2.161   6.276   4.476   0.048  12.961
   37        2.163   6.285   4.481   0.050  12.979
   38        2.161   6.276   4.476   0.049  12.961
   39        2.163   6.285   4.480   0.050  12.979
   40        2.161   6.276   4.476   0.049  12.961

 magnetization (x)
# of ion       s       p       d       f       tot
    1        0.019   0.023   2.719   0.001   2.761
   34        0.018   0.022   2.774   0.001   2.814
   35        0.018   0.022   2.774   0.001   2.814
   36        0.019   0.023   2.784   0.001   2.826
   37        0.018   0.022   2.775   0.001   2.815
   38        0.019   0.023   2.783   0.001   2.825
   39        0.018   0.022   2.774   0.001   2.814
   40        0.019   0.023   2.783   0.001   2.825
```

Self-consistent, with LDAUU = 0.2 and LDAUJ = -0.2:

```
DAV:   9    -0.586241133481E+03    0.33207E-06   -0.68120E-07  7592   0.142E-02    0.149E-03
DAV:  10    -0.586241133576E+03   -0.94107E-07   -0.37896E-07  6648   0.958E-03
   1 F= -.58624113E+03 E0= -.58624113E+03  d E =-.106494E-28  mag=    32.0000

spin component  1
  0.8070 -0.0023  0.0021 -0.2126 -0.0087
 -0.0023  0.6530 -0.0111  0.0098 -0.2368
  0.0021 -0.0111  0.9303  0.0025 -0.0072
 -0.2126  0.0098  0.0025  0.5808 -0.0043
 -0.0087 -0.2368 -0.0072 -0.0043  0.7279
spin component  2
  0.1427  0.0030  0.0010  0.0851  0.0063
  0.0030  0.1878  0.0008 -0.0038  0.0924
  0.0010  0.0008  0.0804 -0.0015  0.0022
  0.0851 -0.0038 -0.0015  0.2327  0.0033
  0.0063  0.0924  0.0022  0.0033  0.1609
```

The traces are 3.6990 + 0.8045 = 4.5035.

Self-consistent, with LDAUU = -0.2 and LDAUJ = 0.2:

```
DAV:   9    -0.585125021028E+03   -0.54002E-06   -0.66881E-07  7840   0.147E-02    0.155E-03
DAV:  10    -0.585125021042E+03   -0.13970E-07   -0.39297E-07  6560   0.935E-03
   1 F= -.58512502E+03 E0= -.58512502E+03  d E =-.151665E-29  mag=    32.0000

spin component  1
  0.7917 -0.0023  0.0023 -0.2330 -0.0092
 -0.0023  0.6235 -0.0131  0.0105 -0.2585
  0.0023 -0.0131  0.9272  0.0029 -0.0086
 -0.2330  0.0105  0.0029  0.5455 -0.0048
 -0.0092 -0.2585 -0.0086 -0.0048  0.7065
spin component  2
  0.1638  0.0039  0.0010  0.0952  0.0074
  0.0039  0.2124  0.0009 -0.0045  0.1017
  0.0010  0.0009  0.0930 -0.0018  0.0033
  0.0952 -0.0045 -0.0018  0.2614  0.0036
  0.0074  0.1017  0.0033  0.0036  0.1818
```

The traces are 3.5944 + 0.9124 = 4.5068.

For shifts of ±0.2 eV, χ₀ = (4.540 − 4.414) / 0.4 = 0.31500 and χ = (4.5208 − 4.4884) / 0.4 = 0.08100 electrons per eV. So U = 1/χ − 1/χ₀ = 12.35 − 3.17 = 9.17 eV, which the rounding of the printed numbers leaves uncertain by 0.05.

The energy falls by Nα + χα²/2, so the last cycles' energies give the same quantities by another road: χ₀ = (2 × (-585.6724512) − (-586.5797575) − (-584.7777753)) / 0.2² = 0.31576, and χ = (2 × (-585.6724482) − (-586.5749571) − (-584.7731727)) / 0.2² = 0.08083. From these U = 9.20 eV.

For Hund's J the two spins are counted apart. With the density held they are half the sum and half the difference of the charge and the moment.

| Run | Lowering of ↑ (eV) | Of ↓ (eV) | ↑ electrons | ↓ electrons |
| --- | --- | --- | --- | --- |
| bare | 0.2 | 0.2 | 3.6595 | 0.8805 |
| bare | -0.2 | -0.2 | 3.5990 | 0.8150 |
| bare | 0.2 | -0.2 | 3.6595 | 0.8145 |
| bare | -0.2 | 0.2 | 3.5990 | 0.8800 |
| screened | 0.2 | 0.2 | 3.6550 | 0.8658 |
| screened | -0.2 | -0.2 | 3.6405 | 0.8479 |
| screened | 0.2 | -0.2 | 3.6990 | 0.8045 |
| screened | -0.2 | 0.2 | 3.5944 | 0.9124 |

Half the sum of the two kinds of shift's slopes is the answer to ↑ alone, and half their difference that to ↓ alone. With a row for each spin that answers and a column for each that is shifted, χ₀ = [[0.1513, 0.0000], [0.0000, 0.1638]] and χ = [[0.1489, -0.1126], [-0.1125, 0.1573]]. Then f = χ⁻¹ − χ₀⁻¹ = [[8.03, 10.49], [10.47, 7.75]] eV, and J = (f↑↓ + f↓↑ − f↑↑ − f↓↓) / 4 = 1.29 eV. With no numerical error f↑↓ and f↓↑ would be equal. That formula weighs the two spins equally. Under opposite shifts they really change by a = 0.2615 and b = -0.2697 per eV, and with those weights J = −((f↑↑ − f↓↑)a + (f↑↓ − f↓↓)b) / (2(a − b)) = 1.30 eV. The latter is the one quoted, and moving the printed numbers at random by their rounding moves it by 0.010 eV.

#### Ni (atom 17), in a cell of 20 atoms

The cell is the primitive one, which puts the shifted atom's nearest image 5.76 Å away, and the k-mesh is 3×3×3. The shifted atom is made a species of its own, so these outputs number the ions anew, with it as ion 1. Of the other Ni, ion 20 lies 2.92 Å from it.

The main lines of the ground state's input and its cycles, both from its last start if it needed several, the shell's occupation matrix for each spin, and the charges and moments:

```
ENCUT = 500
LASPH = True
LMAXMIX = 6
EDIFF = 4e-07
ISMEAR = 0
SIGMA = 0.03
ISPIN = 2
METAGGA = R2SCAN
LDAU = True
LDAUTYPE = 3
LDAUL = 2 -1 -1 -1 2
LDAUU = 0 0 0 0 0
LDAUJ = 0 0 0 0 0
ISTART = 0
ICHARG = 2
```

```
       N       E                     dE             d eps       ncg     rms          rms(c)
DAV:   1     0.576618064012E+04    0.57662E+04   -0.94591E+04 11088   0.304E+03
DAV:   2     0.108762956323E+04   -0.46786E+04   -0.43810E+04 10532   0.129E+03
DAV:   3    -0.116275056854E+03   -0.12039E+04   -0.11174E+04 14197   0.776E+02
DAV:   4    -0.345796215632E+03   -0.22952E+03   -0.19906E+03 14576   0.413E+02
DAV:   5    -0.407720564998E+03   -0.61924E+02   -0.55086E+02 14672   0.266E+02
DAV:   6    -0.422712281952E+03   -0.14992E+02   -0.13975E+02 14616   0.156E+02    0.775E+01
DAV:   7    -0.298822627365E+03    0.12389E+03   -0.26964E+02 12928   0.317E+02    0.563E+01
DAV:   8    -0.291074136411E+03    0.77485E+01   -0.82140E+01 12280   0.302E+02    0.402E+01
DAV:   9    -0.290721705614E+03    0.35243E+00   -0.23356E+01 14160   0.114E+02    0.246E+01
DAV:  10    -0.291930796256E+03   -0.12091E+01   -0.46041E+00 14104   0.503E+01    0.207E+01
DAV:  11    -0.292342586306E+03   -0.41179E+00   -0.34499E+00 11856   0.799E+01    0.960E+00
DAV:  12    -0.292839210671E+03   -0.49662E+00   -0.30134E+00 14544   0.153E+01    0.710E+00
DAV:  13    -0.292865847593E+03   -0.26637E-01   -0.39183E-01 14208   0.140E+01    0.353E+00
DAV:  14    -0.292839415902E+03    0.26432E-01   -0.10097E-01 14160   0.767E+00    0.173E+00
DAV:  15    -0.292835156359E+03    0.42595E-02   -0.42775E-02 14616   0.400E+00    0.545E-01
DAV:  16    -0.292833697557E+03    0.14588E-02   -0.11456E-02 14560   0.202E+00    0.248E-01
DAV:  17    -0.292834047040E+03   -0.34948E-03   -0.22002E-03 14592   0.100E+00    0.927E-02
DAV:  18    -0.292834190036E+03   -0.14300E-03   -0.41501E-04 14672   0.366E-01    0.660E-02
DAV:  19    -0.292834197554E+03   -0.75181E-05   -0.76574E-05 14504   0.180E-01    0.345E-02
DAV:  20    -0.292834214114E+03   -0.16560E-04   -0.25247E-05 14240   0.698E-02    0.181E-02
DAV:  21    -0.292834218987E+03   -0.48734E-05   -0.81050E-06 12888   0.690E-02    0.743E-03
DAV:  22    -0.292834217460E+03    0.15270E-05   -0.84405E-07  6408   0.251E-02    0.320E-03
DAV:  23    -0.292834216597E+03    0.86296E-06   -0.38403E-07  5144   0.165E-02    0.199E-03
DAV:  24    -0.292834215568E+03    0.10298E-05   -0.31428E-07  4768   0.120E-02    0.114E-03
DAV:  25    -0.292834215173E+03    0.39468E-06   -0.25227E-07  4592   0.117E-02
   1 F= -.29283422E+03 E0= -.29283422E+03  d E =-.640192E-65  mag=    16.0000
```

```
spin component  1
  0.9388 -0.0009  0.0016  0.0162  0.0001
 -0.0009  0.9494  0.0011 -0.0011  0.0168
  0.0016  0.0011  0.9292  0.0011  0.0005
  0.0162 -0.0011  0.0011  0.9547 -0.0020
  0.0001  0.0168  0.0005 -0.0020  0.9429
spin component  2
  0.7103 -0.0058 -0.0059 -0.3311 -0.0040
 -0.0058  0.4496 -0.0113 -0.0012 -0.3624
 -0.0059 -0.0113  0.9074 -0.0096 -0.0075
 -0.3311 -0.0012 -0.0096  0.3663 -0.0029
 -0.0040 -0.3624 -0.0075 -0.0029  0.6196
```

```
 total charge
# of ion       s       p       d       f       tot
    1        2.161   6.275   7.741   0.011  16.187
   20        2.161   6.275   7.741   0.011  16.187

 magnetization (x)
# of ion       s       p       d       f       tot
    1        0.009   0.004   1.660   0.000   1.674
   20        0.009   0.004   1.660   0.000   1.674
```

The two traces add to 4.7150 + 3.0532 = 7.7682 d electrons. The table of charges is a slightly different projection, and has 7.741. A run with the density held has this input, and a self-consistent one ICHARG = 1 in place of 11:

```
ENCUT = 500
LASPH = True
LMAXMIX = 6
EDIFF = 4e-07
ISMEAR = 0
SIGMA = 0.03
ISPIN = 2
METAGGA = R2SCAN
LDAU = True
LDAUTYPE = 3
LDAUL = 2 -1 -1 -1 2
LDAUU = 0.2 0.0 0.0 0.0 0.0
LDAUJ = 0.2 0.0 0.0 0.0 0.0
ISTART = 1
ICHARG = 11
```

With the density held, and LDAUU = 0 and LDAUJ = 0, which should give back the ground state:

```
DAV:   5    -0.292834215233E+03   -0.95315E-08   -0.95027E-08  4592   0.628E-03
DAV:   6    -0.292834215242E+03   -0.83892E-08   -0.82115E-08  4592   0.615E-03
   1 F= -.29283422E+03 E0= -.29283422E+03  d E =-.121922E-15  mag=    16.0000

 total charge
# of ion       s       p       d       f       tot
    1        2.161   6.275   7.741   0.011  16.187
   20        2.161   6.275   7.741   0.011  16.187

 magnetization (x)
# of ion       s       p       d       f       tot
    1        0.009   0.004   1.660   0.000   1.674
   20        0.009   0.004   1.660   0.000   1.674
```

With the density held, and LDAUU = 0.2 and LDAUJ = 0.2:

```
DAV:   5    -0.294391015615E+03   -0.14941E-06   -0.14939E-06  4600   0.206E-02
DAV:   6    -0.294391015701E+03   -0.86045E-07   -0.85948E-07  4592   0.148E-02
   1 F= -.29439102E+03 E0= -.29439102E+03  d E =-.108857E-20  mag=    16.0000

 total charge
# of ion       s       p       d       f       tot
    1        2.161   6.275   7.772   0.011  16.218
   20        2.161   6.275   7.740   0.011  16.186

 magnetization (x)
# of ion       s       p       d       f       tot
    1        0.009   0.004   1.642   0.000   1.656
   20        0.009   0.004   1.661   0.000   1.674
```

With the density held, and LDAUU = -0.2 and LDAUJ = -0.2:

```
DAV:   5    -0.291283824957E+03   -0.14314E-06   -0.14300E-06  4600   0.205E-02
DAV:   6    -0.291283825041E+03   -0.83906E-07   -0.83888E-07  4592   0.144E-02
   1 F= -.29128383E+03 E0= -.29128383E+03  d E =-.415240E-30  mag=    16.0000

 total charge
# of ion       s       p       d       f       tot
    1        2.161   6.275   7.708   0.011  16.154
   20        2.161   6.275   7.741   0.011  16.187

 magnetization (x)
# of ion       s       p       d       f       tot
    1        0.009   0.004   1.678   0.000   1.691
   20        0.009   0.004   1.660   0.000   1.673
```

Self-consistent, with LDAUU = 0.2 and LDAUJ = 0.2:

```
DAV:   9    -0.294388948244E+03   -0.11688E-05   -0.55202E-07  5040   0.114E-02    0.775E-04
DAV:  10    -0.294388948641E+03   -0.39701E-06   -0.29716E-07  4664   0.989E-03
   1 F= -.29438895E+03 E0= -.29438895E+03  d E =-.491755E-32  mag=    16.0000

spin component  1
  0.9391 -0.0009  0.0015  0.0161  0.0001
 -0.0009  0.9497  0.0010 -0.0011  0.0168
  0.0015  0.0010  0.9296  0.0010  0.0005
  0.0161 -0.0011  0.0010  0.9550 -0.0019
  0.0001  0.0168  0.0005 -0.0019  0.9432
spin component  2
  0.7119 -0.0057 -0.0059 -0.3300 -0.0040
 -0.0057  0.4521 -0.0112 -0.0012 -0.3614
 -0.0059 -0.0112  0.9086 -0.0096 -0.0074
 -0.3300 -0.0012 -0.0096  0.3691 -0.0030
 -0.0040 -0.3614 -0.0074 -0.0030  0.6216
```

The traces are 4.7166 + 3.0633 = 7.7799.

Self-consistent, with LDAUU = -0.2 and LDAUJ = -0.2:

```
DAV:   9    -0.291281838557E+03    0.94742E-06   -0.71177E-07  5224   0.106E-02    0.793E-04
DAV:  10    -0.291281838270E+03    0.28771E-06   -0.24733E-07  4592   0.987E-03
   1 F= -.29128184E+03 E0= -.29128184E+03  d E =-.132203E-24  mag=    16.0000

spin component  1
  0.9384 -0.0009  0.0016  0.0162  0.0001
 -0.0009  0.9490  0.0011 -0.0011  0.0169
  0.0016  0.0011  0.9289  0.0011  0.0005
  0.0162 -0.0011  0.0011  0.9544 -0.0020
  0.0001  0.0169  0.0005 -0.0020  0.9425
spin component  2
  0.7086 -0.0059 -0.0060 -0.3322 -0.0039
 -0.0059  0.4471 -0.0113 -0.0012 -0.3634
 -0.0060 -0.0113  0.9063 -0.0096 -0.0074
 -0.3322 -0.0012 -0.0096  0.3636 -0.0028
 -0.0039 -0.3634 -0.0074 -0.0028  0.6176
```

The traces are 4.7132 + 3.0432 = 7.7564.

With the density held, and LDAUU = 0.1 and LDAUJ = 0.1:

```
DAV:   5    -0.293611825582E+03   -0.97541E-07   -0.97534E-07  4592   0.166E-02
DAV:   6    -0.293611825649E+03   -0.66066E-07   -0.65909E-07  4592   0.146E-02
   1 F= -.29361183E+03 E0= -.29361183E+03  d E =-.273581E-18  mag=    16.0000

 total charge
# of ion       s       p       d       f       tot
    1        2.161   6.275   7.756   0.011  16.203
   20        2.161   6.275   7.740   0.011  16.187

 magnetization (x)
# of ion       s       p       d       f       tot
    1        0.009   0.004   1.651   0.000   1.665
   20        0.009   0.004   1.660   0.000   1.674
```

With the density held, and LDAUU = -0.1 and LDAUJ = -0.1:

```
DAV:   5    -0.292058205421E+03   -0.98604E-07   -0.98491E-07  4592   0.167E-02
DAV:   6    -0.292058205489E+03   -0.68154E-07   -0.68250E-07  4592   0.147E-02
   1 F= -.29205821E+03 E0= -.29205821E+03  d E =-.807462E-13  mag=    16.0000

 total charge
# of ion       s       p       d       f       tot
    1        2.161   6.275   7.725   0.011  16.171
   20        2.161   6.275   7.741   0.011  16.187

 magnetization (x)
# of ion       s       p       d       f       tot
    1        0.009   0.004   1.669   0.000   1.682
   20        0.009   0.004   1.660   0.000   1.673
```

Self-consistent, with LDAUU = 0.1 and LDAUJ = 0.1:

```
DAV:   9    -0.293611286498E+03   -0.85038E-06   -0.64076E-07  5096   0.880E-03    0.975E-04
DAV:  10    -0.293611286881E+03   -0.38344E-06   -0.14228E-07  4592   0.111E-02
   1 F= -.29361129E+03 E0= -.29361129E+03  d E =-.372945E-30  mag=    16.0000

spin component  1
  0.9389 -0.0009  0.0015  0.0162  0.0001
 -0.0009  0.9495  0.0011 -0.0011  0.0168
  0.0015  0.0011  0.9294  0.0011  0.0005
  0.0162 -0.0011  0.0011  0.9549 -0.0019
  0.0001  0.0168  0.0005 -0.0019  0.9430
spin component  2
  0.7111 -0.0057 -0.0059 -0.3306 -0.0040
 -0.0057  0.4508 -0.0112 -0.0012 -0.3619
 -0.0059 -0.0112  0.9080 -0.0096 -0.0074
 -0.3306 -0.0012 -0.0096  0.3677 -0.0029
 -0.0040 -0.3619 -0.0074 -0.0029  0.6206
```

The traces are 4.7157 + 3.0582 = 7.7739.

Self-consistent, with LDAUU = -0.1 and LDAUJ = -0.1:

```
DAV:   9    -0.292057731806E+03    0.83464E-06   -0.77944E-07  5232   0.871E-03    0.105E-03
DAV:  10    -0.292057731481E+03    0.32551E-06   -0.14412E-07  4592   0.114E-02
   1 F= -.29205773E+03 E0= -.29205773E+03  d E =-.191777E-26  mag=    16.0000

spin component  1
  0.9386 -0.0009  0.0016  0.0162  0.0001
 -0.0009  0.9492  0.0011 -0.0011  0.0169
  0.0016  0.0011  0.9291  0.0011  0.0005
  0.0162 -0.0011  0.0011  0.9545 -0.0020
  0.0001  0.0169  0.0005 -0.0020  0.9427
spin component  2
  0.7094 -0.0058 -0.0060 -0.3317 -0.0039
 -0.0058  0.4483 -0.0113 -0.0012 -0.3629
 -0.0060 -0.0113  0.9069 -0.0096 -0.0074
 -0.3317 -0.0012 -0.0096  0.3649 -0.0028
 -0.0039 -0.3629 -0.0074 -0.0028  0.6186
```

The traces are 4.7141 + 3.0481 = 7.7622.

With the density held, and LDAUU = 0.2 and LDAUJ = -0.2:

```
DAV:   5    -0.293169771002E+03   -0.14170E-06   -0.14157E-06  4600   0.204E-02
DAV:   6    -0.293169771084E+03   -0.82415E-07   -0.82457E-07  4592   0.143E-02
   1 F= -.29316977E+03 E0= -.29316977E+03  d E =-.405693E-21  mag=    16.0000

 total charge
# of ion       s       p       d       f       tot
    1        2.161   6.275   7.722   0.011  16.169
   20        2.161   6.275   7.741   0.011  16.187

 magnetization (x)
# of ion       s       p       d       f       tot
    1        0.009   0.004   1.692   0.000   1.705
   20        0.009   0.004   1.660   0.000   1.673
```

With the density held, and LDAUU = -0.2 and LDAUJ = 0.2:

```
DAV:   5    -0.292505069570E+03   -0.15082E-06   -0.15082E-06  4600   0.208E-02
DAV:   6    -0.292505069658E+03   -0.87559E-07   -0.87379E-07  4592   0.149E-02
   1 F= -.29250507E+03 E0= -.29250507E+03  d E =-.139591E-29  mag=    16.0000

 total charge
# of ion       s       p       d       f       tot
    1        2.161   6.275   7.758   0.011  16.204
   20        2.161   6.275   7.740   0.011  16.187

 magnetization (x)
# of ion       s       p       d       f       tot
    1        0.009   0.004   1.628   0.000   1.642
   20        0.009   0.004   1.661   0.000   1.674
```

Self-consistent, with LDAUU = 0.2 and LDAUJ = -0.2:

```
DAV:   9    -0.293169496578E+03    0.75427E-06   -0.19497E-07  4592   0.111E-02    0.465E-04
DAV:  10    -0.293169496523E+03    0.55057E-07   -0.12004E-07  4592   0.835E-03
   1 F= -.29316950E+03 E0= -.29316950E+03  d E =-.150535E-13  mag=    16.0000

spin component  1
  0.9408 -0.0009  0.0014  0.0159  0.0001
 -0.0009  0.9516  0.0009 -0.0011  0.0167
  0.0014  0.0009  0.9315  0.0010  0.0005
  0.0159 -0.0011  0.0010  0.9568 -0.0018
  0.0001  0.0167  0.0005 -0.0018  0.9450
spin component  2
  0.7071 -0.0059 -0.0060 -0.3326 -0.0038
 -0.0059  0.4449 -0.0112 -0.0011 -0.3638
 -0.0060 -0.0112  0.9048 -0.0095 -0.0072
 -0.3326 -0.0011 -0.0095  0.3613 -0.0028
 -0.0038 -0.3638 -0.0072 -0.0028  0.6158
```

The traces are 4.7257 + 3.0339 = 7.7596.

Self-consistent, with LDAUU = -0.2 and LDAUJ = 0.2:

```
DAV:   9    -0.292505143126E+03   -0.11783E-05   -0.22005E-07  4592   0.111E-02    0.479E-04
DAV:  10    -0.292505142977E+03    0.14857E-06   -0.11314E-07  4592   0.804E-03
   1 F= -.29250514E+03 E0= -.29250514E+03  d E =-.249879E-16  mag=    16.0000

spin component  1
  0.9365 -0.0009  0.0017  0.0164  0.0002
 -0.0009  0.9469  0.0012 -0.0011  0.0170
  0.0017  0.0012  0.9268  0.0012  0.0006
  0.0164 -0.0011  0.0012  0.9523 -0.0022
  0.0002  0.0170  0.0006 -0.0022  0.9405
spin component  2
  0.7135 -0.0057 -0.0060 -0.3294 -0.0040
 -0.0057  0.4545 -0.0113 -0.0013 -0.3607
 -0.0060 -0.0113  0.9100 -0.0097 -0.0076
 -0.3294 -0.0013 -0.0097  0.3717 -0.0029
 -0.0040 -0.3607 -0.0076 -0.0029  0.6235
```

The traces are 4.7030 + 3.0732 = 7.7762.

For shifts of ±0.2 eV, χ₀ = (7.772 − 7.708) / 0.4 = 0.16000 and χ = (7.7799 − 7.7564) / 0.4 = 0.05875 electrons per eV. So U = 1/χ − 1/χ₀ = 17.02 − 6.25 = 10.77 eV, which the rounding of the printed numbers leaves uncertain by 0.10.

The energy falls by Nα + χα²/2, so the last cycles' energies give the same quantities by another road: χ₀ = (2 × (-292.8342152) − (-294.3910157) − (-291.2838250)) / 0.2² = 0.16026, and χ = (2 × (-292.8342152) − (-294.3889486) − (-291.2818383)) / 0.2² = 0.05891. From these U = 10.73 eV.

For shifts of ±0.1 eV, χ₀ = (7.756 − 7.725) / 0.2 = 0.15500 and χ = (7.7739 − 7.7622) / 0.2 = 0.05850 electrons per eV. So U = 1/χ − 1/χ₀ = 17.09 − 6.45 = 10.64 eV, which the rounding of the printed numbers leaves uncertain by 0.21.

The energy falls by Nα + χα²/2, so the last cycles' energies give the same quantities by another road: χ₀ = (2 × (-292.8342152) − (-293.6118256) − (-292.0582055)) / 0.1² = 0.16007, and χ = (2 × (-292.8342152) − (-293.6112869) − (-292.0577315)) / 0.1² = 0.05880. From these U = 10.76 eV.

For Hund's J the two spins are counted apart. With the density held they are half the sum and half the difference of the charge and the moment.

| Run | Lowering of ↑ (eV) | Of ↓ (eV) | ↑ electrons | ↓ electrons |
| --- | --- | --- | --- | --- |
| bare | 0.2 | 0.2 | 4.7070 | 3.0650 |
| bare | -0.2 | -0.2 | 4.6930 | 3.0150 |
| bare | 0.2 | -0.2 | 4.7070 | 3.0150 |
| bare | -0.2 | 0.2 | 4.6930 | 3.0650 |
| screened | 0.2 | 0.2 | 4.7166 | 3.0633 |
| screened | -0.2 | -0.2 | 4.7132 | 3.0432 |
| screened | 0.2 | -0.2 | 4.7257 | 3.0339 |
| screened | -0.2 | 0.2 | 4.7030 | 3.0732 |

Half the sum of the two kinds of shift's slopes is the answer to ↑ alone, and half their difference that to ↓ alone. With a row for each spin that answers and a column for each that is shifted, χ₀ = [[0.0350, 0.0000], [0.0000, 0.1250]] and χ = [[0.0326, -0.0241], [-0.0240, 0.0742]]. Then f = χ⁻¹ − χ₀⁻¹ = [[11.71, 13.09], [13.02, 9.70]] eV, and J = (f↑↓ + f↓↑ − f↑↑ − f↓↓) / 4 = 1.18 eV. With no numerical error f↑↓ and f↓↑ would be equal. That formula weighs the two spins equally. Under opposite shifts they really change by a = 0.0567 and b = -0.0982 per eV, and with those weights J = −((f↑↑ − f↓↑)a + (f↑↓ − f↓↓)b) / (2(a − b)) = 1.31 eV. The latter is the one quoted, and moving the printed numbers at random by their rounding moves it by 0.089 eV.

#### Ni (atom 17), in a cell of 40 atoms

The cell is the primitive one repeated 2×1×1, which puts the shifted atom's nearest image 6.42 Å away, and the k-mesh is 2×3×3. The shifted atom is made a species of its own, so these outputs number the ions anew, with it as ion 1. Of the other Ni, ion 38 lies 2.92 Å from it, ion 39 lies 5.76 Å from it, ion 40 lies 4.99 Å from it.

The main lines of the ground state's input and its cycles, both from its last start if it needed several, the shell's occupation matrix for each spin, and the charges and moments:

```
ENCUT = 500
LASPH = True
LMAXMIX = 6
EDIFF = 8e-07
ISMEAR = 0
SIGMA = 0.03
ISPIN = 2
METAGGA = R2SCAN
LDAU = True
LDAUTYPE = 3
LDAUL = 2 -1 -1 -1 2
LDAUU = 0 0 0 0 0
LDAUJ = 0 0 0 0 0
ISTART = 0
ICHARG = 2
```

```
       N       E                     dE             d eps       ncg     rms          rms(c)
DAV:   1     0.131414286331E+05    0.13141E+05   -0.17052E+05 15662   0.305E+03
DAV:   2     0.326180523782E+04   -0.98796E+04   -0.91366E+04 13480   0.134E+03
DAV:   3     0.212241803591E+03   -0.30496E+04   -0.28266E+04 18342   0.844E+02
DAV:   4    -0.513688868672E+03   -0.72593E+03   -0.62149E+03 20798   0.527E+02
DAV:   5    -0.736146107413E+03   -0.22246E+03   -0.19261E+03 20620   0.354E+02
DAV:   6    -0.815839353298E+03   -0.79693E+02   -0.71931E+02 20960   0.216E+02    0.104E+02
DAV:   7    -0.589408494628E+03    0.22643E+03   -0.48862E+02 20032   0.336E+02    0.674E+01
DAV:   8    -0.580774764091E+03    0.86337E+01   -0.14580E+02 18224   0.285E+02    0.560E+01
DAV:   9    -0.585508881777E+03   -0.47341E+01   -0.67826E+01 19824   0.138E+02    0.449E+01
DAV:  10    -0.583194944261E+03    0.23139E+01   -0.27963E+01 20168   0.104E+02    0.303E+01
DAV:  11    -0.584383517858E+03   -0.11886E+01   -0.80472E+00 20632   0.590E+01    0.239E+01
DAV:  12    -0.585042268974E+03   -0.65875E+00   -0.60129E+00 18144   0.716E+01    0.110E+01
DAV:  13    -0.585747658648E+03   -0.70539E+00   -0.50480E+00 20784   0.208E+01    0.783E+00
DAV:  14    -0.585732597229E+03    0.15061E-01   -0.80260E-01 19272   0.159E+01    0.321E+00
DAV:  15    -0.585663059953E+03    0.69537E-01   -0.41942E-01 20488   0.123E+01    0.204E+00
DAV:  16    -0.585673443190E+03   -0.10383E-01   -0.15093E-01 20960   0.422E+00    0.819E-01
DAV:  17    -0.585671019823E+03    0.24234E-02   -0.32656E-02 20440   0.237E+00    0.664E-01
DAV:  18    -0.585671977934E+03   -0.95811E-03   -0.11493E-02 20584   0.161E+00    0.189E-01
DAV:  19    -0.585672248621E+03   -0.27069E-03   -0.43955E-03 20784   0.838E-01    0.109E-01
DAV:  20    -0.585672419648E+03   -0.17103E-03   -0.10778E-03 20944   0.348E-01    0.912E-02
DAV:  21    -0.585672417064E+03    0.25843E-05   -0.31598E-04 20928   0.284E-01    0.533E-02
DAV:  22    -0.585672438072E+03   -0.21009E-04   -0.12664E-04 18912   0.191E-01    0.223E-02
DAV:  23    -0.585672437659E+03    0.41339E-06   -0.48325E-05 18968   0.906E-02    0.152E-02
DAV:  24    -0.585672447508E+03   -0.98487E-05   -0.11276E-05 13392   0.521E-02    0.803E-03
DAV:  25    -0.585672448371E+03   -0.86332E-06   -0.42224E-06 11144   0.334E-02    0.328E-03
DAV:  26    -0.585672448187E+03    0.18372E-06   -0.20966E-06  9632   0.206E-02
   1 F= -.58567245E+03 E0= -.58567245E+03  d E =-.779593E-59  mag=    32.0000
```

```
spin component  1
  0.9388 -0.0009  0.0016  0.0162  0.0001
 -0.0009  0.9494  0.0011 -0.0011  0.0168
  0.0016  0.0011  0.9292  0.0011  0.0005
  0.0162 -0.0011  0.0011  0.9547 -0.0020
  0.0001  0.0168  0.0005 -0.0020  0.9429
spin component  2
  0.7103 -0.0058 -0.0060 -0.3311 -0.0039
 -0.0058  0.4496 -0.0113 -0.0012 -0.3624
 -0.0060 -0.0113  0.9075 -0.0096 -0.0075
 -0.3311 -0.0012 -0.0096  0.3663 -0.0029
 -0.0039 -0.3624 -0.0075 -0.0029  0.6196
```

```
 total charge
# of ion       s       p       d       f       tot
    1        2.161   6.275   7.741   0.011  16.187
   38        2.161   6.275   7.741   0.011  16.187
   39        2.161   6.275   7.741   0.011  16.187
   40        2.161   6.275   7.741   0.011  16.187

 magnetization (x)
# of ion       s       p       d       f       tot
    1        0.009   0.004   1.660   0.000   1.673
   38        0.009   0.004   1.660   0.000   1.673
   39        0.009   0.004   1.660   0.000   1.673
   40        0.009   0.004   1.660   0.000   1.673
```

The two traces add to 4.7150 + 3.0533 = 7.7683 d electrons. The table of charges is a slightly different projection, and has 7.741. A run with the density held has this input, and a self-consistent one ICHARG = 1 in place of 11:

```
ENCUT = 500
LASPH = True
LMAXMIX = 6
EDIFF = 8e-07
ISMEAR = 0
SIGMA = 0.03
ISPIN = 2
METAGGA = R2SCAN
LDAU = True
LDAUTYPE = 3
LDAUL = 2 -1 -1 -1 2
LDAUU = 0.2 0.0 0.0 0.0 0.0
LDAUJ = 0.2 0.0 0.0 0.0 0.0
ISTART = 1
ICHARG = 11
```

With the density held, and LDAUU = 0 and LDAUJ = 0, which should give back the ground state:

```
DAV:   5    -0.585672451088E+03   -0.80618E-07   -0.80547E-07  6296   0.136E-02
DAV:   6    -0.585672451155E+03   -0.67390E-07   -0.67631E-07  6152   0.108E-02
   1 F= -.58567245E+03 E0= -.58567245E+03  d E =-.157560E-19  mag=    32.0000

 total charge
# of ion       s       p       d       f       tot
    1        2.161   6.275   7.741   0.011  16.187
   38        2.161   6.275   7.741   0.011  16.187
   39        2.161   6.275   7.741   0.011  16.187
   40        2.161   6.275   7.741   0.011  16.187

 magnetization (x)
# of ion       s       p       d       f       tot
    1        0.009   0.004   1.660   0.000   1.673
   38        0.009   0.004   1.660   0.000   1.673
   39        0.009   0.004   1.660   0.000   1.673
   40        0.009   0.004   1.660   0.000   1.673
```

With the density held, and LDAUU = 0.2 and LDAUJ = 0.2:

```
DAV:   5    -0.587229274442E+03   -0.29760E-06   -0.29780E-06  6280   0.251E-02
DAV:   6    -0.587229274634E+03   -0.19245E-06   -0.19247E-06  6136   0.158E-02
   1 F= -.58722927E+03 E0= -.58722927E+03  d E =-.284909E-22  mag=    32.0000

 total charge
# of ion       s       p       d       f       tot
    1        2.161   6.275   7.772   0.011  16.219
   38        2.161   6.275   7.740   0.011  16.187
   39        2.161   6.275   7.740   0.011  16.187
   40        2.161   6.275   7.741   0.011  16.187

 magnetization (x)
# of ion       s       p       d       f       tot
    1        0.009   0.004   1.642   0.000   1.656
   38        0.009   0.004   1.660   0.000   1.674
   39        0.009   0.004   1.660   0.000   1.674
   40        0.009   0.004   1.660   0.000   1.673
```

With the density held, and LDAUU = -0.2 and LDAUJ = -0.2:

```
DAV:   5    -0.584122075676E+03   -0.30175E-06   -0.30176E-06  6400   0.248E-02
DAV:   6    -0.584122075859E+03   -0.18330E-06   -0.18322E-06  6144   0.156E-02
   1 F= -.58412208E+03 E0= -.58412208E+03  d E =-.718745E-16  mag=    32.0000

 total charge
# of ion       s       p       d       f       tot
    1        2.161   6.275   7.708   0.011  16.154
   38        2.161   6.275   7.741   0.011  16.187
   39        2.161   6.275   7.741   0.011  16.187
   40        2.161   6.275   7.741   0.011  16.187

 magnetization (x)
# of ion       s       p       d       f       tot
    1        0.009   0.004   1.678   0.000   1.691
   38        0.009   0.004   1.660   0.000   1.673
   39        0.009   0.004   1.660   0.000   1.673
   40        0.009   0.004   1.660   0.000   1.673
```

Self-consistent, with LDAUU = 0.2 and LDAUJ = 0.2:

```
DAV:   9    -0.587227184291E+03   -0.51521E-06   -0.50316E-07  6328   0.981E-03    0.883E-04
DAV:  10    -0.587227184739E+03   -0.44770E-06   -0.47846E-07  6128   0.115E-02
   1 F= -.58722718E+03 E0= -.58722718E+03  d E =-.150800E-30  mag=    32.0000

spin component  1
  0.9391 -0.0009  0.0015  0.0161  0.0001
 -0.0009  0.9497  0.0010 -0.0011  0.0168
  0.0015  0.0010  0.9296  0.0010  0.0005
  0.0161 -0.0011  0.0010  0.9550 -0.0019
  0.0001  0.0168  0.0005 -0.0019  0.9432
spin component  2
  0.7119 -0.0057 -0.0059 -0.3300 -0.0040
 -0.0057  0.4521 -0.0112 -0.0012 -0.3613
 -0.0059 -0.0112  0.9086 -0.0096 -0.0075
 -0.3300 -0.0012 -0.0096  0.3690 -0.0030
 -0.0040 -0.3613 -0.0075 -0.0030  0.6216
```

The traces are 4.7166 + 3.0632 = 7.7798.

Self-consistent, with LDAUU = -0.2 and LDAUJ = -0.2:

```
DAV:   9    -0.584120070873E+03    0.46134E-06   -0.44001E-07  6336   0.119E-02    0.755E-04
DAV:  10    -0.584120070826E+03    0.47003E-07   -0.53812E-07  6232   0.114E-02
   1 F= -.58412007E+03 E0= -.58412007E+03  d E =-.682803E-28  mag=    32.0000

spin component  1
  0.9384 -0.0009  0.0016  0.0162  0.0001
 -0.0009  0.9490  0.0011 -0.0011  0.0169
  0.0016  0.0011  0.9289  0.0011  0.0005
  0.0162 -0.0011  0.0011  0.9544 -0.0020
  0.0001  0.0169  0.0005 -0.0020  0.9425
spin component  2
  0.7086 -0.0059 -0.0060 -0.3322 -0.0038
 -0.0059  0.4471 -0.0114 -0.0012 -0.3634
 -0.0060 -0.0114  0.9063 -0.0096 -0.0075
 -0.3322 -0.0012 -0.0096  0.3636 -0.0028
 -0.0038 -0.3634 -0.0075 -0.0028  0.6177
```

The traces are 4.7132 + 3.0433 = 7.7565.

With the density held, and LDAUU = 0.2 and LDAUJ = -0.2:

```
DAV:   5    -0.586008008861E+03   -0.29602E-06   -0.29629E-06  6352   0.250E-02
DAV:   6    -0.586008009051E+03   -0.18955E-06   -0.18959E-06  6144   0.157E-02
   1 F= -.58600801E+03 E0= -.58600801E+03  d E =-.169972E-22  mag=    32.0000

 total charge
# of ion       s       p       d       f       tot
    1        2.161   6.275   7.722   0.011  16.169
   38        2.161   6.275   7.741   0.011  16.187
   39        2.161   6.275   7.741   0.011  16.187
   40        2.161   6.275   7.741   0.011  16.187

 magnetization (x)
# of ion       s       p       d       f       tot
    1        0.009   0.004   1.692   0.000   1.705
   38        0.009   0.004   1.660   0.000   1.673
   39        0.009   0.004   1.660   0.000   1.673
   40        0.009   0.004   1.660   0.000   1.673
```

With the density held, and LDAUU = -0.2 and LDAUJ = 0.2:

```
DAV:   5    -0.585343341257E+03   -0.30309E-06   -0.30326E-06  6328   0.249E-02
DAV:   6    -0.585343341443E+03   -0.18635E-06   -0.18610E-06  6136   0.157E-02
   1 F= -.58534334E+03 E0= -.58534334E+03  d E =-.109291E-15  mag=    32.0000

 total charge
# of ion       s       p       d       f       tot
    1        2.161   6.275   7.758   0.011  16.204
   38        2.161   6.275   7.740   0.011  16.187
   39        2.161   6.275   7.741   0.011  16.187
   40        2.161   6.275   7.741   0.011  16.187

 magnetization (x)
# of ion       s       p       d       f       tot
    1        0.009   0.004   1.628   0.000   1.641
   38        0.009   0.004   1.661   0.000   1.674
   39        0.009   0.004   1.660   0.000   1.674
   40        0.009   0.004   1.660   0.000   1.674
```

Self-consistent, with LDAUU = 0.2 and LDAUJ = -0.2:

```
DAV:   9    -0.586007722918E+03    0.14146E-05   -0.50971E-07  6384   0.114E-02    0.897E-04
DAV:  10    -0.586007722520E+03    0.39781E-06   -0.42508E-07  6168   0.958E-03
   1 F= -.58600772E+03 E0= -.58600772E+03  d E =-.754772E-34  mag=    32.0000

spin component  1
  0.9408 -0.0009  0.0014  0.0159  0.0001
 -0.0009  0.9516  0.0009 -0.0011  0.0167
  0.0014  0.0009  0.9315  0.0010  0.0005
  0.0159 -0.0011  0.0010  0.9568 -0.0018
  0.0001  0.0167  0.0005 -0.0018  0.9450
spin component  2
  0.7071 -0.0059 -0.0060 -0.3326 -0.0038
 -0.0059  0.4449 -0.0112 -0.0011 -0.3638
 -0.0060 -0.0112  0.9048 -0.0095 -0.0073
 -0.3326 -0.0011 -0.0095  0.3613 -0.0028
 -0.0038 -0.3638 -0.0073 -0.0028  0.6158
```

The traces are 4.7257 + 3.0339 = 7.7596.

Self-consistent, with LDAUU = -0.2 and LDAUJ = 0.2:

```
DAV:   9    -0.585343400788E+03   -0.14994E-05   -0.48085E-07  6384   0.113E-02    0.750E-04
DAV:  10    -0.585343401160E+03   -0.37198E-06   -0.35537E-07  6168   0.888E-03
   1 F= -.58534340E+03 E0= -.58534340E+03  d E =-.830568E-22  mag=    32.0000

spin component  1
  0.9364 -0.0009  0.0017  0.0164  0.0002
 -0.0009  0.9469  0.0012 -0.0011  0.0170
  0.0017  0.0012  0.9268  0.0012  0.0006
  0.0164 -0.0011  0.0012  0.9523 -0.0022
  0.0002  0.0170  0.0006 -0.0022  0.9405
spin component  2
  0.7136 -0.0056 -0.0060 -0.3294 -0.0040
 -0.0056  0.4546 -0.0114 -0.0013 -0.3607
 -0.0060 -0.0114  0.9100 -0.0097 -0.0077
 -0.3294 -0.0013 -0.0097  0.3717 -0.0029
 -0.0040 -0.3607 -0.0077 -0.0029  0.6236
```

The traces are 4.7029 + 3.0735 = 7.7764.

For shifts of ±0.2 eV, χ₀ = (7.772 − 7.708) / 0.4 = 0.16000 and χ = (7.7798 − 7.7565) / 0.4 = 0.05825 electrons per eV. So U = 1/χ − 1/χ₀ = 17.17 − 6.25 = 10.92 eV, which the rounding of the printed numbers leaves uncertain by 0.10.

The energy falls by Nα + χα²/2, so the last cycles' energies give the same quantities by another road: χ₀ = (2 × (-585.6724512) − (-587.2292746) − (-584.1220759)) / 0.2² = 0.16120, and χ = (2 × (-585.6724482) − (-587.2271847) − (-584.1200708)) / 0.2² = 0.05898. From these U = 10.75 eV.

For Hund's J the two spins are counted apart. With the density held they are half the sum and half the difference of the charge and the moment.

| Run | Lowering of ↑ (eV) | Of ↓ (eV) | ↑ electrons | ↓ electrons |
| --- | --- | --- | --- | --- |
| bare | 0.2 | 0.2 | 4.7070 | 3.0650 |
| bare | -0.2 | -0.2 | 4.6930 | 3.0150 |
| bare | 0.2 | -0.2 | 4.7070 | 3.0150 |
| bare | -0.2 | 0.2 | 4.6930 | 3.0650 |
| screened | 0.2 | 0.2 | 4.7166 | 3.0632 |
| screened | -0.2 | -0.2 | 4.7132 | 3.0433 |
| screened | 0.2 | -0.2 | 4.7257 | 3.0339 |
| screened | -0.2 | 0.2 | 4.7029 | 3.0735 |

Half the sum of the two kinds of shift's slopes is the answer to ↑ alone, and half their difference that to ↓ alone. With a row for each spin that answers and a column for each that is shifted, χ₀ = [[0.0350, 0.0000], [0.0000, 0.1250]] and χ = [[0.0328, -0.0243], [-0.0246, 0.0744]]. Then f = χ⁻¹ − χ₀⁻¹ = [[11.88, 13.19], [13.39, 9.81]] eV, and J = (f↑↓ + f↓↑ − f↑↑ − f↓↓) / 4 = 1.22 eV. With no numerical error f↑↓ and f↓↑ would be equal. That formula weighs the two spins equally. Under opposite shifts they really change by a = 0.0570 and b = -0.0990 per eV, and with those weights J = −((f↑↑ − f↓↑)a + (f↑↓ − f↓↓)b) / (2(a − b)) = 1.35 eV. The latter is the one quoted, and moving the printed numbers at random by their rounding moves it by 0.089 eV.

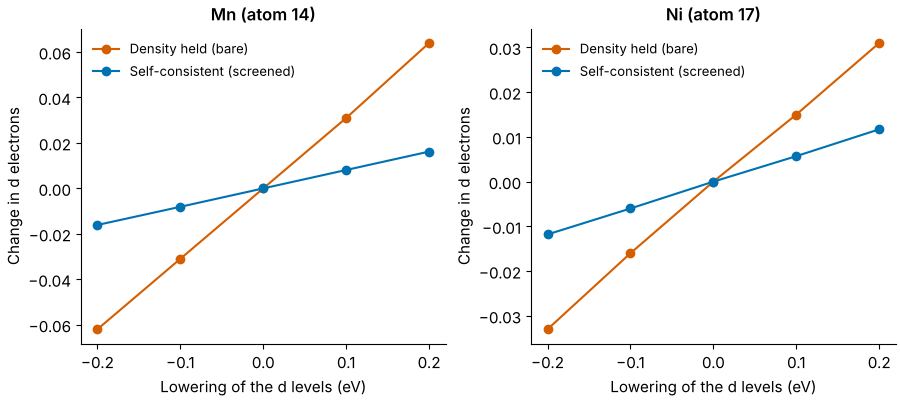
The electrons that one atom's shell gains as its levels are lowered, in the cell of 20 atoms. U is the inverse slope of the screened line less that of the bare one.

#### Results of the linear response

Mn (atom 14) has U = 9.17 eV in the cell of 40 atoms, from the counts. Its errors are 0.05 eV from the printed digits, 0.03 eV from the difference between counts and energies, 0.01 eV from halving the shift (by the energies), 0.04 eV from the change from the smaller cell, or 0.07 eV (0.8%) in quadrature. Its J is 1.30 ± 0.01 (0.8%) eV, with 0.01 from the printed digits, 0.00 from the weighting of the spins, 0.00 from the cell.

Ni (atom 17) has U = 10.92 eV in the cell of 40 atoms, from the counts. Its errors are 0.10 eV from the printed digits, 0.17 eV from the difference between counts and energies, 0.03 eV from halving the shift (by the energies), 0.15 eV from the change from the smaller cell, or 0.25 eV (2.3%) in quadrature. Its J is 1.35 ± 0.16 (12%) eV, with 0.09 from the printed digits, 0.13 from the weighting of the spins, 0.03 from the cell.

### The U that is adopted

All of this crystal's polymorphs share one U for each element, so that their results can be compared. It was fixed on polymorph S2, and is rounded to 0.1 eV. Each of Mn and Ni takes the U that matches HSE06's moment, since a d shell's sharing of electrons with its neighbours sets bond lengths and magnetic couplings.

| Element | U (eV) | Fixed by |
| --- | --- | --- |
| Mn | 1.8 | HSE06's moment |
| Ni | 3.2 | HSE06's moment |

That U was fixed without the runs above, on the structure of polymorph S2, which gave this scan.

| Functional | Mn d, mean (μB) | Ni d, mean (μB) | Gap (eV) |
| --- | --- | --- | --- |
| r²SCAN+U, U = 0 eV | 2.799 | 1.646 | 1.252 |
| r²SCAN+U, U = 2 eV | 2.935 | 1.701 | 1.672 |
| r²SCAN+U, U = 4 eV | 3.079 | 1.746 | 1.757 |
| r²SCAN+U, U = 6 eV | 3.238 | 1.781 | 1.697 |
| r²SCAN+U, U = 8 eV | 3.409 | 1.807 | 1.544 |
| r²SCAN+U, U = 10 eV | 3.578 | 1.829 | 1.364 |
| HSE06 | 2.923 | 1.728 | 2.682 |

#### Matching, in the structure

HSE06's gap is 2.6822 eV, and the scan's gaps run from 1.2515 to 1.7573 eV. No two neighbouring runs with a gap and HSE06's spin state lie on either side of it, so the gap fixes no U.

The gap reaches half of HSE06's at U = 0 + 2 × (1.3411 − 1.2515) / (1.6722 − 1.2515) = 0.43 eV. No shell that gets a U is given a lower one, so that the crystal stays clearly an insulator, as it is in HSE06.

Mn's mean moment is 2.9230 μB in HSE06, and 2.7985 and 2.9350 at U = 0 and 2 eV. So U = 0 + 2 × (2.9230 − 2.7985) / (2.9350 − 2.7985) = 1.82 eV. Atom by atom the same working gives 1.74, 1.74, 1.91, 1.91, 1.74, 1.74, 1.91, 1.91, and those that match have a standard deviation of 0.09 eV. The moment changes by 0.0683 μB per eV there, so its last printed digit is worth 0.01 eV. In quadrature these give ± 0.09 eV (4.9%), which is numerical only.

Ni's mean moment is 1.7280 μB in HSE06, and 1.7010 and 1.7460 at U = 2 and 4 eV. So U = 2 + 2 × (1.7280 − 1.7010) / (1.7460 − 1.7010) = 3.20 eV. Atom by atom the same working gives 3.20, 3.20, 3.20, 3.20, and those that match have a standard deviation of 0.00 eV. The moment changes by 0.0225 μB per eV there, so its last printed digit is worth 0.04 eV. In quadrature these give ± 0.04 eV (1.2%), which is numerical only.

Warnings on polymorph S2's scan
In polymorph S2 the density may not have wholly settled when the energy had: its last printed residual, rms(c), is 0.058 in HSE06 and up to 0.011 in the scan. The errors leave out what that does to the moments and gaps.


```
```

### Limits

Unless they name another polymorph or the adopted U, these notes are on polymorph S5's runs. The open shells' moments start parallel. That need not be the lowest spin order, so gaps in another order or on another k-mesh will differ. There is no spin–orbit coupling, and the atoms are held where r²SCAN+rVV10 put them. The runs leave out rVV10. A U belongs to the projectors on which it acts, here those of VASP's Mn_sv_GW, Ni_sv_GW, and doesn't carry over to another code or another PAW file. Only the atoms named were shifted. Any other kind of site may answer differently, which the errors leave out. A matched U is a fit to HSE06, and the linear response's is a curvature of r²SCAN's energy, so the two need not agree, and neither's error covers their difference. The scan gives the same U to every open shell, so its gaps answer to those shells together. In polymorph S5 the density may not have wholly settled when the energy had: its last printed residual, rms(c), is 0.028 in HSE06 and up to 0.0065 in the scan. The errors leave out what that does to the moments and gaps. The adopted U was fixed earlier, on the structure of polymorph S2, and can differ from this state's.

## Charges and bonding of Mn2NiHgO6 in polymorph S5

It is one ordered structure, in space group P-1.

Bader's analysis divides space at the surfaces across which the electron density has no gradient, so that each nucleus has a basin. The basins were found in the density of all electrons, rebuilt from the projector-augmented waves, with the weights of Yu and Trinkle in critic2. The smooth valence density was then added up in them, since a grid can't resolve the cusps at the nuclei.

The cell has 20 atoms, and these vectors in Å, which fix the axes x, y and z and all fractional coordinates: a₁ = (5.7624, -0.0657, -0.0294); a₂ = (-1.3474, 6.2809, 0.0539); a₃ = (-1.3711, -2.8064, 6.9362). The density is that of r²SCAN+rVV10 in VASP at 600 eV, on a 4×4×4 mesh of k-points, and is tabulated on a grid of 100×108×128 points. A Hubbard U − J of 1.8 eV on the d shell of Mn and 3.2 eV on the d shell of Ni is added, as calculated in VASP for polymorph S2, chosen within the range tried to match HSE06's moment there, and the structure is kept as it was relaxed, without a U and with the relaxation's own spins. The spins are in the lowest collinear order that was found for a cell of 20 atoms, with opposed sublattices.

```
       N       E                     dE             d eps       ncg     rms          rms(c)
DAV:   1     0.654702469535E+04    0.65470E+04   -0.10228E+05 27254   0.392E+03
DAV:   2     0.151452404197E+04   -0.50325E+04   -0.47218E+04 26280   0.156E+03
DAV:   3     0.267477788183E+02   -0.14878E+04   -0.14123E+04 34750   0.981E+02
DAV:   4    -0.270453931305E+03   -0.29720E+03   -0.26058E+03 36072   0.507E+02
DAV:   5    -0.363846893513E+03   -0.93393E+02   -0.84140E+02 36184   0.361E+02
DAV:   6    -0.392541893613E+03   -0.28695E+02   -0.26930E+02 36288   0.230E+02    0.713E+01
DAV:   7    -0.274674731422E+03    0.11787E+03   -0.19811E+02 32120   0.314E+02    0.354E+01
DAV:   8    -0.277000088088E+03   -0.23254E+01   -0.10318E+02 36112   0.175E+02    0.251E+01
DAV:   9    -0.278672623190E+03   -0.16725E+01   -0.14788E+01 34984   0.753E+01    0.209E+01
DAV:  10    -0.279300843997E+03   -0.62822E+00   -0.75634E+00 34072   0.696E+01    0.997E+00
DAV:  11    -0.279901711479E+03   -0.60087E+00   -0.30987E+00 35784   0.353E+01    0.726E+00
DAV:  12    -0.279857554278E+03    0.44157E-01   -0.70007E-01 33520   0.296E+01    0.256E+00
DAV:  13    -0.279818808673E+03    0.38746E-01   -0.26783E-01 35848   0.139E+01    0.228E+00
DAV:  14    -0.279822754249E+03   -0.39456E-02   -0.82389E-02 35992   0.611E+00    0.112E+00
DAV:  15    -0.279823497166E+03   -0.74292E-03   -0.12846E-02 35554   0.267E+00    0.876E-01
DAV:  16    -0.279822584279E+03    0.91289E-03   -0.66035E-03 35320   0.219E+00    0.279E-01
DAV:  17    -0.279822766648E+03   -0.18237E-03   -0.26455E-03 35490   0.846E-01    0.111E-01
DAV:  18    -0.279822759789E+03    0.68591E-05   -0.49194E-04 34464   0.581E-01    0.569E-02
DAV:  19    -0.279822793344E+03   -0.33555E-04   -0.10556E-04 27312   0.241E-01    0.513E-02
DAV:  20    -0.279822799598E+03   -0.62536E-05   -0.32844E-05 19280   0.200E-01    0.245E-02
DAV:  21    -0.279822805765E+03   -0.61668E-05   -0.53927E-05 22984   0.111E-01    0.104E-02
DAV:  22    -0.279822809255E+03   -0.34898E-05   -0.90936E-06 14888   0.708E-02
   1 F= -.27982281E+03 E0= -.27982281E+03  d E =-.363365E-60  mag=     8.0001
```

This is critic2's table, with the atoms in order of atomic number. Volumes are in bohr³, each of 0.14818 Å³. The last column has the valence electrons in each basin, and the columns cp, ncp and mult, which label the sites, aren't used. Nor are Pop and Lap, the sums of the whole density and its Laplacian, which the cusps spoil.

```
* Integrated atomic properties
# Integrable properties 1 to 4
# Id   cp   ncp   Name  Z   mult     Volume            Pop             Lap          electrons
  1    1    1      O    8   --   7.48320844E+01  9.10547886E+00 -1.30555284E+03  7.07692582E+00
  2    2    2      O    8   --   1.01905374E+02  9.02654025E+00  1.00892073E+02  7.03711582E+00
  3    3    3      O    8   --   9.64889880E+01  9.05212829E+00  1.33752304E+02  7.05403858E+00
  4    4    2      O    8   --   1.01904883E+02  9.02654146E+00  1.00894530E+02  7.03711407E+00
  5    5    4      O    8   --   8.60344084E+01  9.12448044E+00 -1.00476435E+03  7.09601365E+00
  6    6    1      O    8   --   7.48321393E+01  9.10548310E+00 -1.30512268E+03  7.07693243E+00
  7    7    3      O    8   --   9.64886809E+01  9.05212449E+00  1.33969653E+02  7.05403549E+00
  8    8    5      O    8   --   9.51797128E+01  9.04098720E+00  2.09316653E+01  7.05100194E+00
  9    9    4      O    8   --   8.60344233E+01  9.12448085E+00 -1.00477157E+03  7.09601464E+00
  10   10   6      O    8   --   7.46829744E+01  9.06670058E+00  2.36527211E+02  7.07158949E+00
  11   11   6      O    8   --   7.46831911E+01  9.06669257E+00  2.36508745E+02  7.07158212E+00
  12   12   5      O    8   --   9.51795863E+01  9.04098761E+00  2.09508210E+01  7.05100300E+00
  13   13   7      Mn   25  --   4.48041295E+01  2.49078166E+01 -1.79903665E+02  1.30232284E+01
  14   14   8      Mn   25  --   4.57536753E+01  2.24448160E+01  6.59733317E+00  1.30299362E+01
  15   15   7      Mn   25  --   4.48041464E+01  2.49078195E+01 -1.79900401E+02  1.30232306E+01
  16   16   8      Mn   25  --   4.57536454E+01  2.24448143E+01  6.59745059E+00  1.30299335E+01
  17   17   9      Ni   28  --   5.66873624E+01  2.61867361E+01 -3.94726206E+01  1.66594803E+01
  18   18   9      Ni   28  --   5.66874998E+01  2.61867380E+01 -3.88240441E+01  1.66594828E+01
  19   19   10     Hg   80  --   1.75325537E+02  2.80110444E+03  2.46533697E+03  1.89158233E+01
  20   20   11     Hg   80  --   1.65392711E+02  2.80105483E+03  1.59535341E+03  1.88855163E+01
------------------------------------------------------------------------------------------------
  Sum                            1.69345515E+03  5.85807064E+03 -3.18191269E-08  2.07999998E+02
```

critic2 took 3.6 s, reading the grids included, with 16 threads (AMD EPYC).

The basins hold 208.000 of the cell's 208 valence electrons, and fill 250.94 of its 250.94 Å³. An atom's charge is the valence count that the calculation gives it, less the electrons N in its basin. Its radius is that of a sphere of the basin's volume.

The moments are sums of VASP's spin density in soft-edged spheres round the atoms, as large as can be without overlapping (radii Mn 0.84 Å, Ni 0.91 Å). They miss the spin between the spheres, so they can lie below VASP's projected moments.

| Site | Atoms | Fractional position | Valence | N | Charge (e) | Volume (Å³) | Radius (Å) | Moment in a sphere (μB) |
| --- | --- | --- | --- | --- | --- | --- | --- | --- |
| Mn1 | 2 | 0.930 0.000 0.666 | 15 | 13.023 | +1.977 | 6.64 | 1.17 | +2.60, +2.60 |
| Mn2 | 2 | 0.255 0.007 0.997 | 15 | 13.030 | +1.970 | 6.78 | 1.17 | +2.62, +2.62 |
| Ni | 2 | 0.583 0.988 0.327 | 18 | 16.660 | +1.340 | 8.40 | 1.26 | -1.68, -1.68 |
| Hg1 | 1 | 0.500 0.500 0.500 | 20 | 18.916 | +1.084 | 25.98 | 1.84 | -0.01 |
| Hg2 | 1 | 0.000 0.500 0.000 | 20 | 18.886 | +1.114 | 24.51 | 1.80 | 0.00 |
| O1 | 2 | 0.401 0.174 0.485 | 6 | 7.077 | -1.077 | 11.09 | 1.38 | -0.07, -0.07 |
| O2 | 2 | 0.929 0.170 0.506 | 6 | 7.037 | -1.037 | 15.10 | 1.53 | -0.05, -0.05 |
| O3 | 2 | 0.421 0.830 0.849 | 6 | 7.054 | -1.054 | 14.30 | 1.51 | -0.05, -0.05 |
| O4 | 2 | 0.921 0.832 0.837 | 6 | 7.096 | -1.096 | 12.75 | 1.45 | -0.03, -0.03 |
| O5 | 2 | 0.237 0.179 0.842 | 6 | 7.051 | -1.051 | 14.10 | 1.50 | -0.06, -0.06 |
| O6 | 2 | 0.770 0.177 0.840 | 6 | 7.072 | -1.072 | 11.07 | 1.38 | -0.05, -0.05 |

For an error bar the charges were found again in r²SCAN+U with lighter settings: 500 eV, a 2×2×2 mesh, a grid of 80×90×108 points and no rVV10.

```
* Integrated atomic properties
# Integrable properties 1 to 4
# Id   cp   ncp   Name  Z   mult     Volume            Pop             Lap          electrons
  1    1    1      O    8   --   7.48173740E+01  9.05002067E+00  1.46375892E+03  7.07541842E+00
  2    2    2      O    8   --   1.01372599E+02  8.99145519E+00 -1.72366450E+02  7.03205549E+00
  3    3    3      O    8   --   9.62007454E+01  9.06057982E+00 -3.20282497E+02  7.04995681E+00
  4    4    2      O    8   --   1.01372599E+02  8.99145519E+00 -1.72367402E+02  7.03205549E+00
  5    5    4      O    8   --   8.59552462E+01  9.06903687E+00  1.44320326E+03  7.09282416E+00
  6    6    1      O    8   --   7.48173740E+01  9.05002067E+00  1.46375898E+03  7.07541842E+00
  7    7    3      O    8   --   9.62007454E+01  9.06057982E+00 -3.20283423E+02  7.04995681E+00
  8    8    5      O    8   --   9.52339139E+01  9.25747403E+00 -2.59603096E+02  7.04600236E+00
  9    9    4      O    8   --   8.59552462E+01  9.06903687E+00  1.44320305E+03  7.09282416E+00
  10   10   6      O    8   --   7.45796564E+01  9.05986843E+00 -2.05897285E+02  7.06986200E+00
  11   11   6      O    8   --   7.45796564E+01  9.05986843E+00 -2.05897285E+02  7.06986200E+00
  12   12   5      O    8   --   9.52339138E+01  9.25747403E+00 -2.59604676E+02  7.04600236E+00
  13   13   7      Mn   25  --   4.49959332E+01  2.27602254E+01  4.18448824E+02  1.30346821E+01
  14   14   8      Mn   25  --   4.58844376E+01  2.19464073E+01 -1.76031287E+01  1.30392971E+01
  15   15   7      Mn   25  --   4.49959332E+01  2.27602254E+01  4.18448824E+02  1.30346821E+01
  16   16   8      Mn   25  --   4.58844376E+01  2.19464073E+01 -1.76031269E+01  1.30392971E+01
  17   17   9      Ni   28  --   5.66037466E+01  2.55146252E+01 -1.19223610E+02  1.66593546E+01
  18   18   9      Ni   28  --   5.66037466E+01  2.55146252E+01 -1.19223615E+02  1.66593546E+01
  19   19   10     Hg   80  --   1.76262975E+02  4.92422682E+03 -2.39306058E+03  1.89154433E+01
  20   20   11     Hg   80  --   1.65904871E+02  4.92416156E+03 -2.06780567E+03  1.88856499E+01
------------------------------------------------------------------------------------------------
  Sum                            1.69345515E+03  1.00978078E+04 -3.60732884E-08  2.07999999E+02
```

critic2 took 2.6 s, reading the grids included, with 16 threads (AMD EPYC).

Then they were found with those settings in the hybrid HSE06, with no U.

```
       N       E                     dE             d eps       ncg     rms          rms(c)
DAV:   1    -0.179203536713E+03   -0.17920E+03   -0.27752E+00  6668   0.290E+01    0.233E+00
DAV:   2    -0.179210617387E+03   -0.70807E-02   -0.46713E-01  7110   0.122E+01    0.151E+00
DAV:   3    -0.179217076392E+03   -0.64590E-02   -0.14095E-01  6398   0.643E+00    0.123E+00
DAV:   4    -0.179216867259E+03    0.20913E-03   -0.61239E-02  6702   0.313E+00    0.951E-01
DAV:   5    -0.179214909526E+03    0.19577E-02   -0.14387E-02  5080   0.196E+00    0.699E-01
DAV:   6    -0.179215090468E+03   -0.18094E-03   -0.12856E-02  5524   0.134E+00    0.532E-01
DAV:   7    -0.179214680306E+03    0.41016E-03   -0.18781E-03  3346   0.109E+00    0.393E-01
DAV:   8    -0.179214433499E+03    0.24681E-03   -0.10508E-03  2822   0.612E-01    0.293E-01
DAV:   9    -0.179214268347E+03    0.16515E-03   -0.63252E-04  2600   0.612E-01    0.217E-01
DAV:  10    -0.179214180482E+03    0.87865E-04   -0.56397E-04  2462   0.520E-01    0.160E-01
DAV:  11    -0.179214147718E+03    0.32764E-04   -0.50598E-04  2376   0.587E-01    0.119E-01
DAV:  12    -0.179214146745E+03    0.97346E-06   -0.47562E-04  2330   0.490E-01    0.885E-02
DAV:  13    -0.179214162831E+03   -0.16086E-04   -0.42897E-04  2286   0.558E-01    0.663E-02
DAV:  14    -0.179214188718E+03   -0.25887E-04   -0.40159E-04  2236   0.464E-01
   1 F= -.17921419E+03 E0= -.17921419E+03  d E =-.597848E-22  mag=     8.0000
```

```
* Integrated atomic properties
# Integrable properties 1 to 4
# Id   cp   ncp   Name  Z   mult     Volume            Pop             Lap          electrons
  1    1    1      O    8   --   7.49432602E+01  9.06213897E+00  1.45736000E+03  7.08719176E+00
  2    2    2      O    8   --   1.01717000E+02  8.99757147E+00 -1.11568734E+02  7.03812376E+00
  3    3    3      O    8   --   9.64821461E+01  9.06822899E+00 -2.55296302E+02  7.05744092E+00
  4    4    2      O    8   --   1.01716990E+02  8.99757164E+00 -1.11568432E+02  7.03812373E+00
  5    5    4      O    8   --   8.63826299E+01  9.08762579E+00  1.52336560E+03  7.11099105E+00
  6    6    1      O    8   --   7.49432670E+01  9.06213898E+00  1.45735844E+03  7.08719156E+00
  7    7    3      O    8   --   9.64821454E+01  9.06822920E+00 -2.55297978E+02  7.05744111E+00
  8    8    5      O    8   --   9.55797569E+01  9.26580967E+00 -3.66760323E+02  7.05425440E+00
  9    9    4      O    8   --   8.63826454E+01  9.08762617E+00  1.52336860E+03  7.11099132E+00
  10   10   6      O    8   --   7.48000202E+01  9.07714900E+00 -3.09205945E+02  7.08670395E+00
  11   11   6      O    8   --   7.48000145E+01  9.07714919E+00 -3.09203494E+02  7.08670419E+00
  12   12   5      O    8   --   9.55797232E+01  9.26580945E+00 -3.66751186E+02  7.05425449E+00
  13   13   7      Mn   25  --   4.50476519E+01  2.27398185E+01  3.96861249E+02  1.30144050E+01
  14   14   8      Mn   25  --   4.59396705E+01  2.19263115E+01 -1.53130457E+01  1.30193136E+01
  15   15   7      Mn   25  --   4.50476456E+01  2.27398170E+01  3.96860129E+02  1.30144046E+01
  16   16   8      Mn   25  --   4.59396577E+01  2.19263086E+01 -1.53132242E+01  1.30193136E+01
  17   17   9      Ni   28  --   5.69285251E+01  2.55277882E+01 -7.54497593E+01  1.66723270E+01
  18   18   9      Ni   28  --   5.69284870E+01  2.55277844E+01 -7.54589794E+01  1.66723268E+01
  19   19   10     Hg   80  --   1.74120159E+02  4.92415265E+03 -2.42788417E+03  1.88753102E+01
  20   20   11     Hg   80  --   1.63693757E+02  4.92408440E+03 -2.06010245E+03  1.88431860E+01
------------------------------------------------------------------------------------------------
  Sum                            1.69345515E+03  1.00977419E+04 -1.40366865E-08  2.07999999E+02
```

The error bar is the root of the sum of the squares of the two changes in each element's mean. It covers the settings and the choice between these two functionals, and not the choice of how to divide space.

| Element | First run (e) | Lighter settings (e) | HSE06 (e) | ± |
| --- | --- | --- | --- | --- |
| Mn | +1.973 | +1.963 | +1.983 | 0.023 |
| Ni | +1.340 | +1.341 | +1.328 | 0.013 |
| Hg | +1.099 | +1.099 | +1.141 | 0.041 |
| O | -1.064 | -1.061 | -1.072 | 0.012 |

Hirshfeld's rule divides space otherwise. It shares the density at each point among the atoms in proportion to their free, neutral densities, and usually gives smaller charges. Here it was applied to the smooth valence density of the first run.

```
* Integrated atomic properties
# Integrable properties 1 to 4
# Id   cp   ncp   Name  Z   mult     Volume            Pop             Lap          electrons
  1    1    1      O    8   --   4.97586845E+01  8.27857090E+00 -8.38136729E-01  6.25498927E+00
  2    2    2      O    8   --   6.61639081E+01  8.26853801E+00 -1.87650866E+00  6.28622337E+00
  3    3    3      O    8   --   6.26815666E+01  8.28116552E+00 -1.91171872E+00  6.28997722E+00
  4    4    2      O    8   --   6.61639081E+01  8.26853837E+00 -1.87650843E+00  6.28622089E+00
  5    5    4      O    8   --   5.67914559E+01  8.31667912E+00 -2.05061496E+00  6.29444013E+00
  6    6    1      O    8   --   4.97586845E+01  8.27857167E+00 -8.38143152E-01  6.25499225E+00
  7    7    3      O    8   --   6.26815666E+01  8.28116323E+00 -1.91171506E+00  6.28997580E+00
  8    8    5      O    8   --   6.18920925E+01  8.26365753E+00 -1.91944157E+00  6.28101650E+00
  9    9    4      O    8   --   5.67914559E+01  8.31667919E+00 -2.05061483E+00  6.29444068E+00
  10   10   6      O    8   --   5.01270322E+01  8.23806126E+00 -1.14481348E+00  6.24767917E+00
  11   11   6      O    8   --   5.01270322E+01  8.23805847E+00 -1.14480201E+00  6.24767758E+00
  12   12   5      O    8   --   6.18920925E+01  8.26365744E+00 -1.91944137E+00  6.28101695E+00
  13   13   7      Mn   25  --   1.00258828E+02  2.65100327E+01  4.72347298E+00  1.46112404E+01
  14   14   8      Mn   25  --   1.01904589E+02  2.40376312E+01  4.62801812E+00  1.46088165E+01
  15   15   7      Mn   25  --   1.00258828E+02  2.65100339E+01  4.72347009E+00  1.46112407E+01
  16   16   8      Mn   25  --   1.01904589E+02  2.40376308E+01  4.62802044E+00  1.46088153E+01
  17   17   9      Ni   28  --   1.00431227E+02  2.72973807E+01  2.95090564E+00  1.77567426E+01
  18   18   9      Ni   28  --   1.00431227E+02  2.72973828E+01  2.95090816E+00  1.77567451E+01
  19   19   10     Hg   80  --   2.00835168E+02  2.80156097E+03 -2.66680972E+00  1.93765475E+01
  20   20   11     Hg   80  --   1.92601217E+02  2.80152623E+03 -2.45552679E+00  1.93612003E+01
------------------------------------------------------------------------------------------------
  Sum                            1.69345515E+03  5.85807064E+03 -8.29699260E-08  2.07999998E+02
```

critic2 took 8.3 s, reading the grids included, with 16 threads (AMD EPYC).

| Element | Valence | Mean N | Hirshfeld charge (e) | Bader charge (e) |
| --- | --- | --- | --- | --- |
| Mn | 15 | 14.610 | +0.390 | +1.973 |
| Ni | 18 | 17.757 | +0.243 | +1.340 |
| Hg | 20 | 19.369 | +0.631 | +1.099 |
| O | 6 | 6.276 | -0.276 | -1.064 |

The nominal charges are oxidation states that were assumed with the composition, and not calculated, so they need not be this structure's. Against them the mean Bader charges are Mn +1.97 for +4 (49%), Ni +1.34 for +2 (67%), Hg +1.10 for +2 (55%) and O -1.06 for -2 (53%).

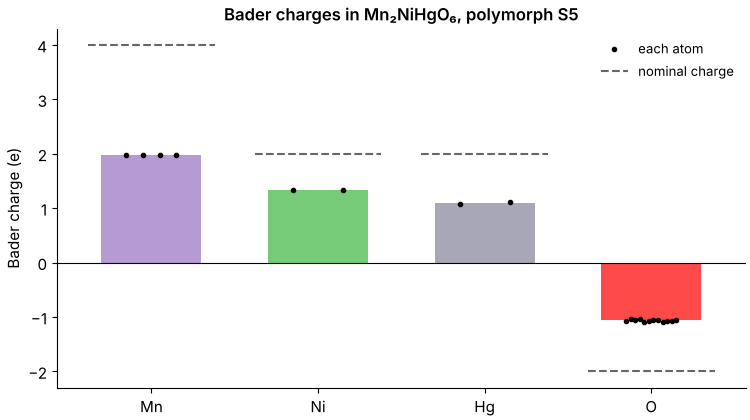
The Bader charge of each atom (dots) and each element's mean (bars), with the assumed nominal charges (dashed).

Neighbours are pairs with no third atom in the sphere that they span, and within 1.2 times either atom's nearest distance, with each distance scaled by the two covalent radii. A contact with under a fifth of the density of the densest one between the same elements is left out, as is one whose line dips twice. Along each pair's straight line the density of all electrons was interpolated, and its least value found. That lies close to the bond critical point of an unbent bond. It is low where closed shells touch, and higher where electrons are shared. Its place divides the distance into two radii.

| Pair | Distance (Å) | In the cell | Least density (e/Å³) | First radius (Å) | Second radius (Å) |
| --- | --- | --- | --- | --- | --- |
| Hg1–O1 | 2.005 | 2 | 0.882 | 1.08 | 0.92 |
| Hg2–O6 | 2.037 | 2 | 0.815 | 1.10 | 0.94 |
| Mn1–O2 | 1.852 | 2 | 0.908 | 0.93 | 0.93 |
| Mn2–O5 | 1.858 | 2 | 0.892 | 0.91 | 0.95 |
| Mn2–O3 | 1.876 | 2 | 0.853 | 0.92 | 0.96 |
| Mn1–O2 | 1.877 | 2 | 0.850 | 0.92 | 0.96 |
| Mn1–O5 | 1.878 | 2 | 0.846 | 0.92 | 0.96 |
| Mn2–O3 | 1.879 | 2 | 0.844 | 0.92 | 0.96 |
| Mn1–O1 | 1.916 | 2 | 0.744 | 0.94 | 0.98 |
| Mn1–O4 | 1.935 | 2 | 0.719 | 0.95 | 0.99 |
| Mn2–O4 | 1.945 | 2 | 0.702 | 0.95 | 0.99 |
| Mn2–O4 | 1.952 | 2 | 0.689 | 0.96 | 1.00 |
| Mn1–O6 | 1.964 | 2 | 0.655 | 0.96 | 1.00 |
| Mn2–O6 | 1.964 | 2 | 0.656 | 0.96 | 1.00 |
| Ni–O5 | 1.997 | 2 | 0.538 | 0.96 | 1.04 |
| Ni–O1 | 2.014 | 2 | 0.497 | 0.97 | 1.05 |
| Ni–O1 | 2.017 | 2 | 0.507 | 0.97 | 1.05 |
| Ni–O6 | 2.036 | 2 | 0.468 | 0.98 | 1.06 |
| Ni–O3 | 2.040 | 2 | 0.488 | 0.98 | 1.06 |
| Ni–O2 | 2.045 | 2 | 0.484 | 0.98 | 1.06 |

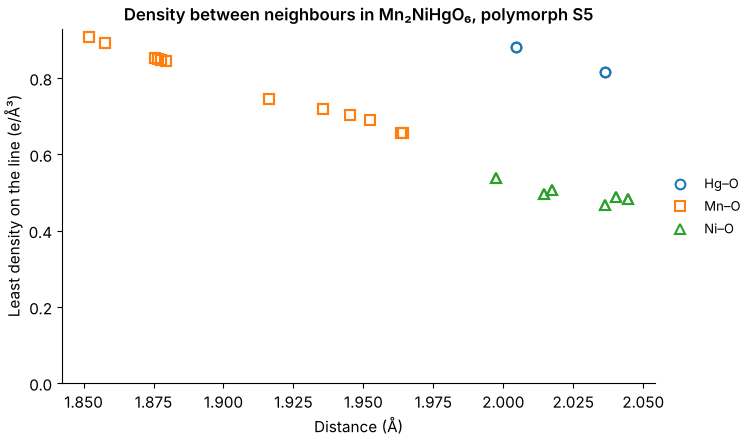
The least electron density on the straight line between each pair of neighbours, against their distance.

This is the density in e/Å³ along the densest contact of each pair of elements, against the share of the way from the first atom to the second.

| Share | Hg–O, 2.00 Å | Mn–O, 1.85 Å | Ni–O, 2.00 Å |
| --- | --- | --- | --- |
| 0.15 | 79 | 21.4 | 29.9 |
| 0.20 | 24.9 | 14.8 | 15.7 |
| 0.25 | 13 | 8.63 | 6.94 |
| 0.30 | 6.94 | 4.53 | 3.01 |
| 0.35 | 3.63 | 2.38 | 1.4 |
| 0.40 | 1.98 | 1.4 | 0.776 |
| 0.45 | 1.23 | 0.997 | 0.562 |
| 0.50 | 0.934 | 0.908 | 0.548 |
| 0.55 | 0.888 | 1.01 | 0.662 |
| 0.60 | 1.03 | 1.29 | 0.912 |
| 0.65 | 1.38 | 1.77 | 1.35 |
| 0.70 | 1.98 | 2.5 | 2.05 |
| 0.75 | 2.92 | 3.57 | 3.13 |
| 0.80 | 4.26 | 4.97 | 4.69 |
| 0.85 | 5.97 | 6.79 | 6.67 |

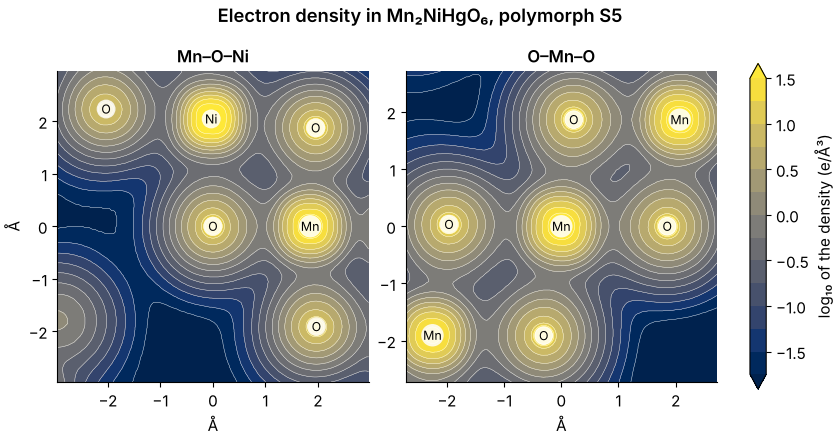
The density of all electrons in planes through Mn–O–Ni and O–Mn–O, with contours a quarter of a decade apart. Atoms within 0.35 Å of a plane are labelled.

The electron localisation function, ELF, is near 1 where electrons pair, 0.5 in a uniform gas, and near 0 between closed shells. It was found from the smooth valence orbitals, as the mean of the two spins', on a grid of 36×40×48 points, so it is only qualitative near a nucleus, and means nothing inside the cores. These are its values along the same lines.

| Share | Hg–O | Mn–O | Ni–O |
| --- | --- | --- | --- |
| 0.25 | 0.57 | 0.65 | 0.39 |
| 0.30 | 0.51 | 0.56 | 0.25 |
| 0.35 | 0.41 | 0.39 | 0.15 |
| 0.40 | 0.31 | 0.23 | 0.09 |
| 0.45 | 0.23 | 0.18 | 0.08 |
| 0.50 | 0.21 | 0.28 | 0.19 |
| 0.55 | 0.32 | 0.52 | 0.45 |
| 0.60 | 0.55 | 0.73 | 0.69 |
| 0.65 | 0.73 | 0.82 | 0.82 |
| 0.70 | 0.80 | 0.82 | 0.85 |
| 0.75 | 0.79 | 0.79 | 0.84 |

| Pair | Mean ELF where the density is least |
| --- | --- |
| Hg–O | 0.28 |
| Mn–O | 0.23 |
| Ni–O | 0.12 |

Its maxima above 0.6 that lie over 0.45 Å from every nucleus mark bonding pairs, lone pairs, or the closed outer shell of an anion or a cation. One this close to a heavy atom can lie inside its core. In a void with almost no density the function is unreliable. Those over 0.5 Å beyond the nearest atom's covalent radius aren't listed. This is the highest beside each site.

| Nearest site | ELF | Fractional position | Distance (Å) | Next nearest | Its distance (Å) |
| --- | --- | --- | --- | --- | --- |
| O2 | 0.88 | 0.028 0.725 0.458 | 0.61 | Mn1 | 2.22 |
| O3 | 0.88 | 0.611 0.275 0.167 | 0.63 | Mn2 | 2.22 |
| O6 | 0.88 | 0.333 0.825 0.188 | 0.59 | Ni | 1.54 |
| O4 | 0.88 | 0.889 0.725 0.792 | 0.63 | Mn1 | 2.25 |
| O1 | 0.88 | 0.583 0.825 0.438 | 0.58 | Ni | 1.53 |
| O5 | 0.88 | 0.250 0.275 0.896 | 0.60 | Mn2 | 2.10 |
| Mn1 | 0.73 | 0.000 0.975 0.354 | 0.47 | O2 | 1.60 |
| Mn2 | 0.72 | 0.722 0.975 0.938 | 0.46 | O3 | 1.67 |
| Hg1 | 0.60 | 0.583 0.550 0.500 | 0.52 | O1 | 1.72 |
| Hg2 | 0.60 | 0.028 0.425 0.979 | 0.53 | O6 | 1.78 |

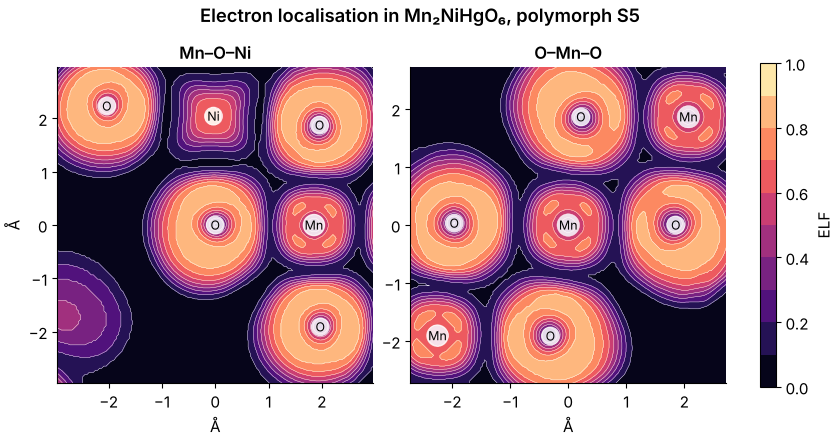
The electron localisation function of the valence electrons in planes through Mn–O–Ni and O–Mn–O. Atoms within 0.35 Å of a plane are labelled, and values inside their cores mean nothing. Any specks or ragged edges where the density is low are numerical noise.

VASP averages an electron's electrostatic energy in the smooth density over a small sphere round each nucleus. Between atoms of one element, a lower energy tends to bind the core electrons more tightly. It isn't a core level, which also feels exchange and correlation, and the true shape of the atom's own shells inside its sphere. So calculated core levels can split by more or less. These are VASP's values in eV, with the atoms in order of atomic number.

```
 average (electrostatic) potential at core
       1-120.2848       2-119.8061       3-119.7888       4-119.8062       5-120.0943
       6-120.2847       7-119.7888       8-119.9269       9-120.0943      10-120.6345
      11-120.6345      12-119.9268      13 -96.7938      14 -96.8173      15 -96.7938
      16 -96.8173      17 -88.8868      18 -88.8867      19 -96.5144      20 -96.4739
```

| Site | Energy at the core (eV) | Below the element's mean (eV) | Madelung potential of the Bader charges (V) | Of the nominal charges (V) |
| --- | --- | --- | --- | --- |
| Mn1 | -96.794 | -0.01 | -21.58 | -42.82 |
| Mn2 | -96.817 | +0.01 | -21.27 | -41.18 |
| Ni | -88.887 | 0.00 | -15.16 | -25.18 |
| Hg1 | -96.514 | +0.02 | -11.79 | -22.36 |
| Hg2 | -96.474 | -0.02 | -11.77 | -20.91 |
| O1 | -120.285 | +0.20 | +13.78 | +23.96 |
| O2 | -119.806 | -0.28 | +13.55 | +25.72 |
| O3 | -119.789 | -0.30 | +13.85 | +26.76 |
| O4 | -120.094 | +0.01 | +14.99 | +29.90 |
| O5 | -119.927 | -0.16 | +14.16 | +27.42 |
| O6 | -120.635 | +0.55 | +14.43 | +27.30 |

The Madelung potentials are Ewald sums over point charges at the other nuclei. A higher one binds electrons more tightly, but it leaves out the atom's own charge and the shapes of its neighbours, so it need not follow small shifts. Their energy, E = ½ Σ qV, is -10.41 eV per atom with the Bader charges and -37.59 with the nominal ones.

## Elastic constants of Mn2NiHgO6, polymorph S5

The elastic tensor says how hard the crystal is to deform in each way, and so whether it is mechanically stable, how stiff a polycrystal or a film of it would be, and how fast sound travels in it. It is found here by straining the cell a little, relaxing the atoms and reading the stress.

The runs' final points are from VASP's build patched-r9.

### The set-up

The calculations are in VASP, with the projector augmented-wave method, plane waves up to 600 eV and r²SCAN+rVV10 with a Hubbard U of 1.8 eV on Mn's d shell (fitted to HSE06's moment in polymorph S2) and 3.2 eV on Ni's d shell (fitted to HSE06's moment in polymorph S2). The cell has 20 atoms, and its k-mesh is 5×5×4, centred on Γ. There is no spin–orbit coupling. Every distorted cell keeps that mesh and the same Fourier grids, of which the finer is 120×144×160, so that the errors of the grids cancel between cells. VASP calculates one fixed geometry at a time, which is called a point, and a quasi-Newton optimiser outside it moves the atoms between points, with a first guess at the curvatures that it corrects as it goes. The U comes from a separate calculation on this compound, and is held fixed as the cell is strained. No error bar here covers its uncertainty. The spins are in the lowest collinear order that fits this cell. A larger cell may hold a lower one. The cell's moment is 8.00 μB, and the moments within the atoms' spheres are 2.62, 2.64, 2.62, 2.64 μB on Mn and -1.68, -1.68 μB on Ni.

The U and these settings move the minimum a little, so the cell was relaxed again, from where an earlier relaxation had ended, and then the atoms alone. The points' volumes were 250.94, 253.34, 253.21, 253.21, 253.21, 253.21, 253.21, 253.21, 253.21, 253.21, 253.21, 253.21, 253.21 and 253.21 Å³. A soft crystal's stress depends strongly on where its atoms sit, so the limit on forces is 3 meV/Å, or 6 after eight points. VASP's input for the last of these points was:

```
ENCUT = 600
PREC = Normal
LASPH = True
GGA_COMPAT = False
LMAXMIX = 6
LREAL = False
ISIF = 2
ALGO = Normal
EDIFF = 1e-06
NELM = 100
NELMIN = 14
NBANDS = 126
ISMEAR = 0
SIGMA = 0.03
NGXF = 120
NGYF = 144
NGZF = 160
NGX = 36
NGY = 40
NGZ = 48
AMIX = 0.2
AMIX_MAG = 0.6
BMIX_MAG = 0.3
AMIN = 0.03
ISPIN = 2
MAGMOM = 0.0 0.0 0.0 0.0 0.0 0.0 0.0 0.0 0.0 0.0 0.0 0.0 2.809 2.82 2.809 2.82 -1.673 -1.673 0.0 0.0
LDAU = True
LDAUTYPE = 2
LDAUL = -1 2 2 -1
LDAUU = 0.0 1.8 3.2 0.0
LDAUJ = 0 0 0 0
METAGGA = R2SCAN
LUSE_VDW = True
IVDW_NL = 2
BPARAM = 11.95
CPARAM = 0.0093
```

At the first point the electrons settled in these cycles, whose columns are the step, the energy in eV, its change, the change of the band energy, the number of evaluations, and the residuals of the orbitals and of the density:

```
DAV:   1     0.612845993254E+04    0.61285E+04   -0.10454E+05 40120   0.379E+03
DAV:   2     0.117492976457E+04   -0.49535E+04   -0.46429E+04 39750   0.149E+03
DAV:   3    -0.105917714575E+03   -0.12808E+04   -0.12037E+04 51720   0.892E+02
DAV:   4    -0.336564751327E+03   -0.23065E+03   -0.20304E+03 52820   0.424E+02
DAV:   5    -0.389558496385E+03   -0.52994E+02   -0.48704E+02 52990   0.276E+02
DAV:   6    -0.400875924802E+03   -0.11317E+02   -0.10665E+02 53020   0.138E+02    0.747E+01
DAV:   7    -0.278089559383E+03    0.12279E+03   -0.20757E+02 44840   0.298E+02    0.348E+01
DAV:   8    -0.277738081981E+03    0.35148E+00   -0.45198E+01 51560   0.179E+02    0.245E+01
DAV:   9    -0.278962875235E+03   -0.12248E+01   -0.70386E+00 51130   0.471E+01    0.209E+01
DAV:  10    -0.279407083089E+03   -0.44421E+00   -0.50501E+00 48980   0.470E+01    0.938E+00
DAV:  11    -0.279853483896E+03   -0.44640E+00   -0.18979E+00 51830   0.353E+01    0.605E+00
DAV:  12    -0.279845434735E+03    0.80492E-02   -0.32373E-01 52540   0.140E+01    0.271E+00
DAV:  13    -0.279822780444E+03    0.22654E-01   -0.11238E-01 47430   0.174E+01    0.180E+00
DAV:  14    -0.279828012851E+03   -0.52324E-02   -0.75676E-02 52660   0.548E+00    0.645E-01
DAV:  15    -0.279824688831E+03    0.33240E-02   -0.14943E-02 44380   0.630E+00    0.540E-01
DAV:  16    -0.279824957592E+03   -0.26876E-03   -0.10666E-02 51840   0.304E+00    0.210E-01
DAV:  17    -0.279824738226E+03    0.21937E-03   -0.15189E-03 50680   0.133E+00    0.105E-01
DAV:  18    -0.279824596373E+03    0.14185E-03   -0.40513E-04 45890   0.108E+00    0.441E-02
DAV:  19    -0.279824620130E+03   -0.23757E-04   -0.24693E-04 48970   0.223E-01    0.283E-02
DAV:  20    -0.279824629992E+03   -0.98619E-05   -0.27835E-05 38880   0.238E-01    0.241E-02
DAV:  21    -0.279824625591E+03    0.44014E-05   -0.29290E-05 45960   0.236E-01    0.859E-03
DAV:  22    -0.279824625302E+03    0.28899E-06   -0.34533E-06 25020   0.372E-02
```

For each point the next listing has VASP's last cycle, its energy in eV and its stress, and then the largest force. The stress is in kbar, in the order xx, yy, zz, xy, yz, zx, and is positive in compression. Below, stresses are multiplied by −0.1, to be in GPa and positive in tension, and are put in the order xx, yy, zz, yz, xz, xy.

```
point 1
DAV:  22    -0.279824625302E+03    0.28899E-06   -0.34533E-06 25020   0.372E-02
   1 F= -.27982463E+03 E0= -.27982463E+03  d E =-.805012E-24  mag=     8.0001
  in kB       7.55720   -12.44660     2.96356    -1.16474    -7.16422    -1.17448
  largest force 267.5 meV/Å
point 2
DAV:  17    -0.279851034844E+03   -0.81932E-06   -0.67483E-06 25150   0.952E-02
   1 F= -.27985103E+03 E0= -.27985103E+03  d E =-.406534E-52  mag=     8.0000
  in kB     -11.42521   -10.27086   -11.75546     0.53759     0.62529    -0.00630
  largest force 39.9 meV/Å
point 3
DAV:   9    -0.279851631024E+03    0.83796E-06   -0.12523E-06 16760   0.418E-02
   1 F= -.27985163E+03 E0= -.27985163E+03  d E =-.135563E-34  mag=     8.0000
  in kB     -11.78879   -11.69613   -11.70381     0.00621     0.05589     0.09590
  largest force 5.6 meV/Å
point 4
DAV:   5    -0.279851631591E+03   -0.22599E-06   -0.45830E-07 16350   0.150E-02
   1 F= -.27985163E+03 E0= -.27985163E+03  d E =-.616963E-34  mag=     8.0000
  in kB     -11.69889   -11.57709   -11.58407     0.02760     0.05241     0.08941
  largest force 3.9 meV/Å
point 5
DAV:   7    -0.279851633882E+03   -0.61050E-06   -0.99089E-07 16600   0.211E-02
   1 F= -.27985163E+03 E0= -.27985163E+03  d E =-.219202E-33  mag=     8.0000
  in kB     -11.80018   -11.48992   -11.71278     0.10505    -0.04326     0.11666
  largest force 8.9 meV/Å
point 6
DAV:   8    -0.279851566768E+03   -0.74879E-06   -0.53510E-07 16330   0.256E-02
   1 F= -.27985157E+03 E0= -.27985157E+03  d E =-.299914E-33  mag=     8.0000
  in kB     -11.83133   -10.97632   -11.71470     0.24692    -0.41400     0.25522
  largest force 13.7 meV/Å
point 7
DAV:   7    -0.279851629960E+03    0.43417E-06   -0.14376E-06 17910   0.171E-02
   1 F= -.27985163E+03 E0= -.27985163E+03  d E =-.138647E-32  mag=     8.0000
  in kB     -11.89557   -11.40539   -11.74871     0.14381    -0.17183     0.18480
  largest force 8.4 meV/Å
point 8
DAV:  14    -0.279851632943E+03   -0.46639E-08   -0.16342E-07 15900   0.710E-03
   1 F= -.27985163E+03 E0= -.27985163E+03  d E =-.517203E-32  mag=     8.0000
  in kB     -11.84401   -11.47047   -11.71407     0.12150    -0.14328     0.15874
  largest force 4.6 meV/Å
point 9
DAV:  14    -0.279851628569E+03   -0.38483E-07   -0.66737E-07 16240   0.122E-02
   1 F= -.27985163E+03 E0= -.27985163E+03  d E =-.127699E-31  mag=     8.0000
  in kB     -11.89512   -11.70779   -11.75547     0.06032    -0.07738     0.13699
  largest force 8.5 meV/Å
point 10
DAV:  14    -0.279851607538E+03   -0.81527E-07   -0.18669E-07 15900   0.103E-02
   1 F= -.27985161E+03 E0= -.27985161E+03  d E =-.225758E-31  mag=     8.0000
  in kB     -11.90202   -11.91506   -11.76955     0.02995     0.02492     0.10134
  largest force 8.4 meV/Å
point 11
DAV:  14    -0.279851629634E+03   -0.77373E-07   -0.46178E-07 15150   0.108E-02
   1 F= -.27985163E+03 E0= -.27985163E+03  d E =-.227346E-31  mag=     8.0000
  in kB     -11.70115   -11.56967   -11.60067     0.07357    -0.00296     0.11113
  largest force 8.1 meV/Å
point 12
DAV:  14    -0.279850622181E+03   -0.50321E-07   -0.42694E-07 16270   0.174E-02
   1 F= -.27985062E+03 E0= -.27985062E+03  d E =-.131672E-32  mag=     8.0000
  in kB     -11.18084    -9.04367   -10.98740     0.57367    -0.64370     0.40811
  largest force 63.5 meV/Å
point 13
DAV:  14    -0.279851633023E+03   -0.24073E-06   -0.46589E-07 16350   0.152E-02
   1 F= -.27985163E+03 E0= -.27985163E+03  d E =-.181237E-31  mag=     8.0000
  in kB     -11.80073   -11.41011   -11.65948     0.13619    -0.09195     0.16891
  largest force 1.7 meV/Å
point 14
DAV:  14    -0.279851633575E+03   -0.27176E-07   -0.58786E-08 15910   0.504E-03
   1 F= -.27985163E+03 E0= -.27985163E+03  d E =-.186830E-31  mag=     8.0000
  in kB     -11.71355   -11.34583   -11.58195     0.13055    -0.08843     0.16003
  largest force 2.9 meV/Å
```

The last point's cell, and its atoms' positions in Å and forces in eV/Å, follow. The atoms are in the order 12 O, 4 Mn, 2 Ni and 2 Hg.

```
  volume of cell :      253.21
      direct lattice vectors                 reciprocal lattice vectors
     5.801358779  0.038245400  0.017039101     0.171974234  0.038421601  0.049669313
    -1.387065933  6.265317116 -0.043969084    -0.001243055  0.159786819  0.064574762
    -1.381362001 -2.827561894  6.970060756    -0.000428252  0.000914054  0.143756706

 POSITION                                       TOTAL-FORCE (eV/Angst)
 -----------------------------------------------------------------------------------
      1.39710     -0.25615      3.38958        -0.000824      0.000653     -0.000848
      4.43187     -0.34362      3.54028         0.001582      0.002423      0.000050
      0.14192      2.83311      5.87967        -0.000921     -0.002468      0.000775
     -1.39894      3.81962      3.40285        -0.001582     -0.002423     -0.000050
      3.04926      2.87683      5.80262         0.001233      0.000258     -0.000658
      1.63583      3.73215      3.55355         0.000824     -0.000653      0.000848
      2.89101      0.64289      1.06346         0.000921      0.002468     -0.000775
     -0.04550     -1.27073      5.86389         0.000116      0.002202      0.000780
     -0.01633      0.59917      1.14051        -0.001233     -0.000258      0.000658
      3.05501     -1.23398      5.87355         0.000017      0.000023      0.000130
     -0.02208      4.70998      1.06958        -0.000017     -0.000023     -0.000130
      3.07843      4.74673      1.07925        -0.000116     -0.002202     -0.000780
      3.08364      4.40931      4.60911        -0.001154     -0.000775     -0.000369
      0.08985     -2.77429      6.95482         0.000350     -0.001567     -0.000360
     -0.05071     -0.93331      2.33402         0.001154      0.000775      0.000369
      2.94308      6.25029     -0.01168        -0.000350      0.001567      0.000360
      1.54945      5.28014      2.25449        -0.002292      0.000626     -0.000813
      1.48349     -1.80414      4.68864         0.002292     -0.000626      0.000813
      1.51647      1.73800      3.47157         0.000000     -0.000000     -0.000000
     -0.69353      3.13266     -0.02198         0.000000      0.000000     -0.000000
 -----------------------------------------------------------------------------------
    total drift:                                0.000000      0.000000      0.000000
```

This is the unstrained structure of polymorph S5. Reduced by its symmetry, with the conventional cell in Å and degrees and one atom of each site, it is:

```
P-1; a 5.802, b 6.417, c 7.648, α 109.2, β 100.4, γ 102.1
Mn 2i 0.929 0.998 0.665
Mn 2i 0.254 0.006 0.997
Ni 2i 0.581 0.987 0.328
Hg 1h 0.500 0.500 0.500
Hg 1c 0.000 0.500 0.000
O 2i 0.399 0.176 0.486
O 2i 0.925 0.168 0.507
O 2i 0.425 0.832 0.848
O 2i 0.923 0.831 0.835
O 2i 0.235 0.176 0.842
O 2i 0.770 0.178 0.842
Mn has 6 O at 1.86–1.97 Å; Ni has 6 O at 2.00–2.05 Å; Hg has 2 O at 2.00–2.03 Å.
```

Tensors and directions refer to the Cartesian frame of the conventional cell's vectors. In it the conventional cell's vectors, in Å, are:

```
a = 5.8014 0.0382 0.0170
b = -1.3871 6.2653 -0.0440
c = -1.3814 -2.8276 6.9701
```

### The strained cells

Hooke's law in Voigt's notation is σ = C ε, where the indices 1 to 6 stand for xx, yy, zz, yz, xz and xy, and a shear is the engineering strain, twice the tensor's entry. The symmetry of this cell leaves 21 independent constants. Each strain gives six stresses, and 6 strains fix them all. Each is taken with both signs, and half the difference of the two stresses is used, which cancels the stress at rest and the term of second order. In each run the first point has the atoms carried along by the strain, and the later ones relax them at a fixed cell. The last geometry is calculated again, from its own orbitals, since the stress settles later than the energy. The forces' change between such repeats is their noise, and can take them a little over the limit.

Strain 1 is ε₁ = 1%.

```
point 1
DAV:  25    -0.279827785798E+03   -0.80030E-06   -0.59605E-07 19536   0.331E-02
   1 F= -.27982779E+03 E0= -.27982779E+03  d E =-.755193E-55  mag=     8.0000
  in kB     -40.48519   -18.42727   -22.56057     0.00843    -2.35086    -0.02888
  largest force 138.1 meV/Å
point 2
DAV:  11    -0.279832035812E+03   -0.98403E-06   -0.12957E-06 18600   0.307E-02
   1 F= -.27983204E+03 E0= -.27983204E+03  d E =-.425007E-31  mag=     8.0000
  in kB     -34.87769   -15.24122   -17.27091    -0.30025     1.08281    -0.17183
  largest force 12.4 meV/Å
point 3
DAV:   7    -0.279832047612E+03    0.56031E-06   -0.19646E-06 20472   0.253E-02
   1 F= -.27983205E+03 E0= -.27983205E+03  d E =-.181097E-22  mag=     8.0000
  in kB     -35.34860   -15.79472   -17.73467    -0.29754     0.86294    -0.17896
  largest force 6.6 meV/Å
point 4
DAV:   6    -0.279832052368E+03   -0.40556E-06   -0.13263E-06 16500   0.282E-02
   1 F= -.27983205E+03 E0= -.27983205E+03  d E =-.118787E-16  mag=     8.0000
  in kB     -35.37452   -15.93662   -17.77067    -0.30065     0.89564    -0.16538
  largest force 8.1 meV/Å
point 5
DAV:  14    -0.279832034537E+03   -0.13431E-07   -0.22127E-07 14574   0.108E-02
   1 F= -.27983203E+03 E0= -.27983203E+03  d E =-.972049E-14  mag=     8.0000
  in kB     -34.98716   -15.87981   -17.41096    -0.28850     1.16415    -0.12399
  largest force 10.8 meV/Å
point 6
DAV:  14    -0.279832057629E+03   -0.26426E-07   -0.17623E-07 14304   0.101E-02
   1 F= -.27983206E+03 E0= -.27983206E+03  d E =-.172120E-13  mag=     8.0000
  in kB     -35.11659   -15.79298   -17.53435    -0.29938     1.02111    -0.15928
  largest force 3.1 meV/Å
point 7
DAV:  14    -0.279832057638E+03   -0.47112E-07   -0.23951E-07 14064   0.103E-02
   1 F= -.27983206E+03 E0= -.27983206E+03  d E =-.198452E-13  mag=     8.0000
  in kB     -35.07112   -15.64995   -17.47276    -0.28330     1.00730    -0.14505
  largest force 6.6 meV/Å
point 8
DAV:  14    -0.279832056737E+03   -0.11329E-07   -0.18930E-07 13740   0.844E-03
   1 F= -.27983206E+03 E0= -.27983206E+03  d E =-.212875E-13  mag=     8.0000
  in kB     -35.20359   -15.70750   -17.60272    -0.26443     0.99383    -0.14096
  largest force 6.0 meV/Å
point 9
DAV:  14    -0.279832057790E+03   -0.11431E-07   -0.10693E-07 13530   0.732E-03
   1 F= -.27983206E+03 E0= -.27983206E+03  d E =-.226103E-13  mag=     8.0000
  in kB     -35.16947   -15.70041   -17.56301    -0.28399     1.00520    -0.14717
  largest force 4.5 meV/Å
point 10
DAV:  14    -0.279832057913E+03   -0.61700E-08   -0.25308E-08 13362   0.393E-03
   1 F= -.27983206E+03 E0= -.27983206E+03  d E =-.226296E-13  mag=     8.0000
  in kB     -35.16164   -15.69650   -17.55837    -0.28445     1.00694    -0.14912
  largest force 2.9 meV/Å
```

The last point's cell, positions and forces are:

```
  volume of cell :      255.74
      direct lattice vectors                 reciprocal lattice vectors
     5.859372400  0.038245400  0.017039100     0.170271517  0.038421601  0.049669312
    -1.400936600  6.265317100 -0.043969100    -0.001230747  0.159786820  0.064574762
    -1.395175600 -2.827561900  6.970060800    -0.000424012  0.000914054  0.143756705

 POSITION                                       TOTAL-FORCE (eV/Angst)
 -----------------------------------------------------------------------------------
      1.40858     -0.25809      3.38315        -0.001109     -0.000689      0.000962
      4.47881     -0.34711      3.53482         0.001590      0.002063      0.000334
      0.14428      2.83899      5.88285        -0.000063     -0.002294      0.000969
     -1.41555      3.82311      3.40831        -0.001590     -0.002063     -0.000334
      3.07967      2.87994      5.80676        -0.000010      0.000030     -0.000606
      1.65468      3.73409      3.55998         0.001109      0.000689     -0.000962
      2.91898      0.63701      1.06028         0.000063      0.002294     -0.000969
     -0.04681     -1.27550      5.85922         0.000263     -0.000873     -0.000378
     -0.01641      0.59606      1.13637         0.000010     -0.000030      0.000606
      3.09040     -1.23292      5.87063        -0.000801      0.000415     -0.000613
     -0.02714      4.70893      1.07250         0.000801     -0.000415      0.000613
      3.11007      4.75151      1.08391        -0.000263      0.000873      0.000378
      3.11659      4.40866      4.60951        -0.000086     -0.002479     -0.001412
      0.09115     -2.77623      6.95426        -0.000698      0.000673     -0.002404
     -0.05333     -0.93266      2.33362         0.000086      0.002479      0.001412
      2.97211      6.25223     -0.01113         0.000698     -0.000673      0.002404
      1.56449      5.27905      2.25393        -0.001699     -0.001839     -0.000399
      1.49877     -1.80305      4.68920         0.001699      0.001839      0.000399
      1.53163      1.73800      3.47157         0.000000     -0.000000     -0.000000
     -0.70047      3.13266     -0.02198         0.000000     -0.000000     -0.000000
 -----------------------------------------------------------------------------------
    total drift:                               -0.000000      0.000000      0.000000
```

Strain 1 reversed is ε₁ = −1%.

```
point 1
DAV:  25    -0.279828964898E+03   -0.14173E-06   -0.57510E-07 19416   0.279E-02
   1 F= -.27982896E+03 E0= -.27982896E+03  d E =-.220496E-54  mag=     8.0000
  in kB      18.90401    -4.12091     0.16192     0.23950     2.62617     0.31106
  largest force 150.2 meV/Å
point 2
DAV:   9    -0.279833614676E+03    0.63029E-06   -0.31074E-06 23312   0.425E-02
   1 F= -.27983361E+03 E0= -.27983361E+03  d E =-.902228E-53  mag=     8.0000
  in kB      12.25830    -7.89293    -5.94708     0.44312    -1.09276     0.39280
  largest force 9.5 meV/Å
point 3
DAV:   8    -0.279833631875E+03   -0.36957E-06   -0.70962E-07 15552   0.246E-02
   1 F= -.27983363E+03 E0= -.27983363E+03  d E =-.308007E-49  mag=     8.0000
  in kB      12.93249    -7.02030    -5.30499     0.49848    -1.09861     0.45064
  largest force 7.0 meV/Å
point 4
DAV:   6    -0.279833641100E+03   -0.59212E-07   -0.15629E-06 17722   0.322E-02
   1 F= -.27983364E+03 E0= -.27983364E+03  d E =-.884011E-47  mag=     8.0000
  in kB      12.83435    -7.07160    -5.39161     0.47710    -1.10117     0.43138
  largest force 7.1 meV/Å
point 5
DAV:  14    -0.279833636410E+03   -0.10870E-07   -0.38953E-07 14454   0.104E-02
   1 F= -.27983364E+03 E0= -.27983364E+03  d E =-.214751E-37  mag=     8.0000
  in kB      12.69530    -7.23390    -5.53420     0.43757    -1.16579     0.37995
  largest force 7.0 meV/Å
point 6
DAV:  14    -0.279833641155E+03   -0.34503E-07   -0.23396E-07 14100   0.105E-02
   1 F= -.27983364E+03 E0= -.27983364E+03  d E =-.140948E-28  mag=     8.0000
  in kB      12.82501    -7.10186    -5.38765     0.45014    -1.16572     0.40339
  largest force 9.3 meV/Å
point 7
DAV:  14    -0.279833629142E+03    0.69049E-08   -0.17565E-07 14136   0.929E-03
   1 F= -.27983363E+03 E0= -.27983363E+03  d E =-.578755E-23  mag=     8.0000
  in kB      12.86658    -7.01273    -5.36396     0.53504    -1.10902     0.48227
  largest force 7.3 meV/Å
point 8
DAV:  14    -0.279833641185E+03   -0.24484E-07   -0.25579E-07 13680   0.103E-02
   1 F= -.27983364E+03 E0= -.27983364E+03  d E =-.627075E-19  mag=     8.0000
  in kB      12.85011    -7.06057    -5.38217     0.47712    -1.14038     0.42898
  largest force 4.1 meV/Å
point 9
DAV:  14    -0.279833641184E+03    0.21610E-08   -0.12723E-07 13380   0.629E-03
   1 F= -.27983364E+03 E0= -.27983364E+03  d E =-.572457E-17  mag=     8.0000
  in kB      12.72235    -7.16910    -5.50280     0.47769    -1.14579     0.42576
  largest force 6.3 meV/Å
point 10
DAV:  14    -0.279833641740E+03   -0.12747E-07   -0.11699E-07 13338   0.703E-03
   1 F= -.27983364E+03 E0= -.27983364E+03  d E =-.560019E-17  mag=     8.0000
  in kB      12.83931    -7.04442    -5.38233     0.47006    -1.15029     0.42559
  largest force 5.7 meV/Å
point 11
DAV:  14    -0.279833641800E+03   -0.58135E-08   -0.24957E-08 13284   0.366E-03
   1 F= -.27983364E+03 E0= -.27983364E+03  d E =-.582335E-17  mag=     8.0000
  in kB      12.76408    -7.12176    -5.45797     0.47024    -1.15123     0.42545
  largest force 3.8 meV/Å
```

The last point's cell, positions and forces are:

```
  volume of cell :      250.68
      direct lattice vectors                 reciprocal lattice vectors
     5.743345200  0.038245400  0.017039100     0.173711347  0.038421599  0.049669312
    -1.373195200  6.265317100 -0.043969100    -0.001255611  0.159786820  0.064574762
    -1.367548400 -2.827561900  6.970060800    -0.000432578  0.000914054  0.143756705

 POSITION                                       TOTAL-FORCE (eV/Angst)
 -----------------------------------------------------------------------------------
      1.38555     -0.25421      3.39592         0.000120     -0.000015     -0.000990
      4.38557     -0.33967      3.54610        -0.000554      0.000745      0.000015
      0.13929      2.82697      5.87632        -0.000297      0.000113      0.000033
     -1.38297      3.81567      3.39703         0.000554     -0.000745     -0.000015
      3.01933      2.87394      5.79803        -0.000022     -0.000065      0.000054
      1.61705      3.73021      3.54721        -0.000120      0.000015      0.000990
      2.86331      0.64903      1.06681         0.000297     -0.000113     -0.000033
     -0.04408     -1.26547      5.86907        -0.000645      0.000102      0.000456
     -0.01673      0.60206      1.14510         0.000022      0.000065     -0.000054
      3.01955     -1.23508      5.87673         0.000357     -0.000129     -0.000008
     -0.01695      4.71108      1.06640        -0.000357      0.000129      0.000008
      3.04668      4.74147      1.07406         0.000645     -0.000102     -0.000456
      3.05084      4.41024      4.60889        -0.003061     -0.001877      0.001176
      0.08850     -2.77237      6.95554         0.001420     -0.000520      0.000337
     -0.04824     -0.93424      2.33424         0.003061      0.001877     -0.001176
      2.91410      6.24838     -0.01241        -0.001420      0.000520     -0.000337
      1.53500      5.28177      2.25535         0.000039      0.001629     -0.002980
      1.46760     -1.80577      4.68778        -0.000039     -0.001629      0.002980
      1.50130      1.73800      3.47157        -0.000000      0.000000     -0.000000
     -0.68660      3.13266     -0.02198        -0.000000      0.000000      0.000000
 -----------------------------------------------------------------------------------
    total drift:                                0.000000     -0.000000      0.000000
```

Strain 2 is ε₂ = 1%.

```
point 1
DAV:  22    -0.279826472336E+03   -0.97562E-06   -0.67899E-06 29952   0.360E-02
   1 F= -.27982647E+03 E0= -.27982647E+03  d E =-.933361E-74  mag=     8.0001
  in kB     -18.49474   -42.34131   -21.68445    -1.17013     1.09575    -0.57577
  largest force 224.3 meV/Å
point 2
DAV:  10    -0.279838952109E+03    0.21398E-06   -0.74199E-06 29376   0.499E-02
   1 F= -.27983895E+03 E0= -.27983895E+03  d E =-.337775E-21  mag=     8.0000
  in kB     -15.35781   -25.75739   -18.44896    -0.99483    -2.11190    -0.12645
  largest force 21.1 meV/Å
point 3
DAV:   9    -0.279839024042E+03    0.21280E-06   -0.57349E-07 15256   0.164E-02
   1 F= -.27983902E+03 E0= -.27983902E+03  d E =-.962376E-32  mag=     8.0000
  in kB     -15.86678   -26.71782   -18.96324    -0.95590    -2.01576    -0.10561
  largest force 7.1 meV/Å
point 4
DAV:   5    -0.279839022721E+03   -0.55445E-06   -0.36238E-06 26392   0.394E-02
   1 F= -.27983902E+03 E0= -.27983902E+03  d E =-.344069E-30  mag=     8.0000
  in kB     -15.86572   -26.76778   -18.98749    -0.92453    -2.01752    -0.11669
  largest force 11.2 meV/Å
point 5
DAV:  14    -0.279839024721E+03   -0.97716E-08   -0.13098E-07 14514   0.794E-03
   1 F= -.27983902E+03 E0= -.27983902E+03  d E =-.958073E-28  mag=     8.0000
  in kB     -15.93539   -26.80652   -19.04422    -0.94519    -2.01144    -0.10466
  largest force 5.3 meV/Å
point 6
DAV:  14    -0.279839025489E+03   -0.17164E-07   -0.11502E-07 14220   0.792E-03
   1 F= -.27983903E+03 E0= -.27983903E+03  d E =-.161307E-26  mag=     8.0000
  in kB     -15.94881   -26.79243   -19.06242    -0.95175    -2.02812    -0.11145
  largest force 4.5 meV/Å
point 7
DAV:  14    -0.279839025490E+03   -0.69267E-08   -0.10211E-07 14004   0.689E-03
   1 F= -.27983903E+03 E0= -.27983903E+03  d E =-.947971E-26  mag=     8.0000
  in kB     -15.82455   -26.64793   -18.93953    -0.95381    -2.02012    -0.11969
  largest force 4.5 meV/Å
point 8
DAV:  14    -0.279839025497E+03   -0.11314E-07   -0.13247E-07 13680   0.822E-03
   1 F= -.27983903E+03 E0= -.27983903E+03  d E =-.964237E-26  mag=     8.0000
  in kB     -15.94043   -26.78153   -19.03835    -0.94496    -2.01197    -0.11368
  largest force 4.9 meV/Å
point 9
DAV:  14    -0.279839025200E+03   -0.25917E-07   -0.20510E-07 13524   0.840E-03
   1 F= -.27983903E+03 E0= -.27983903E+03  d E =-.810948E-26  mag=     8.0000
  in kB     -15.81341   -26.68589   -18.92623    -0.92789    -2.01328    -0.10819
  largest force 6.4 meV/Å
point 10
DAV:  14    -0.279839022903E+03   -0.20103E-07   -0.14666E-07 13356   0.840E-03
   1 F= -.27983902E+03 E0= -.27983902E+03  d E =-.668827E-26  mag=     8.0000
  in kB     -15.94823   -26.83197   -19.06319    -0.93405    -2.02692    -0.09151
  largest force 6.9 meV/Å
point 11
DAV:  14    -0.279839022798E+03   -0.13439E-07   -0.15313E-07 13320   0.805E-03
   1 F= -.27983902E+03 E0= -.27983902E+03  d E =-.739372E-26  mag=     8.0000
  in kB     -15.99305   -26.83619   -19.09859    -0.93601    -2.03076    -0.08834
  largest force 8.0 meV/Å
point 12
DAV:  14    -0.279839024425E+03   -0.41073E-07   -0.25654E-07 13266   0.892E-03
   1 F= -.27983902E+03 E0= -.27983902E+03  d E =-.106064E-25  mag=     8.0000
  in kB     -15.77964   -26.58689   -18.89902    -0.96013    -2.02969    -0.10845
  largest force 6.7 meV/Å
point 13
DAV:  14    -0.279839013710E+03   -0.83499E-07   -0.38874E-07 13420   0.973E-03
   1 F= -.27983901E+03 E0= -.27983901E+03  d E =-.205089E-25  mag=     8.0000
  in kB     -15.71736   -26.46672   -18.83362    -0.97316    -2.00076    -0.14457
  largest force 7.5 meV/Å
point 14
DAV:  14    -0.279839024258E+03    0.11554E-07   -0.25978E-07 13248   0.908E-03
   1 F= -.27983902E+03 E0= -.27983902E+03  d E =-.113849E-25  mag=     8.0000
  in kB     -15.89608   -26.72772   -19.01646    -0.94246    -2.00596    -0.12193
  largest force 7.3 meV/Å
point 15
DAV:  14    -0.279834380109E+03   -0.28934E-06   -0.56657E-07 15128   0.235E-02
   1 F= -.27983438E+03 E0= -.27983438E+03  d E =-.185775E-32  mag=     8.0000
  in kB     -17.99144   -30.80106   -20.79087    -0.28694    -2.13318     0.70860
  largest force 150.1 meV/Å
point 16
DAV:  14    -0.279839021287E+03   -0.42246E-06   -0.56926E-07 15100   0.194E-02
   1 F= -.27983902E+03 E0= -.27983902E+03  d E =-.683974E-26  mag=     8.0000
  in kB     -15.97447   -26.87926   -19.06318    -0.92617    -2.01845    -0.08135
  largest force 3.3 meV/Å
point 17
DAV:  14    -0.279839022544E+03   -0.55414E-07   -0.12043E-07 14028   0.725E-03
   1 F= -.27983902E+03 E0= -.27983902E+03  d E =-.680836E-26  mag=     8.0000
  in kB     -15.95906   -26.84842   -19.04980    -0.92739    -2.01646    -0.08853
  largest force 2.3 meV/Å
```

The last point's cell, positions and forces are:

```
  volume of cell :      255.74
      direct lattice vectors                 reciprocal lattice vectors
     5.801358800  0.038627900  0.017039100     0.171974233  0.038041188  0.049669312
    -1.387065900  6.327970300 -0.043969100    -0.001243056  0.158204771  0.064574761
    -1.381362000 -2.855837500  6.970060800    -0.000428252  0.000905004  0.143756705

 POSITION                                       TOTAL-FORCE (eV/Angst)
 -----------------------------------------------------------------------------------
      1.39653     -0.25085      3.39127        -0.000948     -0.000443      0.000324
      4.42732     -0.36194      3.54222         0.001164     -0.000850     -0.000976
      0.14448      2.87611      5.87502        -0.001696      0.001402     -0.000800
     -1.39439      3.87270      3.40091        -0.001164      0.000850      0.000976
      3.04826      2.91662      5.79964         0.000778      0.001700      0.000321
      1.63640      3.76161      3.55186         0.000948      0.000443     -0.000324
      2.88845      0.63465      1.06811         0.001696     -0.001402      0.000800
     -0.04505     -1.29586      5.86709        -0.000316     -0.001396     -0.001039
     -0.01532      0.59414      1.14349        -0.000778     -0.001700     -0.000321
      3.05921     -1.24735      5.88244         0.000416     -0.001431      0.000548
     -0.02628      4.75811      1.06069        -0.000416      0.001431     -0.000548
      3.07798      4.80662      1.07604         0.000316      0.001396      0.001039
      3.08319      4.45091      4.60918         0.000179      0.000107      0.000189
      0.08931     -2.80609      6.95260         0.000661     -0.001477      0.000601
     -0.05026     -0.94015      2.33395        -0.000179     -0.000107     -0.000189
      2.94362      6.31685     -0.00947        -0.000661      0.001477     -0.000601
      1.54488      5.32756      2.25535        -0.000749      0.001538     -0.000459
      1.48805     -1.81680      4.68778         0.000749     -0.001538      0.000459
      1.51647      1.75538      3.47157         0.000000     -0.000000     -0.000000
     -0.69353      3.16399     -0.02198         0.000000     -0.000000     -0.000000
 -----------------------------------------------------------------------------------
    total drift:                                0.000000     -0.000000      0.000000
```

Strain 2 reversed is ε₂ = −1%.

```
point 1
DAV:  26    -0.279826241584E+03    0.37042E-06   -0.68513E-07 18920   0.278E-02
   1 F= -.27982624E+03 E0= -.27982624E+03  d E =-.836798E-45  mag=     8.0000
  in kB      -4.37549    22.15403    -0.47248     1.55416    -1.77216     0.98188
  largest force 241.8 meV/Å
point 2
DAV:  15    -0.279840028794E+03   -0.93472E-06   -0.52779E-07 16392   0.260E-02
   1 F= -.27984003E+03 E0= -.27984003E+03  d E =-.110567E-38  mag=     8.0000
  in kB      -7.82603     3.91579    -4.25026     1.03291     1.66644     0.42559
  largest force 16.9 meV/Å
point 3
DAV:   9    -0.279840113910E+03   -0.36102E-06   -0.41323E-07 14864   0.176E-02
   1 F= -.27984011E+03 E0= -.27984011E+03  d E =-.163967E-37  mag=     8.0000
  in kB      -7.33810     4.23380    -3.82016     1.07260     1.87634     0.37284
  largest force 6.0 meV/Å
point 4
DAV:   7    -0.279840128101E+03   -0.49997E-06   -0.15130E-06 16112   0.228E-02
   1 F= -.27984013E+03 E0= -.27984013E+03  d E =-.883181E-37  mag=     8.0000
  in kB      -7.24851     4.32738    -3.69813     1.07038     1.93322     0.42165
  largest force 8.2 meV/Å
point 5
DAV:  14    -0.279840108166E+03   -0.26950E-07   -0.20984E-07 14400   0.945E-03
   1 F= -.27984011E+03 E0= -.27984011E+03  d E =-.108087E-34  mag=     8.0000
  in kB      -7.17499     4.47005    -3.61904     1.13269     2.00946     0.47285
  largest force 10.2 meV/Å
point 6
DAV:  14    -0.279840126933E+03   -0.31730E-07   -0.19738E-07 14136   0.101E-02
   1 F= -.27984013E+03 E0= -.27984013E+03  d E =-.459793E-31  mag=     8.0000
  in kB      -7.31814     4.29296    -3.78295     1.09847     1.94706     0.42889
  largest force 3.0 meV/Å
point 7
DAV:  14    -0.279840127126E+03   -0.18190E-09   -0.54115E-08 13788   0.427E-03
   1 F= -.27984013E+03 E0= -.27984013E+03  d E =-.232433E-26  mag=     8.0000
  in kB      -7.30400     4.31141    -3.76653     1.09944     1.94527     0.42952
  largest force 2.2 meV/Å
```

The last point's cell, positions and forces are:

```
  volume of cell :      250.68
      direct lattice vectors                 reciprocal lattice vectors
     5.801358800  0.037862900  0.017039100     0.171974233  0.038809698  0.049669312
    -1.387065900  6.202663900 -0.043969100    -0.001243053  0.161400829  0.064574763
    -1.381362000 -2.799286300  6.970060800    -0.000428252  0.000923287  0.143756705

 POSITION                                       TOTAL-FORCE (eV/Angst)
 -----------------------------------------------------------------------------------
      1.39745     -0.26180      3.38733         0.000699     -0.000025      0.001546
      4.43700     -0.32466      3.53835         0.000331      0.000577      0.000683
      0.13916      2.78946      5.88481         0.000346     -0.000842     -0.000206
     -1.40407      3.76590      3.40478        -0.000331     -0.000577     -0.000683
      3.05054      2.83740      5.80550        -0.000385     -0.000252     -0.000763
      1.63548      3.70304      3.55580        -0.000699      0.000025     -0.001546
      2.89377      0.65178      1.05832        -0.000346      0.000842      0.000206
     -0.04571     -1.24523      5.86090        -0.000026      0.000456     -0.000068
     -0.01761      0.60384      1.13763         0.000385      0.000252      0.000763
      3.05062     -1.22051      5.86439        -0.001241      0.001435     -0.001040
     -0.01769      4.66175      1.07875         0.001241     -0.001435      0.001040
      3.07864      4.68647      1.08223         0.000026     -0.000456      0.000068
      3.08412      4.36791      4.60910         0.001221      0.000915      0.001219
      0.09046     -2.74246      6.95707        -0.000848      0.001554      0.000139
     -0.05119     -0.92667      2.33403        -0.001221     -0.000915     -0.001219
      2.94247      6.18370     -0.01394         0.000848     -0.001554     -0.000139
      1.55449      5.23345      2.25370        -0.000531     -0.000633      0.000872
      1.47844     -1.79221      4.68944         0.000531      0.000633     -0.000872
      1.51647      1.72062      3.47157         0.000000     -0.000000      0.000000
     -0.69353      3.10133     -0.02198         0.000000     -0.000000      0.000000
 -----------------------------------------------------------------------------------
    total drift:                                0.000000      0.000000     -0.000000
```

Strain 3 is ε₃ = 1%.

```
point 1
DAV:  25    -0.279830733022E+03   -0.92636E-06   -0.19878E-06 21520   0.500E-02
   1 F= -.27983073E+03 E0= -.27983073E+03  d E =-.184364E-31  mag=     8.0000
  in kB     -22.63881   -21.68686   -37.13417    -0.10888     1.23279    -0.07578
  largest force 170.9 meV/Å
point 2
DAV:  11    -0.279835539328E+03   -0.91425E-06   -0.16951E-06 20024   0.342E-02
   1 F= -.27983554E+03 E0= -.27983554E+03  d E =-.134942E-14  mag=     8.0000
  in kB     -17.34141   -18.45674   -30.74882    -0.54627     5.23767    -0.06530
  largest force 15.5 meV/Å
point 3
DAV:   7    -0.279835556288E+03    0.83769E-06   -0.27714E-06 24032   0.306E-02
   1 F= -.27983556E+03 E0= -.27983556E+03  d E =-.218176E-12  mag=     8.0000
  in kB     -17.83880   -18.99809   -31.37170    -0.48933     4.97925    -0.04890
  largest force 5.1 meV/Å
point 4
DAV:   5    -0.279835560591E+03   -0.54495E-06   -0.21332E-06 19776   0.320E-02
   1 F= -.27983556E+03 E0= -.27983556E+03  d E =-.564398E-32  mag=     8.0000
  in kB     -17.76491   -19.01273   -31.24234    -0.52049     4.99377    -0.02858
  largest force 9.7 meV/Å
point 5
DAV:  14    -0.279835563937E+03   -0.53275E-07   -0.37947E-07 14484   0.125E-02
   1 F= -.27983556E+03 E0= -.27983556E+03  d E =-.194657E-26  mag=     8.0000
  in kB     -17.53850   -19.02617   -31.01582    -0.51557     5.17628    -0.01748
  largest force 6.0 meV/Å
point 6
DAV:  14    -0.279835568042E+03   -0.26805E-07   -0.22953E-07 14232   0.960E-03
   1 F= -.27983557E+03 E0= -.27983557E+03  d E =-.412099E-23  mag=     8.0000
  in kB     -17.53224   -18.92213   -31.05418    -0.49407     5.13927    -0.03316
  largest force 6.2 meV/Å
point 7
DAV:  14    -0.279835548419E+03   -0.57968E-07   -0.16357E-07 13992   0.101E-02
   1 F= -.27983555E+03 E0= -.27983555E+03  d E =-.101473E-22  mag=     8.0000
  in kB     -17.72956   -18.64186   -31.24592    -0.45545     4.92171    -0.06001
  largest force 9.4 meV/Å
point 8
DAV:  14    -0.279835568611E+03   -0.33368E-07   -0.28050E-07 13728   0.107E-02
   1 F= -.27983557E+03 E0= -.27983557E+03  d E =-.259482E-22  mag=     8.0000
  in kB     -17.68734   -18.88104   -31.17000    -0.49172     5.05454    -0.02753
  largest force 7.0 meV/Å
point 9
DAV:  14    -0.279835563132E+03   -0.65964E-07   -0.26870E-07 13536   0.117E-02
   1 F= -.27983556E+03 E0= -.27983556E+03  d E =-.475111E-22  mag=     8.0000
  in kB     -17.64767   -19.09080   -31.13999    -0.51306     5.14470    -0.02705
  largest force 8.5 meV/Å
point 10
DAV:  14    -0.279835566506E+03   -0.16415E-07   -0.15094E-07 13362   0.793E-03
   1 F= -.27983557E+03 E0= -.27983557E+03  d E =-.625771E-22  mag=     8.0000
  in kB     -17.53823   -18.96345   -31.07100    -0.49533     5.13793    -0.02988
  largest force 6.6 meV/Å
point 11
DAV:  14    -0.279835547259E+03   -0.24222E-07   -0.23718E-07 13752   0.105E-02
   1 F= -.27983555E+03 E0= -.27983555E+03  d E =-.536045E-22  mag=     8.0000
  in kB     -17.66580   -18.56157   -31.18634    -0.41708     4.97090     0.00885
  largest force 9.6 meV/Å
point 12
DAV:  14    -0.279835569354E+03   -0.30996E-07   -0.19088E-07 13314   0.980E-03
   1 F= -.27983557E+03 E0= -.27983557E+03  d E =-.969096E-22  mag=     8.0000
  in kB     -17.53183   -18.78734   -31.03022    -0.48020     5.08357    -0.01570
  largest force 2.9 meV/Å
point 13
DAV:  14    -0.279835569482E+03   -0.55297E-08   -0.47351E-08 13248   0.520E-03
   1 F= -.27983557E+03 E0= -.27983557E+03  d E =-.117256E-21  mag=     8.0000
  in kB     -17.59045   -18.85634   -31.09880    -0.47839     5.09150    -0.01915
  largest force 1.6 meV/Å
```

The last point's cell, positions and forces are:

```
  volume of cell :      255.74
      direct lattice vectors                 reciprocal lattice vectors
     5.801358800  0.038245400  0.017209500     0.171974233  0.038421600  0.049177537
    -1.387065900  6.265317100 -0.044408800    -0.001243055  0.159786820  0.063935408
    -1.381362000 -2.827561900  7.039761400    -0.000428252  0.000914054  0.142333371

 POSITION                                       TOTAL-FORCE (eV/Angst)
 -----------------------------------------------------------------------------------
      1.39759     -0.25790      3.41497        -0.000026      0.000049      0.000017
      4.43122     -0.34854      3.56928        -0.000282      0.000513      0.000261
      0.14283      2.83760      5.94578         0.000257     -0.000104     -0.000163
     -1.39829      3.82454      3.44328         0.000282     -0.000513     -0.000261
      3.04907      2.88062      5.86645        -0.000332      0.000048      0.000125
      1.63534      3.73390      3.59759         0.000026     -0.000049     -0.000017
      2.89010      0.63840      1.06678        -0.000257      0.000104      0.000163
     -0.04382     -1.27393      5.91695        -0.000073      0.000060      0.000224
     -0.01614      0.59538      1.14612         0.000332     -0.000048     -0.000125
      3.05741     -1.23338      5.93292         0.000254     -0.000146     -0.000110
     -0.02448      4.70938      1.07964        -0.000254      0.000146      0.000110
      3.07675      4.74993      1.09561         0.000073     -0.000060     -0.000224
      3.08521      4.41088      4.65680         0.000259     -0.000354      0.000665
      0.08930     -2.77467      7.02271        -0.000254     -0.000237      0.000006
     -0.05228     -0.93487      2.35577        -0.000259      0.000354     -0.000665
      2.94363      6.25068     -0.01015         0.000254      0.000237     -0.000006
      1.54799      5.27836      2.27537        -0.000671     -0.000961     -0.001104
      1.48494     -1.80235      4.73719         0.000671      0.000961      0.001104
      1.51647      1.73800      3.50628         0.000000     -0.000000     -0.000000
     -0.69353      3.13266     -0.02220        -0.000000     -0.000000     -0.000000
 -----------------------------------------------------------------------------------
    total drift:                                0.000000      0.000000      0.000000
```

Strain 3 reversed is ε₃ = −1%.

```
point 1
DAV:  23    -0.279831991141E+03   -0.80754E-06   -0.12713E-06 22184   0.313E-02
   1 F= -.27983199E+03 E0= -.27983199E+03  d E =-.157068E-22  mag=     8.0000
  in kB       0.27438    -0.05733    15.07069     0.37683    -1.52438     0.37684
  largest force 180.2 meV/Å
point 2
DAV:  10    -0.279836881584E+03   -0.20885E-06   -0.44561E-06 25066   0.367E-02
   1 F= -.27983688E+03 E0= -.27983688E+03  d E =-.573435E-93  mag=     8.0000
  in kB      -5.80680    -4.14743     8.04288     0.74634    -5.54200     0.31368
  largest force 13.6 meV/Å
point 3
DAV:   8    -0.279836903897E+03   -0.45255E-06   -0.72170E-07 15704   0.223E-02
   1 F= -.27983690E+03 E0= -.27983690E+03  d E =-.873882E-50  mag=     8.0000
  in kB      -5.26078    -3.46274     8.69042     0.71144    -5.36305     0.30714
  largest force 5.0 meV/Å
point 4
DAV:   6    -0.279836910205E+03    0.25165E-06   -0.13611E-06 16504   0.274E-02
   1 F= -.27983691E+03 E0= -.27983691E+03  d E =-.382642E-37  mag=     8.0000
  in kB      -5.47389    -3.64794     8.41814     0.71891    -5.42019     0.28401
  largest force 7.2 meV/Å
point 5
DAV:  14    -0.279836777061E+03    0.12980E-07   -0.41907E-07 14740   0.138E-02
   1 F= -.27983678E+03 E0= -.27983678E+03  d E =-.343136E-32  mag=     8.0000
  in kB      -6.09399    -3.92848     7.71904     0.70163    -6.00881     0.20213
  largest force 25.9 meV/Å
point 6
DAV:  14    -0.279836908117E+03   -0.91793E-07   -0.31883E-07 14662   0.120E-02
   1 F= -.27983691E+03 E0= -.27983691E+03  d E =-.689466E-31  mag=     8.0000
  in kB      -5.46901    -3.54725     8.43416     0.72095    -5.55868     0.28181
  largest force 5.6 meV/Å
point 7
DAV:  14    -0.279836485240E+03    0.21973E-07   -0.44787E-07 14688   0.169E-02
   1 F= -.27983649E+03 E0= -.27983649E+03  d E =-.342298E-31  mag=     8.0000
  in kB      -6.72598    -4.57426     7.00980     0.66581    -6.48537     0.18069
  largest force 45.9 meV/Å
point 8
DAV:  14    -0.279836898598E+03   -0.94777E-07   -0.43507E-07 14688   0.149E-02
   1 F= -.27983690E+03 E0= -.27983690E+03  d E =-.632876E-29  mag=     8.0000
  in kB      -5.54627    -3.63499     8.34088     0.70476    -5.63843     0.26710
  largest force 3.8 meV/Å
point 9
DAV:  14    -0.279836880893E+03   -0.21464E-07   -0.36118E-07 13536   0.100E-02
   1 F= -.27983688E+03 E0= -.27983688E+03  d E =-.763431E-28  mag=     8.0000
  in kB      -5.80306    -3.94767     8.05406     0.69301    -5.70190     0.24037
  largest force 6.1 meV/Å
point 10
DAV:  14    -0.279836895178E+03   -0.10952E-06   -0.33657E-07 13524   0.920E-03
   1 F= -.27983690E+03 E0= -.27983690E+03  d E =-.346476E-27  mag=     8.0000
  in kB      -5.60987    -3.73858     8.27163     0.69999    -5.63563     0.25868
  largest force 9.0 meV/Å
point 11
DAV:  14    -0.279835062726E+03   -0.56781E-06   -0.52505E-07 15226   0.216E-02
   1 F= -.27983506E+03 E0= -.27983506E+03  d E =-.461801E-24  mag=     8.0000
  in kB      -3.42924    -1.21153    10.96046     0.84204    -3.79203     0.69448
  largest force 81.9 meV/Å
point 12
DAV:  14    -0.279836910565E+03    0.12878E-06   -0.53805E-07 14888   0.202E-02
   1 F= -.27983691E+03 E0= -.27983691E+03  d E =-.719681E-27  mag=     8.0000
  in kB      -5.36334    -3.48395     8.56562     0.71679    -5.43558     0.28726
  largest force 2.3 meV/Å
point 13
DAV:  14    -0.279836910570E+03    0.10201E-07   -0.12646E-07 13896   0.695E-03
   1 F= -.27983691E+03 E0= -.27983691E+03  d E =-.719599E-27  mag=     8.0000
  in kB      -5.39437    -3.52266     8.53104     0.71329    -5.44705     0.29221
  largest force 1.7 meV/Å
```

The last point's cell, positions and forces are:

```
  volume of cell :      250.68
      direct lattice vectors                 reciprocal lattice vectors
     5.801358800  0.038245400  0.016868700     0.171974233  0.038421600  0.050171022
    -1.387065900  6.265317100 -0.043529400    -0.001243055  0.159786820  0.065227032
    -1.381362000 -2.827561900  6.900360200    -0.000428252  0.000914054  0.145208793

 POSITION                                       TOTAL-FORCE (eV/Angst)
 -----------------------------------------------------------------------------------
      1.39654     -0.25424      3.36364        -0.000248      0.000622      0.001344
      4.43292     -0.33817      3.51113        -0.000037      0.000525      0.000759
      0.14068      2.82789      5.81403        -0.000024     -0.000971     -0.001129
     -1.39999      3.81417      3.36257         0.000037     -0.000525     -0.000759
      3.04995      2.87314      5.73893         0.000137     -0.000792     -0.000434
      1.63640      3.73024      3.51006         0.000248     -0.000622     -0.001344
      2.89225      0.64811      1.05967         0.000024      0.000971      0.001129
     -0.04688     -1.26716      5.81073         0.000345      0.001459      0.000757
     -0.01701      0.60286      1.13477        -0.000137      0.000792      0.000434
      3.05255     -1.23446      5.81414        -0.000206     -0.000025      0.000280
     -0.01962      4.71046      1.05956         0.000206      0.000025     -0.000280
      3.07981      4.74316      1.06297        -0.000345     -0.001459     -0.000757
      3.08212      4.40787      4.56153         0.000786      0.000469     -0.000488
      0.09052     -2.77389      6.88695        -0.000561     -0.000198      0.000275
     -0.04919     -0.93187      2.31216        -0.000786     -0.000469      0.000488
      2.94241      6.24989     -0.01325         0.000561      0.000198     -0.000275
      1.55091      5.28239      2.23372         0.000797     -0.000385      0.000016
      1.48203     -1.80639      4.63998        -0.000797      0.000385     -0.000016
      1.51647      1.73800      3.43685         0.000000      0.000000      0.000000
     -0.69353      3.13266     -0.02176        -0.000000      0.000000      0.000000
 -----------------------------------------------------------------------------------
    total drift:                                0.000000      0.000000     -0.000000
```

Strain 4 is ε₄ = 1.5%.

```
point 1
DAV:  25    -0.279830839946E+03   -0.69733E-06   -0.71201E-07 19504   0.383E-02
   1 F= -.27983084E+03 E0= -.27983084E+03  d E =-.116632-103  mag=     8.0000
  in kB     -15.34083    -8.80137    -9.12589    -0.74926   -17.63368    -0.32902
  largest force 203.9 meV/Å
point 2
DAV:  17    -0.279843636023E+03   -0.34364E-06   -0.13267E-06 16792   0.206E-02
   1 F= -.27984364E+03 E0= -.27984364E+03  d E =-.475094E-24  mag=     8.0000
  in kB      -9.95379   -14.07100    -3.36271    -0.52210    -6.79633    -0.50521
  largest force 13.4 meV/Å
point 3
DAV:   7    -0.279843669225E+03    0.84852E-06   -0.11786E-06 17944   0.237E-02
   1 F= -.27984367E+03 E0= -.27984367E+03  d E =-.124560E-21  mag=     8.0000
  in kB     -10.14494   -14.55239    -3.67890    -0.49203    -6.78243    -0.49796
  largest force 4.3 meV/Å
point 4
DAV:   5    -0.279843663065E+03    0.16001E-06   -0.47111E-06 28728   0.442E-02
   1 F= -.27984366E+03 E0= -.27984366E+03  d E =-.737187E-20  mag=     8.0000
  in kB     -10.16382   -14.70779    -3.69821    -0.48660    -6.80365    -0.47972
  largest force 8.4 meV/Å
point 5
DAV:  14    -0.279843667585E+03    0.31650E-08   -0.18532E-07 14346   0.101E-02
   1 F= -.27984367E+03 E0= -.27984367E+03  d E =-.176496E-14  mag=     8.0000
  in kB     -10.11205   -14.58769    -3.66642    -0.47953    -6.75737    -0.49832
  largest force 4.2 meV/Å
point 6
DAV:  14    -0.279843664285E+03   -0.11227E-07   -0.24063E-07 14100   0.106E-02
   1 F= -.27984366E+03 E0= -.27984366E+03  d E =-.258326E-14  mag=     8.0000
  in kB     -10.00665   -14.33492    -3.48186    -0.49949    -6.75676    -0.51314
  largest force 6.7 meV/Å
point 7
DAV:  14    -0.279843670257E+03   -0.20089E-07   -0.18038E-07 13854   0.987E-03
   1 F= -.27984367E+03 E0= -.27984367E+03  d E =-.225940E-14  mag=     8.0000
  in kB     -10.12781   -14.51483    -3.62712    -0.48523    -6.77790    -0.50027
  largest force 5.4 meV/Å
point 8
DAV:  14    -0.279843519938E+03   -0.44027E-07   -0.18594E-07 14232   0.106E-02
   1 F= -.27984352E+03 E0= -.27984352E+03  d E =-.108249E-14  mag=     8.0000
  in kB     -10.39891   -15.19960    -4.12468    -0.39925    -6.76547    -0.45623
  largest force 26.5 meV/Å
point 9
DAV:  14    -0.279843670610E+03    0.13657E-07   -0.17855E-07 13686   0.980E-03
   1 F= -.27984367E+03 E0= -.27984367E+03  d E =-.210103E-14  mag=     8.0000
  in kB     -10.10703   -14.57075    -3.65099    -0.47656    -6.76001    -0.49996
  largest force 2.0 meV/Å
point 10
DAV:  14    -0.279843670781E+03   -0.60681E-08   -0.51709E-08 13350   0.592E-03
   1 F= -.27984367E+03 E0= -.27984367E+03  d E =-.212104E-14  mag=     8.0000
  in kB     -10.15846   -14.61055    -3.69863    -0.47614    -6.76403    -0.49716
  largest force 1.7 meV/Å
```

The last point's cell, positions and forces are:

```
  volume of cell :      253.19
      direct lattice vectors                 reciprocal lattice vectors
     5.801358800  0.038373200  0.017325900     0.171974233  0.038051221  0.049383927
    -1.387065900  6.264987300  0.003020800    -0.001243055  0.159311471  0.063379925
    -1.381362000 -2.775286400  6.948854100    -0.000428251 -0.000164131  0.143757936

 POSITION                                       TOTAL-FORCE (eV/Angst)
 -----------------------------------------------------------------------------------
      1.39748     -0.22849      3.37428        -0.000122      0.000028      0.000558
      4.43288     -0.31402      3.52180         0.000058     -0.000794     -0.000395
      0.14168      2.87696      5.91118        -0.000167      0.000053      0.000336
     -1.39995      3.84209      3.44741        -0.000058      0.000794      0.000395
      3.04921      2.92123      5.83555        -0.000049      0.000313     -0.000182
      1.63545      3.75657      3.59492         0.000122     -0.000028     -0.000558
      2.89125      0.65112      1.05803         0.000167     -0.000053     -0.000336
     -0.04602     -1.22166      5.84397         0.000171     -0.000614     -0.000482
     -0.01628      0.60684      1.13365         0.000049     -0.000313      0.000182
      3.05739     -1.17869      5.85689        -0.000039     -0.000128     -0.000001
     -0.02445      4.70676      1.11231         0.000039      0.000128      0.000001
      3.07895      4.74974      1.12523        -0.000171      0.000614      0.000482
      3.08276      4.44780      4.64453         0.000094      0.000763      0.000030
      0.09040     -2.72301      6.93494         0.000439      0.000100     -0.000725
     -0.04983     -0.91973      2.32467        -0.000094     -0.000763     -0.000030
      2.94253      6.25108      0.03426        -0.000439     -0.000100      0.000725
      1.54824      5.29518      2.29350         0.001503     -0.000740     -0.000472
      1.48469     -1.76710      4.67570        -0.001503      0.000740      0.000472
      1.51647      1.76404      3.48460        -0.000000     -0.000000      0.000000
     -0.69353      3.13249      0.00151        -0.000000     -0.000000      0.000000
 -----------------------------------------------------------------------------------
    total drift:                                0.000000     -0.000000      0.000000
```

Strain 4 reversed is ε₄ = −1.5%.

```
point 1
DAV:  22    -0.279831561855E+03    0.54065E-06   -0.96735E-06 30672   0.513E-02
   1 F= -.27983156E+03 E0= -.27983156E+03  d E =-.472543E-35  mag=     8.0000
  in kB      -7.75255   -12.90322   -13.10049     1.05784    16.93285     0.69107
  largest force 194.1 meV/Å
point 2
DAV:  16    -0.279843793471E+03   -0.38830E-06   -0.34177E-06 21416   0.696E-02
   1 F= -.27984379E+03 E0= -.27984379E+03  d E =-.413822E-22  mag=     8.0000
  in kB     -13.26633    -8.50594   -19.56733     0.66491     6.51758     0.74786
  largest force 13.5 meV/Å
point 3
DAV:   6    -0.279843818102E+03   -0.67925E-06   -0.28194E-06 24136   0.341E-02
   1 F= -.27984382E+03 E0= -.27984382E+03  d E =-.164080E-20  mag=     8.0000
  in kB     -13.43286    -8.72404   -19.64914     0.66359     6.55872     0.70670
  largest force 5.9 meV/Å
point 4
DAV:   6    -0.279843817539E+03   -0.50759E-06   -0.77841E-07 15610   0.219E-02
   1 F= -.27984382E+03 E0= -.27984382E+03  d E =-.225982E-19  mag=     8.0000
  in kB     -13.24143    -8.56051   -19.47082     0.66525     6.58575     0.70174
  largest force 8.1 meV/Å
point 5
DAV:  14    -0.279843817045E+03   -0.16444E-07   -0.12629E-07 14436   0.860E-03
   1 F= -.27984382E+03 E0= -.27984382E+03  d E =-.294639E-17  mag=     8.0000
  in kB     -13.35894    -8.67171   -19.57218     0.66835     6.60080     0.72818
  largest force 7.4 meV/Å
point 6
DAV:  14    -0.279843816628E+03   -0.19223E-07   -0.22643E-07 14256   0.102E-02
   1 F= -.27984382E+03 E0= -.27984382E+03  d E =-.443990E-16  mag=     8.0000
  in kB     -13.31217    -8.57441   -19.53960     0.67301     6.57861     0.73699
  largest force 6.9 meV/Å
point 7
DAV:  14    -0.279843811216E+03   -0.48829E-07   -0.19471E-07 13968   0.114E-02
   1 F= -.27984381E+03 E0= -.27984381E+03  d E =-.321559E-15  mag=     8.0000
  in kB     -13.37657    -8.63749   -19.61239     0.65273     6.54846     0.73776
  largest force 7.6 meV/Å
point 8
DAV:  14    -0.279843813247E+03   -0.29759E-08   -0.29073E-07 13704   0.921E-03
   1 F= -.27984381E+03 E0= -.27984381E+03  d E =-.124339E-14  mag=     8.0000
  in kB     -13.41436    -8.71544   -19.63661     0.66196     6.55599     0.72278
  largest force 3.7 meV/Å
point 9
DAV:  14    -0.279843764088E+03   -0.61744E-07   -0.22448E-07 14004   0.101E-02
   1 F= -.27984376E+03 E0= -.27984376E+03  d E =-.362407E-14  mag=     8.0000
  in kB     -13.50198    -9.02947   -19.65920     0.66021     6.66375     0.65862
  largest force 15.0 meV/Å
point 10
DAV:  14    -0.279843817077E+03    0.22774E-08   -0.20988E-07 13458   0.968E-03
   1 F= -.27984382E+03 E0= -.27984382E+03  d E =-.107359E-13  mag=     8.0000
  in kB     -13.29115    -8.65400   -19.51634     0.65930     6.60476     0.69897
  largest force 3.1 meV/Å
point 11
DAV:  14    -0.279843817071E+03    0.32014E-08   -0.53321E-08 13302   0.499E-03
   1 F= -.27984382E+03 E0= -.27984382E+03  d E =-.273246E-13  mag=     8.0000
  in kB     -13.40920    -8.76622   -19.62438     0.66074     6.59981     0.70205
  largest force 2.8 meV/Å
point 12
DAV:  14    -0.279843817043E+03   -0.11787E-08   -0.18711E-08 13242   0.240E-03
   1 F= -.27984382E+03 E0= -.27984382E+03  d E =-.568164E-13  mag=     8.0000
  in kB     -13.37074    -8.72559   -19.58375     0.66130     6.59904     0.70356
  largest force 2.7 meV/Å
```

The last point's cell, positions and forces are:

```
  volume of cell :      253.19
      direct lattice vectors                 reciprocal lattice vectors
     5.801358800  0.038117600  0.016752300     0.171974233  0.038796302  0.049960284
    -1.387065900  6.265646900 -0.090959000    -0.001243055  0.160280146  0.065776864
    -1.381362000 -2.879837400  6.991267500    -0.000428253  0.001992342  0.143771648

 POSITION                                       TOTAL-FORCE (eV/Angst)
 -----------------------------------------------------------------------------------
      1.39669     -0.28375      3.40496        -0.000281      0.000524      0.000490
      4.43149     -0.37258      3.55872        -0.001031     -0.000934      0.000916
      0.14175      2.78789      5.84899         0.001055      0.001570     -0.001916
     -1.39856      3.79650      3.35834         0.001031      0.000934     -0.000916
      3.04976      2.83236      5.76975        -0.000711      0.000105      0.000567
      1.63624      3.70767      3.51211         0.000281     -0.000524     -0.000490
      2.89119      0.63604      1.06807        -0.001055     -0.001570      0.001916
     -0.04489     -1.31957      5.88363         0.000635     -0.001219     -0.001350
     -0.01683      0.59157      1.14731         0.000711     -0.000105     -0.000567
      3.05241     -1.28953      5.88991         0.001024      0.000032     -0.000849
     -0.01948      4.71346      1.02715        -0.001024     -0.000032      0.000849
      3.07782      4.74349      1.03343        -0.000635      0.001219      0.001350
      3.08443      4.37083      4.57347        -0.000851      0.001830      0.000523
      0.08930     -2.82559      6.97469         0.000176      0.001339      0.000355
     -0.05150     -0.94690      2.34360         0.000851     -0.001830     -0.000523
      2.94364      6.24952     -0.05762        -0.000176     -0.001339     -0.000355
      1.55072      5.26653      2.21549         0.001477      0.000134     -0.001762
      1.48221     -1.84260      4.70157        -0.001477     -0.000134      0.001762
      1.51647      1.71196      3.45853        -0.000000      0.000000     -0.000000
     -0.69353      3.13282     -0.04548         0.000000      0.000000      0.000000
 -----------------------------------------------------------------------------------
    total drift:                                0.000000      0.000000      0.000000
```

Strain 5 is ε₅ = 1.5%.

```
point 1
DAV:  25    -0.279829790996E+03   -0.73988E-06   -0.71554E-07 19808   0.396E-02
   1 F= -.27982979E+03 E0= -.27982979E+03  d E =-.538705-101  mag=     8.0000
  in kB     -11.42693   -12.41971   -11.44542    -3.09435    -0.46042   -18.68066
  largest force 176.4 meV/Å
point 2
DAV:  13    -0.279838576422E+03   -0.40927E-06   -0.31514E-06 19392   0.280E-02
   1 F= -.27983858E+03 E0= -.27983858E+03  d E =-.191326E-24  mag=     8.0000
  in kB     -12.09539   -11.80364   -11.66980     4.08022    -0.63777   -11.17338
  largest force 12.2 meV/Å
point 3
DAV:   7    -0.279838613877E+03   -0.69615E-06   -0.20833E-06 21208   0.276E-02
   1 F= -.27983861E+03 E0= -.27983861E+03  d E =-.426165E-20  mag=     8.0000
  in kB     -12.21378   -11.87342   -11.76406     4.08050    -0.72360   -11.15997
  largest force 5.8 meV/Å
point 4
DAV:   5    -0.279838611989E+03   -0.16194E-06   -0.39865E-06 26608   0.420E-02
   1 F= -.27983861E+03 E0= -.27983861E+03  d E =-.278480E-18  mag=     8.0000
  in kB     -12.15644   -11.87291   -11.72615     4.06983    -0.75960   -11.12294
  largest force 10.5 meV/Å
point 5
DAV:  14    -0.279838614094E+03    0.27641E-07   -0.23708E-07 14406   0.105E-02
   1 F= -.27983861E+03 E0= -.27983861E+03  d E =-.564115E-15  mag=     8.0000
  in kB     -12.16011   -11.81717   -11.69129     4.12651    -0.76150   -11.08998
  largest force 4.6 meV/Å
point 6
DAV:  14    -0.279838603592E+03   -0.46479E-07   -0.38682E-07 14202   0.942E-03
   1 F= -.27983860E+03 E0= -.27983860E+03  d E =-.497925E-14  mag=     8.0000
  in kB     -12.06618   -11.70230   -11.62048     4.18187    -0.70414   -11.09847
  largest force 7.1 meV/Å
point 7
DAV:  14    -0.279838613481E+03   -0.20504E-07   -0.25149E-07 14058   0.102E-02
   1 F= -.27983861E+03 E0= -.27983861E+03  d E =-.140725E-13  mag=     8.0000
  in kB     -12.24136   -11.90193   -11.80838     4.14249    -0.72301   -11.10514
  largest force 5.2 meV/Å
point 8
DAV:  14    -0.279838570325E+03    0.31643E-07   -0.20106E-07 14220   0.101E-02
   1 F= -.27983857E+03 E0= -.27983857E+03  d E =-.240258E-13  mag=     8.0000
  in kB     -12.32348   -12.05439   -11.84451     4.03778    -0.82556   -11.07277
  largest force 15.5 meV/Å
point 9
DAV:  14    -0.279838614531E+03   -0.62995E-07   -0.16016E-07 13644   0.927E-03
   1 F= -.27983861E+03 E0= -.27983861E+03  d E =-.351703E-13  mag=     8.0000
  in kB     -12.16370   -11.82370   -11.70626     4.12987    -0.74778   -11.09090
  largest force 3.3 meV/Å
point 10
DAV:  14    -0.279838614680E+03   -0.65047E-08   -0.53923E-08 13338   0.410E-03
   1 F= -.27983861E+03 E0= -.27983861E+03  d E =-.486380E-13  mag=     8.0000
  in kB     -12.17621   -11.84496   -11.72217     4.12524    -0.74590   -11.09282
  largest force 1.6 meV/Å
```

The last point's cell, positions and forces are:

```
  volume of cell :      253.19
      direct lattice vectors                 reciprocal lattice vectors
     5.801486600  0.038245400  0.060549300     0.171611366  0.038421601  0.048382226
    -1.387395700  6.265317100 -0.054372100    -0.001727463  0.159786820  0.064587718
    -1.329086500 -2.827561900  6.959700600    -0.001506512  0.000914054  0.143768003

 POSITION                                       TOTAL-FORCE (eV/Angst)
 -----------------------------------------------------------------------------------
      1.40848     -0.25504      3.39681        -0.000078     -0.000457     -0.000394
      4.44714     -0.34562      3.57717        -0.000250     -0.000695     -0.000245
      0.19981      2.83426      5.88019        -0.000222      0.000507      0.000003
     -1.36213      3.82162      3.38870         0.000250      0.000695      0.000245
      3.10314      2.87603      5.82601        -0.000183     -0.000137      0.000314
      1.67653      3.73104      3.56907         0.000078      0.000457      0.000394
      2.88520      0.64174      1.08569         0.000222     -0.000507     -0.000003
     -0.00686     -1.26977      5.86070         0.000093      0.000102      0.000187
     -0.01814      0.59997      1.13987         0.000183      0.000137     -0.000314
      3.09419     -1.23391      5.90267         0.000434     -0.000189      0.000079
     -0.00919      4.70991      1.06321        -0.000434      0.000189     -0.000079
      3.09187      4.74577      1.10518        -0.000093     -0.000102     -0.000187
      3.12052      4.40748      4.63435         0.000272     -0.000007     -0.001153
      0.14164     -2.77351      6.95360        -0.000064     -0.000093     -0.000590
     -0.03552     -0.93148      2.33153        -0.000272      0.000007      0.001153
      2.94336      6.24951      0.01228         0.000064      0.000093      0.000590
      1.56197      5.27724      2.26714         0.000330      0.001517     -0.000462
      1.52303     -1.80124      4.69873        -0.000330     -0.001517      0.000462
      1.54250      1.73800      3.48294         0.000000     -0.000000     -0.000000
     -0.69370      3.13266     -0.02719         0.000000     -0.000000     -0.000000
 -----------------------------------------------------------------------------------
    total drift:                               -0.000000     -0.000000      0.000000
```

Strain 5 reversed is ε₅ = −1.5%.

```
point 1
DAV:  26    -0.279829112413E+03    0.41849E-06   -0.59963E-07 19312   0.306E-02
   1 F= -.27982911E+03 E0= -.27982911E+03  d E =-.204511E-59  mag=     8.0000
  in kB     -10.79109    -9.99802   -10.66344     3.38045     0.54532    18.96873
  largest force 180.4 meV/Å
point 2
DAV:  16    -0.279838255203E+03   -0.46277E-06   -0.12198E-06 16436   0.287E-02
   1 F= -.27983826E+03 E0= -.27983826E+03  d E =-.419988E-27  mag=     8.0000
  in kB     -11.24156   -10.93921   -11.11312    -3.92838     0.61407    11.36584
  largest force 12.2 meV/Å
point 3
DAV:   6    -0.279838282300E+03    0.83757E-06   -0.52848E-06 28608   0.357E-02
   1 F= -.27983828E+03 E0= -.27983828E+03  d E =-.101004E-24  mag=     8.0000
  in kB     -11.35101   -11.08693   -11.29890    -3.93031     0.47449    11.32022
  largest force 6.3 meV/Å
point 4
DAV:   6    -0.279838278230E+03   -0.44884E-06   -0.19630E-06 19332   0.324E-02
   1 F= -.27983828E+03 E0= -.27983828E+03  d E =-.594078E-23  mag=     8.0000
  in kB     -11.35681   -11.05798   -11.29000    -3.89769     0.45097    11.29994
  largest force 6.4 meV/Å
point 5
DAV:  14    -0.279838281448E+03   -0.38126E-08   -0.17894E-07 14382   0.834E-03
   1 F= -.27983828E+03 E0= -.27983828E+03  d E =-.812257E-21  mag=     8.0000
  in kB     -11.33522   -11.03855   -11.27637    -3.92796     0.48231    11.27457
  largest force 5.6 meV/Å
point 6
DAV:  14    -0.279838281075E+03   -0.22141E-07   -0.22496E-07 14106   0.104E-02
   1 F= -.27983828E+03 E0= -.27983828E+03  d E =-.171004E-20  mag=     8.0000
  in kB     -11.21251   -10.91231   -11.11554    -3.98790     0.54007    11.27507
  largest force 7.7 meV/Å
point 7
DAV:  14    -0.279838284657E+03   -0.53478E-08   -0.19140E-07 13824   0.902E-03
   1 F= -.27983828E+03 E0= -.27983828E+03  d E =-.128552E-20  mag=     8.0000
  in kB     -11.34759   -11.06122   -11.27559    -3.94964     0.50030    11.29333
  largest force 5.6 meV/Å
point 8
DAV:  14    -0.279838184716E+03    0.21842E-07   -0.26909E-07 14358   0.112E-02
   1 F= -.27983818E+03 E0= -.27983818E+03  d E =-.205366E-21  mag=     8.0000
  in kB     -11.52763   -11.18956   -11.60199    -3.78501     0.23721    11.35463
  largest force 26.6 meV/Å
point 9
DAV:  14    -0.279838282211E+03   -0.61977E-07   -0.21457E-07 13866   0.994E-03
   1 F= -.27983828E+03 E0= -.27983828E+03  d E =-.980400E-21  mag=     8.0000
  in kB     -11.38122   -11.06397   -11.32455    -3.93342     0.45610    11.30163
  largest force 3.0 meV/Å
point 10
DAV:  14    -0.279838282473E+03   -0.48094E-08   -0.46533E-08 13374   0.376E-03
   1 F= -.27983828E+03 E0= -.27983828E+03  d E =-.985495E-21  mag=     8.0000
  in kB     -11.35218   -11.03346   -11.29676    -3.93057     0.45549    11.30310
  largest force 1.3 meV/Å
```

The last point's cell, positions and forces are:

```
  volume of cell :      253.19
      direct lattice vectors                 reciprocal lattice vectors
     5.801231000  0.038245400 -0.026471100     0.172356448  0.038421599  0.050961986
    -1.386736100  6.265317100 -0.033566100    -0.000758787  0.159786820  0.064569071
    -1.433637500 -2.827561900  6.980421000     0.000649960  0.000914054  0.143761580

 POSITION                                       TOTAL-FORCE (eV/Angst)
 -----------------------------------------------------------------------------------
      1.38561     -0.25727      3.38255         0.000538     -0.000331     -0.000468
      4.41743     -0.34089      3.50372         0.000070     -0.000308     -0.000251
      0.08364      2.83121      5.87950         0.000107      0.000572      0.000016
     -1.43658      3.81689      3.41666        -0.000070      0.000308      0.000251
      2.99583      2.87782      5.77900         0.000244      0.000200      0.000122
      1.59524      3.73327      3.53783        -0.000538      0.000331      0.000468
      2.89722      0.64479      1.04088        -0.000107     -0.000572     -0.000016
     -0.08407     -1.27126      5.86729        -0.000556      0.000166     -0.000065
     -0.01497      0.59818      1.14139        -0.000244     -0.000200     -0.000122
      3.01587     -1.23416      5.84456        -0.000571     -0.000175     -0.000104
     -0.03501      4.71016      1.07582         0.000571      0.000175      0.000104
      3.06493      4.74726      1.05309         0.000556     -0.000166      0.000065
      3.04663      4.41137      4.58384         0.000646     -0.000345     -0.000112
      0.03809     -2.77491      6.95607         0.000206      0.000355      0.000887
     -0.06577     -0.93537      2.33654        -0.000646      0.000345      0.000112
      2.94277      6.25091     -0.03569        -0.000206     -0.000355     -0.000887
      1.53725      5.28372      2.24181        -0.000973      0.000309     -0.000808
      1.44361     -1.80772      4.67857         0.000973     -0.000309      0.000808
      1.49043      1.73800      3.46019         0.000000      0.000000     -0.000000
     -0.69337      3.13266     -0.01678         0.000000      0.000000      0.000000
 -----------------------------------------------------------------------------------
    total drift:                               -0.000000     -0.000000      0.000000
```

Strain 6 is ε₆ = 1.5%.

```
point 1
DAV:  25    -0.279838491582E+03   -0.88593E-06   -0.83681E-07 19712   0.420E-02
   1 F= -.27983849E+03 E0= -.27983849E+03  d E =-.594176E-41  mag=     8.0000
  in kB     -11.86399   -13.34509   -11.86988   -11.72996    -0.91220    -3.07136
  largest force 172.9 meV/Å
point 2
DAV:  13    -0.279849054581E+03   -0.34536E-06   -0.18964E-06 19772   0.279E-02
   1 F= -.27984905E+03 E0= -.27984905E+03  d E =-.197521E-28  mag=     8.0000
  in kB     -12.32268   -13.00918   -12.46097    -2.46086    -0.48339     4.10015
  largest force 11.7 meV/Å
point 3
DAV:   7    -0.279849107701E+03   -0.27751E-06   -0.55476E-06 30274   0.370E-02
   1 F= -.27984911E+03 E0= -.27984911E+03  d E =-.288857E-24  mag=     8.0000
  in kB     -12.45363   -13.16418   -12.54944    -2.63300    -0.57194     4.17452
  largest force 7.2 meV/Å
point 4
DAV:   7    -0.279849078339E+03   -0.57701E-06   -0.31141E-06 24416   0.298E-02
   1 F= -.27984908E+03 E0= -.27984908E+03  d E =-.109435E-21  mag=     8.0000
  in kB     -12.48725   -13.24058   -12.61913    -2.74753    -0.65286     4.12924
  largest force 7.9 meV/Å
point 5
DAV:  14    -0.279849101673E+03   -0.23632E-07   -0.27937E-07 14478   0.109E-02
   1 F= -.27984910E+03 E0= -.27984910E+03  d E =-.113613E-17  mag=     8.0000
  in kB     -12.36393   -13.10288   -12.46117    -2.69053    -0.62714     4.13356
  largest force 4.0 meV/Å
point 6
DAV:  14    -0.279848870865E+03   -0.22587E-06   -0.52705E-07 14722   0.165E-02
   1 F= -.27984887E+03 E0= -.27984887E+03  d E =-.108615E-17  mag=     8.0000
  in kB     -12.21956   -12.81606   -12.27255    -2.36141    -0.38338     4.14877
  largest force 28.4 meV/Å
point 7
DAV:  14    -0.279849109320E+03   -0.28725E-07   -0.74744E-07 15726   0.132E-02
   1 F= -.27984911E+03 E0= -.27984911E+03  d E =-.151632E-17  mag=     8.0000
  in kB     -12.36102   -13.08494   -12.46611    -2.66188    -0.58849     4.12922
  largest force 8.7 meV/Å
point 8
DAV:  14    -0.279848926655E+03   -0.21060E-06   -0.64133E-07 15680   0.147E-02
   1 F= -.27984893E+03 E0= -.27984893E+03  d E =-.126045E-17  mag=     8.0000
  in kB     -12.18072   -12.71293   -12.22401    -2.39837    -0.40083     4.17293
  largest force 25.3 meV/Å
point 9
DAV:  14    -0.279849098220E+03    0.16313E-07   -0.38140E-07 14728   0.115E-02
   1 F= -.27984910E+03 E0= -.27984910E+03  d E =-.147723E-17  mag=     8.0000
  in kB     -12.34461   -13.02362   -12.43736    -2.60721    -0.54753     4.13782
  largest force 2.2 meV/Å
point 10
DAV:  14    -0.279849098075E+03    0.73705E-08   -0.79002E-08 13464   0.468E-03
   1 F= -.27984910E+03 E0= -.27984910E+03  d E =-.146614E-17  mag=     8.0000
  in kB     -12.38202   -13.05800   -12.47024    -2.60431    -0.54971     4.14063
  largest force 2.1 meV/Å
```

The last point's cell, positions and forces are:

```
  volume of cell :      253.19
      direct lattice vectors                 reciprocal lattice vectors
     5.801645600  0.081755600  0.017039100     0.171695730  0.037133882  0.049669312
    -1.340076000  6.254914100 -0.043969100    -0.002441594  0.159805132  0.064574761
    -1.402568700 -2.837922100  6.970060800    -0.000435132  0.000917318  0.143756705

 POSITION                                       TOTAL-FORCE (eV/Angst)
 -----------------------------------------------------------------------------------
      1.38600     -0.24407      3.38991        -0.001464      0.000328      0.001042
      4.41521     -0.31162      3.53791         0.001498      0.000334      0.001443
      0.17498      2.83649      5.87885         0.000830     -0.001108      0.000393
     -1.35620      3.81037      3.40522        -0.001498     -0.000334     -0.001443
      3.08150      2.89937      5.80256         0.000082     -0.000305      0.000047
      1.67300      3.74281      3.55322         0.001464     -0.000328     -0.001042
      2.88402      0.66225      1.06428        -0.000830      0.001108     -0.000393
     -0.06982     -1.27267      5.86559         0.001625      0.000367     -0.001354
     -0.02250      0.59938      1.14057        -0.000082      0.000305     -0.000047
      3.03610     -1.20614      5.87481        -0.000319     -0.000496      0.000729
      0.02290      4.70489      1.06832         0.000319      0.000496     -0.000729
      3.12882      4.77142      1.07754        -0.001625     -0.000367      0.001354
      3.11533      4.43047      4.60750         0.000176      0.001387     -0.000094
      0.06826     -2.77782      6.95536         0.000125      0.000832      0.001493
     -0.05633     -0.93172      2.33563        -0.000176     -0.001387      0.000094
      2.99074      6.27656     -0.01223        -0.000125     -0.000832     -0.001493
      1.58948      5.28648      2.25123         0.000015     -0.000712      0.000477
      1.46952     -1.78773      4.69190        -0.000015      0.000712     -0.000477
      1.52950      1.74937      3.47157         0.000000     -0.000000      0.000000
     -0.67004      3.12746     -0.02198         0.000000     -0.000000      0.000000
 -----------------------------------------------------------------------------------
    total drift:                                0.000000      0.000000     -0.000000
```

Strain 6 reversed is ε₆ = −1.5%.

```
point 1
DAV:  25    -0.279837364653E+03   -0.54468E-07   -0.67055E-07 19648   0.305E-02
   1 F= -.27983736E+03 E0= -.27983736E+03  d E =-.195037E-49  mag=     8.0000
  in kB     -11.48523    -9.22831   -11.10365    11.99064     0.90351     3.40600
  largest force 170.7 meV/Å
point 2
DAV:  13    -0.279848283164E+03   -0.98506E-06   -0.15929E-06 19688   0.255E-02
   1 F= -.27984828E+03 E0= -.27984828E+03  d E =-.452224E-18  mag=     8.0000
  in kB     -11.17734   -10.01460   -10.52660     2.56452     0.71467    -3.88864
  largest force 14.8 meV/Å
point 3
DAV:   8    -0.279848346992E+03    0.37588E-07   -0.79275E-07 17700   0.284E-02
   1 F= -.27984835E+03 E0= -.27984835E+03  d E =-.124725E-16  mag=     8.0000
  in kB     -11.27638   -10.00542   -10.70805     2.80262     0.53967    -3.93145
  largest force 4.6 meV/Å
point 4
DAV:   6    -0.279848345765E+03   -0.17537E-06   -0.10852E-06 15764   0.302E-02
   1 F= -.27984835E+03 E0= -.27984835E+03  d E =-.498125E-16  mag=     8.0000
  in kB     -11.33489   -10.09790   -10.75569     2.75427     0.57194    -3.88498
  largest force 6.6 meV/Å
point 5
DAV:  14    -0.279848345948E+03   -0.19209E-07   -0.12250E-07 14292   0.839E-03
   1 F= -.27984835E+03 E0= -.27984835E+03  d E =-.329973E-15  mag=     8.0000
  in kB     -11.29604   -10.04641   -10.72053     2.80588     0.58936    -3.88048
  largest force 7.2 meV/Å
point 6
DAV:  14    -0.279848347387E+03   -0.10856E-07   -0.16825E-07 14040   0.931E-03
   1 F= -.27984835E+03 E0= -.27984835E+03  d E =-.693481E-15  mag=     8.0000
  in kB     -11.20971    -9.93195   -10.63718     2.85401     0.58015    -3.87896
  largest force 3.7 meV/Å
point 7
DAV:  14    -0.279848341608E+03   -0.76463E-07   -0.37491E-07 13846   0.984E-03
   1 F= -.27984834E+03 E0= -.27984834E+03  d E =-.949832E-15  mag=     8.0000
  in kB     -11.23245    -9.90343   -10.65742     2.88498     0.54481    -3.92356
  largest force 5.0 meV/Å
point 8
DAV:  14    -0.279848346556E+03   -0.94733E-08   -0.18218E-07 13572   0.897E-03
   1 F= -.27984835E+03 E0= -.27984835E+03  d E =-.114941E-14  mag=     8.0000
  in kB     -11.30458   -10.00733   -10.74312     2.82922     0.55341    -3.92751
  largest force 8.6 meV/Å
point 9
DAV:  14    -0.279847780696E+03    0.20591E-07   -0.41206E-07 14922   0.149E-02
   1 F= -.27984778E+03 E0= -.27984778E+03  d E =-.150234E-14  mag=     8.0000
  in kB     -11.24832   -10.42901   -10.70999     2.17461     0.71882    -3.83535
  largest force 46.6 meV/Å
point 10
DAV:  14    -0.279848347917E+03   -0.22432E-07   -0.33095E-07 14796   0.138E-02
   1 F= -.27984835E+03 E0= -.27984835E+03  d E =-.132426E-14  mag=     8.0000
  in kB     -11.33576   -10.06209   -10.76081     2.79074     0.56973    -3.92664
  largest force 4.0 meV/Å
point 11
DAV:  14    -0.279848103339E+03    0.69704E-08   -0.28932E-07 14500   0.130E-02
   1 F= -.27984810E+03 E0= -.27984810E+03  d E =-.145756E-14  mag=     8.0000
  in kB     -11.22601   -10.20900   -10.65546     2.44029     0.70575    -3.80376
  largest force 32.5 meV/Å
point 12
DAV:  14    -0.279848344198E+03   -0.30086E-07   -0.23849E-07 14424   0.119E-02
   1 F= -.27984834E+03 E0= -.27984834E+03  d E =-.132684E-14  mag=     8.0000
  in kB     -11.32915   -10.07922   -10.75796     2.76470     0.57870    -3.89290
  largest force 2.7 meV/Å
point 13
DAV:  14    -0.279848344361E+03   -0.55079E-08   -0.53494E-08 13302   0.442E-03
   1 F= -.27984834E+03 E0= -.27984834E+03  d E =-.135603E-14  mag=     8.0000
  in kB     -11.29169   -10.04205   -10.72199     2.76616     0.57908    -3.89345
  largest force 2.2 meV/Å
```

The last point's cell, positions and forces are:

```
  volume of cell :      253.19
      direct lattice vectors                 reciprocal lattice vectors
     5.801072000 -0.005264800  0.017039100     0.172272084  0.039713641  0.049669312
    -1.434055800  6.275720100 -0.043969100    -0.000044656  0.159786485  0.064574762
    -1.360155300 -2.817201700  6.970060800    -0.000421420  0.000910894  0.143756705

 POSITION                                       TOTAL-FORCE (eV/Angst)
 -----------------------------------------------------------------------------------
      1.40818     -0.26809      3.38863         0.000367     -0.000337      0.000782
      4.44884     -0.37523      3.54239        -0.000768     -0.000857      0.000001
      0.10856      2.82924      5.88077        -0.001110      0.000669      0.000252
     -1.44197      3.82849      3.40074         0.000768      0.000857     -0.000001
      3.01736      2.85456      5.80268         0.001130     -0.000384      0.000023
      1.59868      3.72134      3.55450        -0.000367      0.000337     -0.000782
      2.89830      0.62402      1.06236         0.001110     -0.000669     -0.000252
     -0.02094     -1.26839      5.86231        -0.001525     -0.000521      0.000886
     -0.01050      0.59869      1.14045        -0.001130      0.000384     -0.000023
      3.07403     -1.26193      5.87206        -0.000547      0.001273     -0.000235
     -0.06717      4.71519      1.07107         0.000547     -0.001273      0.000235
      3.02780      4.72165      1.08082         0.001525      0.000521     -0.000886
      3.05197      4.38832      4.61078         0.001719      0.000059      0.000710
      0.11153     -2.77079      6.95439         0.000036      0.000527     -0.001945
     -0.04511     -0.93506      2.33235        -0.001719     -0.000059     -0.000710
      2.89533      6.22404     -0.01126        -0.000036     -0.000527      0.001945
      1.50947      5.27383      2.25765         0.001284     -0.000065     -0.001740
      1.49739     -1.82057      4.68548        -0.001284      0.000065      0.001740
      1.50343      1.72663      3.47157        -0.000000      0.000000     -0.000000
     -0.71703      3.13786     -0.02198        -0.000000      0.000000     -0.000000
 -----------------------------------------------------------------------------------
    total drift:                               -0.000000     -0.000000      0.000000
```

### From the stresses to their changes

With a finite basis, VASP's normal stresses carry an offset, which its energies don't, and which falls as one over the volume. It can be read from any strain that changes the volume, provided that both its cells settled and stayed in the same state. Between the two signs, Simpson's rule gives the work per volume as (σ₊ + 4σ₀ + σ₋)·ε/3, and the excess of that over the rise in energy per volume, divided by the change in relative volume, is the offset.

| strain | work (MPa) | rise in energy (MPa) | change in relative volume | offset (GPa) |
| --- | --- | --- | --- | --- |
| 1 | 23.08 | 1.00 | 0.020 | 1.104 |
| 2 | 22.64 | 0.70 | 0.020 | 1.097 |
| 3 | 22.97 | 0.85 | 0.020 | 1.106 |

Their median, 1.104 GPa, times the unstrained volume over the cell's own, is taken off every normal stress from here on. The values span 0.009 GPa. That leaves the unstrained cell with a stress of 0.067 0.030 0.054 0.009 -0.016 -0.013 GPa.

Strain 1. Less the offset, the relaxed stress is 2.423 0.476 0.663 -0.101 0.015 0.028 GPa, and the opposite strain's -2.392 -0.403 -0.569 0.115 -0.043 -0.047. Half their difference is 2.407 0.440 0.616 -0.108 0.029 0.038 GPa. From the first points, with the atoms clamped, it is 2.981 0.726 1.147 0.249 0.017 0.012 GPa. The atoms relaxed away from where the strain put them. Taking half the difference between the two signs, the root mean square and the largest shift of each element are, in mÅ: O 6.6 and 7.1; Mn 2.1 and 2.2; Ni 1.7 and 1.7; Hg 0.0 and 0.0.

Strain 2. Less the offset, the relaxed stress is 0.503 1.592 0.812 0.202 0.009 0.093 GPa, and the opposite strain's -0.385 -1.546 -0.739 -0.195 -0.043 -0.110. Half their difference is 0.444 1.569 0.775 0.198 0.026 0.101 GPa. From the first points, with the atoms clamped, it is 0.717 3.236 1.072 -0.143 0.078 0.136 GPa. The atoms relaxed away from where the strain put them. Taking half the difference between the two signs, the root mean square and the largest shift of each element are, in mÅ: O 12.8 and 16.1; Mn 3.8 and 4.7; Ni 7.5 and 7.5; Hg 0.0 and 0.0.

Strain 3. Less the offset, the relaxed stress is 0.666 0.792 2.017 -0.509 0.002 0.048 GPa, and the opposite strain's -0.576 -0.763 -1.968 0.545 -0.029 -0.071. Half their difference is 0.621 0.778 1.993 -0.527 0.016 0.060 GPa. From the first points, with the atoms clamped, it is 1.157 1.093 2.621 -0.138 0.023 0.024 GPa. The atoms relaxed away from where the strain put them. Taking half the difference between the two signs, the root mean square and the largest shift of each element are, in mÅ: O 7.2 and 8.6; Mn 2.3 and 2.6; Ni 3.0 and 3.0; Hg 0.0 and 0.0.

Strain 4. Less the offset, the relaxed stress is -0.088 0.357 -0.734 0.676 0.050 0.048 GPa, and the opposite strain's 0.233 -0.232 0.854 -0.660 -0.070 -0.066. Half their difference is -0.161 0.294 -0.794 0.668 0.060 0.057 GPa. From the first points, with the atoms clamped, it is 0.379 -0.205 -0.199 1.728 0.051 0.090 GPa. The atoms relaxed away from where the strain put them. Taking half the difference between the two signs, the root mean square and the largest shift of each element are, in mÅ: O 12.9 and 16.1; Mn 3.5 and 4.7; Ni 2.9 and 2.9; Hg 0.0 and 0.0.

Strain 5. Less the offset, the relaxed stress is 0.113 0.080 0.068 0.075 1.109 -0.413 GPa, and the opposite strain's 0.031 -0.001 0.026 -0.046 -1.130 0.393. Half their difference is 0.041 0.041 0.021 0.060 1.120 -0.403 GPa. From the first points, with the atoms clamped, it is 0.032 0.121 0.039 0.050 1.882 0.324 GPa. The atoms relaxed away from where the strain put them. Taking half the difference between the two signs, the root mean square and the largest shift of each element are, in mÅ: O 11.3 and 14.4; Mn 3.0 and 3.7; Ni 5.7 and 5.7; Hg 0.0 and 0.0.

Strain 6. Less the offset, the relaxed stress is 0.134 0.202 0.143 0.055 -0.414 0.260 GPa, and the opposite strain's 0.025 -0.100 -0.032 -0.058 0.389 -0.277. Half their difference is 0.055 0.151 0.087 0.056 -0.402 0.269 GPa. From the first points, with the atoms clamped, it is 0.019 0.206 0.038 0.091 0.324 1.186 GPa. The atoms relaxed away from where the strain put them. Taking half the difference between the two signs, the root mean square and the largest shift of each element are, in mÅ: O 12.3 and 15.1; Mn 3.7 and 4.3; Ni 6.2 and 6.2; Hg 0.0 and 0.0.

### Checks

The energies give a second estimate of each strain's stiffness, ε·Cε/|ε|², which owes nothing to the stresses. It can be much noisier, since the number of plane waves changes in steps with the cell, and so is only a check against gross errors. The sag is the work done on a cell, by the trapezoid rule, less its rise in energy, as a mean over the two signs. It is near zero if the response is linear, and large if the atoms or electrons fell into another state.

| strain | stiffness from the stresses (GPa) | from the energies (GPa) | mean sag (meV/atom) | largest shift of an atom (mÅ) | largest stress that the fit misses (GPa) |
| --- | --- | --- | --- | --- | --- |
| 1 | 240.7 | 237.7 | 0.012 | 7.4 | 0.002 |
| 2 | 156.9 | 152.6 | 0.017 | 16.5 | 0.002 |
| 3 | 199.3 | 194.8 | 0.018 | 8.7 | 0.002 |
| 4 | 44.5 | 44.4 | 0.001 | 16.2 | 0.001 |
| 5 | 74.7 | 74.2 | 0.004 | 14.5 | 0.001 |
| 6 | 17.9 | 16.4 | 0.014 | 15.2 | 0.001 |

To test the k-mesh, strain 1's relaxed cells were calculated again on a 7×6×5 mesh, without relaxing further. Less the offset, the stress came out, in GPa, as:

```
strain 1          2.4197 0.4730 0.6592 -0.0999 0.0155 0.0288
strain 1 reversed -2.4006 -0.4127 -0.5792 0.1160 -0.0427 -0.0465
```

Divided by the strain's smallest component, 1%, the change in half their difference moves a constant by at most 0.31 GPa.

To test the strain's size, strain 6 was repeated at half of it.

For ε₆ = 0.75%, the points were:

```
point 1
DAV:  26    -0.279848512207E+03    0.22953E-06   -0.84533E-07 19288   0.347E-02
   1 F= -.27984851E+03 E0= -.27984851E+03  d E =-.952371E-35  mag=     8.0000
  in kB     -11.88554   -12.44939   -11.84791    -5.79994    -0.51915    -1.46118
  largest force 85.8 meV/Å
point 2
DAV:  10    -0.279851122061E+03   -0.53449E-06   -0.15662E-06 21788   0.273E-02
   1 F= -.27985112E+03 E0= -.27985112E+03  d E =-.107006E-21  mag=     8.0000
  in kB     -12.07874   -12.25017   -12.11484    -1.18438    -0.31240     2.10903
  largest force 7.6 meV/Å
point 3
DAV:   7    -0.279851133590E+03   -0.31350E-06   -0.28181E-06 22072   0.270E-02
   1 F= -.27985113E+03 E0= -.27985113E+03  d E =-.704452E-17  mag=     8.0000
  in kB     -12.10248   -12.38863   -12.13412    -1.37109    -0.33754     2.07704
  largest force 5.3 meV/Å
point 4
DAV:   6    -0.279851121738E+03   -0.17949E-06   -0.18632E-06 18688   0.335E-02
   1 F= -.27985112E+03 E0= -.27985112E+03  d E =-.489620E-16  mag=     8.0000
  in kB     -12.10484   -12.40510   -12.17328    -1.36134    -0.35074     2.09867
  largest force 9.7 meV/Å
point 5
DAV:  14    -0.279851130494E+03    0.15134E-07   -0.21640E-07 14532   0.972E-03
   1 F= -.27985113E+03 E0= -.27985113E+03  d E =-.184285E-15  mag=     8.0000
  in kB     -12.03886   -12.31863   -12.07145    -1.30385    -0.35909     2.13157
  largest force 3.5 meV/Å
point 6
DAV:  14    -0.279851121869E+03    0.15280E-09   -0.23954E-07 14454   0.102E-02
   1 F= -.27985112E+03 E0= -.27985112E+03  d E =-.202224E-15  mag=     8.0000
  in kB     -11.98341   -12.16776   -11.99574    -1.20169    -0.29504     2.14601
  largest force 8.0 meV/Å
point 7
DAV:  14    -0.279851134260E+03   -0.94587E-10   -0.19070E-07 14148   0.989E-03
   1 F= -.27985113E+03 E0= -.27985113E+03  d E =-.227168E-15  mag=     8.0000
  in kB     -12.00988   -12.27378   -12.04854    -1.27429    -0.33724     2.14003
  largest force 3.9 meV/Å
point 8
DAV:  14    -0.279851134664E+03   -0.13824E-08   -0.15541E-07 13734   0.952E-03
   1 F= -.27985113E+03 E0= -.27985113E+03  d E =-.240017E-15  mag=     8.0000
  in kB     -12.02649   -12.26110   -12.03957    -1.26456    -0.32771     2.14606
  largest force 4.5 meV/Å
point 9
DAV:  14    -0.279851134050E+03   -0.10143E-07   -0.10889E-07 13536   0.788E-03
   1 F= -.27985113E+03 E0= -.27985113E+03  d E =-.248192E-15  mag=     8.0000
  in kB     -12.04395   -12.28833   -12.06998    -1.26784    -0.31947     2.14999
  largest force 5.4 meV/Å
point 10
DAV:  14    -0.279851134101E+03   -0.17899E-08   -0.24742E-08 13380   0.364E-03
   1 F= -.27985113E+03 E0= -.27985113E+03  d E =-.248256E-15  mag=     8.0000
  in kB     -12.04067   -12.28417   -12.06699    -1.26778    -0.32013     2.14949
  largest force 3.5 meV/Å
```

For ε₆ = −0.75%, the points were:

```
point 1
DAV:  25    -0.279848015189E+03   -0.38153E-06   -0.65323E-07 19656   0.291E-02
   1 F= -.27984802E+03 E0= -.27984802E+03  d E =-.579131E-16  mag=     8.0000
  in kB     -11.69843   -10.39430   -11.45569     6.05867     0.38393     1.77240
  largest force 85.7 meV/Å
point 2
DAV:  11    -0.279850781877E+03   -0.75959E-06   -0.83363E-07 19184   0.231E-02
   1 F= -.27985078E+03 E0= -.27985078E+03  d E =-.186415E-16  mag=     8.0000
  in kB     -11.51903   -10.76370   -11.16271     1.35982     0.28241    -1.85841
  largest force 10.3 meV/Å
point 3
DAV:   7    -0.279850795796E+03   -0.90797E-06   -0.32002E-06 23648   0.279E-02
   1 F= -.27985080E+03 E0= -.27985080E+03  d E =-.506404E-15  mag=     8.0000
  in kB     -11.48380   -10.68999   -11.16555     1.58064     0.23729    -1.80949
  largest force 4.1 meV/Å
point 4
DAV:   6    -0.279850791141E+03   -0.52872E-06   -0.11207E-06 15496   0.266E-02
   1 F= -.27985079E+03 E0= -.27985079E+03  d E =-.153973E-14  mag=     8.0000
  in kB     -11.44210   -10.65223   -11.09791     1.54560     0.24499    -1.82972
  largest force 9.5 meV/Å
point 5
DAV:  14    -0.279850794123E+03    0.67521E-08   -0.15568E-07 14448   0.999E-03
   1 F= -.27985079E+03 E0= -.27985079E+03  d E =-.766259E-14  mag=     8.0000
  in kB     -11.45520   -10.69590   -11.12727     1.46289     0.27821    -1.90027
  largest force 4.2 meV/Å
point 6
DAV:  14    -0.279850801046E+03   -0.25000E-07   -0.29777E-07 14184   0.110E-02
   1 F= -.27985080E+03 E0= -.27985080E+03  d E =-.133299E-13  mag=     8.0000
  in kB     -11.58205   -10.84637   -11.27019     1.40656     0.26929    -1.93457
  largest force 5.2 meV/Å
point 7
DAV:  14    -0.279850801104E+03   -0.15214E-07   -0.15886E-07 13950   0.924E-03
   1 F= -.27985080E+03 E0= -.27985080E+03  d E =-.171074E-13  mag=     8.0000
  in kB     -11.58890   -10.84740   -11.27996     1.43465     0.24949    -1.89800
  largest force 6.3 meV/Å
point 8
DAV:  14    -0.279850798175E+03    0.15571E-08   -0.14824E-07 13698   0.862E-03
   1 F= -.27985080E+03 E0= -.27985080E+03  d E =-.211801E-13  mag=     8.0000
  in kB     -11.51216   -10.76399   -11.18944     1.49408     0.23655    -1.85061
  largest force 5.8 meV/Å
point 9
DAV:  14    -0.279850799758E+03   -0.20096E-07   -0.13501E-07 13476   0.755E-03
   1 F= -.27985080E+03 E0= -.27985080E+03  d E =-.262312E-13  mag=     8.0000
  in kB     -11.48830   -10.73745   -11.17819     1.49241     0.24463    -1.85234
  largest force 5.1 meV/Å
point 10
DAV:  14    -0.279850799880E+03   -0.31214E-08   -0.29513E-08 13356   0.407E-03
   1 F= -.27985080E+03 E0= -.27985080E+03  d E =-.302774E-13  mag=     8.0000
  in kB     -11.51105   -10.76108   -11.19786     1.48949     0.24312    -1.85210
  largest force 3.1 meV/Å
```

Less the offset, the relaxed stress is 0.100 0.124 0.103 0.032 -0.215 0.127 GPa, and the opposite strain's 0.047 -0.028 0.016 -0.024 0.185 -0.149. Half their difference is 0.026 0.076 0.043 0.028 -0.200 0.138 GPa. Doubled, that is 0.053 0.152 0.087 0.056 -0.400 0.276 GPa, against the whole strain's 0.055 0.151 0.087 0.056 -0.402 0.269. The difference has a part of 0.0002 GPa that is common to the three normal stresses, and at most 0.0072 GPa besides. The first is read as noise in the pressure, which any strain would have, and over a normal strain of 1% it is 0.02 GPa in a constant. The second holds noise as well as any curvature, and over the whole strain's smallest component, 1.5%, it is 0.48 GPa.

### The tensor

A least-squares fit of a tensor with the crystal's symmetry to all these stresses has 15 to spare. It leaves at most 0.24 GPa unexplained in a constant, and a standard deviation of 0.15 GPa. With the atoms relaxed it is, in GPa:

```
   240.7     44.2     61.8    -10.7      2.8      3.7
    44.2    156.9     77.6     19.7      2.7     10.1
    61.8     77.6    199.3    -52.9      1.5      5.9
   -10.7     19.7    -52.9     44.5      4.0      3.8
     2.8      2.7      1.5      4.0     74.7    -26.8
     3.7     10.1      5.9      3.8    -26.8     17.9
```

With the atoms clamped it is:

```
   298.1     72.2    115.2     25.2      2.0      1.2
    72.2    323.6    108.2    -13.9      8.0     13.7
   115.2    108.2    262.1    -13.4      2.5      2.5
    25.2    -13.9    -13.4    115.2      3.4      6.0
     2.0      8.0      2.5      3.4    125.5     21.6
     1.2     13.7      2.5      6.0     21.6     79.1
```

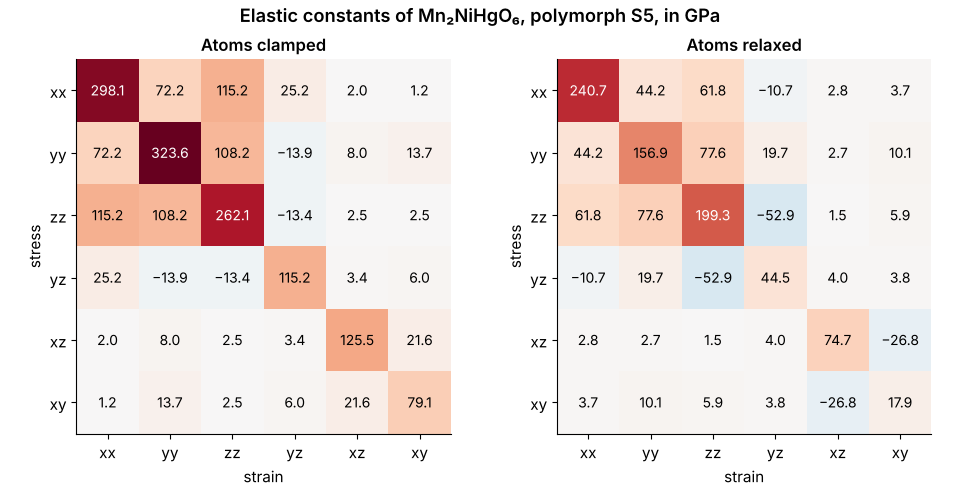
The elastic constants of polymorph S5 in GPa, with the atoms carried along by the strain (left) and after they relax (right). The atoms' own relaxation lowers the six diagonal constants by 19 to 77%.

The error bar of a constant is taken as the root of the summed squares of the fit's scatter, the change with the mesh and the change with the size of the strain, which is √(0.15² + 0.31² + 0.48²) = 0.59 GPa. A constant with an index of 1, 2 or 3 also has the noise in the pressure, which makes √(0.59² + 0.02²) = 0.59 GPa. It covers those alone, as far as the runs here test them. It leaves out the cutoff, the Fourier grids, the limit on forces, the stress left in the unstrained cell, the functional's error and the effect of temperature.

A crystal is mechanically stable if every strain costs energy, which needs all six eigenvalues to be positive in Kelvin's form, where each shear's row and column is multiplied by √2. They are 10.0, 23.8, 153.4, 169.3, 179.9 and 334.7 GPa. It is mechanically stable, since the tensor's least eigenvalue is 10.0 GPa, for a strain in the proportions ε₂ = 0.08, ε₃ = −0.18, ε₄ = −0.42, ε₅ = 0.41, ε₆ = 1. This tests uniform strains only. The atoms relax within each strained cell's own size and symmetry, so an unstable vibration need not show.

### A polycrystal's moduli

The compliance is the tensor's inverse. In 1/TPa it is:

```
    4.59    -0.80    -0.95     0.47    -0.54    -1.09
   -0.80    13.80   -10.09   -18.51     1.27     1.52
   -0.95   -10.09    16.59    25.80    -6.73   -15.09
    0.47   -18.51    25.80    66.02   -16.74   -37.15
   -0.54     1.27    -6.73   -16.74    35.17    57.82
   -1.09     1.52   -15.09   -37.15    57.82   154.62
```

Voigt's bound gives every grain the same strain. With A = C₁₁ + C₂₂ + C₃₃ = 596.9, B = C₁₂ + C₁₃ + C₂₃ = 183.7 and D = C₄₄ + C₅₅ + C₆₆ = 137.1 GPa, the bulk modulus is (A + 2B)/9 = 107.1 GPa and the shear modulus (A − B + 3D)/15 = 55.0 GPa. Reuss's bound gives every grain the same stress. The same sums of the compliance are A′ = 34.97, B′ = -11.84 and D′ = 255.81 per TPa, so the bulk modulus is 1/(A′ + 2B′) = 88.6 GPa and the shear modulus 15/(4A′ − 4B′ + 3D′) = 15.7 GPa.

Hill's means of the two bounds are K = 97.9 GPa and G = 35.3 GPa. Young's modulus is then 9KG/(3K + G) = 94.6 GPa, and Poisson's ratio (3K − 2G)/(6K + 2G) = 0.339. The universal index of anisotropy comes from the ratios of the bounds, as 5 × 54.968/15.712 + 107.137/88.638 − 6 = 12.70, where an isotropic solid has 0. The bounds are so far apart that the means are only a rough guide.

Pugh's ratio K/G is 2.77. The larger it is, the more easily the crystal shears for its resistance to compression.

### How it depends on direction

Written with four indices, C_ijkl is the entry of Voigt's matrix, and S_ijkl is that of the compliance above, halved for each of its two pairs of indices that is a shear. Along a unit vector n, Young's modulus is 1/(S_ijkl n_i n_j n_k n_l), and the linear compressibility, by which a pressure shortens that direction, is S_ijkk n_i n_j. The shear modulus and Poisson's ratio also depend on a second direction at right angles, so the table has their ranges. The squares of the three sound speeds are the eigenvalues of C_ijkl n_j n_l over the density. The directions are those of the conventional cell.

| direction | Young's modulus (GPa) | linear compressibility (1/TPa) | shear modulus (GPa) | Poisson's ratio | sound speeds (km/s) |
| --- | --- | --- | --- | --- | --- |
| [1 0 0] | 218.3 | 2.72 | 5.6 to 85.1 | 0.17 to 0.24 | 1.10, 3.74, 6.28 |
| [0 1 0] | 53.0 | 5.93 | 6.2 to 24.5 | 0.00 to 0.69 | 1.83, 2.84, 4.93 |
| [0 0 1] | 225.8 | 2.49 | 8.3 to 84.6 | 0.17 to 0.27 | 1.29, 3.72, 6.41 |
| [1 1 0] | 24.3 | -4.02 | 19.3 to 45.7 | 0.02 to 1.07 | 2.77, 3.62, 4.91 |
| [1 −1 0] | 24.3 | 10.06 | 15.3 to 45.8 | -0.08 to 0.84 | 2.88, 3.17, 5.05 |
| [1 0 1] | 214.6 | 2.53 | 11.7 to 89.9 | 0.19 to 0.27 | 1.39, 3.84, 6.30 |
| [1 0 −1] | 216.6 | 2.60 | 5.5 to 88.9 | 0.12 to 0.31 | 1.08, 3.82, 6.32 |
| [0 1 1] | 20.7 | 11.29 | 14.3 to 78.4 | -0.05 to 0.81 | 2.77, 3.48, 4.62 |
| [0 1 −1] | 49.1 | 0.14 | 18.3 to 34.0 | -0.05 to 1.05 | 2.91, 3.28, 5.69 |
| [1 1 1] | 43.8 | 3.38 | 9.8 to 80.1 | 0.03 to 0.82 | 2.80, 3.57, 4.89 |
| [1 1 −1] | 38.7 | -2.53 | 17.7 to 34.0 | -0.07 to 1.17 | 2.78, 3.41, 5.83 |
| [1 −1 1] | 57.9 | 3.87 | 18.0 to 29.5 | 0.02 to 0.76 | 2.55, 3.47, 5.70 |
| [1 −1 −1] | 22.9 | 11.08 | 13.7 to 32.8 | 0.02 to 0.72 | 2.36, 3.37, 5.41 |

Over all directions, given as Cartesian unit vectors, Young's modulus runs from 16.4 GPa along (0.62, -0.58, -0.53) to 226.0 GPa along (-0.18, -0.38, 0.91), and the linear compressibility runs from -4.51 per TPa along (0.69, 0.72, -0.07) to 13.27 per TPa along (-0.58, 0.61, 0.53). The shear modulus runs from 5.0 to 90.0 GPa, and Poisson's ratio from -0.35 to 1.23. It lengthens along one direction under pressure. For some directions of pull it widens sideways, with a negative Poisson's ratio.

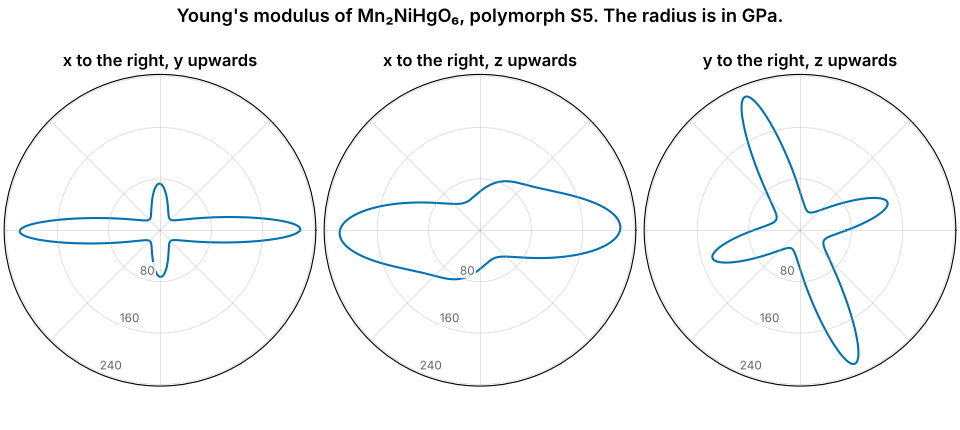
Young's modulus of polymorph S5 along each direction in the three Cartesian planes. An isotropic solid would give three equal circles. Over all directions, in these planes or not, it runs from 16.4 to 226.0 GPa.

### Sound and the Debye temperature

With the standard atomic masses, the cell's 930.31 u in 253.21 Å³ make a density ρ of 6.101 g/cm³. In a polycrystal the longitudinal speed is √((K + 4G/3)/ρ) = 4.875 km/s and the transverse √(G/ρ) = 2.407 km/s. With these as v_l and v_t, Debye's mean speed is v = [(2/v_t³ + 1/v_l³)/3]^(−1/3) = 2.702 km/s. Averaging the single crystal's own 1/v³ over directions gives 2.321 km/s instead. With 20 atoms in the cell, Debye's wave number is k_D = (6π² N/V)^(1/3) = 1.6724 per Å, and the Debye temperature is ħ k_D v/k_B = 345 K. It governs the lattice's heat capacity at low temperatures, and ignores the optical branches.

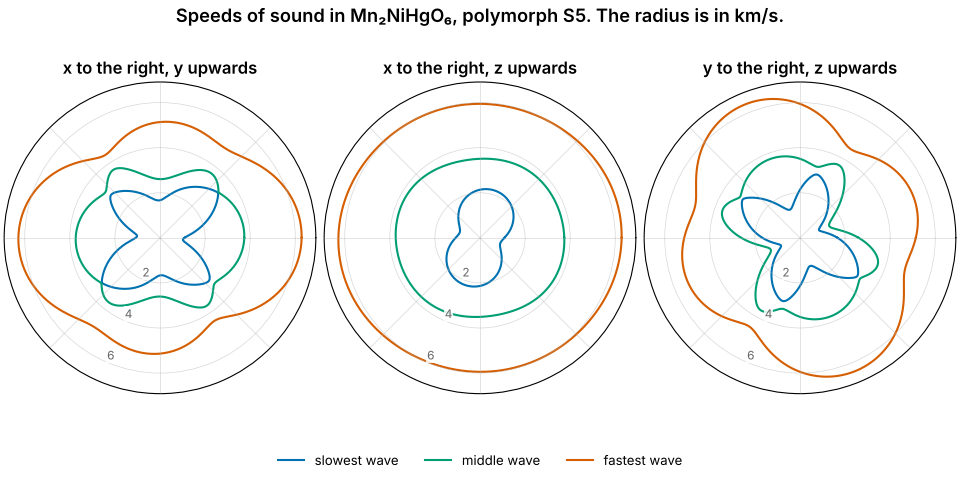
The phase speeds of the three sound waves of polymorph S5 along each direction in the three Cartesian planes. In these planes the slowest falls to 0.91 km/s, and the fastest reaches 6.40 km/s.

For error bars, the working above was repeated on 1,000 tensors. In each, every independent constant was shifted by a Gaussian draw with a standard deviation of 0.59 GPa. The noise in the pressure, 0.02 GPa, was drawn once for all the constants whose indices are both at most 3, and separately for each that has one such index. Half the range that holds the middle 68% of the results gives K = 97.9 ± 1.1 GPa, G = 35.3 ± 0.7 GPa, a Young's modulus of 94.6 ± 1.8 GPa, a Poisson's ratio of 0.339 ± 0.002, a longitudinal speed of 4.88 ± 0.03 km/s, a transverse speed of 2.41 ± 0.02 km/s and a Debye temperature of 345 ± 3 K. These leave out the uncertainty of Hill's mean itself, which the bounds put within ±9.2 GPa for K and ±19.6 GPa for G.

### Films

A film that is held to a substrate has an equal strain e in its plane and no stress on its faces. Its energy per volume is M e², where M is the plane's biaxial modulus, and its strain along the normal is proportional to e. The tensor gives these for the low-index planes:

| plane | biaxial modulus (GPa) | normal strain over e | energy at a misfit of 2% (meV/atom) |
| --- | --- | --- | --- |
| (1 0 0) | 149.9 | -0.96 | 4.7 |
| (0 1 0) | 292.0 | -0.48 | 9.2 |
| (0 0 1) | 158.7 | -1.11 | 5.0 |
| (1 1 0) | 134.4 | -1.14 | 4.2 |
| (1 0 1) | 151.1 | -1.04 | 4.8 |
| (1 0 −1) | 205.3 | -0.41 | 6.5 |
| (1 −1 0) | 138.0 | -1.44 | 4.4 |
| (0 1 1) | 147.5 | -1.29 | 4.7 |
| (0 1 −1) | 136.0 | -1.13 | 4.3 |
| (1 1 1) | 142.6 | -1.15 | 4.5 |
| (1 1 −1) | 120.3 | -1.17 | 3.8 |
| (1 −1 1) | 176.0 | -0.95 | 5.6 |
| (1 −1 −1) | 125.2 | -1.56 | 4.0 |

### How far to trust it

These are the constants of a perfect crystal at 0 K without vibrations. Warming usually softens a crystal, and pores soften a polycrystal much more. No error bar here covers the functional's own error.

## Compression and biaxial strain of Mn2NiHgO6, polymorph S5

The elastic constants hold for small strains. These calculations go further, to see how the crystal stiffens under pressure, which of its bonds give way, and what it would cost to hold it to a substrate. They also follow its gap.

The runs' final points are from VASP's build patched-r9.

### The set-up

The settings and the unstrained structure are those of the elastic constants: VASP with plane waves up to 600 eV and r²SCAN+rVV10 with a Hubbard U of 1.8 eV on Mn's d shell (fitted to HSE06's moment in polymorph S2) and 3.2 eV on Ni's d shell (fitted to HSE06's moment in polymorph S2), in a cell of 20 atoms with a 5×5×4 k-mesh. There is no spin–orbit coupling. The spins are in the lowest collinear order that fits this cell. A larger cell may hold a lower one. Normal stresses first have the finite basis's offset taken off, which the strained cells put at 1.104 GPa, with tension positive, times the unstrained volume over the cell's own. The unstrained cell keeps a stress of 0.067 0.030 0.054 0.009 -0.016 -0.013 GPa, with tension positive and in the order xx, yy, zz, yz, xz, xy. All pressures, stresses and energies here are counted from the unstrained cell's. A gap is the least over the k-mesh and the two k-points at which an earlier k-mesh had its band edges, so an edge that moved elsewhere, or to another k-point that was equivalent before the strain, would be missed. That earlier run had no U, so the true gap may be smaller even at rest. The k-points are in the calculated cell's reciprocal vectors. A relaxation starts from a guess in the open learned potential PET-OMat, as far as that stays near the start, and DFT takes it to forces under 10 meV/Å, or 20 after eight points. One that doesn't get there may end by repeating its best geometry. For each point the listings have VASP's last cycle, its energy in eV and its stress, and then the largest force. The stress is in kbar, in the order xx, yy, zz, xy, yz, zx, and is positive in compression, so a tenth of the mean of the first three is a pressure in GPa. The unstrained cell's last point was:

```
DAV:  14    -0.279851633575E+03   -0.27176E-07   -0.58786E-08 15910   0.504E-03
   1 F= -.27985163E+03 E0= -.27985163E+03  d E =-.186830E-31  mag=     8.0000
  in kB     -11.71355   -11.34583   -11.58195     0.13055    -0.08843     0.16003
```

The levels, in eV, are:

```
on the mesh  k = 0.0000 0.0000 0.0000  spin 2  highest filled 3.3192  lowest empty 5.7594
on the mesh  k = 0.0000 0.4000 0.0000  spin 1  highest filled 2.5642  lowest empty 5.1012
at an edge   k = 0.0000 0.0000 0.0000  spin 1  highest filled 2.4695  lowest empty 5.3085
at an edge   k = 0.0000 0.2500 0.5000  spin 1  highest filled 2.6201  lowest empty 5.4345
at an edge   k = 0.0000 0.0000 0.0000  spin 2  highest filled 3.3192  lowest empty 5.7593
at an edge   k = 0.0000 0.2500 0.5000  spin 2  highest filled 3.3117  lowest empty 5.6667
```

The gap is 5.1012 − 3.3192 = 1.7820 eV.

### Under pressure

At each pressure the cell and the atoms relax to the least enthalpy, E + PV. The cell keeps its atoms and whatever symmetry it has, so a transition that needs a larger or less symmetric one would not show. Space groups are those found within 0.01 Å.

At a target of -1.50 GPa the points were:

```
point 1
DAV:  27    -0.279497342532E+03   -0.67759E-06   -0.55730E-06 23184   0.272E-02
   1 F= -.27949734E+03 E0= -.27949734E+03  d E =-.121435E-56  mag=     8.0000
  in kB     -28.13722   -20.72787   -28.49020     8.60339    -3.22954     6.43559
  largest force 225.5 meV/Å
point 2
DAV:  18    -0.279599112062E+03   -0.45666E-06   -0.22404E-06 18408   0.265E-02
   1 F= -.27959911E+03 E0= -.27959911E+03  d E =-.422649E-27  mag=     8.0000
  in kB     -24.01623   -23.09374   -28.87271    10.01937    -5.70042     3.00106
  largest force 57.1 meV/Å
point 3
DAV:  18    -0.279665403046E+03   -0.86198E-06   -0.70487E-06 22808   0.275E-02
   1 F= -.27966540E+03 E0= -.27966540E+03  d E =-.186133E-76  mag=     8.0000
  in kB     -23.82008   -21.73351   -28.02894     7.77249    -3.95625     1.86057
  largest force 55.0 meV/Å
point 4
DAV:  18    -0.279711539899E+03   -0.31149E-06   -0.31330E-06 18408   0.289E-02
   1 F= -.27971154E+03 E0= -.27971154E+03  d E =-.596874E-24  mag=     8.0000
  in kB     -24.50536   -21.86333   -27.37844     5.64696    -2.42718     1.32646
  largest force 36.2 meV/Å
point 5
DAV:  18    -0.279739151091E+03   -0.81251E-07   -0.29676E-06 17874   0.253E-02
   1 F= -.27973915E+03 E0= -.27973915E+03  d E =-.198438E-30  mag=     8.0000
  in kB     -25.08384   -23.18477   -27.19539     4.03193    -1.71064     0.95935
  largest force 28.1 meV/Å
point 6
DAV:  18    -0.279756769888E+03   -0.64515E-06   -0.32736E-06 19280   0.213E-02
   1 F= -.27975677E+03 E0= -.27975677E+03  d E =-.501734E-19  mag=     8.0000
  in kB     -25.38881   -23.96383   -26.87128     2.90034    -1.05839     0.75631
  largest force 26.2 meV/Å
point 7
DAV:  18    -0.279768229185E+03   -0.11521E-06   -0.33659E-06 18412   0.246E-02
   1 F= -.27976823E+03 E0= -.27976823E+03  d E =-.105944E-17  mag=     8.0000
  in kB     -25.89648   -24.68226   -26.82521     2.14172    -0.94262     0.66726
  largest force 28.0 meV/Å
point 8
DAV:  19    -0.279776134327E+03   -0.66053E-06   -0.21057E-06 17624   0.170E-02
   1 F= -.27977613E+03 E0= -.27977613E+03  d E =-.527897E-23  mag=     8.0000
  in kB     -25.91014   -25.34108   -26.61040     1.68982    -0.47929     0.57141
  largest force 46.2 meV/Å
point 9
DAV:  18    -0.279784890053E+03   -0.99886E-06   -0.19798E-06 18048   0.242E-02
   1 F= -.27978489E+03 E0= -.27978489E+03  d E =-.520962E-30  mag=     8.0000
  in kB     -26.56785   -25.28650   -26.67856     1.20811    -0.78880     0.31054
  largest force 44.2 meV/Å
point 10
DAV:  18    -0.279793554067E+03   -0.95064E-06   -0.23079E-06 18578   0.227E-02
   1 F= -.27979355E+03 E0= -.27979355E+03  d E =-.581231E-12  mag=     8.0000
  in kB     -26.20783   -25.67947   -26.66542     1.17481    -0.53799     0.79887
  largest force 56.6 meV/Å
point 11
DAV:  19    -0.279803189094E+03   -0.16125E-06   -0.17375E-06 16448   0.259E-02
   1 F= -.27980319E+03 E0= -.27980319E+03  d E =-.596336E-12  mag=     8.0000
  in kB     -26.45073   -26.44182   -26.64050     0.78979    -0.47651     0.25699
  largest force 51.6 meV/Å
point 12
DAV:  18    -0.279814038237E+03   -0.77203E-06   -0.22958E-06 17864   0.322E-02
   1 F= -.27981404E+03 E0= -.27981404E+03  d E =-.254243E-33  mag=     8.0000
  in kB     -26.36892   -25.96611   -26.40599     0.39484     0.12741     0.24271
  largest force 39.8 meV/Å
point 13
DAV:  18    -0.279822886184E+03   -0.33005E-06   -0.17439E-06 18064   0.286E-02
   1 F= -.27982289E+03 E0= -.27982289E+03  d E =-.240049E-25  mag=     8.0000
  in kB     -27.05508   -26.76681   -26.53922    -0.11435    -0.31942     0.58584
  largest force 82.8 meV/Å
point 14
DAV:  16    -0.279828269415E+03   -0.41722E-06   -0.31379E-06 18066   0.510E-02
   1 F= -.27982827E+03 E0= -.27982827E+03  d E =-.110125E-23  mag=     8.0000
  in kB     -26.54441   -26.94711   -26.49224    -0.34251     0.19197    -0.32880
  largest force 22.4 meV/Å
point 15
DAV:  12    -0.279827694789E+03   -0.65228E-06   -0.92101E-07 15448   0.250E-02
   1 F= -.27982769E+03 E0= -.27982769E+03  d E =-.144953E-25  mag=     8.0000
  in kB     -26.71380   -26.28147   -26.48340     0.09825    -0.05280     0.20033
  largest force 11.7 meV/Å
```

The last point's cell, positions and forces are:

```
  volume of cell :      257.74
      direct lattice vectors                 reciprocal lattice vectors
     5.826669891 -0.039425264 -0.014448014     0.172020118  0.040177985  0.049862577
    -1.475930548  6.308028596  0.008942011     0.001229714  0.158726839  0.062796815
    -1.389612127 -2.768409207  7.024714043     0.000352235 -0.000119413  0.142377167

 POSITION                                       TOTAL-FORCE (eV/Angst)
 -----------------------------------------------------------------------------------
      1.41419     -0.25137      3.39068        -0.010646     -0.001967      0.004386
      4.46910     -0.38389      3.52517         0.001590     -0.004364      0.000907
      0.04187      2.89325      5.97562         0.003920      0.002931     -0.000291
     -1.50797      3.88409      3.49403        -0.001590      0.004364     -0.000907
      2.96490      2.90197      5.88024         0.001856      0.001287     -0.002154
      1.54694      3.75157      3.62853         0.010646      0.001967     -0.004386
      2.91926      0.60694      1.04359        -0.003920     -0.002931      0.000291
     -0.03079     -1.23499      5.89456        -0.002426     -0.004145     -0.000400
     -0.00377      0.59822      1.13897        -0.001856     -0.001287      0.002154
      3.08116     -1.23340      5.89357        -0.006324     -0.005405      0.001459
     -0.12003      4.73360      1.12564         0.006324      0.005405     -0.001459
      2.99192      4.73518      1.12465         0.002426      0.004145      0.000400
      4.49087     -1.87993      4.66532        -0.000501     -0.007384      0.001239
      0.08925     -2.73187      7.00037        -0.003619     -0.005153     -0.001304
     -1.52974      5.38012      2.35389         0.000501      0.007384     -0.001239
      2.87188      6.23207      0.01884         0.003619      0.005153      0.001304
      1.47168      5.30147      2.30863         0.000913     -0.001488      0.001229
      1.48944     -1.80128      4.71058        -0.000913      0.001488     -0.001229
      1.48056      1.75010      3.50960        -0.000000     -0.000000     -0.000000
     -0.73797      3.15401      0.00447        -0.000000     -0.000000      0.000000
 -----------------------------------------------------------------------------------
    total drift:                                0.000000     -0.000000      0.000000
```

The levels, in eV, are:

```
on the mesh  k = 0.0000 0.0000 0.0000  spin 2  highest filled 3.1021  lowest empty 5.5920
on the mesh  k = 0.0000 0.4000 0.0000  spin 1  highest filled 2.3885  lowest empty 4.9056
at an edge   k = 0.0000 0.0000 0.0000  spin 1  highest filled 2.2798  lowest empty 5.0983
at an edge   k = 0.0000 0.2500 0.5000  spin 1  highest filled 2.4501  lowest empty 5.2411
at an edge   k = 0.0000 0.0000 0.0000  spin 2  highest filled 3.1020  lowest empty 5.5920
at an edge   k = 0.0000 0.2500 0.5000  spin 2  highest filled 3.0945  lowest empty 5.5122
```

The gap is 4.9056 − 3.1021 = 1.8035 eV.

At a target of 1.50 GPa the points were:

```
point 1
DAV:  25    -0.279812619216E+03    0.25141E-06   -0.60518E-07 19416   0.276E-02
   1 F= -.27981262E+03 E0= -.27981262E+03  d E =-.291203E-44  mag=     8.0000
  in kB       1.62007     1.64636     2.23170    -1.16633     1.17429    -0.49969
  largest force 71.5 meV/Å
point 2
DAV:  19    -0.279829923040E+03    0.18024E-06   -0.12874E-06 17616   0.177E-02
   1 F= -.27982992E+03 E0= -.27982992E+03  d E =-.129929E-40  mag=     8.0000
  in kB       2.91373     2.75529     3.92790    -1.09236     0.25022     0.00409
  largest force 77.2 meV/Å
point 3
DAV:  18    -0.279832976767E+03   -0.94177E-06   -0.29977E-06 17540   0.229E-02
   1 F= -.27983298E+03 E0= -.27983298E+03  d E =-.119302E-57  mag=     8.0000
  in kB       3.55343     3.78637     3.64355    -0.10021    -0.02864     0.18013
  largest force 25.3 meV/Å
point 4
DAV:  11    -0.279834410974E+03   -0.82959E-06   -0.99907E-07 15560   0.250E-02
   1 F= -.27983441E+03 E0= -.27983441E+03  d E =-.172270E-31  mag=     8.0000
  in kB       3.11875     3.56267     3.15922     0.20116    -0.06996     0.12965
  largest force 6.1 meV/Å
```

The last point's cell, positions and forces are:

```
  volume of cell :      249.00
      direct lattice vectors                 reciprocal lattice vectors
     5.777863238  0.101746841  0.043232503     0.172053064  0.036959877  0.049508514
    -1.312145690  6.224399617 -0.086739801    -0.003327378  0.160877347  0.066070004
    -1.375191598 -2.871537083  6.922800902    -0.001116152  0.001784914  0.144968855

 POSITION                                       TOTAL-FORCE (eV/Angst)
 -----------------------------------------------------------------------------------
      1.38085     -0.25866      3.38849         0.003846     -0.002714     -0.001728
      4.39885     -0.30759      3.55206         0.000829      0.002722      0.002541
      0.22356      2.77997      5.80077         0.000113     -0.003813      0.000071
     -1.30833      3.76220      3.32724        -0.000829     -0.002722     -0.002541
      3.11788      2.85358      5.73800         0.000568      0.000090     -0.000461
      1.70968      3.71327      3.49080        -0.003846      0.002714      0.001728
      2.86696      0.67464      1.07853        -0.000113      0.003813     -0.000071
     -0.05721     -1.29727      5.83563        -0.001356      0.002675      0.002099
     -0.02735      0.60103      1.14130        -0.000568     -0.000090      0.000461
      3.03080     -1.23164      5.85466         0.000946     -0.001629     -0.001837
      0.05972      4.68625      1.02463        -0.000946      0.001629      0.001837
      3.14773      4.75188      1.04366         0.001356     -0.002675     -0.002099
      3.13930      4.39031      4.55446        -0.001352      0.000796      0.000197
      0.08918     -2.80496      6.91549        -0.000846      0.001126      0.000228
     -0.04877     -0.93571      2.32483         0.001352     -0.000796     -0.000197
      3.00135      6.25957     -0.03620         0.000846     -0.001126     -0.000228
      1.61340      5.25985      2.21022        -0.001265      0.003007      0.005116
      1.47712     -1.80524      4.66907         0.001265     -0.003007     -0.005116
      1.54526      1.72730      3.43965        -0.000000     -0.000000      0.000000
     -0.65607      3.11220     -0.04337        -0.000000     -0.000000     -0.000000
 -----------------------------------------------------------------------------------
    total drift:                               -0.000000     -0.000000     -0.000000
```

The levels, in eV, are:

```
on the mesh  k = 0.0000 0.0000 0.0000  spin 2  highest filled 3.5312  lowest empty 5.9000
on the mesh  k = 0.0000 0.4000 0.0000  spin 1  highest filled 2.7351  lowest empty 5.2894
at an edge   k = 0.0000 0.0000 0.0000  spin 1  highest filled 2.6585  lowest empty 5.5112
at an edge   k = 0.0000 0.2500 0.5000  spin 1  highest filled 2.7855  lowest empty 5.6205
at an edge   k = 0.0000 0.0000 0.0000  spin 2  highest filled 3.5312  lowest empty 5.8999
at an edge   k = 0.0000 0.2500 0.5000  spin 2  highest filled 3.5216  lowest empty 5.8137
```

The gap is 5.2894 − 3.5312 = 1.7582 eV.

At a target of 4.00 GPa the points were:

```
point 1
DAV:  25    -0.279663634258E+03    0.43261E-06   -0.99759E-07 19448   0.462E-02
   1 F= -.27966363E+03 E0= -.27966363E+03  d E =-.320958E-72  mag=     8.0000
  in kB      24.18990    23.71970    26.06393    -2.24280     2.04013    -0.35522
  largest force 143.2 meV/Å
point 2
DAV:  18    -0.279691914546E+03   -0.40770E-06   -0.51206E-06 20392   0.259E-02
   1 F= -.27969191E+03 E0= -.27969191E+03  d E =-.319780E-15  mag=     8.0000
  in kB      26.75577    28.05092    29.04678    -1.81672     2.36977    -1.89366
  largest force 77.3 meV/Å
point 3
DAV:  18    -0.279715501435E+03   -0.21973E-06   -0.55241E-06 20634   0.280E-02
   1 F= -.27971550E+03 E0= -.27971550E+03  d E =-.147444E-86  mag=     8.0000
  in kB      28.01112    30.37324    28.85980    -0.67190     1.47355    -0.39922
  largest force 40.8 meV/Å
point 4
DAV:  18    -0.279728094734E+03   -0.18728E-06   -0.85287E-07 15392   0.173E-02
   1 F= -.27972809E+03 E0= -.27972809E+03  d E =-.184378E-74  mag=     8.0000
  in kB      27.86017    28.78994    28.13026     0.07160     0.03569     0.18883
  largest force 14.9 meV/Å
point 5
DAV:  12    -0.279731819943E+03   -0.17805E-06   -0.77558E-07 15216   0.212E-02
   1 F= -.27973182E+03 E0= -.27973182E+03  d E =-.884201E-72  mag=     8.0000
  in kB      27.87030    28.21752    27.94395     0.09780    -0.06185     0.10623
  largest force 7.9 meV/Å
```

The last point's cell, positions and forces are:

```
  volume of cell :      242.80
      direct lattice vectors                 reciprocal lattice vectors
     5.742156918  0.180336163  0.075171525     0.172399173  0.035165312  0.049424515
    -1.216883184  6.170024083 -0.145295708    -0.005997207  0.162498947  0.068276728
    -1.367054570 -2.929886039  6.853065430    -0.002018203  0.003059502  0.146825535

 POSITION                                       TOTAL-FORCE (eV/Angst)
 -----------------------------------------------------------------------------------
      1.35766     -0.26373      3.38573         0.000239      0.001158     -0.000787
      4.35279     -0.26355      3.56453        -0.000517      0.001711      0.000590
      0.32367      2.70473      5.68712         0.000409     -0.003851      0.000386
     -1.19457      3.68402      3.21842         0.000517     -0.001711     -0.000590
      3.19964      2.81638      5.64071         0.000257     -0.000852      0.000222
      1.80056      3.68420      3.39721        -0.000239     -0.001158      0.000787
      2.83455      0.71575      1.09582        -0.000409      0.003851     -0.000386
     -0.07033     -1.33560      5.79064        -0.001290      0.000803      0.000533
     -0.04142      0.60409      1.14223        -0.000257      0.000852     -0.000222
      2.99525     -1.23494      5.82052         0.000031     -0.000504     -0.002058
      0.16297      4.65541      0.96242        -0.000031      0.000504      0.002058
      3.22855      4.75608      0.99230         0.001290     -0.000803     -0.000533
      3.20485      4.35879      4.47174        -0.002630      0.000267      0.002474
      0.08717     -2.84720      6.85599        -0.001346     -0.000158      0.000524
     -0.04663     -0.93832      2.31120         0.002630     -0.000267     -0.002474
      3.07105      6.26768     -0.07305         0.001346      0.000158     -0.000524
      1.69160      5.23301      2.14815        -0.003640      0.006992     -0.000495
      1.46662     -1.81254      4.63479         0.003640     -0.006992      0.000495
      1.57911      1.71024      3.39147        -0.000000     -0.000000     -0.000000
     -0.60844      3.08501     -0.07265        -0.000000     -0.000000     -0.000000
 -----------------------------------------------------------------------------------
    total drift:                                0.000000      0.000000      0.000000
```

The levels, in eV, are:

```
on the mesh  k = 0.0000 0.0000 0.0000  spin 2  highest filled 3.8638  lowest empty 6.1141
on the mesh  k = 0.4000 0.0000 0.5000  spin 1  highest filled 3.1537  lowest empty 5.5830
at an edge   k = 0.0000 0.0000 0.0000  spin 1  highest filled 2.9636  lowest empty 5.8251
at an edge   k = 0.0000 0.2500 0.5000  spin 1  highest filled 3.0500  lowest empty 5.9099
at an edge   k = 0.0000 0.0000 0.0000  spin 2  highest filled 3.8637  lowest empty 6.1142
at an edge   k = 0.0000 0.2500 0.5000  spin 2  highest filled 3.8477  lowest empty 6.0402
```

The gap is 5.5830 − 3.8638 = 1.7192 eV.

At a target of 7.00 GPa the points were:

```
point 1
DAV:  27    -0.279132103881E+03   -0.83423E-06   -0.48321E-06 23256   0.273E-02
   1 F= -.27913210E+03 E0= -.27913210E+03  d E =-.940309E-32  mag=     8.0000
  in kB      50.70065    53.84095    52.26836    -1.16808     0.72155     6.28630
  largest force 542.7 meV/Å
point 2
DAV:  17    -0.279253923183E+03    0.55766E-06   -0.43734E-06 22456   0.848E-02
   1 F= -.27925392E+03 E0= -.27925392E+03  d E =-.659620E-11  mag=     8.0000
  in kB      56.75905    57.55348    56.59064    -3.14602     0.32485    -0.58886
  largest force 88.2 meV/Å
point 3
DAV:  15    -0.279273151277E+03   -0.68173E-06   -0.36892E-06 19912   0.595E-02
   1 F= -.27927315E+03 E0= -.27927315E+03  d E =-.698709E-24  mag=     8.0000
  in kB      57.66170    58.89106    56.91103    -1.23372    -0.55358    -0.81860
  largest force 37.0 meV/Å
point 4
DAV:  12    -0.279284673829E+03   -0.76013E-06   -0.11048E-06 17936   0.408E-02
   1 F= -.27928467E+03 E0= -.27928467E+03  d E =-.197637E-20  mag=     8.0000
  in kB      57.40110    57.99580    57.21674    -0.09606    -0.38340    -0.14537
  largest force 20.4 meV/Å
point 5
DAV:  12    -0.279289426695E+03   -0.58259E-07   -0.13170E-06 16328   0.255E-02
   1 F= -.27928943E+03 E0= -.27928943E+03  d E =-.723700E-19  mag=     8.0000
  in kB      57.22709    57.54237    57.26585     0.09944    -0.20317     0.07692
  largest force 6.5 meV/Å
```

The last point's cell, positions and forces are:

```
  volume of cell :      231.43
      direct lattice vectors                 reciprocal lattice vectors
     5.624192164  0.890411833  0.359702285     0.173297370  0.012527452  0.039442883
    -0.414645034  5.890962012 -0.049232003    -0.030748018  0.168127041  0.064582445
    -1.347453183 -2.870799164  6.832002890    -0.009345612  0.000551973  0.144758696

 POSITION                                       TOTAL-FORCE (eV/Angst)
 -----------------------------------------------------------------------------------
      1.18944      0.06699      3.48088        -0.000762      0.000720     -0.001015
      4.09933      0.35838      3.76894         0.002017      0.000166      0.000190
      1.22393      2.81205      5.93586         0.000664     -0.001349     -0.000328
     -0.23724      3.55219      3.37353        -0.002017     -0.000166     -0.000190
      4.03083      3.26050      6.03261        -0.000481     -0.000627     -0.000395
      2.67265      3.84358      3.66159         0.000762     -0.000720      0.001015
      2.63817      1.09852      1.20662        -0.000664      0.001349      0.000328
     -0.21800     -1.19134      5.77644         0.001202     -0.001314      0.002184
     -0.16873      0.65008      1.10987         0.000481      0.000627      0.000395
      2.80803     -0.69112      5.96274         0.000335      0.001700     -0.000372
      1.05407      4.60170      1.17973        -0.000335     -0.001700      0.000372
      4.08009      5.10192      1.36604        -0.001202      0.001314     -0.002184
      3.87462      4.71786      4.79179         0.004415     -0.000295     -0.000823
      1.01706      6.07389      0.05012         0.001985      0.005165     -0.003434
     -0.01253     -0.80728      2.35068        -0.004415      0.000295      0.000823
      2.84504     -2.16332      7.09236        -0.001985     -0.005165      0.003434
      2.41924      5.33559      2.39599         0.004289      0.001884     -0.001179
      1.44286     -1.42501      4.74649        -0.004289     -0.001884      0.001179
      1.93105      1.95529      3.57124        -0.000000     -0.000000      0.000000
     -0.20732      2.94548     -0.02462        -0.000000     -0.000000     -0.000000
 -----------------------------------------------------------------------------------
    total drift:                                0.000000      0.000000      0.000000
```

The levels, in eV, are:

```
on the mesh  k = 0.0000 0.0000 0.0000  spin 2  highest filled 4.5749  lowest empty 6.5129
on the mesh  k = -0.4000 0.4000 0.2500  spin 1  highest filled 3.9003  lowest empty 5.8666
at an edge   k = 0.0000 0.0000 0.0000  spin 1  highest filled 3.6824  lowest empty 6.3471
at an edge   k = 0.0000 0.2500 0.5000  spin 1  highest filled 3.7454  lowest empty 6.3239
at an edge   k = 0.0000 0.0000 0.0000  spin 2  highest filled 4.5749  lowest empty 6.5129
at an edge   k = 0.0000 0.2500 0.5000  spin 2  highest filled 4.5223  lowest empty 6.4858
```

The gap is 5.8666 − 4.5749 = 1.2917 eV.

At a target of 10.00 GPa the points were:

```
point 1
DAV:  26    -0.278841797878E+03    0.58481E-06   -0.36533E-06 22744   0.379E-02
   1 F= -.27884180E+03 E0= -.27884180E+03  d E =-.173897E-81  mag=     7.9999
  in kB      79.89170    80.64391    81.25502    -0.27528    -0.26966     6.98478
  largest force 552.5 meV/Å
point 2
DAV:  17    -0.278986851256E+03   -0.51770E-06   -0.61047E-06 22552   0.700E-02
   1 F= -.27898685E+03 E0= -.27898685E+03  d E =-.121942E-42  mag=     8.0000
  in kB      87.63039    84.34378    87.83219    -3.37848    -0.13527    -0.43793
  largest force 90.9 meV/Å
point 3
DAV:  14    -0.279001088570E+03   -0.76574E-06   -0.20856E-06 18200   0.420E-02
   1 F= -.27900109E+03 E0= -.27900109E+03  d E =-.137611E-35  mag=     8.0000
  in kB      87.54195    87.91797    87.02239    -1.20533    -0.44806    -0.53192
  largest force 39.3 meV/Å
point 4
DAV:  12    -0.279009658455E+03   -0.65831E-06   -0.16350E-06 17864   0.334E-02
   1 F= -.27900966E+03 E0= -.27900966E+03  d E =-.605765E-32  mag=     8.0000
  in kB      87.15539    87.81560    87.09653    -0.02929    -0.21747    -0.06820
  largest force 16.6 meV/Å
point 5
DAV:  12    -0.279017714519E+03    0.14184E-06   -0.14316E-06 16608   0.266E-02
   1 F= -.27901771E+03 E0= -.27901771E+03  d E =-.216487E-29  mag=     8.0000
  in kB      86.87173    87.33878    86.97805     0.11925    -0.09747     0.12672
  largest force 6.4 meV/Å
```

The last point's cell, positions and forces are:

```
  volume of cell :      226.24
      direct lattice vectors                 reciprocal lattice vectors
     5.587546593  0.941217460  0.378157416     0.174502995  0.010782186  0.039158302
    -0.346355887  5.848964372 -0.067022371    -0.033038969  0.169766072  0.065634004
    -1.343895315 -2.883927714  6.782949928    -0.010055205  0.001076340  0.145893889

 POSITION                                       TOTAL-FORCE (eV/Angst)
 -----------------------------------------------------------------------------------
      1.15765      0.07961      3.47912        -0.001803     -0.001453     -0.000243
      4.05987      0.40173      3.77315         0.001876     -0.000346      0.000692
      1.29439      2.77276      5.88536         0.000519     -0.000095      0.000522
     -0.16257      3.50453      3.32094        -0.001876      0.000346     -0.000692
      4.07427      3.25253      5.98616         0.000075     -0.000831     -0.000557
      2.73965      3.82664      3.61496         0.001803      0.001453      0.000243
      2.60291      1.13349      1.20872        -0.000519      0.000095     -0.000522
     -0.21520     -1.21246      5.72969         0.000344     -0.001805      0.001257
     -0.17697      0.65372      1.10793        -0.000075      0.000831      0.000557
      2.77370     -0.66496      5.93155        -0.000368      0.000176     -0.000989
      1.12360      4.57122      1.16254         0.000368     -0.000176      0.000989
      4.11250      5.11871      1.36439        -0.000344      0.001805     -0.001257
      3.91153      4.70511      4.75214         0.004525      0.000667     -0.000248
      1.07856      6.03329      0.03568         0.001919      0.004596     -0.003964
     -0.01424     -0.79885      2.34195        -0.004525     -0.000667      0.000248
      2.81873     -2.12703      7.05840        -0.001919     -0.004596      0.003964
      2.46012      5.32477      2.37938         0.002721      0.001215     -0.001204
      1.43718     -1.41851      4.71470        -0.002721     -0.001215      0.001204
      1.94865      1.95313      3.54704        -0.000000     -0.000000      0.000000
     -0.17318      2.92448     -0.03351        -0.000000     -0.000000      0.000000
 -----------------------------------------------------------------------------------
    total drift:                                0.000000     -0.000000     -0.000000
```

The levels, in eV, are:

```
on the mesh  k = 0.0000 0.0000 0.0000  spin 2  highest filled 4.8476  lowest empty 6.7318
on the mesh  k = -0.4000 0.4000 0.2500  spin 1  highest filled 4.1704  lowest empty 6.1356
at an edge   k = 0.0000 0.0000 0.0000  spin 1  highest filled 3.9359  lowest empty 6.6431
at an edge   k = 0.0000 0.2500 0.5000  spin 1  highest filled 4.0417  lowest empty 6.6155
at an edge   k = 0.0000 0.0000 0.0000  spin 2  highest filled 4.8477  lowest empty 6.7318
at an edge   k = 0.0000 0.2500 0.5000  spin 2  highest filled 4.7927  lowest empty 6.7133
```

The gap is 6.1356 − 4.8477 = 1.2879 eV.

Together, the points are:

| pressure (GPa) | volume (Å³/atom) | energy (meV/atom) | a, b, c (Å) | space group | gap (eV) | cell's moment (μB) | largest atom's moment (μB) | Hg–O (Å) | Mn–O (Å) | Ni–O (Å) |
| --- | --- | --- | --- | --- | --- | --- | --- | --- | --- | --- |
| -1.514 | 12.887 | 1.20 | 5.8268, 6.4784, 7.6774 | P-1 | 1.804 | 8.00 | 2.65 | 2.0197 | 1.9177 | 2.0386 |
| 0.000 | 12.660 | 0.00 | 5.8015, 6.4172, 7.6475 | P-1 | 1.782 | 8.00 | 2.64 | 2.0159 | 1.9133 | 2.0311 |
| 1.501 | 12.450 | 0.86 | 5.7789, 6.3618, 7.6198 | P-1 | 1.758 | 8.00 | 2.63 | 2.0129 | 1.9093 | 2.0244 |
| 4.003 | 12.140 | 5.99 | 5.7455, 6.2906, 7.5774 | P-1 | 1.719 | 8.00 | 2.61 | 2.0096 | 1.9033 | 2.0144 |
| 6.993 | 11.571 | 28.11 | 5.7056, 5.9057, 7.5322 | P-1 | 1.292 | 8.00 | 2.60 | 2.2179 | 1.8972 | 2.0123 |
| 9.993 | 11.312 | 41.70 | 5.6789, 5.8596, 7.4921 | P-1 | 1.288 | 8.00 | 2.58 | 2.2240 | 1.8915 | 2.0055 |

By 9.99 GPa the crystal's lengths have changed by -3.68% on average, and its mean bond lengths by +10.33% for Hg–O, -1.14% for Mn–O and -1.26% for Ni–O. The columns of bonds follow the same pairs of atoms at every pressure, those that at rest are within 1.2 times an atom's nearest distance and under 1 Å longer than the sum of the covalent radii, or else under 1.1 times that sum, counting only a cation's distances to anions. No kind of bond shortens nearly as much as the cell, so the volume is lost largely by bending or from the spaces between the polyhedra.

The Birch–Murnaghan equation of third order is P = (3K/2)(x⁷ − x⁵)[1 + (3/4)(K′ − 4)(x² − 1)], with x = (V₀/V)^(1/3). With V₀ held at 12.660 Å³/atom, a fit to 5 points gives K = 96.7 ± 7.3 GPa and K′ = -2.97 ± 1.27, where the error bars are the standard errors of the fit. It returns the pressures -1.757 0.000 1.577 3.759 7.046 GPa, and misses none by more than 0.244. The same equation fitted to the energies, with V₀ free, gives V₀ = 12.650 Å³/atom, K = 89.7 GPa and K′ = 2.11. A single crystal under pressure has the same stress everywhere, so K should equal Reuss's bound from the elastic tensor, which is 88.6 GPa.

The parabola through the three points nearest to zero pressure gives the gap a slope of -15.0 ± 22.6 meV/GPa. Against the logarithm of the volume the slope, which is the gap's deformation potential, is +1.32 ± 1.15 eV. The error bar is the largest change as further points join the fit.

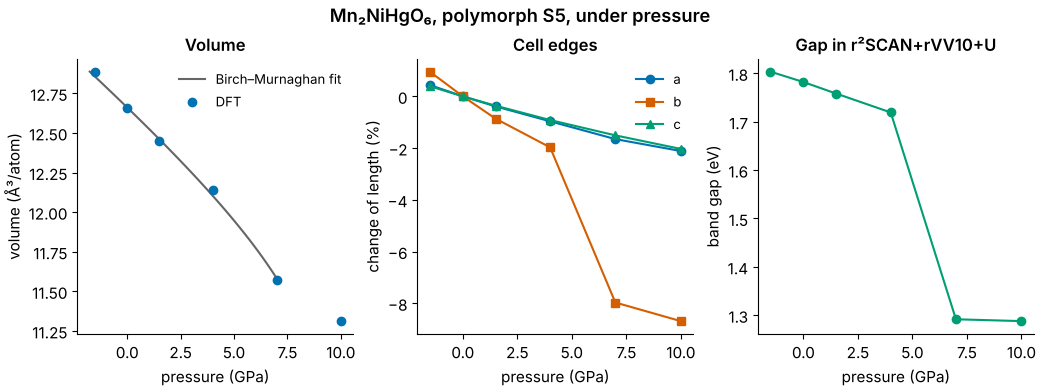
The volume of polymorph S5 against pressure (left), and the change in its cell's edges (middle) and its gap in DFT (right). That is the conventional P-1 cell of these runs, whose a, b and c at rest are 5.80, 6.42 and 7.65 Å. At 9.99 GPa the volume is 10.6% smaller than at rest.

### As a strained film

The (0 0 1) planes are the lattice's most widely spaced, with the normal (0.00, 0.01, 1.00), and are the one orientation tried for a film. That plane is stretched or squeezed equally in all directions, as a substrate would hold it, with a positive misfit for a stretch, while the atoms, the thickness and the tilt of the cell's third axis relax. The cell is bulk crystal, with no surface or interface.

At a misfit of -3.0% the points were:

```
point 1
DAV:  25    -0.279613336368E+03   -0.56443E-06   -0.24584E-06 21322   0.467E-02
   1 F= -.27961334E+03 E0= -.27961334E+03  d E =-.149296E-41  mag=     8.0000
  in kB      58.98490     5.41523   -18.24633    -2.46490    -2.78069     0.74523
  largest force 74.5 meV/Å
point 2
DAV:  19    -0.279619092684E+03   -0.46610E-07   -0.65574E-07 14872   0.166E-02
   1 F= -.27961909E+03 E0= -.27961909E+03  d E =-.751789E-23  mag=     8.0000
  in kB      63.07750    15.82860   -10.96982     0.02124    -0.14359     0.05163
  largest force 27.2 meV/Å
point 3
DAV:  12    -0.279619275056E+03   -0.64905E-06   -0.13730E-06 16488   0.275E-02
   1 F= -.27961928E+03 E0= -.27961928E+03  d E =-.180122E-19  mag=     8.0000
  in kB      62.61071    14.05208   -11.82026    -0.65312    -0.29620     0.45040
  largest force 4.8 meV/Å
```

The last point's cell, positions and forces are:

```
  volume of cell :      246.15
      direct lattice vectors                 reciprocal lattice vectors
     5.627322558  0.037116005  0.013164709     0.177340383  0.038421732  0.047277797
    -1.345767250  6.077333571  0.109082932    -0.001213454  0.163227081  0.058501867
    -1.346244187 -2.567831145  7.136626521    -0.000308587 -0.002565792  0.139140817

 POSITION                                       TOTAL-FORCE (eV/Angst)
 -----------------------------------------------------------------------------------
      1.36490     -0.18113      3.43777        -0.001057     -0.002359      0.002398
      4.30516     -0.19574      3.58415         0.000259     -0.000066      0.002320
      0.12251      2.84987      6.20918         0.000662     -0.000432     -0.001270
     -1.36985      3.74236      3.67473        -0.000259      0.000066     -0.002320
      2.95272      2.91282      6.11542         0.000470     -0.000425     -0.001030
      1.57041      3.72775      3.82110         0.001057      0.002359     -0.002398
      2.81280      0.69675      1.04969        -0.000662      0.000432      0.001270
     -0.04322     -1.02796      5.98448        -0.000484     -0.002104      0.001214
     -0.01740      0.63380      1.14345        -0.000470      0.000425      0.001030
      2.94688     -1.00987      5.99774        -0.000594     -0.000274      0.001200
     -0.01157      4.55649      1.26113         0.000594      0.000274     -0.001200
      2.97853      4.57458      1.27440         0.000484      0.002104     -0.001214
      4.32905     -1.65366      4.77112         0.001676     -0.004452      0.000875
      0.08054     -2.50321      7.12650         0.000635     -0.000267      0.000055
     -1.39374      5.20028      2.48775        -0.001676      0.004452     -0.000875
      2.85477      6.04983      0.13238        -0.000635      0.000267     -0.000055
      1.50936      5.19003      2.44815         0.003572      0.000642     -0.000657
      1.42595     -1.64341      4.81073        -0.003572     -0.000642      0.000657
      1.46766      1.77331      3.62944         0.000000      0.000000      0.000000
     -0.67288      3.03867      0.05454         0.000000      0.000000      0.000000
 -----------------------------------------------------------------------------------
    total drift:                               -0.000000      0.000000      0.000000
```

The levels, in eV, are:

```
on the mesh  k = 0.0000 -0.2000 0.2500  spin 2  highest filled 3.7432  lowest empty 5.9547
on the mesh  k = 0.0000 0.4000 0.0000  spin 1  highest filled 2.8047  lowest empty 5.3747
at an edge   k = 0.0000 0.0000 0.0000  spin 1  highest filled 2.7999  lowest empty 5.6701
at an edge   k = 0.0000 0.2500 0.5000  spin 1  highest filled 2.9170  lowest empty 5.7770
at an edge   k = 0.0000 0.0000 0.0000  spin 2  highest filled 3.7424  lowest empty 5.9600
at an edge   k = 0.0000 0.2500 0.5000  spin 2  highest filled 3.7425  lowest empty 5.8972
```

The gap is 5.3747 − 3.7432 = 1.6315 eV.

At a misfit of -1.5% the points were:

```
point 1
DAV:  25    -0.279793864491E+03   -0.30247E-06   -0.11999E-06 19880   0.542E-02
   1 F= -.27979386E+03 E0= -.27979386E+03  d E =-.250229E-68  mag=     8.0000
  in kB      22.50808    -3.19825   -14.82035    -0.99558    -1.42286     0.41383
  largest force 33.1 meV/Å
point 2
DAV:  11    -0.279795483652E+03   -0.91626E-07   -0.27570E-06 23192   0.634E-02
   1 F= -.27979548E+03 E0= -.27979548E+03  d E =-.507790E-34  mag=     8.0000
  in kB      24.46071     1.40680   -11.34336     0.01999    -0.16740     0.23748
  largest force 8.0 meV/Å
```

The last point's cell, positions and forces are:

```
  volume of cell :      249.75
      direct lattice vectors                 reciprocal lattice vectors
     5.714340482  0.037673456  0.015607247     0.174612606  0.038427030  0.048467060
    -1.366440182  6.171562347  0.029770161    -0.001232782  0.161463355  0.061615903
    -1.363145923 -2.702012434  7.053301278    -0.000381172 -0.000766525  0.141410271

 POSITION                                       TOTAL-FORCE (eV/Angst)
 -----------------------------------------------------------------------------------
      1.38195     -0.22074      3.41459        -0.002349     -0.000049     -0.005987
      4.36881     -0.27198      3.56367         0.001210      0.000840     -0.001653
      0.13285      2.83820      6.04140        -0.000574     -0.002580     -0.000676
     -1.38406      3.77920      3.53501        -0.001210     -0.000840      0.001653
      3.00178      2.89048      5.95697        -0.001170      0.001527     -0.002067
      1.60280      3.72796      3.68409         0.002349      0.000049      0.005987
      2.85191      0.66903      1.05728         0.000574      0.002580      0.000676
     -0.04462     -1.15321      5.92414         0.002009     -0.000882      0.001242
     -0.01702      0.61674      1.14171         0.001170     -0.001527      0.002067
      3.00094     -1.12641      5.93606         0.002556     -0.001106     -0.001983
     -0.01619      4.63363      1.16262        -0.002556      0.001106      0.001983
      3.02938      4.66043      1.17454        -0.002009      0.000882     -0.001242
      4.40013     -1.75914      4.71258         0.001380      0.007752      0.001118
      0.08595     -2.64292      7.04087        -0.000513     -0.001950      0.002402
     -1.41538      5.26636      2.38610        -0.001380     -0.007752     -0.001118
      2.89880      6.15014      0.05781         0.000513      0.001950     -0.002402
      1.53020      5.23330      2.34954        -0.000139      0.000344      0.000228
      1.45455     -1.72608      4.74914         0.000139     -0.000344     -0.000228
      1.49238      1.75361      3.54934         0.000000      0.000000     -0.000000
     -0.68322      3.08578      0.01489         0.000000      0.000000     -0.000000
 -----------------------------------------------------------------------------------
    total drift:                               -0.000000     -0.000000      0.000000
```

The levels, in eV, are:

```
on the mesh  k = 0.0000 0.0000 0.0000  spin 2  highest filled 3.5268  lowest empty 5.8592
on the mesh  k = 0.0000 0.4000 0.0000  spin 1  highest filled 2.6433  lowest empty 5.2351
at an edge   k = 0.0000 0.0000 0.0000  spin 1  highest filled 2.6305  lowest empty 5.4881
at an edge   k = 0.0000 0.2500 0.5000  spin 1  highest filled 2.7546  lowest empty 5.6086
at an edge   k = 0.0000 0.0000 0.0000  spin 2  highest filled 3.5269  lowest empty 5.8593
at an edge   k = 0.0000 0.2500 0.5000  spin 2  highest filled 3.5222  lowest empty 5.7800
```

The gap is 5.2351 − 3.5269 = 1.7082 eV.

At a misfit of +1.5% the points were:

```
point 1
DAV:  25    -0.279794038801E+03   -0.63764E-06   -0.72298E-07 19492   0.336E-02
   1 F= -.27979404E+03 E0= -.27979404E+03  d E =-.128598E-36  mag=     8.0000
  in kB     -44.14501   -17.52970    -8.54497     1.00952     1.60545    -0.04996
  largest force 34.7 meV/Å
point 2
DAV:  18    -0.279796077052E+03   -0.28109E-06   -0.85810E-07 15000   0.206E-02
   1 F= -.27979608E+03 E0= -.27979608E+03  d E =-.188963E-44  mag=     8.0000
  in kB     -45.17433   -22.70794   -11.00747    -0.09780    -0.02880     0.12480
  largest force 13.8 meV/Å
point 3
DAV:   9    -0.279796144791E+03   -0.56922E-06   -0.14335E-06 16136   0.281E-02
   1 F= -.27979614E+03 E0= -.27979614E+03  d E =-.374459E-29  mag=     8.0000
  in kB     -45.28568   -22.64248   -11.46206     0.04718     0.00333     0.11564
  largest force 8.2 meV/Å
```

The last point's cell, positions and forces are:

```
  volume of cell :      256.44
      direct lattice vectors                 reciprocal lattice vectors
     5.888374676  0.038839455  0.018394061     0.169413668  0.038433244  0.050892587
    -1.407620854  6.358436746 -0.116031477    -0.001254506  0.158225423  0.067500775
    -1.399689284 -2.948866776  6.886287976    -0.000473661  0.002563382  0.146217541

 POSITION                                       TOTAL-FORCE (eV/Angst)
 -----------------------------------------------------------------------------------
      1.41208     -0.28971      3.36362         0.000243      0.001628     -0.000728
      4.49596     -0.41262      3.51676         0.000068      0.001085     -0.000435
      0.15059      2.83235      5.71889        -0.000416      0.000266      0.000820
     -1.41490      3.86102      3.27189        -0.000068     -0.001085      0.000435
      3.09714      2.86677      5.64885         0.000249     -0.000700      0.000938
      1.66898      3.73812      3.42503        -0.000243     -0.001628      0.000728
      2.93047      0.61606      1.06976         0.000416     -0.000266     -0.000820
     -0.04708     -1.38403      5.80364         0.000202      0.000978     -0.000652
     -0.01608      0.58164      1.13980        -0.000249      0.000700     -0.000938
      3.10837     -1.33706      5.81057        -0.000096     -0.001388     -0.000326
     -0.02731      4.78547      0.97808         0.000096      0.001388      0.000326
      3.12815      4.83244      0.98501        -0.000202     -0.000978      0.000652
      3.13303      4.40856      4.47690         0.000686      0.002492      0.000483
      0.09360     -2.90152      6.86817         0.000924     -0.002018      0.000600
     -0.05196     -0.96015      2.31176        -0.000686     -0.002492     -0.000483
      2.98747      6.34992     -0.07952        -0.000924      0.002018     -0.000600
      1.57027      5.32662      2.16126         0.001430     -0.005958      0.005392
      1.51079     -1.87821      4.62739        -0.001430      0.005958     -0.005392
      1.54053      1.72420      3.39433        -0.000000     -0.000000      0.000000
     -0.70381      3.17922     -0.05802        -0.000000      0.000000      0.000000
 -----------------------------------------------------------------------------------
    total drift:                                0.000000      0.000000      0.000000
```

The levels, in eV, are:

```
on the mesh  k = 0.0000 0.0000 0.0000  spin 2  highest filled 3.1241  lowest empty 5.6632
on the mesh  k = -0.4000 0.0000 0.2500  spin 1  highest filled 2.4960  lowest empty 4.9354
at an edge   k = 0.0000 0.0000 0.0000  spin 1  highest filled 2.3230  lowest empty 5.1354
at an edge   k = 0.0000 0.2500 0.5000  spin 1  highest filled 2.5061  lowest empty 5.2566
at an edge   k = 0.0000 0.0000 0.0000  spin 2  highest filled 3.1241  lowest empty 5.6632
at an edge   k = 0.0000 0.2500 0.5000  spin 2  highest filled 3.1149  lowest empty 5.5617
```

The gap is 4.9354 − 3.1241 = 1.8113 eV.

At a misfit of +3.0% the points were:

```
point 1
DAV:  25    -0.279631615764E+03   -0.25000E-06   -0.76003E-07 19568   0.375E-02
   1 F= -.27963162E+03 E0= -.27963162E+03  d E =-.346314E-17  mag=     8.0000
  in kB     -74.65343   -22.68306    -5.73795     1.61715     3.45578    -0.13534
  largest force 76.1 meV/Å
point 2
DAV:  19    -0.279640002614E+03   -0.17801E-06   -0.51024E-07 14968   0.154E-02
   1 F= -.27964000E+03 E0= -.27964000E+03  d E =-.320449E-35  mag=     8.0000
  in kB     -76.49455   -33.33623   -10.69925    -0.91101    -0.17200     0.18461
  largest force 50.8 meV/Å
point 3
DAV:   9    -0.279640395397E+03   -0.80377E-06   -0.22436E-06 21064   0.346E-02
   1 F= -.27964040E+03 E0= -.27964040E+03  d E =-.166159E-34  mag=     8.0000
  in kB     -76.60361   -32.78023   -11.47931    -0.45900     0.07887    -0.03177
  largest force 7.0 meV/Å
```

The last point's cell, positions and forces are:

```
  volume of cell :      259.37
      direct lattice vectors                 reciprocal lattice vectors
     5.975392437  0.039444060  0.018423711     0.166938185  0.038467256  0.052189630
    -1.428094855  6.450746429 -0.186607037    -0.001252086  0.156781092  0.070432322
    -1.419555120 -3.066625667  6.801018385    -0.000486584  0.004197569  0.148827952

 POSITION                                       TOTAL-FORCE (eV/Angst)
 -----------------------------------------------------------------------------------
      1.42652     -0.32301      3.33766         0.001725     -0.000289     -0.004726
      4.56111     -0.47849      3.49176         0.001955      0.001252     -0.003934
      0.15781      2.83256      5.55827        -0.000796     -0.004117      0.005407
     -1.43337      3.90205      3.14108        -0.001955     -0.001252      0.003934
      3.14298      2.85922      5.49312        -0.000192      0.001985      0.001644
      1.70122      3.74658      3.29517        -0.001725      0.000289      0.004726
      2.96993      0.59101      1.07456         0.000796      0.004117     -0.005407
     -0.05006     -1.49517      5.74207         0.002578     -0.000211      0.002679
     -0.01523      0.56434      1.13972         0.000192     -0.001985     -0.001644
      3.16025     -1.43638      5.74488        -0.003118     -0.001939     -0.001046
     -0.03250      4.85995      0.88795         0.003118      0.001939      0.001046
      3.17780      4.91874      0.89077        -0.002578      0.000211     -0.002679
      3.18043      4.41053      4.34316        -0.001261      0.001594      0.001495
      0.09535     -3.02596      6.77950         0.000996     -0.002246     -0.000382
     -0.05269     -0.98696      2.28967         0.001261     -0.001594     -0.001495
      3.03240      6.44952     -0.14666        -0.000996      0.002246      0.000382
      1.59267      5.37788      2.06758        -0.000785      0.006917      0.000128
      1.53508     -1.95431      4.56525         0.000785     -0.006917     -0.000128
      1.56387      1.71178      3.31642        -0.000000     -0.000000     -0.000000
     -0.71405      3.22537     -0.09330        -0.000000     -0.000000     -0.000000
 -----------------------------------------------------------------------------------
    total drift:                                0.000000     -0.000000     -0.000000
```

The levels, in eV, are:

```
on the mesh  k = 0.0000 0.0000 0.0000  spin 2  highest filled 2.9463  lowest empty 5.5663
on the mesh  k = -0.4000 0.0000 0.2500  spin 1  highest filled 2.3932  lowest empty 4.7311
at an edge   k = 0.0000 0.0000 0.0000  spin 1  highest filled 2.2037  lowest empty 4.9714
at an edge   k = 0.0000 0.2500 0.5000  spin 1  highest filled 2.4038  lowest empty 5.0424
at an edge   k = 0.0000 0.0000 0.0000  spin 2  highest filled 2.9463  lowest empty 5.5663
at an edge   k = 0.0000 0.2500 0.5000  spin 2  highest filled 2.9364  lowest empty 5.4667
```

The gap is 4.7311 − 2.9463 = 1.7848 eV.

The stress that the unstrained cell keeps does work on any strain, which would favour one sign. So the strain energy is the energy less V₀ σ₀:ε, where ε is the whole strain of the relaxed cell. Together, the points are:

| misfit (%) | energy (meV/atom) | strain energy (meV/atom) | from the elastic tensor (meV/atom) | mean tension in the plane (GPa) | strain along the normal (%) | space group | gap (eV) | cell's moment (μB) | largest atom's moment (μB) |
| --- | --- | --- | --- | --- | --- | --- | --- | --- | --- |
| -3.0 | 11.62 | 11.67 | 11.29 | -5.018 | 3.32 | P-1 | 1.631 | 8.00 | 2.61 |
| -1.5 | 2.81 | 2.83 | 2.82 | -2.462 | 1.66 | P-1 | 1.708 | 8.00 | 2.62 |
| 0.0 | 0.00 | 0.00 | 0.00 | 0.000 | 0.00 | P-1 | 1.782 | 8.00 | 2.64 |
| 1.5 | 2.77 | 2.75 | 2.82 | 2.257 | -1.70 | P-1 | 1.811 | 8.00 | 2.66 |
| 3.0 | 10.56 | 10.51 | 11.29 | 4.343 | -3.45 | P-1 | 1.785 | 8.00 | 2.68 |

The elastic tensor gives this plane a biaxial modulus M of 158.7 GPa, an energy of M e² per volume, and a strain along the normal of -1.11 e. The strain energies depart from that as the response stops being linear.

A strain can split a band edge or change which band it is, so the gap's slope is given for each side, from the unstrained point and the nearest other. For each 1% by which the misfit rises it is +49 ± 1 meV when squeezed and +20 ± 19 meV when stretched. The error bar is the change when the further point is used instead.

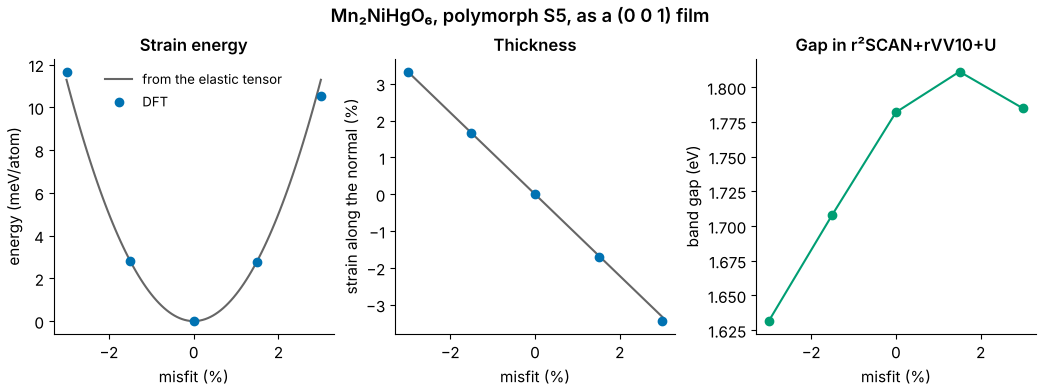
The strain energy of polymorph S5 when its (0 0 1) plane is stretched or squeezed equally in all directions (left), and its strain along the normal (middle) and its gap in DFT (right). The grey lines are what the elastic tensor predicts.

The point at 9.99 GPa doesn't lie on one smooth curve with the others, with its atoms up to 0.37 Å from their places at rest, so it is left out of the fit.

The crystal follows the Birch–Murnaghan form poorly (K′ is -3.0, and the worst point is 0.24 GPa off), so the fitted values only summarise the points.

A compressed cell's energy is 2.7 meV per atom from the work that the fitted pressure does on it, so its atoms or electrons may have changed their state.

### How far to trust it

The error bars are those of the fits, and leave out the functional's error and the effect of temperature. These runs follow this polymorph alone, in its own cell and symmetry, so they would miss most transitions. These gaps are those of r²SCAN+rVV10+U, which are usually too small, so their changes mean more than their sizes.

## Ideal strength of Mn2NiHgO6, polymorph S5

The ideal strength is the highest stress that a perfect crystal bears before it gives way. A real one fails at its flaws far sooner, but the ideal strength sets the limit, and shows which bonds go first and whether shear or tension is the easier way to fail.

The runs' final points are from VASP's builds patched-r9 and patched-r10.

The settings and the unstrained structure are those of the elastic constants: VASP with plane waves up to 600 eV and r²SCAN+rVV10 with a Hubbard U of 1.8 eV on Mn's d shell (fitted to HSE06's moment in polymorph S2) and 3.2 eV on Ni's d shell (fitted to HSE06's moment in polymorph S2), in a cell of 20 atoms with a 5×5×4 k-mesh. There is no spin–orbit coupling. The spins are in the lowest collinear order that fits this cell. A larger cell may hold a lower one. A load is applied in steps, each to the last one's relaxed cell. One strain is imposed, and the other five and the atoms relax until those stresses match the unstrained cell's, to forces under 10 meV/Å, or 20 after eight points. A relaxation starts from a guess in the open learned potential PET-OMat, where that stays near the start. That guess could break a bond too soon, so where the stress falls by over 3% straight after its highest, the step is done again without it. A load ends once its stress has fallen by about 2% from its highest, or after twelve steps, or at a step that doesn't settle. So only the first peak is found, which may be a slip or a change of structure rather than a fracture. The first pull is across the most widely spaced planes. The shear slides the most widely spaced planes along their shortest repeat, in one sense only. The cell keeps whatever symmetry the load leaves it, so a weaker way of failing that breaks that symmetry, or needs a larger cell, would be missed. The numbers of k-points and of points in the Fourier grids stay as they were, so along a stretch the k-mesh gets finer and the grids coarser.

For each point the listings have VASP's last cycle, its energy in eV and its stress, and then the largest force. The stress is in kbar, in the order xx, yy, zz, xy, yz, zx, and is positive in compression. In the tables it is multiplied by −0.1 and resolved on the load. It is the true stress, and the strain is the engineering one. Normal stresses first have the finite basis's offset taken off, which is 1.104 GPa, with tension positive, times the unstrained volume over the cell's own. The unstrained cell keeps a stress of 0.067 0.030 0.054 0.009 -0.016 -0.013 GPa, with tension positive and in the order xx, yy, zz, yz, xz, xy. Indices are the conventional cell's, and Cartesian directions refer to the Cartesian frame of the conventional cell's vectors. The unstrained cell's last point was:

```
DAV:  14    -0.279851633575E+03   -0.27176E-07   -0.58786E-08 15910   0.504E-03
   1 F= -.27985163E+03 E0= -.27985163E+03  d E =-.186830E-31  mag=     8.0000
  in kB     -11.71355   -11.34583   -11.58195     0.13055    -0.08843     0.16003
```

Gaps are followed on the k-mesh alone, whose points are in the calculated cell's reciprocal vectors, so the true one may be smaller.

The levels, in eV, are:

```
on the mesh  k = 0.0000 0.0000 0.0000  spin 2  highest filled 3.3192  lowest empty 5.7594
on the mesh  k = 0.0000 0.4000 0.0000  spin 1  highest filled 2.5642  lowest empty 5.1012
```

The gap is 5.1012 − 3.3192 = 1.7820 eV.

### The pull across (0 0 1)

In Cartesian axes the pull is along (0.00, 0.01, 1.00). Each step adds a strain of 3% to the last cell. At step 5 the stress fell when the relaxation started from the guess, so that run is set aside, and from that step on the listings are of runs without one.

Step 1:

```
point 1
DAV:  25    -0.279474634086E+03   -0.81668E-06   -0.57201E-07 19152   0.311E-02
   1 F= -.27947463E+03 E0= -.27947463E+03  d E =-.413236E-39  mag=     8.0000
  in kB     -15.20437    -9.77404    15.28863     8.28102    -2.62827     5.31415
  largest force 219.4 meV/Å
point 2
DAV:  17    -0.279582436887E+03   -0.37107E-06   -0.46434E-06 22920   0.985E-02
   1 F= -.27958244E+03 E0= -.27958244E+03  d E =-.332595E-18  mag=     8.0000
  in kB      -8.93799   -10.87185    11.50372    10.51244    -3.28977     3.72558
  largest force 63.1 meV/Å
point 3
DAV:  18    -0.279647674886E+03   -0.56387E-06   -0.26839E-06 17384   0.337E-02
   1 F= -.27964767E+03 E0= -.27964767E+03  d E =-.987795E-80  mag=     8.0000
  in kB      -8.56518    -9.74038     9.35445     8.51688    -1.50570     3.05308
  largest force 51.8 meV/Å
point 4
DAV:  18    -0.279694205294E+03   -0.19308E-06   -0.17027E-06 16248   0.344E-02
   1 F= -.27969421E+03 E0= -.27969421E+03  d E =-.443932E-42  mag=     8.0000
  in kB      -9.19722    -9.81844     7.06818     6.40334    -0.71559     2.30286
  largest force 37.0 meV/Å
point 5
DAV:  19    -0.279730815423E+03   -0.77247E-06   -0.12093E-06 16394   0.226E-02
   1 F= -.27973082E+03 E0= -.27973082E+03  d E =-.225097E-24  mag=     8.0000
  in kB      -9.84665    -9.97514     4.99890     4.90733    -0.50630     1.85454
  largest force 29.7 meV/Å
point 6
DAV:  18    -0.279758466578E+03   -0.92645E-06   -0.25078E-06 17936   0.220E-02
   1 F= -.27975847E+03 E0= -.27975847E+03  d E =-.579600E-13  mag=     8.0000
  in kB     -10.51167   -10.03964     2.07456     3.42277    -0.47487     1.27091
  largest force 25.9 meV/Å
point 7
DAV:  19    -0.279778385676E+03   -0.73464E-06   -0.42490E-07 15104   0.186E-02
   1 F= -.27977839E+03 E0= -.27977839E+03  d E =-.401670E-13  mag=     8.0000
  in kB     -10.96066   -10.46590    -1.43818     2.53270    -0.56691     1.02311
  largest force 31.4 meV/Å
point 8
DAV:  18    -0.279793646638E+03   -0.84024E-06   -0.19589E-06 17848   0.202E-02
   1 F= -.27979365E+03 E0= -.27979365E+03  d E =-.139592E-17  mag=     8.0000
  in kB     -11.05373   -10.28414    -5.34714     1.79483    -0.36277     0.69743
  largest force 25.2 meV/Å
point 9
DAV:  19    -0.279805250941E+03   -0.22541E-07   -0.22488E-06 17642   0.191E-02
   1 F= -.27980525E+03 E0= -.27980525E+03  d E =-.173123E-19  mag=     8.0000
  in kB     -11.43155   -11.04318    -9.66961     1.46240    -0.54688     0.56942
  largest force 49.1 meV/Å
point 10
DAV:  18    -0.279815344921E+03   -0.73948E-06   -0.15416E-06 16704   0.229E-02
   1 F= -.27981534E+03 E0= -.27981534E+03  d E =-.529058E-21  mag=     8.0000
  in kB     -11.56114   -10.73733   -14.82255     0.73975    -0.22202     0.27170
  largest force 35.5 meV/Å
point 11
DAV:  19    -0.279822128464E+03   -0.16665E-06   -0.18310E-06 17008   0.246E-02
   1 F= -.27982213E+03 E0= -.27982213E+03  d E =-.496347E-19  mag=     8.0000
  in kB     -11.82579   -11.57679   -18.91287     0.51722    -0.06426     0.00273
  largest force 53.0 meV/Å
point 12
DAV:  18    -0.279825525568E+03   -0.59119E-06   -0.18452E-06 17320   0.296E-02
   1 F= -.27982553E+03 E0= -.27982553E+03  d E =-.608123E-16  mag=     8.0000
  in kB     -12.09809   -11.07344   -22.90877    -0.28470     0.02928    -0.50847
  largest force 33.0 meV/Å
point 13
DAV:  14    -0.279825769791E+03   -0.33666E-07   -0.19096E-07 13918   0.957E-03
   1 F= -.27982577E+03 E0= -.27982577E+03  d E =-.217842E-16  mag=     8.0000
  in kB     -11.58616   -11.73062   -23.05715    -0.09814     0.08561    -0.22769
  largest force 23.3 meV/Å
point 14
DAV:   8    -0.279825886228E+03   -0.47952E-06   -0.28368E-06 21442   0.460E-02
   1 F= -.27982589E+03 E0= -.27982589E+03  d E =-.182227E-16  mag=     8.0000
  in kB     -11.94223   -11.44276   -23.28835     0.13438     0.03621    -0.08646
  largest force 7.7 meV/Å
```

The last point's cell, positions and forces are:

```
  volume of cell :      255.13
      direct lattice vectors                 reciprocal lattice vectors
     5.795009584 -0.088710435 -0.040258858     0.173547077  0.042070376  0.049054854
    -1.532644591  6.206520038  0.099385843     0.002877841  0.160874600  0.059759844
    -1.371953736 -2.609928821  7.092045317     0.000944832 -0.002015632  0.140444056

 POSITION                                       TOTAL-FORCE (eV/Angst)
 -----------------------------------------------------------------------------------
      1.42206     -0.22557      3.39475        -0.002349     -0.007294     -0.001121
      4.47152     -0.33709      3.51364         0.002376     -0.004793     -0.000285
     -0.03003      2.89460      6.13569         0.000026      0.004241      0.001299
     -1.58111      3.84497      3.63753        -0.002376      0.004793      0.000285
      2.88581      2.89111      6.01952        -0.000279      0.003815     -0.002093
      1.46835      3.73345      3.75642         0.002349      0.007294      0.001121
      2.92044      0.61328      1.01549        -0.000026     -0.004241     -0.001299
     -0.00991     -1.10242      5.92893         0.000231     -0.004183      0.001217
      0.00460      0.61677      1.13166         0.000279     -0.003815      0.002093
      3.07394     -1.13997      5.91468         0.000611      0.000321      0.001472
     -0.18353      4.64785      1.23649        -0.000611     -0.000321     -0.001472
      2.90032      4.61030      1.22224        -0.000231      0.004183     -0.001217
      4.47359     -1.80321      4.69233         0.002473     -0.002400     -0.000973
      0.10012     -2.57660      7.06539         0.001769      0.000620     -0.003427
     -1.58318      5.31109      2.45884        -0.002473      0.002400      0.000973
      2.79029      6.08448      0.08579        -0.001769     -0.000620      0.003427
      1.40956      5.24007      2.40443         0.000536      0.003277     -0.002729
      1.48085     -1.73219      4.74674        -0.000536     -0.003277      0.002729
      1.44521      1.75394      3.57559         0.000000     -0.000000      0.000000
     -0.76632      3.10326      0.04969         0.000000     -0.000000     -0.000000
 -----------------------------------------------------------------------------------
    total drift:                                0.000000      0.000000      0.000000
```

The levels, in eV, are:

```
on the mesh  k = 0.0000 0.0000 0.0000  spin 2  highest filled 3.2225  lowest empty 5.6860
on the mesh  k = 0.0000 0.4000 0.0000  spin 1  highest filled 2.4480  lowest empty 5.0028
```

The gap is 5.0028 − 3.2225 = 1.7803 eV.

Step 2:

```
point 1
DAV:  25    -0.279575741513E+03   -0.53583E-06   -0.33007E-06 23424   0.724E-02
   1 F= -.27957574E+03 E0= -.27957574E+03  d E =-.372201E-44  mag=     7.9999
  in kB     -15.58883   -10.01899    -6.65358     7.79074    -1.91780     4.60190
  largest force 194.6 meV/Å
point 2
DAV:  18    -0.279661274058E+03   -0.38122E-06   -0.43740E-06 19208   0.323E-02
   1 F= -.27966127E+03 E0= -.27966127E+03  d E =-.987754E-96  mag=     8.0000
  in kB      -9.86448   -10.43107   -10.97596     8.56045    -3.37349     2.59915
  largest force 41.5 meV/Å
point 3
DAV:  18    -0.279710682669E+03    0.73065E-07   -0.31823E-06 17738   0.360E-02
   1 F= -.27971068E+03 E0= -.27971068E+03  d E =-.610671E-48  mag=     8.0000
  in kB      -9.57209    -9.26521   -14.25081     6.06141    -1.58643     1.86110
  largest force 42.1 meV/Å
point 4
DAV:  18    -0.279742905696E+03   -0.57450E-06   -0.52910E-06 21962   0.234E-02
   1 F= -.27974291E+03 E0= -.27974291E+03  d E =-.967442E-31  mag=     8.0000
  in kB     -10.37571    -9.58908   -17.66960     3.71190    -0.49879     1.05865
  largest force 24.9 meV/Å
point 5
DAV:  18    -0.279762088303E+03   -0.12673E-06   -0.31842E-06 17450   0.240E-02
   1 F= -.27976209E+03 E0= -.27976209E+03  d E =-.621230E-18  mag=     8.0000
  in kB     -11.14787   -10.05905   -20.95502     1.82652    -0.29107     0.56964
  largest force 20.4 meV/Å
point 6
DAV:  18    -0.279769033067E+03   -0.58721E-06   -0.35682E-06 20042   0.197E-02
   1 F= -.27976903E+03 E0= -.27976903E+03  d E =-.115490E-28  mag=     8.0000
  in kB     -11.26997   -10.44211   -24.36445     0.49824    -0.05720     0.12720
  largest force 17.5 meV/Å
point 7
DAV:  18    -0.279770139433E+03   -0.54819E-06   -0.11665E-06 15588   0.186E-02
   1 F= -.27977014E+03 E0= -.27977014E+03  d E =-.659408E-22  mag=     8.0000
  in kB     -11.79557   -11.32274   -26.11944     0.30336    -0.07392     0.02571
  largest force 8.5 meV/Å
```

The last point's cell, positions and forces are:

```
  volume of cell :      254.17
      direct lattice vectors                 reciprocal lattice vectors
     5.777214881 -0.473128002 -0.181091784     0.179048458  0.053573268  0.049998982
    -1.949358831  6.188627830  0.349700673     0.015036692  0.163329291  0.052981625
    -1.354215412 -2.220075485  7.228284781     0.003758272 -0.006559604  0.137034819

 POSITION                                       TOTAL-FORCE (eV/Angst)
 -----------------------------------------------------------------------------------
      1.47712     -0.20289      3.36828        -0.001435      0.007035      0.002956
      4.56707     -0.46939      3.40305         0.000630      0.001185      0.000193
     -0.53010      3.01437      6.49591        -0.000029     -0.000191     -0.000992
     -2.09343      3.96481      3.99384        -0.000630     -0.001185     -0.000193
      2.41075      2.85112      6.28909         0.000363     -0.002697     -0.000509
      0.99652      3.69831      4.02861         0.001435     -0.007035     -0.002956
      3.00374      0.48105      0.90098         0.000029      0.000191      0.000992
      0.09316     -0.84311      5.96357         0.001838      0.002625      0.000714
      0.06289      0.64431      1.10780        -0.000363      0.002697      0.000509
      3.12208     -1.10498      5.88777         0.004037      0.006024      0.004437
     -0.64844      4.60040      1.50913        -0.004037     -0.006024     -0.004437
      2.38048      4.33853      1.43333        -0.001838     -0.002625     -0.000714
      4.47266     -1.86005      4.66724        -0.002213      0.000094     -0.001422
      0.11854     -2.25635      7.17160         0.000301     -0.002249      0.001928
     -1.99902      5.35548      2.72966         0.002213     -0.000094      0.001422
      2.35510      5.75178      0.22529        -0.000301      0.002249     -0.001928
      0.99733      5.17682      2.63047        -0.001513     -0.003815      0.001615
      1.47631     -1.68140      4.76642         0.001513      0.003815     -0.001615
      1.23682      1.74771      3.69845        -0.000000      0.000000     -0.000000
     -0.97468      3.09431      0.17485        -0.000000      0.000000     -0.000000
 -----------------------------------------------------------------------------------
    total drift:                               -0.000000      0.000000      0.000000
```

The levels, in eV, are:

```
on the mesh  k = 0.4000 0.0000 0.2500  spin 2  highest filled 3.2776  lowest empty 5.8292
on the mesh  k = 0.0000 0.4000 0.0000  spin 1  highest filled 2.4907  lowest empty 5.0200
```

The gap is 5.0200 − 3.2776 = 1.7424 eV.

Step 3:

```
point 1
DAV:  26    -0.279629224484E+03    0.55305E-06   -0.86627E-06 28696   0.276E-02
   1 F= -.27962922E+03 E0= -.27962922E+03  d E =-.194965E-22  mag=     8.0000
  in kB     -12.52479    -9.27739   -42.00370     2.07073    -0.88752     1.71002
  largest force 112.0 meV/Å
point 2
DAV:  18    -0.279645497157E+03    0.11603E-06   -0.31257E-06 18328   0.317E-02
   1 F= -.27964550E+03 E0= -.27964550E+03  d E =-.443455E-63  mag=     8.0000
  in kB     -10.82134   -10.89833   -51.37704     0.98444    -0.84045    -0.07076
  largest force 41.7 meV/Å
point 3
DAV:  14    -0.279646329015E+03   -0.67998E-06   -0.75911E-07 14944   0.225E-02
   1 F= -.27964633E+03 E0= -.27964633E+03  d E =-.119112E-38  mag=     8.0000
  in kB     -11.46400   -10.99397   -51.51621     0.27109    -0.14055     0.24276
  largest force 5.0 meV/Å
```

The last point's cell, positions and forces are:

```
  volume of cell :      253.72
      direct lattice vectors                 reciprocal lattice vectors
     5.755834880 -0.577986269 -0.216479474     0.181268045  0.057188113  0.047556427
    -2.059849632  6.087967220  0.530434202     0.018481803  0.166407711  0.047103008
    -1.324430088 -1.943336398  7.385176202     0.003986016 -0.010275759  0.133417256

 POSITION                                       TOTAL-FORCE (eV/Angst)
 -----------------------------------------------------------------------------------
      1.49692     -0.13130      3.38967         0.004025      0.000822      0.002857
      4.58994     -0.42870      3.40389        -0.002881     -0.000334     -0.001600
     -0.64926      3.10541      6.83998        -0.000458      0.001901     -0.002686
     -2.21839      3.99535      4.29524         0.002881      0.000334      0.001600
      2.29234      2.89454      6.60594        -0.002073     -0.001173      0.001621
      0.87464      3.69795      4.30946        -0.004025     -0.000822     -0.002857
      3.02081      0.46124      0.85915         0.000458     -0.001901      0.002686
      0.14140     -0.63349      6.04279         0.000315     -0.000925     -0.000306
      0.07921      0.67211      1.09319         0.002073      0.001173     -0.001621
      3.14805     -0.95065      5.98002         0.003192      0.002673      0.001032
     -0.77650      4.51729      1.71911        -0.003192     -0.002673     -0.001032
      2.23015      4.20014      1.65634        -0.000315      0.000925      0.000306
      4.47169     -1.75521      4.74548         0.000885      0.002140      0.002389
      0.14165     -1.99562      7.32079         0.000877      0.001989     -0.000723
     -2.10013      5.32185      2.95365        -0.000885     -0.002140     -0.002389
      2.22991      5.56227      0.37834        -0.000877     -0.001989      0.000723
      2.94350     -0.97095      2.30794        -0.001094      0.002271      0.001838
     -0.57195      4.53759      5.39119         0.001094     -0.002271     -0.001838
      1.18578      1.78332      3.84957        -0.000000      0.000000     -0.000000
     -1.02992      3.04398      0.26522        -0.000000      0.000000     -0.000000
 -----------------------------------------------------------------------------------
    total drift:                               -0.000000      0.000000     -0.000000
```

The levels, in eV, are:

```
on the mesh  k = 0.4000 0.0000 0.2500  spin 2  highest filled 3.2869  lowest empty 5.8021
on the mesh  k = -0.4000 0.4000 0.5000  spin 1  highest filled 2.6658  lowest empty 4.9528
```

The gap is 4.9528 − 3.2869 = 1.6659 eV.

Step 4:

```
point 1
DAV:  27    -0.279395527070E+03    0.89189E-07   -0.77845E-07 18200   0.376E-02
   1 F= -.27939553E+03 E0= -.27939553E+03  d E =-.629848E-14  mag=     8.0000
  in kB     -12.53675    -9.77163   -60.74508     1.13376    -0.62210     1.90680
  largest force 157.7 meV/Å
point 2
DAV:  19    -0.279407099054E+03   -0.25422E-07   -0.17305E-06 16376   0.249E-02
   1 F= -.27940710E+03 E0= -.27940710E+03  d E =-.117871E-12  mag=     8.0000
  in kB     -11.11631   -10.20220   -73.03573     0.39269    -1.29657    -0.07325
  largest force 62.9 meV/Å
point 3
DAV:  12    -0.279407784310E+03   -0.17738E-06   -0.11500E-06 16584   0.256E-02
   1 F= -.27940778E+03 E0= -.27940778E+03  d E =-.130523-104  mag=     8.0000
  in kB     -11.71279   -11.03229   -75.10544     0.10798    -0.28487     0.26557
  largest force 9.1 meV/Å
```

The last point's cell, positions and forces are:

```
  volume of cell :      252.79
      direct lattice vectors                 reciprocal lattice vectors
     5.738489135 -0.637344840 -0.232279218     0.182645623  0.059461499  0.043966242
    -2.121836385  5.969235758  0.741578569     0.020487550  0.169814089  0.040199244
    -1.283121319 -1.628354377  7.532617518     0.003615165 -0.014884443  0.130154165

 POSITION                                       TOTAL-FORCE (eV/Angst)
 -----------------------------------------------------------------------------------
      1.51706     -0.01590      3.41373        -0.001110      0.004268     -0.001654
      4.60530     -0.33214      3.42083        -0.001029      0.002419     -0.005575
     -0.70322      3.22642      7.22328         0.001274      0.001002      0.002899
     -2.27176      4.03568      4.62109         0.001029     -0.002419      0.005575
      2.24846      2.98276      6.97556        -0.001382     -0.001501      0.003804
      0.81647      3.71943      4.62818         0.001110     -0.004268      0.001654
      3.03675      0.47711      0.81864        -0.001274     -0.001002     -0.002899
      0.18661     -0.39164      6.10720        -0.000432      0.002242     -0.002566
      0.08507      0.72077      1.06635         0.001382      0.001501     -0.003804
      3.17844     -0.75157      6.06466        -0.001180      0.008911      0.001348
     -0.84491      4.45510      1.97726         0.001180     -0.008911     -0.001348
      2.14692      4.09518      1.93472         0.000432     -0.002242      0.002566
      4.47728     -1.59437      4.83026        -0.000156     -0.004321     -0.005389
      0.17552     -1.68422      7.46677         0.002755      0.002979     -0.000362
     -2.14375      5.29791      3.21166         0.000156      0.004321      0.005389
      2.15801      5.38776      0.57514        -0.002755     -0.002979      0.000362
      2.94554     -0.88723      2.34658         0.000584      0.005413      0.000348
     -0.61201      4.59076      5.69534        -0.000584     -0.005413     -0.000348
      1.16677      1.85177      4.02096         0.000000      0.000000      0.000000
     -1.06092      2.98462      0.37079         0.000000     -0.000000      0.000000
 -----------------------------------------------------------------------------------
    total drift:                               -0.000000     -0.000000      0.000000
```

The levels, in eV, are:

```
on the mesh  k = 0.0000 0.4000 0.5000  spin 2  highest filled 3.3105  lowest empty 5.7001
on the mesh  k = -0.4000 0.4000 0.2500  spin 1  highest filled 2.7424  lowest empty 4.8663
```

The gap is 4.8663 − 3.3105 = 1.5558 eV.

Step 5:

```
point 1
DAV:  26    -0.278924838900E+03   -0.61102E-06   -0.58322E-06 23664   0.363E-02
   1 F= -.27892484E+03 E0= -.27892484E+03  d E =-.462931-100  mag=     8.0000
  in kB     -37.76032   -38.11009  -149.08425     1.04431     3.03550     0.82448
  largest force 353.1 meV/Å
point 2
DAV:  18    -0.279021529796E+03   -0.89080E-06   -0.75555E-06 22496   0.305E-02
   1 F= -.27902153E+03 E0= -.27902153E+03  d E =-.838339E-89  mag=     8.0000
  in kB     -13.88087   -16.58506  -122.94295    -0.65802     6.36253     1.66186
  largest force 72.5 meV/Å
point 3
DAV:  19    -0.279077480636E+03   -0.33686E-06   -0.26767E-06 19386   0.216E-02
   1 F= -.27907748E+03 E0= -.27907748E+03  d E =-.516276E-89  mag=     8.0000
  in kB      -9.91119   -12.65338  -108.13809    -1.07272     5.55160     1.79564
  largest force 107.0 meV/Å
point 4
DAV:  19    -0.279135859663E+03   -0.72831E-06   -0.39065E-06 20856   0.242E-02
   1 F= -.27913586E+03 E0= -.27913586E+03  d E =-.149730E-75  mag=     8.0000
  in kB      -8.08818    -9.17135   -91.99943    -1.86008     4.95965     1.16885
  largest force 80.9 meV/Å
point 5
DAV:  20    -0.279185155959E+03   -0.29498E-06   -0.17931E-06 16938   0.184E-02
   1 F= -.27918516E+03 E0= -.27918516E+03  d E =-.501119E-49  mag=     8.0000
  in kB      -8.49117    -7.84940   -78.34036    -2.65657     3.80752     0.61415
  largest force 62.0 meV/Å
point 6
DAV:  20    -0.279227736827E+03   -0.43755E-06   -0.62021E-07 14896   0.243E-02
   1 F= -.27922774E+03 E0= -.27922774E+03  d E =-.743319E-22  mag=     8.0000
  in kB     -10.09363    -7.66831   -65.65821    -3.00881     1.58405     0.30061
  largest force 54.1 meV/Å
point 7
DAV:  20    -0.279259010622E+03   -0.75161E-07   -0.60119E-07 14876   0.243E-02
   1 F= -.27925901E+03 E0= -.27925901E+03  d E =-.192958E-17  mag=     8.0000
  in kB     -10.28788    -6.77043   -55.44268    -3.17235    -0.08655     0.38530
  largest force 66.0 meV/Å
point 8
DAV:  17    -0.279283413051E+03    0.22070E-06   -0.91054E-06 23720   0.128E-01
   1 F= -.27928341E+03 E0= -.27928341E+03  d E =-.580873E-15  mag=     8.0000
  in kB     -10.95194    -7.16262   -48.29562    -2.72460    -1.26401     0.11949
  largest force 65.1 meV/Å
point 9
DAV:  17    -0.279298195601E+03    0.36445E-06   -0.60986E-06 22488   0.116E-01
   1 F= -.27929820E+03 E0= -.27929820E+03  d E =-.267527E-31  mag=     8.0000
  in kB      -9.64677    -5.57147   -43.05402    -0.96117    -1.51420     0.01087
  largest force 69.8 meV/Å
point 10
DAV:  17    -0.279299061254E+03   -0.38676E-06   -0.72090E-06 22032   0.671E-02
   1 F= -.27929906E+03 E0= -.27929906E+03  d E =-.435592E-18  mag=     8.0000
  in kB     -15.68236   -15.85405   -44.75530    -0.68013    -2.16656    -0.70905
  largest force 94.0 meV/Å
point 11
DAV:  11    -0.279302888500E+03    0.58858E-06   -0.31293E-06 24490   0.783E-02
   1 F= -.27930289E+03 E0= -.27930289E+03  d E =-.123626E-19  mag=     8.0000
  in kB     -10.68996    -9.92844   -43.53529     0.82441    -2.14072     0.51739
  largest force 34.4 meV/Å
point 12
DAV:  14    -0.279303568064E+03   -0.99467E-06   -0.13633E-06 15764   0.309E-02
   1 F= -.27930357E+03 E0= -.27930357E+03  d E =-.234948E-20  mag=     8.0000
  in kB     -12.08044   -11.88850   -45.68278    -0.26771    -1.79982     0.27660
  largest force 16.7 meV/Å
```

The last point's cell, positions and forces are:

```
  volume of cell :      249.88
      direct lattice vectors                 reciprocal lattice vectors
     5.698057633 -0.999940822 -0.282056809     0.189318167  0.068619902  0.035914710
    -2.454028715  6.087207166  1.305555925     0.031319717  0.171934300  0.023177697
    -1.145597603 -0.815401367  7.596753612     0.001646603 -0.027000367  0.128985387

 POSITION                                       TOTAL-FORCE (eV/Angst)
 -----------------------------------------------------------------------------------
      1.59499      0.35010      3.38944         0.001242     -0.003122      0.004285
      4.65831     -0.26667      3.34879         0.001230     -0.006803      0.000696
     -1.03964      3.84827      7.93833        -0.012802     -0.002823      0.001100
     -2.55988      4.53854      5.27146        -0.001230      0.006803     -0.000696
      1.96614      3.40829      7.68347        -0.000828      0.008848      0.000468
      0.50344      3.92177      5.23081        -0.001242      0.003122     -0.004285
      3.13807      0.42360      0.68192         0.012802      0.002823     -0.001100
      0.34077      0.14041      6.02000         0.000800     -0.005316      0.008007
      0.13229      0.86358      0.93678         0.000828     -0.008848     -0.000468
      3.28194     -0.49579      5.90720        -0.009173     -0.001635     -0.002214
     -1.18351      4.76766      2.71305         0.009173      0.001635      0.002214
      1.75766      4.13145      2.60026        -0.000800      0.005316     -0.008007
      4.49147     -1.45236      4.80101         0.010440     -0.004149     -0.001104
      0.27390     -0.94241      7.53407        -0.009402      0.001050     -0.010392
     -2.39304      5.72423      3.81925        -0.010440      0.004149      0.001104
      1.82453      5.21427      1.08618         0.009402     -0.001050      0.010392
      2.95802     -0.77117      2.39142         0.003841     -0.011188     -0.011790
     -0.85958      5.04304      6.22883        -0.003841      0.011188      0.011790
      1.04922      2.13593      4.31013         0.000000     -0.000000      0.000000
     -1.22701      3.04360      0.65278         0.000000     -0.000000      0.000000
 -----------------------------------------------------------------------------------
    total drift:                                0.000000     -0.000000      0.000000
```

The levels, in eV, are:

```
on the mesh  k = 0.0000 0.4000 0.5000  spin 2  highest filled 3.7384  lowest empty 5.5269
on the mesh  k = -0.4000 0.0000 0.2500  spin 1  highest filled 2.9948  lowest empty 4.5902
```

The gap is 4.5902 − 3.7384 = 0.8518 eV.

The table follows the longest of each kind of bond that the unstrained crystal has, which are the contacts within 1.2 times an atom's nearest distance and under 1 Å longer than the sum of the covalent radii, or else under 1.1 times that sum, counting only a cation's distances to anions. Together, the steps are:

| strain (%) | stress (GPa) | energy (meV/atom) | volume (Å³/atom) | space group | gap on the mesh (eV) | cell's moment (μB) | largest atom's moment (μB) | longest Hg–O (Å) | longest Mn–O (Å) | longest Ni–O (Å) |
| --- | --- | --- | --- | --- | --- | --- | --- | --- | --- | --- |
| 0.00 | 0.054 | 0.00 | 12.660 | P-1 | 1.782 | 8.00 | 2.64 | 2.032 | 1.970 | 2.049 |
| 2.43 | 1.233 | 1.29 | 12.756 | P-1 | 1.780 | 8.00 | 2.65 | 2.033 | 1.976 | 2.062 |
| 5.36 | 1.512 | 4.07 | 12.709 | P-1 | 1.742 | 8.00 | 2.64 | 2.038 | 1.979 | 2.073 |
| 8.65 | 4.050 | 10.27 | 12.686 | P-1 | 1.666 | 8.00 | 2.65 | 2.085 | 1.981 | 2.090 |
| 12.10 | 6.405 | 22.19 | 12.640 | P-1 | 1.556 | 8.00 | 2.67 | 2.189 | 1.980 | 2.100 |
| 16.54 | 3.452 | 27.40 | 12.494 | P-1 | 0.852 | 8.00 | 2.65 | 2.687 | 1.999 | 2.093 |

In the relaxed steps the other five stresses stay within 0.150 GPa of the unstrained cell's. The first step's rise in stress over its strain is 48.6 GPa, where the elastic tensor, calculated separately, gives 59.0 for a very small one. The work of a step is the mean of stress times volume at its two ends, times its logarithmic strain, summed over the components. Up to step 4 that comes to 22.2 meV per atom, against a rise in energy of 22.2.

The highest stress is 6.40 GPa, at step 4, so the peak lies at a strain between 8.6 and 16.5%. The curve doesn't bend steadily downwards before it, so the steps set no upper limit, and the strength is at least that. At step 5 the bond that has stretched most in proportion, which need not be the longest, is Hg–O, from 2.03 Å at rest to 2.69. By the last relaxed step a new bond has formed, Hg–O, from 3.53 Å at rest to 2.12, so the structure is rearranging and not only stretching. A contact that was no bond at rest counts as a new one once it comes from beyond 1.25 to within 1.15 times its atom's nearest distance at rest, or from beyond 1.5 to within 1.2, if it is then under 1 Å longer than the sum of the covalent radii.

### The pull along [0 1 0]

In Cartesian axes the pull is along (-0.22, 0.98, -0.01). Each step adds a strain of 3% to the last cell. At step 3 the stress fell when the relaxation started from the guess, so that run is set aside, and from that step on the listings are of runs without one.

Step 1:

```
point 1
DAV:  27    -0.279463261744E+03    0.27684E-06   -0.45674E-06 21120   0.361E-02
   1 F= -.27946326E+03 E0= -.27946326E+03  d E =-.892146E-39  mag=     8.0000
  in kB     -14.35287    -8.24329   -14.49822     9.03283    -3.60932     6.79920
  largest force 230.8 meV/Å
point 2
DAV:  18    -0.279579698263E+03   -0.94941E-06   -0.81136E-06 24284   0.272E-02
   1 F= -.27957970E+03 E0= -.27957970E+03  d E =-.433164E-12  mag=     8.0000
  in kB     -10.17624    -9.20045   -15.05374    10.51257    -5.91195     2.36859
  largest force 71.4 meV/Å
point 3
DAV:  18    -0.279647142941E+03   -0.82272E-06   -0.47353E-06 20352   0.315E-02
   1 F= -.27964714E+03 E0= -.27964714E+03  d E =-.653202E-12  mag=     8.0000
  in kB      -9.46630    -8.11550   -13.81189     8.56128    -4.46069     1.43106
  largest force 52.3 meV/Å
point 4
DAV:  19    -0.279698932716E+03   -0.17447E-06   -0.38793E-06 19272   0.185E-02
   1 F= -.27969893E+03 E0= -.27969893E+03  d E =-.829360E-69  mag=     8.0000
  in kB      -9.64666    -7.77742   -12.78053     6.10870    -2.83223     1.19400
  largest force 34.9 meV/Å
point 5
DAV:  18    -0.279737084346E+03    0.93645E-06   -0.28226E-06 17210   0.448E-02
   1 F= -.27973708E+03 E0= -.27973708E+03  d E =-.450477E-39  mag=     8.0000
  in kB     -10.24284    -7.74512   -12.27767     3.97335    -1.79989     0.92797
  largest force 25.4 meV/Å
point 6
DAV:  18    -0.279762079195E+03   -0.22777E-06   -0.33674E-06 19252   0.222E-02
   1 F= -.27976208E+03 E0= -.27976208E+03  d E =-.119745E-28  mag=     8.0000
  in kB     -10.55880    -7.32043   -11.79665     2.32622    -0.88269     0.72094
  largest force 20.9 meV/Å
point 7
DAV:  18    -0.279778223004E+03   -0.25600E-06   -0.46805E-06 19456   0.249E-02
   1 F= -.27977822E+03 E0= -.27977822E+03  d E =-.315869E-18  mag=     8.0000
  in kB     -10.96657    -7.82882   -11.82354     1.26377    -0.71188     0.42139
  largest force 33.4 meV/Å
point 8
DAV:  20    -0.279789690191E+03   -0.25453E-06   -0.18738E-06 19224   0.150E-02
   1 F= -.27978969E+03 E0= -.27978969E+03  d E =-.647976E-29  mag=     8.0000
  in kB     -11.05760    -6.62279   -11.23688     0.71059    -0.02038     0.79102
  largest force 46.8 meV/Å
point 9
DAV:  20    -0.279798020485E+03    0.64365E-06   -0.33905E-07 14812   0.260E-02
   1 F= -.27979802E+03 E0= -.27979802E+03  d E =-.342746E-14  mag=     8.0000
  in kB     -11.74416    -8.09824   -12.13901     0.14991    -1.07282    -0.08015
  largest force 81.2 meV/Å
point 10
DAV:  19    -0.279806305633E+03    0.22315E-06   -0.51519E-07 15432   0.235E-02
   1 F= -.27980631E+03 E0= -.27980631E+03  d E =-.943362E-17  mag=     8.0000
  in kB     -11.54018    -7.67660   -11.87742     0.03686    -0.94422     0.23233
  largest force 58.0 meV/Å
point 11
DAV:  19    -0.279815621909E+03   -0.43459E-06   -0.14705E-06 18098   0.167E-02
   1 F= -.27981562E+03 E0= -.27981562E+03  d E =-.148626E-19  mag=     8.0000
  in kB     -11.20425    -6.11144   -11.37029     0.16536    -0.17123     0.77478
  largest force 58.2 meV/Å
point 12
DAV:  18    -0.279825151612E+03   -0.66517E-06   -0.13227E-06 17280   0.413E-02
   1 F= -.27982515E+03 E0= -.27982515E+03  d E =-.174754E-20  mag=     8.0000
  in kB     -10.93375    -5.26111   -11.13431     0.27752     0.27415     1.24425
  largest force 89.3 meV/Å
point 13
DAV:  18    -0.279835322220E+03   -0.44642E-06   -0.39822E-06 20098   0.221E-02
   1 F= -.27983532E+03 E0= -.27983532E+03  d E =-.282300E-20  mag=     8.0000
  in kB     -10.85944    -5.18817   -10.96444     0.04332     0.52380     1.08339
  largest force 101.6 meV/Å
point 14
DAV:  18    -0.279844296764E+03    0.17416E-06   -0.83272E-07 16152   0.293E-02
   1 F= -.27984430E+03 E0= -.27984430E+03  d E =-.199981E-15  mag=     8.0000
  in kB     -11.38162    -5.79643   -11.22648    -0.14802    -0.00441     0.98568
  largest force 79.1 meV/Å
point 15
DAV:  18    -0.279848172022E+03   -0.26281E-07   -0.18995E-06 18760   0.264E-02
   1 F= -.27984817E+03 E0= -.27984817E+03  d E =-.269015E-15  mag=     8.0000
  in kB     -11.39773    -6.34162   -11.10221    -0.73775    -0.09456    -0.50173
  largest force 29.0 meV/Å
point 16
DAV:  19    -0.279847927162E+03   -0.27656E-06   -0.25924E-06 18608   0.170E-02
   1 F= -.27984793E+03 E0= -.27984793E+03  d E =-.992229E-14  mag=     8.0000
  in kB     -11.78963    -6.77320   -11.88174    -0.41492    -0.72215    -0.00397
  largest force 28.9 meV/Å
point 17
DAV:  10    -0.279848158315E+03   -0.78982E-06   -0.11876E-06 18568   0.291E-02
   1 F= -.27984816E+03 E0= -.27984816E+03  d E =-.110650E-13  mag=     8.0000
  in kB     -11.52997    -5.84209   -11.35449    -0.43997    -0.44774     0.74420
  largest force 43.6 meV/Å
point 18
DAV:   9    -0.279848298258E+03    0.42332E-06   -0.82145E-07 16400   0.319E-02
   1 F= -.27984830E+03 E0= -.27984830E+03  d E =-.456652E-14  mag=     8.0000
  in kB     -11.86632    -6.54504   -11.86125    -0.57350    -0.35584     0.04043
  largest force 8.8 meV/Å
```

The last point's cell, positions and forces are:

```
  volume of cell :      252.66
      direct lattice vectors                 reciprocal lattice vectors
     5.803126496  0.075684648  0.017116477     0.171677350  0.038286449  0.048895960
    -1.383960898  6.207247814 -0.001201289    -0.002282560  0.160605408  0.063717499
    -1.367752594 -2.791995073  6.988465263    -0.000420873 -0.000066166  0.142984129

 POSITION                                       TOTAL-FORCE (eV/Angst)
 -----------------------------------------------------------------------------------
      1.39973     -0.23908      3.39020        -0.003367     -0.004219      0.002458
      4.43683     -0.29056      3.54081         0.001948     -0.001475     -0.000658
      0.16307      2.82301      5.94516        -0.000554      0.001237      0.000544
     -1.38541      3.78149      3.46357        -0.001948      0.001475      0.000658
      3.07149      2.88670      5.86684         0.002551      0.003507     -0.002039
      1.65169      3.73002      3.61418         0.003367      0.004219     -0.002458
      2.88834      0.66793      1.05922         0.000554     -0.001237     -0.000544
     -0.04065     -1.23198      5.87473         0.000625      0.000446      0.000069
     -0.02008      0.60423      1.13754        -0.002551     -0.003507      0.002039
      3.06271     -1.17412      5.88659        -0.000108     -0.003562     -0.002506
     -0.01129      4.66506      1.11780         0.000108      0.003562      0.002506
      3.09206      4.72292      1.12965        -0.000625     -0.000446     -0.000069
      3.09767      4.41398      4.66622        -0.000528      0.001140     -0.003832
      0.10381     -2.72947      6.97489         0.008647      0.001250     -0.001052
     -0.04626     -0.92305      2.33816         0.000528     -0.001140      0.003832
      2.94761      6.22041      0.02949        -0.008647     -0.001250      0.001052
      1.56001      5.25569      2.29957        -0.002652     -0.002812      0.000637
      1.49140     -1.76475      4.70481         0.002652      0.002812     -0.000637
      1.52571      1.74547      3.50219        -0.000000     -0.000000      0.000000
     -0.69198      3.10362     -0.00060        -0.000000     -0.000000      0.000000
 -----------------------------------------------------------------------------------
    total drift:                               -0.000000      0.000000     -0.000000
```

The levels, in eV, are:

```
on the mesh  k = 0.0000 0.0000 0.0000  spin 2  highest filled 3.3515  lowest empty 5.7764
on the mesh  k = 0.0000 0.4000 0.0000  spin 1  highest filled 2.5705  lowest empty 5.1144
```

The gap is 5.1144 − 3.3515 = 1.7629 eV.

Step 2:

```
point 1
DAV:  23    -0.279666100973E+03   -0.64887E-06   -0.12172E-06 21976   0.260E-02
   1 F= -.27966610E+03 E0= -.27966610E+03  d E =-.469383E-90  mag=     8.0000
  in kB     -33.86377   -89.57613   -40.05617     5.55594     2.45341     0.23539
  largest force 688.6 meV/Å
point 2
DAV:  18    -0.279830638354E+03    0.61200E-06   -0.60873E-06 24960   0.121E-01
   1 F= -.27983064E+03 E0= -.27983064E+03  d E =-.527484E-16  mag=     8.0000
  in kB     -11.76128   -21.16071   -12.67163     1.63268    -1.32975    -1.11988
  largest force 97.2 meV/Å
point 3
DAV:  11    -0.279833160637E+03   -0.48364E-06   -0.34640E-06 24896   0.828E-02
   1 F= -.27983316E+03 E0= -.27983316E+03  d E =-.201943E-15  mag=     8.0000
  in kB     -12.09920   -21.42693   -10.65171     2.60089     0.33808     0.18250
  largest force 13.1 meV/Å
point 4
DAV:  11    -0.279833291720E+03   -0.52179E-06   -0.60042E-07 14658   0.251E-02
   1 F= -.27983329E+03 E0= -.27983329E+03  d E =-.826346E-14  mag=     8.0000
  in kB     -12.19648   -21.49672   -11.64207     2.44655     0.04028     0.20482
  largest force 3.2 meV/Å
```

The last point's cell, positions and forces are:

```
  volume of cell :      254.74
      direct lattice vectors                 reciprocal lattice vectors
     5.798050266 -0.036997536 -0.023227511     0.172940914  0.041388680  0.051182089
    -1.507687766  6.374594207 -0.060473141     0.001272483  0.157802502  0.066284133
    -1.358608078 -2.903589322  6.938650954     0.000590019  0.001513863  0.144869262

 POSITION                                       TOTAL-FORCE (eV/Angst)
 -----------------------------------------------------------------------------------
      1.41387     -0.29666      3.37754         0.001721     -0.000266     -0.000160
      4.45292     -0.44826      3.50716         0.001471      0.000394     -0.000424
      0.02576      2.83673      5.80535        -0.002335     -0.000836      0.002065
     -1.52117      3.88226      3.34779        -0.001471     -0.000394      0.000424
      2.93362      2.84850      5.70763        -0.000896      0.000592     -0.000018
      1.51788      3.73067      3.47741        -0.001721      0.000266      0.000160
      2.90600      0.59728      1.04960         0.002335      0.000836     -0.002065
     -0.01174     -1.35081      5.84004         0.000926     -0.000495      0.001688
     -0.00186      0.58550      1.14732         0.000896     -0.000592      0.000018
      3.07698     -1.35889      5.82327         0.001323      0.000731     -0.000557
     -0.14523      4.79290      1.03168        -0.001323     -0.000731      0.000557
      2.94349      4.78482      1.01491        -0.000926      0.000495     -0.001688
      2.97492      4.39564      4.53268         0.000995      0.001575      0.000140
      0.11234     -2.86569      6.91094         0.000506      0.001503     -0.000709
     -0.04317     -0.96164      2.32227        -0.000995     -0.001575     -0.000140
      2.81941      6.29970     -0.05599        -0.000506     -0.001503      0.000709
      1.43374      5.33384      2.21379        -0.001423      0.001585     -0.001990
      1.49801     -1.89983      4.64116         0.001423     -0.001585      0.001990
      1.46588      1.71700      3.42748         0.000000      0.000000      0.000000
     -0.75384      3.18730     -0.03024         0.000000      0.000000      0.000000
 -----------------------------------------------------------------------------------
    total drift:                                0.000000      0.000000     -0.000000
```

The levels, in eV, are:

```
on the mesh  k = 0.0000 -0.2000 0.2500  spin 2  highest filled 3.2357  lowest empty 5.6929
on the mesh  k = 0.0000 0.4000 0.0000  spin 1  highest filled 2.5281  lowest empty 5.0612
```

The gap is 5.0612 − 3.2357 = 1.8255 eV.

Step 3:

```
point 1
DAV:  26    -0.279578135834E+03   -0.15112E-07   -0.13508E-06 20312   0.504E-02
   1 F= -.27957814E+03 E0= -.27957814E+03  d E =-.132471E-33  mag=     8.0000
  in kB     -33.76142  -102.88026   -39.61292     8.58245     2.73726     0.29311
  largest force 688.2 meV/Å
point 2
DAV:  20    -0.279742357303E+03   -0.19361E-07   -0.72025E-07 15592   0.214E-02
   1 F= -.27974236E+03 E0= -.27974236E+03  d E =-.151128E-29  mag=     8.0000
  in kB     -12.71812   -34.21213   -12.01153     5.19416    -1.01569    -1.13920
  largest force 96.0 meV/Å
point 3
DAV:  11    -0.279744290769E+03   -0.28407E-06   -0.63683E-06 26816   0.694E-02
   1 F= -.27974429E+03 E0= -.27974429E+03  d E =-.199174E-32  mag=     8.0000
  in kB     -12.75058   -36.15695   -10.91138     5.90717     0.54004     0.18940
  largest force 10.6 meV/Å
point 4
DAV:   9    -0.279744373757E+03   -0.84995E-06   -0.88426E-07 14744   0.317E-02
   1 F= -.27974437E+03 E0= -.27974437E+03  d E =-.814168E-31  mag=     8.0000
  in kB     -12.79347   -36.14179   -11.45505     5.75896     0.23637     0.08659
  largest force 2.0 meV/Å
```

The last point's cell, positions and forces are:

```
  volume of cell :      256.77
      direct lattice vectors                 reciprocal lattice vectors
     5.792261149 -0.145272620 -0.062000465     0.174325889  0.044210412  0.053524017
    -1.626125766  6.550507917 -0.114431483     0.004623797  0.155009068  0.068768251
    -1.349686821 -3.014616432  6.885932883     0.001646457  0.002974032  0.146848333

 POSITION                                       TOTAL-FORCE (eV/Angst)
 -----------------------------------------------------------------------------------
      1.42395     -0.34777      3.35845         0.001438      0.000984      0.001009
      4.46454     -0.60438      3.47158        -0.000019      0.000684      0.000188
     -0.10501      2.86709      5.66697        -0.000819     -0.001127      0.000324
     -1.64809      3.99500      3.23792         0.000019     -0.000684     -0.000188
      2.80097      2.82619      5.55362        -0.000465      0.000297     -0.000116
      1.39250      3.73839      3.35105        -0.001438     -0.000984     -0.001009
      2.92146      0.52353      1.04253         0.000819      0.001127     -0.000324
      0.01810     -1.46849      5.80410        -0.000355      0.000307      0.000882
      0.01548      0.56443      1.15588         0.000465     -0.000297      0.000116
      3.09202     -1.53577      5.76100         0.000993      0.000668     -0.000661
     -0.27557      4.92639      0.94850        -0.000993     -0.000668      0.000661
      2.79835      4.85911      0.90540         0.000355     -0.000307     -0.000882
      2.85778      4.39118      4.40532         0.000384     -0.000144      0.000585
      0.12191     -3.00259      6.84428        -0.000393      0.000805      0.000187
     -0.04133     -1.00056      2.30418        -0.000384      0.000144     -0.000585
      2.69454      6.39321     -0.13478         0.000393     -0.000805     -0.000187
      1.30964      5.41161      2.13487        -0.000350      0.000746      0.000318
      1.50681     -2.02099      4.57463         0.000350     -0.000746     -0.000318
      1.40822      1.69531      3.35475        -0.000000      0.000000      0.000000
     -0.81306      3.27525     -0.05722        -0.000000      0.000000      0.000000
 -----------------------------------------------------------------------------------
    total drift:                               -0.000000      0.000000      0.000000
```

The levels, in eV, are:

```
on the mesh  k = 0.0000 0.2000 0.5000  spin 2  highest filled 3.1446  lowest empty 5.5514
on the mesh  k = 0.4000 0.4000 0.5000  spin 1  highest filled 2.6399  lowest empty 4.9966
```

The gap is 4.9966 − 3.1446 = 1.8520 eV.

Step 4:

```
point 1
DAV:  26    -0.279417838596E+03   -0.14657E-06   -0.46362E-06 23104   0.786E-02
   1 F= -.27941784E+03 E0= -.27941784E+03  d E =-.352144E-32  mag=     8.0000
  in kB     -34.05076  -115.47578   -39.05943    11.86201     2.49880     0.06338
  largest force 689.9 meV/Å
point 2
DAV:  18    -0.279579400816E+03   -0.30618E-06   -0.96466E-06 26480   0.147E-01
   1 F= -.27957940E+03 E0= -.27957940E+03  d E =-.448049E-39  mag=     8.0000
  in kB     -15.19793   -46.68968   -10.41495     8.75080    -0.56749    -2.49878
  largest force 191.7 meV/Å
point 3
DAV:  11    -0.279583588863E+03   -0.15637E-06   -0.33929E-06 22832   0.458E-02
   1 F= -.27958359E+03 E0= -.27958359E+03  d E =-.103964E-25  mag=     8.0000
  in kB     -13.40352   -50.52557   -11.18412     8.99216     0.40250     0.16290
  largest force 30.6 meV/Å
point 4
DAV:   9    -0.279583681249E+03   -0.68083E-06   -0.19485E-06 19664   0.424E-02
   1 F= -.27958368E+03 E0= -.27958368E+03  d E =-.405152E-15  mag=     8.0000
  in kB     -13.46043   -49.97440   -11.24126     9.01287     0.48775     0.10528
  largest force 6.2 meV/Å
```

The last point's cell, positions and forces are:

```
  volume of cell :      258.54
      direct lattice vectors                 reciprocal lattice vectors
     5.784272217 -0.265443523 -0.108929617     0.176109350  0.047278795  0.056133224
    -1.757319875  6.731253623 -0.156148162     0.008330707  0.152383469  0.071035505
    -1.343172810 -3.113390976  6.836284112     0.002996416  0.004233946  0.148795254

 POSITION                                       TOTAL-FORCE (eV/Angst)
 -----------------------------------------------------------------------------------
      1.43097     -0.39855      3.33674         0.001890      0.002221     -0.000395
      4.47608     -0.76386      3.42888        -0.000839     -0.000880     -0.000106
     -0.25391      2.90416      5.54268        -0.000178      0.000554      0.002713
     -1.79230      4.11628      3.14233         0.000839      0.000880      0.000106
      2.64873      2.80934      5.40851        -0.000770      0.003623      0.001542
      1.25281      3.75097      3.23447        -0.001890     -0.002221      0.000395
      2.93769      0.44826      1.02852         0.000178     -0.000554     -0.002713
      0.05218     -1.58116      5.76619         0.000540     -0.005104      0.002010
      0.03505      0.54308      1.16269         0.000770     -0.003623     -0.001542
      3.10708     -1.70929      5.69468         0.002741     -0.004379     -0.001729
     -0.42330      5.06171      0.87653        -0.002741      0.004379      0.001729
      2.63160      4.93358      0.80502        -0.000540      0.005104     -0.002010
      2.72484      4.39106      4.28505        -0.000528      0.000287      0.003084
      0.12956     -3.13147      6.77873        -0.000618      0.000572     -0.000523
     -0.04106     -1.03864      2.28616         0.000528     -0.000287     -0.003084
      2.55422      6.48389     -0.20753         0.000618     -0.000572      0.000523
      1.16852      5.50048      2.06535        -0.001156      0.005373     -0.002963
      1.51526     -2.14806      4.50585         0.001156     -0.005373      0.002963
      1.34189      1.67621      3.28560        -0.000000     -0.000000      0.000000
     -0.87866      3.36563     -0.07807        -0.000000     -0.000000      0.000000
 -----------------------------------------------------------------------------------
    total drift:                                0.000000     -0.000000      0.000000
```

The levels, in eV, are:

```
on the mesh  k = 0.0000 0.4000 0.5000  spin 2  highest filled 3.0824  lowest empty 5.5100
on the mesh  k = 0.4000 0.4000 0.5000  spin 1  highest filled 2.6287  lowest empty 4.9046
```

The gap is 4.9046 − 3.0824 = 1.8222 eV.

Step 5:

```
point 1
DAV:  26    -0.279189950917E+03   -0.69688E-06   -0.57579E-06 23896   0.819E-02
   1 F= -.27918995E+03 E0= -.27918995E+03  d E =-.157440E-16  mag=     8.0000
  in kB     -34.21390  -126.51582   -38.22187    15.06913     1.96481    -0.09139
  largest force 695.6 meV/Å
point 2
DAV:  20    -0.279353522738E+03   -0.10281E-06   -0.11248E-06 17056   0.190E-02
   1 F= -.27935352E+03 E0= -.27935352E+03  d E =-.154678E-18  mag=     8.0000
  in kB     -14.25280   -62.58955   -12.51031    11.09320    -1.07934    -1.72702
  largest force 94.2 meV/Å
point 3
DAV:  17    -0.279356976175E+03   -0.45158E-06   -0.64500E-06 19480   0.256E-02
   1 F= -.27935698E+03 E0= -.27935698E+03  d E =-.106293E-25  mag=     8.0000
  in kB     -14.04396   -62.02282   -10.61788    11.70367     0.91936     0.04806
  largest force 12.2 meV/Å
point 4
DAV:  12    -0.279357189841E+03   -0.51511E-06   -0.11945E-06 16040   0.287E-02
   1 F= -.27935719E+03 E0= -.27935719E+03  d E =-.100758E-24  mag=     8.0000
  in kB     -14.07420   -62.00094   -11.09290    11.64337     0.51628    -0.02621
  largest force 5.1 meV/Å
```

The last point's cell, positions and forces are:

```
  volume of cell :      260.08
      direct lattice vectors                 reciprocal lattice vectors
     5.774277296 -0.385837804 -0.159981836     0.178177044  0.050282445  0.059024140
    -1.887608083  6.919810454 -0.196810375     0.012048844  0.149886737  0.073392054
    -1.341119279 -3.216022361  6.788174028     0.004548562  0.005530728  0.150833951

 POSITION                                       TOTAL-FORCE (eV/Angst)
 -----------------------------------------------------------------------------------
      1.43505     -0.45477      3.31421        -0.001062      0.003757      0.000082
      4.48578     -0.92476      3.38268         0.001174     -0.002638     -0.000632
     -0.40690      2.94242      5.42105        -0.000979      0.001476      0.003228
     -1.94023      4.24271      3.04870        -0.001174      0.002638      0.000632
      2.48971      2.79896      5.26177         0.001146      0.003751     -0.000587
      1.11050      3.77272      3.11717         0.001062     -0.003757     -0.000082
      2.95245      0.37553      1.01033         0.000979     -0.001476     -0.003228
      0.08481     -1.70143      5.72856         0.000411     -0.004105     -0.000762
      0.05584      0.51899      1.16962        -0.001146     -0.003751      0.000587
      3.11876     -1.88377      5.62870        -0.001765     -0.003968      0.002614
     -0.57321      5.20172      0.80268         0.001765      0.003968     -0.002614
      2.46074      5.01938      0.70283        -0.000411      0.004105      0.000762
      2.58635      4.39871      4.16229         0.001299     -0.003331     -0.000257
      0.13227     -3.26643      6.71385        -0.000047     -0.001450     -0.000425
     -0.04080     -1.08076      2.26909        -0.001299      0.003331      0.000257
      2.41328      6.58438     -0.28247         0.000047      0.001450      0.000425
      1.02640      5.60756      1.99191        -0.000395     -0.002325      0.001245
      1.51915     -2.28961      4.43947         0.000395      0.002325     -0.001245
      1.27277      1.65898      3.21569         0.000000      0.000000     -0.000000
     -0.94380      3.45991     -0.09841         0.000000      0.000000     -0.000000
 -----------------------------------------------------------------------------------
    total drift:                               -0.000000     -0.000000      0.000000
```

The levels, in eV, are:

```
on the mesh  k = 0.0000 0.4000 0.5000  spin 2  highest filled 3.0445  lowest empty 5.4443
on the mesh  k = 0.4000 0.4000 0.5000  spin 1  highest filled 2.6115  lowest empty 4.8068
```

The gap is 4.8068 − 3.0445 = 1.7623 eV.

Step 6:

```
point 1
DAV:  27    -0.278904842452E+03   -0.15695E-06   -0.46067E-06 22288   0.424E-02
   1 F= -.27890484E+03 E0= -.27890484E+03  d E =-.959947E-28  mag=     8.0000
  in kB     -34.58901  -136.05001   -37.75374    17.64832     1.31123    -0.36880
  largest force 694.8 meV/Å
point 2
DAV:  20    -0.279071644590E+03    0.55661E-07   -0.71099E-07 15984   0.175E-02
   1 F= -.27907164E+03 E0= -.27907164E+03  d E =-.770924E-20  mag=     8.0000
  in kB     -15.33629   -74.22573   -13.78285    13.34075    -1.32570    -2.01601
  largest force 86.3 meV/Å
point 3
DAV:  17    -0.279077861785E+03   -0.88052E-06   -0.24800E-06 17132   0.486E-02
   1 F= -.27907786E+03 E0= -.27907786E+03  d E =-.152694E-27  mag=     8.0000
  in kB     -14.31711   -69.69244   -10.47640    13.64422     1.11320     0.03676
  largest force 16.4 meV/Å
point 4
DAV:  12    -0.279078154184E+03   -0.21544E-07   -0.74958E-07 15248   0.201E-02
   1 F= -.27907815E+03 E0= -.27907815E+03  d E =-.459872E-26  mag=     8.0000
  in kB     -14.46056   -70.18326   -11.33381    13.48183     0.60097    -0.03527
  largest force 4.9 meV/Å
```

The last point's cell, positions and forces are:

```
  volume of cell :      260.82
      direct lattice vectors                 reciprocal lattice vectors
     5.762500934 -0.493861877 -0.210806762     0.180357765  0.052939351  0.062460330
    -2.001708628  7.119140809 -0.253905160     0.015441103  0.147534837  0.076456465
    -1.347787967 -3.345021588  6.726946525     0.006234807  0.007227622  0.153499028

 POSITION                                       TOTAL-FORCE (eV/Angst)
 -----------------------------------------------------------------------------------
      1.43564     -0.52799      3.28859         0.001150      0.001609      0.000063
      4.49003     -1.08785      3.33439         0.000493     -0.001588      0.000266
     -0.54889      2.97580      5.26785        -0.000799      0.000105      0.002067
     -2.07703      4.36811      2.92784        -0.000493      0.001588     -0.000266
      2.33585      2.78977      5.08396        -0.001080      0.000858      0.000537
      0.97737      3.80824      2.97365        -0.001150     -0.001609     -0.000063
      2.96189      0.30446      0.99438         0.000799     -0.000105     -0.002067
      0.10831     -1.84622      5.68315         0.000122     -0.003191      0.001312
      0.07715      0.49049      1.17828         0.001080     -0.000858     -0.000537
      3.12206     -2.06931      5.55679         0.002083     -0.004132      0.000032
     -0.70905      5.34957      0.70545        -0.002083      0.004132     -0.000032
      2.30470      5.12648      0.57909        -0.000122      0.003191     -0.001312
      2.45437      4.41207      4.01286         0.000705     -0.003057      0.001278
      0.12675     -3.42790      6.63496        -0.000034      0.001380      0.000085
     -0.04137     -1.13181      2.24937        -0.000705      0.003057     -0.001278
      2.28625      6.70816     -0.37272         0.000034     -0.001380     -0.000085
      2.89888     -1.39689      2.15307        -0.001284      0.004713     -0.000472
     -0.48587      4.67715      4.10916         0.001284     -0.004713      0.000472
      1.20650      1.64013      3.13112         0.000000      0.000000      0.000000
     -1.00085      3.55957     -0.12695         0.000000      0.000000      0.000000
 -----------------------------------------------------------------------------------
    total drift:                                0.000000      0.000000     -0.000000
```

The levels, in eV, are:

```
on the mesh  k = 0.0000 0.4000 0.5000  spin 2  highest filled 3.0507  lowest empty 5.3908
on the mesh  k = 0.4000 0.4000 0.5000  spin 1  highest filled 2.6367  lowest empty 4.7237
```

The gap is 4.7237 − 3.0507 = 1.6730 eV.

Step 7:

```
point 1
DAV:  26    -0.278589033361E+03   -0.96839E-06   -0.52560E-06 26144   0.921E-02
   1 F= -.27858903E+03 E0= -.27858903E+03  d E =-.271542-106  mag=     8.0000
  in kB     -34.81326  -142.09048   -37.89665    19.26393     0.76658    -0.60755
  largest force 693.5 meV/Å
point 2
DAV:  19    -0.278763132441E+03   -0.14054E-06   -0.22658E-06 17560   0.342E-02
   1 F= -.27876313E+03 E0= -.27876313E+03  d E =-.160631E-17  mag=     8.0000
  in kB     -16.14290   -82.36714   -16.16996    14.46983    -2.08969    -3.12071
  largest force 74.8 meV/Å
point 3
DAV:  18    -0.278787855672E+03   -0.13354E-06   -0.72951E-06 23632   0.473E-02
   1 F= -.27878786E+03 E0= -.27878786E+03  d E =-.388232E-15  mag=     8.0000
  in kB     -13.55441   -65.58376   -10.02679    13.06763     0.64300    -0.47096
  largest force 48.5 meV/Å
point 4
DAV:  15    -0.278789980884E+03    0.58571E-07   -0.10645E-06 17504   0.542E-02
   1 F= -.27878998E+03 E0= -.27878998E+03  d E =-.126890E-19  mag=     8.0000
  in kB     -13.91634   -62.03614   -11.58701    11.81538     0.59326     0.09783
  largest force 16.7 meV/Å
point 5
DAV:  10    -0.278790512234E+03    0.62883E-06   -0.77369E-06 30890   0.588E-02
   1 F= -.27879051E+03 E0= -.27879051E+03  d E =-.228051E-18  mag=     8.0000
  in kB     -14.03603   -60.90431   -11.84774    11.42119     0.56222     0.25466
  largest force 9.5 meV/Å
point 6
DAV:  17    -0.278793705306E+03    0.58237E-06   -0.52292E-06 24192   0.877E-02
   1 F= -.27879371E+03 E0= -.27879371E+03  d E =-.142251E-18  mag=     8.0000
  in kB     -11.77982   -54.30803   -10.75272    10.02855     0.83266     0.54447
  largest force 44.6 meV/Å
point 7
DAV:  20    -0.278796920727E+03    0.50409E-06   -0.49561E-07 15016   0.281E-02
   1 F= -.27879692E+03 E0= -.27879692E+03  d E =-.285482E-18  mag=     8.0000
  in kB     -10.84107   -49.42577    -9.86336     8.56226     1.29101     1.02877
  largest force 96.5 meV/Å
point 8
DAV:  16    -0.278799807246E+03   -0.43497E-06   -0.97023E-06 25008   0.613E-02
   1 F= -.27879981E+03 E0= -.27879981E+03  d E =-.457794E-18  mag=     8.0000
  in kB     -10.93331   -48.45120    -9.81248     8.03333     1.61339     0.73831
  largest force 98.5 meV/Å
point 9
DAV:  17    -0.278804377563E+03    0.72733E-06   -0.10352E-06 16946   0.426E-02
   1 F= -.27880438E+03 E0= -.27880438E+03  d E =-.159883E-16  mag=     8.0000
  in kB     -12.96338   -53.64035   -11.30072     9.18212     0.79675    -0.57849
  largest force 63.9 meV/Å
point 10
DAV:  13    -0.278804888458E+03   -0.59431E-06   -0.10553E-06 16712   0.292E-02
   1 F= -.27880489E+03 E0= -.27880489E+03  d E =-.285664E-14  mag=     8.0000
  in kB     -14.15680   -56.70015   -12.42972     9.49988     0.92282    -0.19262
  largest force 27.4 meV/Å
point 11
DAV:  12    -0.278805379924E+03    0.16458E-07   -0.32548E-06 22032   0.342E-02
   1 F= -.27880538E+03 E0= -.27880538E+03  d E =-.235064E-14  mag=     8.0000
  in kB     -13.80179   -56.13702   -11.50760     9.13367     1.40848     0.14694
  largest force 18.4 meV/Å
```

The last point's cell, positions and forces are:

```
  volume of cell :      255.32
      direct lattice vectors                 reciprocal lattice vectors
     5.777248186 -0.346211671 -0.143665590     0.177723796  0.048990369  0.068168295
    -1.809705047  7.381673543 -0.586830898     0.010908148  0.145199768  0.088742350
    -1.417152280 -3.836954649  6.452200464     0.004949324  0.014296819  0.164574891

 POSITION                                       TOTAL-FORCE (eV/Angst)
 -----------------------------------------------------------------------------------
      1.40502     -0.75456      3.27108         0.000513      0.001259     -0.002029
      4.44967     -1.21556      3.34968        -0.000284      0.005701      0.001317
     -0.35326      2.89087      4.65621        -0.003271      0.000305     -0.001596
     -1.89928      4.41406      2.37202         0.000284     -0.005701     -0.001317
      2.46732      2.76834      4.50321        -0.006552     -0.003872      0.001268
      1.14537      3.95307      2.45063        -0.000513     -0.001259      0.002029
      2.90365      0.30763      1.06549         0.003271     -0.000305      0.001596
      0.01538     -2.28259      5.52896         0.002314      0.006092     -0.000750
      0.08307      0.43017      1.21849         0.006552      0.003872     -0.001268
      3.06165     -2.37232      5.44061         0.009811      0.014936     -0.004419
     -0.51126      5.57082      0.28109        -0.009811     -0.014936      0.004419
      2.53501      5.48110      0.19274        -0.002314     -0.006092      0.000750
      2.58468      4.46330      3.52325        -0.000055      0.005084     -0.003708
     -1.74934      3.46437      5.76858         0.001894     -0.003192      0.001714
     -0.03429     -1.26479      2.19845         0.000055     -0.005084      0.003708
      4.29973     -0.26586     -0.04688        -0.001894      0.003192     -0.001714
      2.88441     -1.50002      2.10818         0.000924      0.007288     -0.002340
     -0.33402      4.69853      3.61352        -0.000924     -0.007288      0.002340
      1.27520      1.59925      2.86085        -0.000000      0.000000     -0.000000
     -0.90485      3.69084     -0.29342        -0.000000      0.000000     -0.000000
 -----------------------------------------------------------------------------------
    total drift:                                0.000000     -0.000000      0.000000
```

The levels, in eV, are:

```
on the mesh  k = 0.0000 0.2000 0.5000  spin 2  highest filled 3.3742  lowest empty 5.4080
on the mesh  k = -0.4000 -0.2000 0.2500  spin 1  highest filled 2.9775  lowest empty 4.5946
```

The gap is 4.5946 − 3.3742 = 1.2204 eV.

The table follows the longest of each kind of bond that the unstrained crystal has, which are the contacts within 1.2 times an atom's nearest distance and under 1 Å longer than the sum of the covalent radii, or else under 1.1 times that sum, counting only a cation's distances to anions. Together, the steps are:

| strain (%) | stress (GPa) | energy (meV/atom) | volume (Å³/atom) | space group | gap on the mesh (eV) | cell's moment (μB) | largest atom's moment (μB) | longest Hg–O (Å) | longest Mn–O (Å) | longest Ni–O (Å) |
| --- | --- | --- | --- | --- | --- | --- | --- | --- | --- | --- |
| 0.00 | 0.038 | 0.00 | 12.660 | P-1 | 1.782 | 8.00 | 2.64 | 2.032 | 1.970 | 2.049 |
| -0.90 | -0.452 | 0.17 | 12.633 | P-1 | 1.763 | 8.00 | 2.64 | 2.038 | 1.971 | 2.053 |
| 2.07 | 1.112 | 0.92 | 12.737 | P-1 | 1.825 | 8.00 | 2.64 | 2.019 | 1.972 | 2.046 |
| 5.15 | 2.660 | 5.36 | 12.838 | P-1 | 1.852 | 8.00 | 2.64 | 2.043 | 1.978 | 2.070 |
| 8.35 | 4.126 | 13.40 | 12.927 | P-1 | 1.822 | 8.00 | 2.63 | 2.077 | 1.984 | 2.106 |
| 11.66 | 5.393 | 24.72 | 13.004 | P-1 | 1.762 | 8.00 | 2.63 | 2.122 | 1.990 | 2.154 |
| 15.08 | 6.256 | 38.67 | 13.041 | P-1 | 1.673 | 8.00 | 2.63 | 2.186 | 1.996 | 2.196 |
| 18.47 | 4.708 | 52.31 | 12.766 | P-1 | 1.220 | 8.00 | 2.61 | 2.393 | 1.989 | 2.142 |

In the relaxed steps the other five stresses stay within 0.118 GPa of the unstrained cell's. The first step's rise in stress over its strain is 54.5 GPa, where the elastic tensor, calculated separately, gives 53.0 for a very small one. The work of a step is the mean of stress times volume at its two ends, times its logarithmic strain, summed over the components. Up to step 6 that comes to 38.7 meV per atom, against a rise in energy of 38.7.

The highest stress is 6.26 GPa, at step 6, so the peak lies at a strain between 11.7 and 18.5%. If the curve bends downwards, no step rises by more than the one before it, so the peak is at most 2 × 6.256 − 5.393 = 7.12 GPa. The strength is then 6.26 to 7.12 GPa. At step 7 the bond that has stretched most in proportion, which need not be the longest, is Hg–O, from 2.00 Å at rest to 2.39. By the last relaxed step a new bond has formed, Hg–O, from 3.01 Å at rest to 2.34, so the structure is rearranging and not only stretching. A contact that was no bond at rest counts as a new one once it comes from beyond 1.25 to within 1.15 times its atom's nearest distance at rest, or from beyond 1.5 to within 1.2, if it is then under 1 Å longer than the sum of the covalent radii.

### The pull along [1 0 0]

In Cartesian axes the pull is along (1.00, 0.01, 0.00). Each step adds a strain of 3% to the last cell.

Step 1:

```
point 1
DAV:  26    -0.279701134788E+03   -0.27209E-06   -0.67695E-07 19288   0.269E-02
   1 F= -.27970113E+03 E0= -.27970113E+03  d E =-.651998E-19  mag=     8.0000
  in kB     -71.09329    -9.01952    -6.99861    -0.15241     1.73739     0.26930
  largest force 55.4 meV/Å
point 2
DAV:  12    -0.279702176184E+03   -0.60356E-06   -0.11764E-06 16688   0.245E-02
   1 F= -.27970218E+03 E0= -.27970218E+03  d E =-.435121E-45  mag=     8.0000
  in kB     -72.89319   -11.20013   -11.44299    -0.29460    -0.11579     0.01392
  largest force 6.0 meV/Å
```

The last point's cell, positions and forces are:

```
  volume of cell :      257.69
      direct lattice vectors                 reciprocal lattice vectors
     5.975419454  0.037115434  0.014406346     0.166991828  0.038608840  0.050033567
    -1.429567937  6.231537684 -0.037300514    -0.001153885  0.160597522  0.064853550
    -1.425346294 -2.805611237  6.922204416    -0.000353758  0.000785033  0.144707987

 POSITION                                       TOTAL-FORCE (eV/Angst)
 -----------------------------------------------------------------------------------
      1.43120     -0.26071      3.35126        -0.000298     -0.002339      0.001198
      4.57680     -0.33682      3.50116         0.000350     -0.000401     -0.003436
      0.14329      2.82913      5.85135        -0.001685     -0.000717      0.005757
     -1.45630      3.79986      3.39815        -0.000350      0.000401      0.003436
      3.13705      2.86648      5.77611         0.002321      0.002378      0.002811
      1.68930      3.72375      3.54805         0.000298      0.002339     -0.001198
      2.97722      0.63391      1.04796         0.001685      0.000717     -0.005757
     -0.05306     -1.26363      5.81142         0.000727     -0.002571     -0.001516
     -0.01654      0.59656      1.12320        -0.002321     -0.002378     -0.002811
      3.15501     -1.21750      5.81719        -0.004018     -0.001807      0.000420
     -0.03450      4.68054      1.08212         0.004018      0.001807     -0.000420
      3.17356      4.72667      1.08789        -0.000727      0.002571      0.001516
      3.17843      4.38796      4.58178        -0.001372     -0.004169     -0.001468
      0.09187     -2.75638      6.90755        -0.000875     -0.002112      0.000248
     -0.05793     -0.92492      2.31753         0.001372      0.004169      0.001468
      3.02864      6.21942     -0.00824         0.000875      0.002112     -0.000248
      1.59928      5.25516      2.24382        -0.002154     -0.002740     -0.000537
      1.52122     -1.79212      4.65549         0.002154      0.002740      0.000537
      1.56025      1.73152      3.44966         0.000000     -0.000000     -0.000000
     -0.71478      3.11577     -0.01865         0.000000     -0.000000     -0.000000
 -----------------------------------------------------------------------------------
    total drift:                               -0.000000      0.000000     -0.000000
```

The levels, in eV, are:

```
on the mesh  k = 0.4000 0.0000 0.2500  spin 2  highest filled 3.0643  lowest empty 5.7252
on the mesh  k = -0.4000 0.0000 0.2500  spin 1  highest filled 2.4301  lowest empty 4.8270
```

The gap is 4.8270 − 3.0643 = 1.7627 eV.

Step 2:

```
point 1
DAV:  27    -0.279270026792E+03   -0.65139E-06   -0.31591E-06 22040   0.389E-02
   1 F= -.27927003E+03 E0= -.27927003E+03  d E =-.385331E-61  mag=     8.0000
  in kB    -126.39586    -8.69070    -7.53871    -0.56401     1.52533     0.12528
  largest force 62.1 meV/Å
point 2
DAV:  12    -0.279271132193E+03   -0.53056E-06   -0.13363E-06 17072   0.254E-02
   1 F= -.27927113E+03 E0= -.27927113E+03  d E =-.196851E-30  mag=     8.0000
  in kB    -127.55618   -11.08422   -11.31265    -0.59897    -0.18718    -0.13513
  largest force 6.4 meV/Å
```

The last point's cell, positions and forces are:

```
  volume of cell :      262.48
      direct lattice vectors                 reciprocal lattice vectors
     6.154746316  0.031101914  0.010848357     0.162191168  0.038868517  0.050295320
    -1.478269327  6.196054121 -0.021258522    -0.000929793  0.161393539  0.064801565
    -1.469515516 -2.770993914  6.880299445    -0.000258604  0.000437383  0.145463431

 POSITION                                       TOTAL-FORCE (eV/Angst)
 -----------------------------------------------------------------------------------
      1.46536     -0.26139      3.31578         0.001152     -0.002847     -0.001754
      4.72869     -0.32755      3.46449        -0.000896      0.000637     -0.006350
      0.14046      2.83320      5.83693        -0.000349     -0.003485      0.003575
     -1.52173      3.78372      3.40540         0.000896     -0.000637      0.006350
      3.22390      2.86008      5.76191         0.001431      0.002936      0.003301
      1.74161      3.71755      3.55411        -0.001152      0.002847      0.001754
      3.06651      0.62297      1.03296         0.000349      0.003485     -0.003575
     -0.05825     -1.24682      5.76328        -0.000414     -0.001583     -0.003108
     -0.01694      0.59608      1.10798        -0.001431     -0.002936     -0.003301
      3.26132     -1.19302      5.76675        -0.005268      0.000950     -0.000288
     -0.05436      4.64919      1.10314         0.005268     -0.000950      0.000288
      3.26521      4.70298      1.10661         0.000414      0.001583      0.003108
      3.27401      4.36904      4.56766        -0.002920     -0.001074     -0.000080
      0.09417     -2.72699      6.86655         0.000209     -0.001652     -0.002052
     -0.06705     -0.91288      2.30223         0.002920      0.001074      0.000080
      3.11279      6.18316      0.00333        -0.000209      0.001652      0.002052
      1.64585      5.22967      2.24457        -0.001174     -0.001960     -0.001982
      1.56111     -1.77351      4.62532         0.001174      0.001960      0.001982
      1.60348      1.72808      3.43494        -0.000000      0.000000     -0.000000
     -0.73913      3.09803     -0.01063        -0.000000      0.000000     -0.000000
 -----------------------------------------------------------------------------------
    total drift:                               -0.000000     -0.000000      0.000000
```

The levels, in eV, are:

```
on the mesh  k = 0.4000 0.0000 0.2500  spin 2  highest filled 2.8748  lowest empty 5.5875
on the mesh  k = -0.4000 -0.2000 0.2500  spin 1  highest filled 2.2896  lowest empty 4.4696
```

The gap is 4.4696 − 2.8748 = 1.5948 eV.

Step 3:

```
point 1
DAV:  28    -0.278581021957E+03    0.16084E-06   -0.74477E-06 24616   0.326E-02
   1 F= -.27858102E+03 E0= -.27858102E+03  d E =-.225254E-37  mag=     8.0000
  in kB    -172.65766    -8.48542    -8.46648    -0.36095     1.16498     0.16756
  largest force 81.4 meV/Å
point 2
DAV:  15    -0.278583908322E+03   -0.84084E-06   -0.17060E-06 18408   0.560E-02
   1 F= -.27858391E+03 E0= -.27858391E+03  d E =-.433907E-23  mag=     8.0000
  in kB    -173.26574   -10.66357   -11.11210    -1.11414    -0.35450    -0.39784
  largest force 12.4 meV/Å
point 3
DAV:   9    -0.278583746438E+03   -0.26396E-06   -0.11595E-06 17192   0.350E-02
   1 F= -.27858375E+03 E0= -.27858375E+03  d E =-.491410E-19  mag=     8.0000
  in kB    -173.29829   -10.79565   -11.12458    -1.12675    -0.14021    -0.43820
  largest force 4.5 meV/Å
```

The last point's cell, positions and forces are:

```
  volume of cell :      267.53
      direct lattice vectors                 reciprocal lattice vectors
     6.339348215  0.029409083  0.010150175     0.157483574  0.038970759  0.050313657
    -1.524130840  6.152057704  0.005469902    -0.000855814  0.162278030  0.064319418
    -1.513721361 -2.721356218  6.845846474    -0.000232813 -0.000187443  0.145947983

 POSITION                                       TOTAL-FORCE (eV/Angst)
 -----------------------------------------------------------------------------------
      1.49929     -0.25507      3.28334        -0.002598     -0.001939      0.003177
      4.88796     -0.30530      3.43303        -0.002686     -0.001118      0.002611
      0.14399      2.84429      5.84190         0.001694      0.001201     -0.001929
     -1.58647      3.76541      3.42843         0.002686      0.001118     -0.002611
      3.32017      2.86232      5.76630         0.000233     -0.000386      0.001529
      1.80220      3.71518      3.57813         0.002598      0.001939     -0.003177
      3.15751      0.61582      1.01957        -0.001694     -0.001201      0.001929
     -0.06375     -1.21587      5.72133        -0.001815     -0.000114      0.001125
     -0.01867      0.59779      1.09516        -0.000233      0.000386     -0.001529
      3.37326     -1.15030      5.72648        -0.000238     -0.001007      0.000989
     -0.07177      4.61041      1.13499         0.000238      0.001007     -0.000989
      3.36525      4.67598      1.14013         0.001815      0.000114     -0.001125
      3.37881      4.35733      4.57309        -0.000931      0.000047      0.002287
      0.09532     -2.68192      6.83488        -0.001483      0.000461      0.000905
     -0.07732     -0.89722      2.28838         0.000931     -0.000047     -0.002287
      3.20617      6.14203      0.02659         0.001483     -0.000461     -0.000905
      1.70259      5.20442      2.26121        -0.000093     -0.002495     -0.000168
      1.59890     -1.74431      4.60026         0.000093      0.002495      0.000168
      1.65075      1.73006      3.43073         0.000000      0.000000     -0.000000
     -0.76207      3.07603      0.00273         0.000000     -0.000000     -0.000000
 -----------------------------------------------------------------------------------
    total drift:                                0.000000      0.000000     -0.000000
```

The levels, in eV, are:

```
on the mesh  k = 0.4000 0.0000 0.2500  spin 2  highest filled 2.6774  lowest empty 5.4443
on the mesh  k = -0.4000 -0.2000 0.2500  spin 1  highest filled 2.2276  lowest empty 4.0773
```

The gap is 4.0773 − 2.6774 = 1.3999 eV.

Step 4:

```
point 1
DAV:  27    -0.277176446493E+03   -0.61763E-06   -0.41923E-06 24704   0.840E-02
   1 F= -.27717645E+03 E0= -.27717645E+03  d E =-.439370E-28  mag=     8.0000
  in kB    -203.26428    -3.41113   -16.60354     7.52238    -3.11914     5.22821
  largest force 254.8 meV/Å
point 2
DAV:  23    -0.277307096532E+03   -0.99380E-06   -0.33440E-06 18104   0.242E-02
   1 F= -.27730710E+03 E0= -.27730710E+03  d E =-.570479E-26  mag=     8.0000
  in kB    -203.47271    -2.37634   -14.41315     7.05883    -8.23108     0.68192
  largest force 80.4 meV/Å
point 3
DAV:  19    -0.277390935932E+03   -0.62669E-06   -0.29719E-06 19232   0.281E-02
   1 F= -.27739094E+03 E0= -.27739094E+03  d E =-.230355E-26  mag=     8.0000
  in kB    -202.05847    -1.99323   -14.09587     5.25347    -8.35433    -0.27545
  largest force 63.0 meV/Å
point 4
DAV:  19    -0.277465548551E+03   -0.61956E-06   -0.27773E-06 19296   0.256E-02
   1 F= -.27746555E+03 E0= -.27746555E+03  d E =-.167897E-21  mag=     8.0000
  in kB    -200.59135    -2.60624   -13.92199     3.77520    -7.81463    -0.39983
  largest force 55.2 meV/Å
point 5
DAV:  19    -0.277543629948E+03   -0.90205E-06   -0.30129E-06 19354   0.293E-02
   1 F= -.27754363E+03 E0= -.27754363E+03  d E =-.164974E-14  mag=     8.0000
  in kB    -199.26799    -2.94266   -13.58959     2.46817    -7.36063    -0.30681
  largest force 54.1 meV/Å
point 6
DAV:  19    -0.277613778700E+03   -0.25496E-06   -0.10723E-06 16624   0.506E-02
   1 F= -.27761378E+03 E0= -.27761378E+03  d E =-.193532-101  mag=     8.0000
  in kB    -198.30718    -3.49862   -13.56273     1.38221    -6.74496    -0.38497
  largest force 53.5 meV/Å
point 7
DAV:  19    -0.277677327059E+03   -0.41961E-06   -0.14385E-06 16656   0.254E-02
   1 F= -.27767733E+03 E0= -.27767733E+03  d E =-.180494E-85  mag=     8.0000
  in kB    -197.06747    -4.04302   -13.32842     0.38138    -6.48794    -0.49858
  largest force 60.2 meV/Å
point 8
DAV:  18    -0.277735338691E+03   -0.63504E-06   -0.40677E-06 20872   0.271E-02
   1 F= -.27773534E+03 E0= -.27773534E+03  d E =-.565603E-84  mag=     8.0000
  in kB    -196.45990    -4.44298   -13.37131    -0.49308    -5.92867    -0.46048
  largest force 51.6 meV/Å
point 9
DAV:  19    -0.277798002656E+03   -0.15741E-06   -0.77673E-07 15648   0.298E-02
   1 F= -.27779800E+03 E0= -.27779800E+03  d E =-.120644E-94  mag=     8.0000
  in kB    -195.23663    -5.37420   -13.03831    -1.58356    -5.75676    -0.66803
  largest force 70.9 meV/Å
point 10
DAV:  18    -0.277853965115E+03   -0.38803E-06   -0.52169E-06 23056   0.419E-02
   1 F= -.27785397E+03 E0= -.27785397E+03  d E =-.467492-108  mag=     8.0000
  in kB    -195.21212    -5.96029   -13.19452    -2.64641    -4.98860    -0.74549
  largest force 55.4 meV/Å
point 11
DAV:  17    -0.277912096624E+03    0.18124E-06   -0.66384E-06 25896   0.107E-01
   1 F= -.27791210E+03 E0= -.27791210E+03  d E =-.527858E-15  mag=     8.0000
  in kB    -194.11505    -6.77451   -12.92701    -4.15832    -4.74853    -1.07211
  largest force 79.1 meV/Å
point 12
DAV:  18    -0.277960740922E+03    0.44468E-06   -0.25847E-06 18964   0.462E-02
   1 F= -.27796074E+03 E0= -.27796074E+03  d E =-.164883E-21  mag=     8.0000
  in kB    -194.44261    -7.61532   -12.86524    -5.42870    -4.11947    -1.25287
  largest force 60.4 meV/Å
point 13
DAV:  20    -0.278005527386E+03    0.52900E-06   -0.31784E-06 17768   0.264E-02
   1 F= -.27800553E+03 E0= -.27800553E+03  d E =-.172806E-28  mag=     8.0000
  in kB    -194.07205    -8.66447   -12.53306    -7.01000    -3.43085    -1.58006
  largest force 83.7 meV/Å
point 14
DAV:  18    -0.278042537750E+03    0.49800E-06   -0.75924E-07 16952   0.459E-02
   1 F= -.27804254E+03 E0= -.27804254E+03  d E =-.961364E-15  mag=     8.0000
  in kB    -194.90608    -9.03357   -12.39556    -8.96045    -3.05001    -2.08985
  largest force 61.9 meV/Å
point 15
DAV:  18    -0.278070755524E+03   -0.26423E-06   -0.55456E-06 20360   0.354E-02
   1 F= -.27807076E+03 E0= -.27807076E+03  d E =-.167860E-20  mag=     8.0000
  in kB    -194.39890   -10.73874   -11.47940   -10.77626    -1.45541    -2.43683
  largest force 84.2 meV/Å
point 16
DAV:  18    -0.278087398288E+03   -0.24313E-06   -0.13000E-06 18778   0.590E-02
   1 F= -.27808740E+03 E0= -.27808740E+03  d E =-.360448E-26  mag=     8.0000
  in kB    -195.42324   -12.19992   -11.95878   -13.75438    -1.16995    -3.42707
  largest force 63.3 meV/Å
point 17
DAV:  27    -0.278087400909E+03    0.22833E-06   -0.14817E-06 21296   0.664E-02
   1 F= -.27808740E+03 E0= -.27808740E+03  d E =-.275201E-32  mag=     8.0000
  in kB    -195.43227   -12.19751   -11.98566   -13.75954    -1.17399    -3.41283
  largest force 63.5 meV/Å
point 18
DAV:  21    -0.278138951729E+03    0.81658E-07   -0.11908E-06 15632   0.269E-02
   1 F= -.27813895E+03 E0= -.27813895E+03  d E =-.263395E-20  mag=     8.0000
  in kB    -194.09238    -9.53806   -11.17574    -6.11438    -0.47048    -2.30381
  largest force 35.9 meV/Å
point 19
DAV:  20    -0.278173270040E+03   -0.67271E-06   -0.23924E-06 19680   0.217E-02
   1 F= -.27817327E+03 E0= -.27817327E+03  d E =-.191392E-15  mag=     8.0000
  in kB    -191.96214    -9.11965   -10.23319    -1.63755     0.46695    -0.42635
  largest force 33.4 meV/Å
```

The last point's cell, positions and forces are:

```
  volume of cell :      269.36
      direct lattice vectors                 reciprocal lattice vectors
     6.429254703  0.073494264  0.010383453     0.155019725  0.038397644  0.049761769
    -1.515069266  6.125367008 -0.006712754    -0.001966422  0.162840362  0.064987739
    -1.510557968 -2.740043650  6.820044957    -0.000237952  0.000101819  0.146614803

 POSITION                                       TOTAL-FORCE (eV/Angst)
 -----------------------------------------------------------------------------------
      1.51777     -0.25485      3.26924         0.011286      0.029512      0.010719
      4.96522     -0.27933      3.42015         0.013774      0.013205     -0.005897
      0.21108      2.83426      5.80542        -0.020367     -0.013849     -0.001379
     -1.56159      3.73815      3.40357        -0.013774     -0.013205      0.005897
      3.42745      2.86344      5.73102        -0.010523     -0.008833     -0.004020
      1.88586      3.71367      3.55447        -0.011286     -0.029512     -0.010719
      3.19255      0.62456      1.01830         0.020367      0.013849      0.001379
     -0.05781     -1.22917      5.69883         0.023905      0.008302     -0.000740
     -0.02383      0.59537      1.09269         0.010523      0.008833      0.004020
      3.44328     -1.13329      5.70585         0.006434     -0.006193     -0.007668
     -0.03966      4.59211      1.11786        -0.006434      0.006193      0.007668
      3.46143      4.68799      1.12488        -0.023905     -0.008302      0.000740
      3.47777      4.35501      4.54239        -0.001332     -0.003146     -0.004823
      0.11617     -2.69363      6.80941         0.016620     -0.009870      0.003855
     -0.07414     -0.89619      2.28133         0.001332      0.003146      0.004823
      3.28745      6.15245      0.01431        -0.016620      0.009870     -0.003855
      1.76869      5.19066      2.23675         0.001431     -0.001606      0.002760
      1.63494     -1.73184      4.58696        -0.001431      0.001606     -0.002760
      1.70181      1.72941      3.41186         0.000000      0.000000      0.000000
     -0.75753      3.06268     -0.00336         0.000000      0.000000     -0.000000
 -----------------------------------------------------------------------------------
    total drift:                                0.000000      0.000000     -0.000000
```

The levels, in eV, are:

```
on the mesh  k = 0.4000 0.0000 0.2500  spin 2  highest filled 2.5945  lowest empty 5.3950
on the mesh  k = -0.4000 -0.2000 0.2500  spin 1  highest filled 2.2319  lowest empty 3.9032
```

The gap is 3.9032 − 2.5945 = 1.3087 eV.

Step 5:

```
point 1
DAV:  27    -0.277177175183E+03   -0.95904E-06   -0.39079E-06 24296   0.831E-02
   1 F= -.27717718E+03 E0= -.27717718E+03  d E =-.240916E-45  mag=     8.0000
  in kB    -221.21501    -6.50819    -8.10587    -1.19294     1.20144     0.16666
  largest force 129.0 meV/Å
point 2
DAV:  19    -0.277181213552E+03   -0.94924E-06   -0.51544E-06 18588   0.387E-02
   1 F= -.27718121E+03 E0= -.27718121E+03  d E =-.206877E-22  mag=     8.0000
  in kB    -220.62031   -10.54041   -10.57325    -0.77554    -0.39271    -0.23782
  largest force 34.1 meV/Å
point 3
DAV:  10    -0.277181641880E+03    0.62714E-06   -0.24297E-06 21992   0.318E-02
   1 F= -.27718164E+03 E0= -.27718164E+03  d E =-.653008E-16  mag=     8.0000
  in kB    -220.55826   -10.57305   -10.90445    -0.93955    -0.14167    -0.33601
  largest force 4.8 meV/Å
```

The last point's cell, positions and forces are:

```
  volume of cell :      275.84
      direct lattice vectors                 reciprocal lattice vectors
     6.622496546  0.014808271 -0.011335780     0.150997409  0.039496032  0.049814429
    -1.614267048  6.095452847  0.060302663    -0.000257032  0.163362963  0.063245053
    -1.555702036 -2.637744007  6.807011583     0.000253734 -0.001381444  0.146430020

 POSITION                                       TOTAL-FORCE (eV/Angst)
 -----------------------------------------------------------------------------------
      1.55757     -0.24221      3.23828         0.001998     -0.003941     -0.001905
      5.14911     -0.27578      3.37736         0.003662     -0.002263      0.001912
      0.15039      2.87762      5.86634        -0.000771      0.003037      0.000987
     -1.69659      3.74830      3.47861        -0.003662      0.002263     -0.001912
      3.47061      2.86804      5.77228         0.000194      0.001070      0.001585
      1.89495      3.71473      3.61770        -0.001998      0.003941      0.001905
      3.30214      0.59489      0.98964         0.000771     -0.003037     -0.000987
     -0.05272     -1.16063      5.66873        -0.000088     -0.000682     -0.001338
     -0.01808      0.60448      1.08369        -0.000194     -0.001070     -0.001585
      3.57670     -1.08629      5.66553         0.000386     -0.002423     -0.003146
     -0.12418      4.55881      1.19044        -0.000386      0.002423      0.003146
      3.50525      4.63315      1.18725         0.000088      0.000682      0.001338
      3.54119      4.34448      4.58579        -0.001984      0.001480     -0.000304
      0.10960     -2.60706      6.79878        -0.004005     -0.001643     -0.001086
     -0.08866     -0.87196      2.27019         0.001984     -0.001480      0.000304
      3.34292      6.07957      0.05720         0.004005      0.001643      0.001086
      1.79154      5.16929      2.29193         0.000313      0.002013     -0.000508
      1.66098     -1.69678      4.56405        -0.000313     -0.002013      0.000508
      1.72626      1.73626      3.42799         0.000000      0.000000      0.000000
     -0.80713      3.04773      0.03015         0.000000      0.000000      0.000000
 -----------------------------------------------------------------------------------
    total drift:                                0.000000     -0.000000     -0.000000
```

The levels, in eV, are:

```
on the mesh  k = 0.0000 0.4000 0.0000  spin 1  highest filled 2.3740  lowest empty 3.7081
on the mesh  k = -0.4000 -0.2000 0.2500  spin 1  highest filled 2.1830  lowest empty 3.5229
```

The gap is 3.5229 − 2.3740 = 1.1489 eV.

Step 6:

```
point 1
DAV:  37    -0.275405687971E+03   -0.89484E-06   -0.12062E-06 16488   0.273E-02
   1 F= -.27540569E+03 E0= -.27540569E+03  d E =-.419990E-22  mag=     8.0000
  in kB    -219.35451    -4.11182   -20.94745     4.82373    -5.54517     4.90602
  largest force 321.5 meV/Å
point 2
DAV:  25    -0.275557283955E+03    0.62116E-06   -0.11844E-06 16208   0.378E-02
   1 F= -.27555728E+03 E0= -.27555728E+03  d E =-.505810E-12  mag=     8.0000
  in kB    -221.85162    -2.65174   -15.64100     5.48157    -8.29654    -1.01638
  largest force 114.3 meV/Å
point 3
DAV:  25    -0.275642450842E+03    0.32602E-06   -0.25505E-06 17128   0.404E-02
   1 F= -.27564245E+03 E0= -.27564245E+03  d E =-.369614E-16  mag=     8.0000
  in kB    -222.64473    -0.97308   -14.05285     3.91199    -8.57021    -1.64300
  largest force 71.2 meV/Å
point 4
DAV:  24    -0.275718905019E+03   -0.81585E-06   -0.25046E-06 17108   0.493E-02
   1 F= -.27571891E+03 E0= -.27571891E+03  d E =-.158771E-37  mag=     8.0000
  in kB    -222.92881    -0.84113   -13.24892     2.50105    -8.14261    -1.52357
  largest force 63.2 meV/Å
point 5
DAV:  26    -0.275792604414E+03   -0.66224E-06   -0.15360E-06 16554   0.236E-02
   1 F= -.27579260E+03 E0= -.27579260E+03  d E =-.373343E-57  mag=     8.0000
  in kB    -223.92160    -0.70352   -13.02234     1.54960    -7.79940    -1.17400
  largest force 63.4 meV/Å
point 6
DAV:  21    -0.275857921047E+03   -0.68053E-06   -0.92053E-07 15402   0.259E-02
   1 F= -.27585792E+03 E0= -.27585792E+03  d E =-.908876E-49  mag=     8.0000
  in kB    -223.74463    -1.06029   -12.87541     0.63521    -7.78304    -0.81603
  largest force 51.0 meV/Å
point 7
DAV:  32    -0.275857923208E+03   -0.89475E-06   -0.18548E-06 17712   0.264E-02
   1 F= -.27585792E+03 E0= -.27585792E+03  d E =-.335368E-73  mag=     8.0000
  in kB    -223.74510    -1.06551   -12.85537     0.64341    -7.78236    -0.81986
  largest force 51.3 meV/Å
point 8
DAV:  20    -0.275922691144E+03    0.18040E-06   -0.10582E-06 17586   0.589E-02
   1 F= -.27592269E+03 E0= -.27592269E+03  d E =-.723588E-45  mag=     8.0000
  in kB    -225.12119    -3.13924   -13.41142     1.27577    -7.16949    -1.23590
  largest force 50.7 meV/Å
point 9
DAV:  20    -0.275984156683E+03   -0.80773E-06   -0.32508E-06 19720   0.345E-02
   1 F= -.27598416E+03 E0= -.27598416E+03  d E =-.143275E-36  mag=     8.0000
  in kB    -225.54874    -3.80495   -13.48878     1.06223    -6.44582    -0.69753
  largest force 41.7 meV/Å
point 10
DAV:  19    -0.276035728010E+03   -0.49377E-06   -0.25256E-06 18568   0.496E-02
   1 F= -.27603573E+03 E0= -.27603573E+03  d E =-.587570E-34  mag=     8.0000
  in kB    -225.51010    -4.75897   -13.21568     0.61431    -5.84121    -0.26352
  largest force 51.6 meV/Å
point 11
DAV:  19    -0.276087724719E+03   -0.57003E-06   -0.23092E-06 19140   0.491E-02
   1 F= -.27608772E+03 E0= -.27608772E+03  d E =-.128120E-32  mag=     8.0000
  in kB    -225.70278    -5.61240   -12.88743    -0.07561    -5.24715    -0.08640
  largest force 57.5 meV/Å
point 12
DAV:  18    -0.276131008029E+03   -0.29445E-06   -0.28985E-06 20328   0.599E-02
   1 F= -.27613101E+03 E0= -.27613101E+03  d E =-.156355E-32  mag=     8.0000
  in kB    -226.05270    -6.39450   -12.66805    -0.95634    -4.54714    -0.07446
  largest force 53.0 meV/Å
point 13
DAV:  19    -0.276174482978E+03   -0.10166E-06   -0.17358E-06 18664   0.447E-02
   1 F= -.27617448E+03 E0= -.27617448E+03  d E =-.128886E-32  mag=     8.0000
  in kB    -227.29951    -7.37212   -12.52035    -2.00907    -4.09384    -0.04157
  largest force 57.3 meV/Å
point 14
DAV:  18    -0.276215092795E+03   -0.17587E-06   -0.31057E-06 19534   0.503E-02
   1 F= -.27621509E+03 E0= -.27621509E+03  d E =-.295527E-34  mag=     8.0000
  in kB    -228.38633    -7.97356   -12.26354    -3.27241    -3.24577    -0.25738
  largest force 50.8 meV/Å
point 15
DAV:  18    -0.276250059379E+03   -0.32083E-06   -0.41693E-06 22288   0.644E-02
   1 F= -.27625006E+03 E0= -.27625006E+03  d E =-.206189E-36  mag=     8.0000
  in kB    -228.81978    -8.97332   -12.01765    -4.90419    -2.74880    -0.45974
  largest force 64.3 meV/Å
point 16
DAV:  19    -0.276278795394E+03   -0.26544E-06   -0.31579E-06 19714   0.673E-02
   1 F= -.27627880E+03 E0= -.27627880E+03  d E =-.254747E-39  mag=     8.0000
  in kB    -230.02496   -10.32677   -11.52258    -6.80359    -1.59103    -0.76642
  largest force 58.0 meV/Å
point 17
DAV:  19    -0.276298622759E+03   -0.78905E-06   -0.39090E-06 20576   0.763E-02
   1 F= -.27629862E+03 E0= -.27629862E+03  d E =-.187348E-41  mag=     8.0000
  in kB    -230.99738   -10.92783   -11.48134    -8.57392    -1.23776    -1.21153
  largest force 68.6 meV/Å
point 18
DAV:  29    -0.276298621189E+03   -0.45873E-06   -0.13048E-06 19776   0.371E-02
   1 F= -.27629862E+03 E0= -.27629862E+03  d E =-.847904E-12  mag=     8.0000
  in kB    -231.02681   -10.95772   -11.51440    -8.57919    -1.24880    -1.19717
  largest force 67.8 meV/Å
point 19
DAV:  20    -0.276325580541E+03   -0.52052E-06   -0.93389E-07 17896   0.508E-02
   1 F= -.27632558E+03 E0= -.27632558E+03  d E =-.981016E-52  mag=     8.0000
  in kB    -231.33179    -9.86782   -10.20088    -2.13571    -0.65872    -0.53102
  largest force 33.5 meV/Å
point 20
DAV:  22    -0.276332815778E+03    0.19928E-06   -0.40942E-07 14952   0.195E-02
   1 F= -.27633282E+03 E0= -.27633282E+03  d E =-.138629E-23  mag=     8.0000
  in kB    -230.27871    -9.96564    -9.91868     1.60375     0.07249     0.64367
  largest force 26.8 meV/Å
```

The last point's cell, positions and forces are:

```
  volume of cell :      281.10
      direct lattice vectors                 reciprocal lattice vectors
     6.772836128 -0.049964326 -0.048124842     0.148304296  0.041017047  0.049689647
    -1.721479003  6.082016041  0.117456902     0.001646934  0.163691194  0.061832831
    -1.573450464 -2.554666681  6.804925575     0.001020390 -0.002535328  0.146236517

 POSITION                                       TOTAL-FORCE (eV/Angst)
 -----------------------------------------------------------------------------------
      1.59096     -0.23792      3.21305        -0.000282      0.023865      0.012250
      5.30276     -0.28969      3.32988        -0.001485      0.018163     -0.007987
      0.08584      2.92156      5.92175        -0.000573     -0.012048      0.005377
     -1.82485      3.76708      3.54437         0.001485     -0.018163      0.007987
      3.48709      2.86521      5.79391         0.002329     -0.011467     -0.000631
      1.88695      3.71530      3.66121         0.000282     -0.023865     -0.012250
      3.39207      0.55583      0.95251         0.000573      0.012048     -0.005377
     -0.03855     -1.10588      5.65076         0.004593      0.014418      0.000449
     -0.00918      0.61218      1.08035        -0.002329      0.011467      0.000631
      3.70173     -1.06326      5.62491         0.001328      0.011733      0.008230
     -0.22382      4.54064      1.24935        -0.001328     -0.011733     -0.008230
      3.51646      4.58326      1.22349        -0.004593     -0.014418     -0.000449
      5.29383     -1.74921      4.49419        -0.003612     -0.009751     -0.010367
      1.68049      0.01686     -0.00714        -0.001170     -0.006836      0.003651
     -1.81592      5.22660      2.38007         0.003612      0.009751      0.010367
      1.79742      3.46053      6.88140         0.001170      0.006836     -0.003651
      1.80039      5.15141      2.32823        -0.000929     -0.013092     -0.002397
      1.67751     -1.67403      4.54602         0.000929      0.013092      0.002397
      1.73895      1.73869      3.43713        -0.000000     -0.000000     -0.000000
     -0.86074      3.04101      0.05873        -0.000000     -0.000000     -0.000000
 -----------------------------------------------------------------------------------
    total drift:                                0.000000      0.000000     -0.000000
```

The levels, in eV, are:

```
on the mesh  k = 0.0000 0.4000 0.0000  spin 1  highest filled 2.3337  lowest empty 3.5346
on the mesh  k = 0.4000 0.0000 0.5000  spin 1  highest filled 2.1600  lowest empty 3.2935
```

The gap is 3.2935 − 2.3337 = 0.9598 eV.

Step 7:

```
point 1
DAV:  33    -0.275090000019E+03   -0.29131E-06   -0.20106E-06 17586   0.343E-02
   1 F= -.27509000E+03 E0= -.27509000E+03  d E =-.934236E-13  mag=     8.0000
  in kB    -257.66155   -24.89973   -27.44108     1.10221     2.58099    -0.11816
  largest force 324.6 meV/Å
point 2
DAV:  26    -0.275162993016E+03   -0.67182E-06   -0.27694E-06 18944   0.392E-02
   1 F= -.27516299E+03 E0= -.27516299E+03  d E =-.335640E-70  mag=     8.0000
  in kB    -216.40522   -10.65246    -8.39748    -3.29057     0.19684    -2.31771
  largest force 422.3 meV/Å
point 3
DAV:  20    -0.275192265858E+03   -0.70922E-06   -0.45326E-06 22400   0.454E-02
   1 F= -.27519227E+03 E0= -.27519227E+03  d E =-.112125E-31  mag=     8.0000
  in kB    -216.98173    -8.84456    -4.09213    -3.88980    -2.05935    -0.49579
  largest force 269.1 meV/Å
point 4
DAV:  20    -0.275202662961E+03   -0.40292E-06   -0.38166E-06 20246   0.220E-02
   1 F= -.27520266E+03 E0= -.27520266E+03  d E =-.116829E-40  mag=     8.0000
  in kB    -221.27605   -10.86097   -10.75798    -3.49834    -0.05622    -1.45192
  largest force 75.3 meV/Å
point 5
DAV:  19    -0.275208471190E+03   -0.31060E-06   -0.35069E-06 20528   0.235E-02
   1 F= -.27520847E+03 E0= -.27520847E+03  d E =-.222473E-44  mag=     8.0000
  in kB    -216.48211   -11.70721   -11.76772    -3.19007    -0.25894    -0.35593
  largest force 51.0 meV/Å
point 6
DAV:  20    -0.275216302078E+03   -0.14566E-06   -0.10170E-06 16408   0.310E-02
   1 F= -.27521630E+03 E0= -.27521630E+03  d E =-.392744E-41  mag=     8.0000
  in kB    -206.10916   -11.73626    -9.50076    -3.68699    -0.07456    -0.26407
  largest force 133.0 meV/Å
point 7
DAV:  19    -0.275229471146E+03   -0.79176E-06   -0.43146E-06 23400   0.555E-02
   1 F= -.27522947E+03 E0= -.27522947E+03  d E =-.276200E-26  mag=     8.0000
  in kB    -185.68290   -11.08051    -7.81789    -2.93280    -0.12264     0.69803
  largest force 154.5 meV/Å
point 8
DAV:  28    -0.275245731932E+03    0.75539E-07   -0.12306E-06 15842   0.345E-02
   1 F= -.27524573E+03 E0= -.27524573E+03  d E =-.121563E-16  mag=     8.0000
  in kB    -152.39646   -12.73672    -7.18196    -2.33779     0.18148     0.45131
  largest force 291.9 meV/Å
point 9
DAV:  27    -0.275263431160E+03   -0.43989E-06   -0.41912E-06 20838   0.177E-02
   1 F= -.27526343E+03 E0= -.27526343E+03  d E =-.210288E-18  mag=     8.0000
  in kB    -120.86836   -11.94000    -8.82535    -1.70826    -0.29669    -2.73576
  largest force 179.9 meV/Å
point 10
DAV:  26    -0.275296963265E+03   -0.52081E-06   -0.36252E-06 18704   0.424E-02
   1 F= -.27529696E+03 E0= -.27529696E+03  d E =-.655910E-12  mag=     8.0000
  in kB     -92.53434   -12.10032   -12.34088     2.29347    -1.26198     2.10409
  largest force 491.6 meV/Å
point 11
DAV:  23    -0.275177830205E+03   -0.78264E-06   -0.21336E-06 17904   0.263E-02
   1 F= -.27517783E+03 E0= -.27517783E+03  d E =-.393562E-24  mag=     8.0000
  in kB     -79.33664     5.09284   -16.57871     3.73035    -6.47511     6.13128
  largest force 1319.3 meV/Å
point 12
DAV:  31    -0.275296964067E+03   -0.67314E-06   -0.54273E-06 25512   0.221E-02
   1 F= -.27529696E+03 E0= -.27529696E+03  d E =-.507195E-13  mag=     8.0000
  in kB     -92.48469   -12.07740   -12.29862     2.28861    -1.27589     2.11779
  largest force 491.7 meV/Å
point 13
DAV:  22    -0.275389481727E+03   -0.88829E-06   -0.64708E-06 25274   0.544E-02
   1 F= -.27538948E+03 E0= -.27538948E+03  d E =-.314763E-18  mag=     8.0000
  in kB     -77.03515    -9.22559    -3.08400    -0.82224     4.35445    -4.75991
  largest force 757.7 meV/Å
point 14
DAV:  22    -0.275357574217E+03    0.32633E-07   -0.14713E-06 18506   0.316E-02
   1 F= -.27535757E+03 E0= -.27535757E+03  d E =-.107303E-18  mag=     8.0000
  in kB     -97.05284   -12.39823   -11.14989     0.25518     0.87744    -1.47588
  largest force 307.5 meV/Å
point 15
DAV:  21    -0.275415793728E+03   -0.52357E-06   -0.29667E-06 19696   0.612E-02
   1 F= -.27541579E+03 E0= -.27541579E+03  d E =-.319621E-14  mag=     8.0000
  in kB     -90.94480   -11.24763    -7.86544     0.01009     3.49174    -2.39927
  largest force 241.0 meV/Å
point 16
DAV:  22    -0.275435797634E+03   -0.58171E-06   -0.14277E-06 16936   0.251E-02
   1 F= -.27543580E+03 E0= -.27543580E+03  d E =-.554743E-14  mag=     8.0000
  in kB     -85.98429   -10.54331    -5.00655    -0.56096     4.46387    -0.45858
  largest force 404.1 meV/Å
point 17
DAV:  23    -0.275450014688E+03   -0.53764E-06   -0.74610E-07 15770   0.250E-02
   1 F= -.27545001E+03 E0= -.27545001E+03  d E =-.201156E-29  mag=     8.0000
  in kB     -99.96510   -12.57633   -11.30836    -2.73501     0.65154    -0.29511
  largest force 267.8 meV/Å
point 18
DAV:  21    -0.275455003779E+03   -0.52351E-07   -0.21936E-06 16344   0.312E-02
   1 F= -.27545500E+03 E0= -.27545500E+03  d E =-.111749E-11  mag=     8.0000
  in kB     -94.12070    -9.78597   -11.40857    -0.58153    -0.44742     0.52584
  largest force 57.2 meV/Å
point 19
DAV:  21    -0.275456128128E+03   -0.12120E-06   -0.12514E-06 15272   0.401E-02
   1 F= -.27545613E+03 E0= -.27545613E+03  d E =-.710122E-13  mag=     8.0000
  in kB     -94.30382   -10.19388    -9.26903    -0.32596     0.59938     0.14384
  largest force 90.0 meV/Å
```

The last point's cell, positions and forces are:

```
  volume of cell :      284.04
      direct lattice vectors                 reciprocal lattice vectors
     6.972696527  0.239529152 -0.253181654     0.144217607  0.036494014  0.056587769
    -1.519307002  6.060079816 -0.036153043    -0.003155457  0.164633999  0.068854099
    -1.932473714 -2.871235691  6.776723275     0.005371205  0.002241738  0.150045417

 POSITION                                       TOTAL-FORCE (eV/Angst)
 -----------------------------------------------------------------------------------
      1.08785     -0.17258      3.46186         0.001311      0.032709      0.013617
      5.24062     -0.22006      3.10596        -0.003450      0.004362     -0.002018
      0.60674      2.84365      5.44154        -0.057239     -0.048326     -0.049841
     -1.71971      3.64844      3.38143         0.003450     -0.004362      0.002018
      3.64038      2.82373      5.38149         0.025121     -0.018922     -0.039393
      2.43306      3.60095      3.02553        -0.001311     -0.032709     -0.013617
      2.91417      0.58472      1.04584         0.057239      0.048326      0.049841
     -0.40587     -1.36494      5.74301         0.004976      0.010374     -0.018406
     -0.11947      0.60464      1.10590        -0.025121      0.018922      0.039393
      3.68454     -1.11632      5.30683         0.002976      0.004052     -0.010890
     -0.16363      4.54469      1.18056        -0.002976     -0.004052      0.010890
      3.92679      4.79332      0.74438        -0.004976     -0.010374      0.018406
      3.74899      4.33819      4.15898         0.019984      0.004107      0.023745
      1.45333      0.14935      0.20814        -0.035082     -0.044267     -0.063147
     -0.22808     -0.90982      2.32841        -0.019984     -0.004107     -0.023745
      2.06758      3.27902      6.27924         0.035082      0.044267      0.063147
      2.21078      5.09957      1.83076        -0.002922     -0.001260     -0.007581
      1.31013     -1.67120      4.65663         0.002922      0.001260      0.007581
      1.76046      1.71419      3.24369        -0.000000     -0.000000      0.000000
     -0.75965      3.03004     -0.01808        -0.000000     -0.000000      0.000000
 -----------------------------------------------------------------------------------
    total drift:                                0.000000      0.000000     -0.000000
```

The levels, in eV, are:

```
on the mesh  k = 0.0000 0.4000 0.0000  spin 1  highest filled 2.3887  lowest empty 3.3899
on the mesh  k = -0.4000 -0.2000 0.2500  spin 1  highest filled 2.0465  lowest empty 3.1946
```

The gap is 3.1946 − 2.3887 = 0.8059 eV.

The table follows the longest of each kind of bond that the unstrained crystal has, which are the contacts within 1.2 times an atom's nearest distance and under 1 Å longer than the sum of the covalent radii, or else under 1.1 times that sum, counting only a cation's distances to anions. Together, the steps are:

| strain (%) | stress (GPa) | energy (meV/atom) | volume (Å³/atom) | space group | gap on the mesh (eV) | cell's moment (μB) | largest atom's moment (μB) | longest Hg–O (Å) | longest Mn–O (Å) | longest Ni–O (Å) |
| --- | --- | --- | --- | --- | --- | --- | --- | --- | --- | --- |
| 0.00 | 0.067 | 0.00 | 12.660 | P-1 | 1.782 | 8.00 | 2.64 | 2.032 | 1.970 | 2.049 |
| 3.00 | 6.204 | 7.47 | 12.884 | P-1 | 1.763 | 8.00 | 2.68 | 2.031 | 1.987 | 2.085 |
| 6.09 | 11.691 | 29.03 | 13.124 | P-1 | 1.595 | 8.00 | 2.72 | 2.029 | 2.015 | 2.129 |
| 9.27 | 16.286 | 63.39 | 13.376 | P-1 | 1.400 | 8.00 | 2.78 | 2.028 | 2.046 | 2.184 |
| 10.83 | 18.160 | 83.92 | 13.468 | P-1 | 1.309 | 8.00 | 2.82 | 2.028 | 2.060 | 2.209 |
| 14.15 | 21.043 | 133.50 | 13.792 | P-1 | 1.149 | 8.00 | 2.90 | 2.024 | 2.087 | 2.293 |
| 16.73 | 22.030 | 175.94 | 14.055 | P-1 | 0.960 | 8.00 | 2.98 | 2.018 | 2.096 | 2.374 |
| 20.20 | 8.446 | 219.78 | 14.202 | P-1 | 0.806 | 8.00 | 2.53 | 2.021 | 3.050 | 3.185 |

At step 7 the atoms were still moving when the relaxation stopped, with a force of 90 meV/Å, so that row is no relaxed state. In the relaxed steps the other five stresses stay within 0.292 GPa of the unstrained cell's. The first step's rise in stress over its strain is 204.6 GPa, where the elastic tensor, calculated separately, gives 218.3 for a very small one. The work of a step is the mean of stress times volume at its two ends, times its logarithmic strain, summed over the components. Up to step 6 that comes to 174.9 meV per atom, against a rise in energy of 175.9.

The stress was at its highest in the last relaxed step, and the next step did not settle, so that stress, 22.03 GPa at a strain of 16.7%, is only a lower bound on this path's strength.

### The shear on (0 0 −1) along [1 0 0]

In Cartesian axes the plane's normal is (0.00, -0.01, -1.00), and the side that it faces slides along (1.00, 0.01, 0.00). Each step adds a strain of 4% to the last cell. At step 7 the stress fell when the relaxation started from the guess, so that run is set aside, and from that step on the listings are of runs without one.

Step 1:

```
point 1
DAV:  26    -0.279692107549E+03   -0.22754E-06   -0.54174E-07 18824   0.242E-02
   1 F= -.27969211E+03 E0= -.27969211E+03  d E =-.405861E-13  mag=     8.0000
  in kB      -8.50696    -7.23600    -5.58530     9.11813     2.81506    50.32977
  largest force 488.1 meV/Å
point 2
DAV:  18    -0.279799709320E+03   -0.97879E-06   -0.57085E-06 21704   0.295E-02
   1 F= -.27979971E+03 E0= -.27979971E+03  d E =-.103809E-27  mag=     8.0000
  in kB     -11.18213   -10.25950    -8.70948    -3.84572     0.98835    22.09309
  largest force 81.1 meV/Å
point 3
DAV:  18    -0.279819150500E+03   -0.12762E-06   -0.49392E-06 22120   0.241E-02
   1 F= -.27981915E+03 E0= -.27981915E+03  d E =-.212328E-25  mag=     8.0000
  in kB     -11.75414   -11.85555   -10.12571    -0.69410    -0.19564    11.63396
  largest force 80.9 meV/Å
point 4
DAV:  18    -0.279822888552E+03   -0.32572E-06   -0.75174E-07 15560   0.281E-02
   1 F= -.27982289E+03 E0= -.27982289E+03  d E =-.359378E-27  mag=     8.0000
  in kB     -11.51595   -11.87563   -11.28721     0.12094    -0.16398     7.55839
  largest force 19.3 meV/Å
point 5
DAV:  16    -0.279823330035E+03   -0.88069E-06   -0.16439E-06 15932   0.385E-02
   1 F= -.27982333E+03 E0= -.27982333E+03  d E =-.719445E-26  mag=     8.0000
  in kB     -11.63597   -11.43642   -11.48218     0.27548    -0.11486     6.48282
  largest force 8.6 meV/Å
```

The last point's cell, positions and forces are:

```
  volume of cell :      254.61
      direct lattice vectors                 reciprocal lattice vectors
     5.799108179 -0.191982637  0.018496264     0.173746415  0.044760163  0.055087641
    -1.635577854  6.282008920  0.054314286     0.005101110  0.159983628  0.061211905
    -1.546335821 -2.636355636  7.019251663    -0.000497307 -0.001355884  0.141846517

 POSITION                                       TOTAL-FORCE (eV/Angst)
 -----------------------------------------------------------------------------------
      1.35957     -0.26324      3.39651        -0.001651      0.006559      0.005240
      4.41491     -0.43781      3.54071         0.001748      0.000113      0.001686
     -0.30925      2.89192      6.04763         0.001045     -0.001237     -0.000295
     -1.79771      3.89148      3.55135        -0.001748     -0.000113     -0.001686
      2.62017      2.84366      5.96000         0.000164     -0.001766      0.000513
      1.25763      3.71691      3.69555         0.001651     -0.006559     -0.005240
      2.92644      0.56175      1.04443        -0.001045      0.001237      0.000295
     -0.13167     -1.14486      5.88804         0.002454      0.001260      0.002104
     -0.00297      0.61001      1.13206        -0.000164      0.001766     -0.000513
      2.94277     -1.24861      5.88973         0.000151      0.003686      0.005453
     -0.32557      4.70228      1.20233        -0.000151     -0.003686     -0.005453
      2.74887      4.59854      1.20402        -0.002454     -0.001260     -0.002104
      4.36037     -1.91644      4.69626        -0.000015      0.000910     -0.003451
     -0.07100     -2.62404      7.00890         0.003569     -0.002461     -0.000042
     -1.74318      5.37011      2.39580         0.000015     -0.000910      0.003451
      2.68820      6.07771      0.08316        -0.003569      0.002461      0.000042
      1.25525      5.25956      2.37795        -0.001422      0.001979      0.001651
      1.36194     -1.80589      4.71411         0.001422     -0.001979     -0.001651
      1.30860      1.72684      3.54603        -0.000000     -0.000000      0.000000
     -0.81779      3.14100      0.02716        -0.000000     -0.000000      0.000000
 -----------------------------------------------------------------------------------
    total drift:                                0.000000      0.000000     -0.000000
```

The levels, in eV, are:

```
on the mesh  k = 0.4000 0.0000 0.2500  spin 2  highest filled 3.2205  lowest empty 5.8294
on the mesh  k = 0.0000 0.4000 0.0000  spin 1  highest filled 2.4971  lowest empty 5.0530
```

The gap is 5.0530 − 3.2205 = 1.8325 eV.

Step 2:

```
point 1
DAV:  26    -0.279601376512E+03    0.18027E-06   -0.91709E-06 28912   0.283E-02
   1 F= -.27960138E+03 E0= -.27960138E+03  d E =-.288435E-26  mag=     8.0000
  in kB     -13.42913    -8.35295   -14.26653     7.36944    -1.32580   -11.57292
  largest force 213.8 meV/Å
point 2
DAV:  18    -0.279673383851E+03   -0.41725E-06   -0.57573E-06 21640   0.251E-02
   1 F= -.27967338E+03 E0= -.27967338E+03  d E =-.160923E-21  mag=     8.0000
  in kB     -10.86297    -8.26755   -14.26425     6.09609    -5.23199    -8.86055
  largest force 41.7 meV/Å
point 3
DAV:  18    -0.279716491415E+03   -0.50406E-06   -0.48228E-06 20794   0.229E-02
   1 F= -.27971649E+03 E0= -.27971649E+03  d E =-.326526E-52  mag=     8.0000
  in kB     -10.38447    -7.33416   -13.38970     4.57485    -4.02129    -6.75492
  largest force 41.5 meV/Å
point 4
DAV:  18    -0.279749496420E+03   -0.34241E-07   -0.37344E-06 19710   0.229E-02
   1 F= -.27974950E+03 E0= -.27974950E+03  d E =-.222257E-28  mag=     8.0000
  in kB     -10.63761    -7.83339   -12.46155     3.24821    -2.32588    -4.56106
  largest force 31.2 meV/Å
point 5
DAV:  19    -0.279770770554E+03   -0.69795E-06   -0.38376E-06 19032   0.195E-02
   1 F= -.27977077E+03 E0= -.27977077E+03  d E =-.413959E-20  mag=     8.0000
  in kB     -10.95126    -9.06191   -12.23686     2.33725    -1.50766    -2.24847
  largest force 33.4 meV/Å
point 6
DAV:  19    -0.279784669976E+03   -0.62591E-06   -0.39936E-06 18828   0.183E-02
   1 F= -.27978467E+03 E0= -.27978467E+03  d E =-.169913E-31  mag=     8.0000
  in kB     -11.23004   -10.30666   -11.87623     1.34304    -0.78074     0.65030
  largest force 33.8 meV/Å
point 7
DAV:  18    -0.279792047798E+03   -0.82634E-06   -0.58915E-06 21464   0.210E-02
   1 F= -.27979205E+03 E0= -.27979205E+03  d E =-.294111E-13  mag=     8.0000
  in kB     -11.43435   -10.62592   -11.39583     0.60802     0.08248     4.47298
  largest force 39.2 meV/Å
point 8
DAV:  18    -0.279793116741E+03   -0.58390E-06   -0.20605E-06 16240   0.191E-02
   1 F= -.27979312E+03 E0= -.27979312E+03  d E =-.434010E-15  mag=     8.0000
  in kB     -11.61914   -11.71163   -11.54485     0.00488     0.02867     6.28757
  largest force 23.3 meV/Å
point 9
DAV:   9    -0.279793238688E+03   -0.98145E-06   -0.21361E-06 19536   0.290E-02
   1 F= -.27979324E+03 E0= -.27979324E+03  d E =-.601493E-16  mag=     8.0000
  in kB     -11.74658   -11.32652   -11.38434    -0.07449     0.18561     6.61801
  largest force 9.4 meV/Å
```

The last point's cell, positions and forces are:

```
  volume of cell :      254.15
      direct lattice vectors                 reciprocal lattice vectors
     5.788609565 -0.418742729  0.049952161     0.175936168  0.051091010  0.059420910
    -1.873869078  6.277523430  0.150726928     0.011165442  0.161243625  0.057799510
    -1.684548872 -2.415824504  7.064852899    -0.001482172 -0.003801334  0.139892489

 POSITION                                       TOTAL-FORCE (eV/Angst)
 -----------------------------------------------------------------------------------
      1.32191     -0.25312      3.40838        -0.004133     -0.007730      0.003298
      4.39820     -0.51966      3.56445         0.003679      0.000133     -0.001400
     -0.72540      2.96041      6.22784        -0.003558     -0.000059      0.001548
     -2.16800      3.96262      3.70108        -0.003679     -0.000133      0.001400
      2.22138      2.81780      6.14579        -0.000162      0.001486      0.000958
      0.90828      3.69607      3.85715         0.004133      0.007730     -0.003298
      2.95559      0.48255      1.03769         0.003558      0.000059     -0.001548
     -0.19349     -0.99924      5.90689         0.002471     -0.005287     -0.002347
      0.00881      0.62515      1.11974         0.000162     -0.001486     -0.000958
      2.84867     -1.23484      5.92908        -0.002994     -0.007632      0.001661
     -0.61848      4.67779      1.33645         0.002994      0.007632     -0.001661
      2.42368      4.44220      1.35865        -0.002471      0.005287      0.002347
      4.26084     -1.95634      4.76517         0.001313     -0.004188      0.000506
     -0.20803     -2.44558      7.06695         0.001551     -0.002576     -0.002349
     -2.03065      5.39929      2.50036        -0.001313      0.004188     -0.000506
      2.43822      5.88854      0.19858        -0.001551      0.002576      0.002349
      0.97031      5.22469      2.51724         0.004440      0.004297     -0.000107
      1.25989     -1.78174      4.74829        -0.004440     -0.004297      0.000107
      1.11510      1.72148      3.63277         0.000000     -0.000000      0.000000
     -0.93693      3.13876      0.07536         0.000000     -0.000000      0.000000
 -----------------------------------------------------------------------------------
    total drift:                                0.000000     -0.000000      0.000000
```

The levels, in eV, are:

```
on the mesh  k = 0.4000 0.0000 0.0000  spin 2  highest filled 3.2574  lowest empty 5.9154
on the mesh  k = 0.0000 0.4000 0.0000  spin 1  highest filled 2.5172  lowest empty 5.0601
```

The gap is 5.0601 − 3.2574 = 1.8027 eV.

Step 3:

```
point 1
DAV:  26    -0.279709229673E+03    0.73924E-06   -0.87250E-07 18928   0.256E-02
   1 F= -.27970923E+03 E0= -.27970923E+03  d E =-.423045E-23  mag=     8.0000
  in kB     -13.29222    -9.61051   -11.97158     2.26233    -0.13905     9.62631
  largest force 103.0 meV/Å
point 2
DAV:  18    -0.279728710065E+03   -0.79767E-06   -0.61520E-06 21320   0.244E-02
   1 F= -.27972871E+03 E0= -.27972871E+03  d E =-.342392E-47  mag=     8.0000
  in kB     -11.03683   -10.85411   -12.16653     1.11238    -0.99102    14.39250
  largest force 36.8 meV/Å
point 3
DAV:  18    -0.279730977741E+03   -0.37227E-06   -0.79125E-07 15270   0.186E-02
   1 F= -.27973098E+03 E0= -.27973098E+03  d E =-.712292E-28  mag=     8.0000
  in kB     -11.64516   -10.93097   -11.47776     0.40508     0.09467    15.94788
  largest force 11.4 meV/Å
point 4
DAV:  10    -0.279731054014E+03   -0.53550E-06   -0.10624E-06 15738   0.242E-02
   1 F= -.27973105E+03 E0= -.27973105E+03  d E =-.349881E-26  mag=     8.0000
  in kB     -11.72967   -11.26042   -11.36074     0.16361     0.11952    16.16471
  largest force 3.3 meV/Å
```

The last point's cell, positions and forces are:

```
  volume of cell :      252.39
      direct lattice vectors                 reciprocal lattice vectors
     5.767673711 -0.645544316  0.051127823     0.179287966  0.057956946  0.065312555
    -2.117328015  6.311733746  0.211331863     0.017687235  0.162484503  0.056265808
    -1.855377942 -2.254479590  7.093730844    -0.001819139 -0.005258356  0.138822571

 POSITION                                       TOTAL-FORCE (eV/Angst)
 -----------------------------------------------------------------------------------
      1.26754     -0.25846      3.41719        -0.001615     -0.000249      0.001139
      4.35444     -0.63920      3.56128         0.000663      0.000067      0.000458
     -1.18643      3.02336      6.33218        -0.000094     -0.000350     -0.000090
     -2.55947      4.05091      3.79491        -0.000663     -0.000067     -0.000458
      1.77406      2.78169      6.24324         0.000170     -0.000237     -0.000205
      0.52742      3.67017      3.93900         0.001615      0.000249     -0.001139
      2.98139      0.38835      1.02401         0.000094      0.000350      0.000090
     -0.27932     -0.91047      5.91689         0.000335     -0.000428      0.000479
      0.02091      0.63002      1.11295        -0.000170      0.000237      0.000205
      2.72438     -1.27586      5.93948        -0.001002     -0.000988      0.000471
     -0.92941      4.68757      1.41672         0.001002      0.000988     -0.000471
      2.07429      4.32218      1.43930        -0.000335      0.000428     -0.000479
      4.12702     -2.04089      4.79094         0.000627     -0.000568     -0.001319
     -0.38153     -2.33075      7.09994        -0.000602     -0.001225      0.000557
     -2.33206      5.45260      2.56525        -0.000627      0.000568      0.001319
      2.17650      5.74246      0.25625         0.000602      0.001225     -0.000557
      2.77728     -1.10805      2.38588         0.001986     -0.002214     -0.001333
     -0.98231      4.51976      4.97031        -0.001986      0.002214      0.001333
      0.89748      1.70585      3.67810        -0.000000      0.000000      0.000000
     -1.05866      3.15587      0.10567        -0.000000      0.000000      0.000000
 -----------------------------------------------------------------------------------
    total drift:                                0.000000      0.000000     -0.000000
```

The levels, in eV, are:

```
on the mesh  k = 0.4000 0.0000 0.2500  spin 2  highest filled 3.3051  lowest empty 5.9099
on the mesh  k = -0.4000 0.4000 0.5000  spin 1  highest filled 2.6936  lowest empty 5.0623
```

The gap is 5.0623 − 3.3051 = 1.7572 eV.

Step 4:

```
point 1
DAV:  23    -0.279577629407E+03   -0.78414E-06   -0.11791E-06 21984   0.278E-02
   1 F= -.27957763E+03 E0= -.27957763E+03  d E =-.511380E-22  mag=     8.0000
  in kB     -13.05950   -10.17894   -12.01574     0.39585     0.16445    28.78617
  largest force 70.2 meV/Å
point 2
DAV:  15    -0.279580041397E+03   -0.78123E-06   -0.39009E-06 19000   0.450E-02
   1 F= -.27958004E+03 E0= -.27958004E+03  d E =-.872859E-93  mag=     8.0000
  in kB     -11.85424   -11.52153   -11.54147     0.41746    -0.00780    31.82200
  largest force 13.6 meV/Å
point 3
DAV:   8    -0.279580124275E+03   -0.44621E-06   -0.13148E-06 16146   0.276E-02
   1 F= -.27958012E+03 E0= -.27958012E+03  d E =-.383716E-79  mag=     8.0000
  in kB     -12.11367   -11.58278   -11.66458     0.38436     0.20523    31.87930
  largest force 3.9 meV/Å
```

The last point's cell, positions and forces are:

```
  volume of cell :      251.01
      direct lattice vectors                 reciprocal lattice vectors
     5.741586406 -0.803616377  0.055116934     0.182264743  0.062853080  0.072953840
    -2.280657348  6.401755762  0.182490201     0.022182769  0.162459559  0.057892842
    -2.061646418 -2.242426117  7.082681947    -0.001989926 -0.004675001  0.139130084

 POSITION                                       TOTAL-FORCE (eV/Angst)
 -----------------------------------------------------------------------------------
      1.18714     -0.29623      3.43140        -0.002343      0.001651      0.001183
      4.26838     -0.77774      3.56392        -0.000032     -0.000226      0.000364
     -1.58756      3.05200      6.29022         0.000123     -0.000195     -0.000641
     -2.86910      4.13345      3.75637         0.000032      0.000226     -0.000364
      1.37740      2.73884      6.20090         0.000343     -0.000021     -0.000508
      0.21214      3.65195      3.88889         0.002343     -0.001651     -0.001183
      2.98684      0.30371      1.03007        -0.000123      0.000195      0.000641
     -0.41016     -0.93873      5.91800         0.000591     -0.001182     -0.000288
      0.02188      0.61687      1.11939        -0.000343      0.000021      0.000508
      2.56148     -1.39370      5.93314        -0.000675      0.000957      0.001658
     -1.16219      4.74941      1.38715         0.000675     -0.000957     -0.001658
      1.80944      4.29444      1.40229        -0.000591      0.001182      0.000288
      3.96307     -2.17201      4.78749        -0.002170     -0.002824     -0.001657
     -0.59256     -2.35584      7.09212         0.002396     -0.000205     -0.002742
     -2.56378      5.52772      2.53280         0.002170      0.002824      0.001657
      1.99184      5.71155      0.22816        -0.002396      0.000205      0.002742
      2.69268     -1.18062      2.39430         0.002677      0.001028     -0.000857
     -1.29340      4.53634      4.92599        -0.002677     -0.001028      0.000857
      0.69964      1.67786      3.66014        -0.000000     -0.000000     -0.000000
     -1.14033      3.20088      0.09125        -0.000000     -0.000000     -0.000000
 -----------------------------------------------------------------------------------
    total drift:                                0.000000      0.000000      0.000000
```

The levels, in eV, are:

```
on the mesh  k = 0.0000 0.4000 0.5000  spin 2  highest filled 3.3802  lowest empty 5.8434
on the mesh  k = -0.4000 0.4000 0.5000  spin 1  highest filled 2.7828  lowest empty 5.0340
```

The gap is 5.0340 − 3.3802 = 1.6538 eV.

Step 5:

```
point 1
DAV:  26    -0.279334749215E+03   -0.15286E-06   -0.88431E-07 18544   0.326E-02
   1 F= -.27933475E+03 E0= -.27933475E+03  d E =-.318956E-18  mag=     8.0000
  in kB     -13.57213   -10.32364   -12.62837     0.18920     0.32799    42.22682
  largest force 84.9 meV/Å
point 2
DAV:  11    -0.279336571447E+03   -0.44479E-06   -0.14575E-06 19688   0.427E-02
   1 F= -.27933657E+03 E0= -.27933657E+03  d E =-.591471-101  mag=     8.0000
  in kB     -11.97905   -11.54195   -11.38489     0.43258     0.13424    44.74763
  largest force 8.7 meV/Å
```

The last point's cell, positions and forces are:

```
  volume of cell :      249.56
      direct lattice vectors                 reciprocal lattice vectors
     5.705799142 -0.960731942  0.064951852     0.185725034  0.067671636  0.081669110
    -2.430686284  6.540558607  0.108106872     0.026537925  0.161743665  0.061156616
    -2.263705145 -2.293675184  7.048484673    -0.002118486 -0.003104355  0.140183889

 POSITION                                       TOTAL-FORCE (eV/Angst)
 -----------------------------------------------------------------------------------
      1.09997     -0.35908      3.44414         0.002428     -0.002666      0.002850
     -1.53608      0.01217      3.50778        -0.005326     -0.004833     -0.004355
     -1.97126      3.07943      6.17262        -0.001699      0.004411      0.000470
      2.54748      3.27398      3.71376         0.005326      0.004833      0.004355
      0.98860      2.69375      6.08916         0.002940      0.002354      0.003563
     -0.08856      3.64523      3.77740        -0.002428      0.002666     -0.002850
      2.98267      0.20672      1.04892         0.001699     -0.004411     -0.000470
     -0.54019     -1.02261      5.91317        -0.000376     -0.006641     -0.004281
      0.02280      0.59240      1.13239        -0.002940     -0.002354     -0.003563
      2.39640     -1.56258      5.92381         0.007095     -0.001714      0.004651
     -1.38499      4.84873      1.29774        -0.007095      0.001714     -0.004651
      1.55160      4.30876      1.30838         0.000376      0.006641      0.004281
      3.79295     -2.34618      4.77437         0.004218      0.002474      0.001772
     -0.80067     -2.44804      7.06096         0.000882     -0.000842     -0.001214
     -2.78155      5.63233      2.44717        -0.004218     -0.002474     -0.001772
      1.81208      5.73419      0.16059        -0.000882      0.000842      0.001214
      2.59960     -1.27836      2.40106         0.003621      0.006974      0.001161
     -1.58820      4.56451      4.82048        -0.003621     -0.006974     -0.001161
      0.50570      1.64308      3.61077        -0.000000     -0.000000     -0.000000
     -1.21534      3.27028      0.05405        -0.000000     -0.000000     -0.000000
 -----------------------------------------------------------------------------------
    total drift:                               -0.000000      0.000000      0.000000
```

The levels, in eV, are:

```
on the mesh  k = 0.0000 0.0000 0.0000  spin 2  highest filled 3.5094  lowest empty 5.8041
on the mesh  k = -0.4000 0.4000 0.5000  spin 1  highest filled 2.8969  lowest empty 5.0043
```

The gap is 5.0043 − 3.5094 = 1.4949 eV.

Step 6:

```
point 1
DAV:  26    -0.279023359671E+03   -0.86507E-06   -0.19850E-06 19952   0.516E-02
   1 F= -.27902336E+03 E0= -.27902336E+03  d E =-.111405E-27  mag=     8.0000
  in kB     -13.50735   -11.48517   -11.32528     0.98815     1.06952    42.79245
  largest force 132.7 meV/Å
point 2
DAV:  18    -0.279029485355E+03    0.53988E-08   -0.68103E-07 15256   0.236E-02
   1 F= -.27902949E+03 E0= -.27902949E+03  d E =-.429092E-80  mag=     8.0000
  in kB     -12.18638   -11.66290   -10.95978     0.67399     0.39969    48.43397
  largest force 23.3 meV/Å
point 3
DAV:  10    -0.279029722942E+03   -0.85906E-06   -0.12107E-06 16084   0.293E-02
   1 F= -.27902972E+03 E0= -.27902972E+03  d E =-.160158E-76  mag=     8.0000
  in kB     -11.99055   -11.48123   -11.39291     0.57863     0.37397    49.00570
  largest force 2.4 meV/Å
```

The last point's cell, positions and forces are:

```
  volume of cell :      247.57
      direct lattice vectors                 reciprocal lattice vectors
     5.657331283 -1.163737607  0.080749953     0.190631005  0.073779190  0.091602168
    -2.612762017  6.755359515 -0.003618926     0.032068884  0.160469146  0.065878411
    -2.435805905 -2.381841263  6.987503201    -0.002186388 -0.000769508  0.142088169

 POSITION                                       TOTAL-FORCE (eV/Angst)
 -----------------------------------------------------------------------------------
      1.02003     -0.46775      3.44730         0.000978      0.001417      0.000738
     -1.57725     -0.01290      3.49915         0.001174      0.000153      0.000861
     -2.36466      3.13163      5.98913        -0.000793      0.000365     -0.000395
      2.18601      3.22268      3.56549        -0.001174     -0.000153     -0.000861
      0.57713      2.65467      5.91385         0.000428     -0.001233     -0.000776
     -0.41127      3.67753      3.61733        -0.000978     -0.001417     -0.000738
      2.97343      0.07815      1.07551         0.000793     -0.000365      0.000395
     -0.64142     -1.15259      5.89583         0.000692     -0.000139      0.001129
      0.03164      0.55512      1.15078        -0.000428      0.001233      0.000776
      2.25347     -1.79094      5.91348        -0.000535      0.001509     -0.000147
     -1.64470      5.00073      1.15116         0.000535     -0.001509      0.000147
      1.25019      4.36237      1.16880        -0.000692      0.000139     -0.001129
      3.62835     -2.58247      4.75231         0.001248      0.002006      0.000513
     -0.98023     -2.59435      7.00225         0.000285     -0.000264      0.000693
     -3.01959      5.79225      2.31233        -0.001248     -0.002006     -0.000513
      1.58900      5.80413      0.06238        -0.000285      0.000264     -0.000693
      2.50537     -1.41441      2.40565         0.001669      0.000048     -0.001353
     -1.89660      4.62419      4.65898        -0.001669     -0.000048      0.001353
      0.30438      1.60489      3.53232         0.000000     -0.000000      0.000000
     -1.30638      3.37768     -0.00181         0.000000     -0.000000      0.000000
 -----------------------------------------------------------------------------------
    total drift:                                0.000000      0.000000     -0.000000
```

The levels, in eV, are:

```
on the mesh  k = 0.0000 0.0000 0.0000  spin 2  highest filled 3.7261  lowest empty 5.7182
on the mesh  k = -0.4000 0.4000 0.5000  spin 1  highest filled 3.0785  lowest empty 4.9774
```

The gap is 4.9774 − 3.7261 = 1.2513 eV.

Step 7:

```
point 1
DAV:  26    -0.278571723587E+03   -0.11903E-06   -0.14412E-06 19248   0.425E-02
   1 F= -.27857172E+03 E0= -.27857172E+03  d E =-.162026E-22  mag=     8.0000
  in kB      -2.40582   -17.00422     1.04084     6.09146     0.22076    99.81291
  largest force 555.9 meV/Å
point 2
DAV:  19    -0.278699982145E+03   -0.59924E-06   -0.99216E-07 16904   0.179E-02
   1 F= -.27869998E+03 E0= -.27869998E+03  d E =-.171885E-12  mag=     8.0000
  in kB     -13.33594    -6.02307   -11.90958    -4.02423    -1.82961    68.64944
  largest force 94.0 meV/Å
point 3
DAV:  17    -0.278738312327E+03   -0.90370E-06   -0.59382E-06 19202   0.439E-02
   1 F= -.27873831E+03 E0= -.27873831E+03  d E =-.231741E-11  mag=     8.0000
  in kB     -13.92813    -5.65132   -12.29073    -3.95695    -1.52825    55.78568
  largest force 80.4 meV/Å
point 4
DAV:  19    -0.278765670034E+03   -0.78621E-06   -0.28359E-06 17968   0.264E-02
   1 F= -.27876567E+03 E0= -.27876567E+03  d E =-.152348E-13  mag=     8.0000
  in kB     -13.68132    -6.81645   -11.55314    -3.02467    -0.99462    44.43605
  largest force 78.6 meV/Å
point 5
DAV:  16    -0.278782783967E+03   -0.15320E-06   -0.12968E-06 17224   0.307E-02
   1 F= -.27878278E+03 E0= -.27878278E+03  d E =-.887323E-15  mag=     8.0000
  in kB     -12.98539    -7.97642   -10.00467    -1.79852    -0.40561    34.65620
  largest force 54.4 meV/Å
point 6
DAV:  20    -0.278795985768E+03   -0.75328E-06   -0.17402E-06 16040   0.222E-02
   1 F= -.27879599E+03 E0= -.27879599E+03  d E =-.661072E-98  mag=     8.0000
  in kB     -12.72544    -8.47265    -8.28147    -0.74947     0.66058    25.12984
  largest force 85.5 meV/Å
point 7
DAV:  20    -0.278809674853E+03   -0.42975E-06   -0.59580E-07 15680   0.213E-02
   1 F= -.27880967E+03 E0= -.27880967E+03  d E =-.608871E-57  mag=     8.0000
  in kB     -12.25123    -9.26897    -7.75107     0.41325     1.83016    18.30756
  largest force 154.6 meV/Å
point 8
DAV:  19    -0.278825069134E+03   -0.44569E-06   -0.64005E-06 21512   0.228E-02
   1 F= -.27882507E+03 E0= -.27882507E+03  d E =-.518657E-20  mag=     8.0000
  in kB     -11.34150   -11.11271    -9.54578     0.68575     3.01190    14.99298
  largest force 186.4 meV/Å
point 9
DAV:  19    -0.278839259763E+03   -0.30857E-06   -0.55773E-06 21472   0.226E-02
   1 F= -.27883926E+03 E0= -.27883926E+03  d E =-.327893E-25  mag=     8.0000
  in kB     -10.51838   -11.70034   -11.95353     0.02409     3.45970    13.33497
  largest force 182.0 meV/Å
point 10
DAV:  20    -0.278860925939E+03    0.46805E-06   -0.48704E-07 15330   0.295E-02
   1 F= -.27886093E+03 E0= -.27886093E+03  d E =-.176467E-27  mag=     8.0000
  in kB      -9.44253    -9.18403   -11.83973    -0.15091     2.99452    10.47350
  largest force 153.6 meV/Å
point 11
DAV:  18    -0.278876169552E+03    0.79845E-06   -0.58911E-06 21920   0.253E-02
   1 F= -.27887617E+03 E0= -.27887617E+03  d E =-.781712E-29  mag=     8.0000
  in kB     -15.86284   -17.75778   -13.58727    -7.45891     0.96045     9.76448
  largest force 324.5 meV/Å
point 12
DAV:  17    -0.278899788727E+03    0.48253E-06   -0.69225E-06 23464   0.957E-02
   1 F= -.27889979E+03 E0= -.27889979E+03  d E =-.315989E-14  mag=     8.0000
  in kB      -8.18748    -2.47947    -6.26968     0.85699     0.95577     3.45534
  largest force 125.4 meV/Å
point 13
DAV:  19    -0.278918701300E+03   -0.54240E-06   -0.98569E-07 16176   0.206E-02
   1 F= -.27891870E+03 E0= -.27891870E+03  d E =-.252568E-12  mag=     8.0000
  in kB      -8.66147    -7.37846    -8.88257     1.28752     2.12322     5.97466
  largest force 144.5 meV/Å
point 14
DAV:  28    -0.278918699253E+03   -0.10220E-06   -0.72540E-07 18184   0.252E-02
   1 F= -.27891870E+03 E0= -.27891870E+03  d E =-.123622E-58  mag=     8.0000
  in kB      -8.58149    -7.32022    -8.83372     1.27561     2.13493     5.96486
  largest force 143.5 meV/Å
point 15
DAV:  15    -0.278940111759E+03    0.53237E-06   -0.12515E-06 18680   0.355E-02
   1 F= -.27894011E+03 E0= -.27894011E+03  d E =-.103171E-13  mag=     8.0000
  in kB     -11.74053   -10.55075   -10.49977    -0.81971     3.23265    13.74141
  largest force 44.6 meV/Å
point 16
DAV:  13    -0.278949501764E+03   -0.18296E-06   -0.95430E-06 29272   0.134E-01
   1 F= -.27894950E+03 E0= -.27894950E+03  d E =-.244630E-22  mag=     8.0000
  in kB     -12.01013    -9.97213   -10.35007    -0.24399     1.77918    19.45657
  largest force 35.1 meV/Å
point 17
DAV:  17    -0.278952213195E+03   -0.54869E-06   -0.51804E-06 20888   0.475E-02
   1 F= -.27895221E+03 E0= -.27895221E+03  d E =-.139993E-17  mag=     8.0000
  in kB     -11.83475   -10.78950   -11.05068     0.40585     0.08982    20.80634
  largest force 19.3 meV/Å
```

The last point's cell, positions and forces are:

```
  volume of cell :      252.88
      direct lattice vectors                 reciprocal lattice vectors
     5.436689229 -2.069433212 -0.050952414     0.220191585  0.093156266  0.085031230
    -3.446274343  7.553249357  0.649268527     0.059587812  0.155326948  0.049490738
    -2.174092977 -1.474457534  7.245243147    -0.003791342 -0.013264201  0.134184561

 POSITION                                       TOTAL-FORCE (eV/Angst)
 -----------------------------------------------------------------------------------
      1.20410     -0.44586      3.40363         0.003081      0.005464     -0.001735
     -1.31240      0.48543      3.53163         0.002073      0.005612     -0.001618
     -3.21563      4.25065      6.93486         0.001552      0.017730     -0.007500
      1.12872      3.52393      4.31193        -0.002073     -0.005612      0.001618
     -0.42576      3.37395      6.76840        -0.005348      0.003774     -0.004530
     -1.38777      4.45522      4.43993        -0.003081     -0.005464      0.001735
      3.03196     -0.24129      0.90870        -0.001552     -0.017730      0.007500
     -0.33426     -0.68778      5.98441         0.004990      0.006898     -0.007346
      0.24208      0.63541      1.07516         0.005348     -0.003774      0.004530
      2.48452     -1.72767      5.97067        -0.001309      0.011563     -0.002007
     -2.66820      5.73703      1.87288         0.001309     -0.011563      0.002007
      0.15058      4.69714      1.85915        -0.004990     -0.006898      0.007346
      3.49800     -2.83136      4.84178         0.009370     -0.004830     -0.003547
     -4.28145      5.57005      7.87421         0.013442     -0.000392      0.003597
     -3.68167      6.84072      3.00178        -0.009370      0.004830      0.003547
      4.09777     -1.56069     -0.03065        -0.013442      0.000392     -0.003597
      2.41663     -1.68361      2.40309         0.013449      0.009107     -0.007137
     -2.60031      5.69297      5.44047        -0.013449     -0.009107      0.007137
     -0.09184      2.00468      3.92178         0.000000      0.000000      0.000000
     -1.72314      3.77662      0.32463         0.000000      0.000000      0.000000
 -----------------------------------------------------------------------------------
    total drift:                                0.000000      0.000000     -0.000000
```

The levels, in eV, are:

```
on the mesh  k = 0.0000 0.4000 0.5000  spin 2  highest filled 3.6665  lowest empty 5.5320
on the mesh  k = 0.4000 0.0000 0.5000  spin 1  highest filled 3.0301  lowest empty 4.7247
```

The gap is 4.7247 − 3.6665 = 1.0582 eV.

The table follows the longest of each kind of bond that the unstrained crystal has, which are the contacts within 1.2 times an atom's nearest distance and under 1 Å longer than the sum of the covalent radii, or else under 1.1 times that sum, counting only a cation's distances to anions. Together, the steps are:

| strain (%) | stress (GPa) | energy (meV/atom) | volume (Å³/atom) | space group | gap on the mesh (eV) | cell's moment (μB) | largest atom's moment (μB) | longest Hg–O (Å) | longest Mn–O (Å) | longest Ni–O (Å) |
| --- | --- | --- | --- | --- | --- | --- | --- | --- | --- | --- |
| 0.00 | 0.016 | 0.00 | 12.660 | P-1 | 1.782 | 8.00 | 2.64 | 2.032 | 1.970 | 2.049 |
| 4.00 | 0.648 | 1.42 | 12.731 | P-1 | 1.833 | 8.00 | 2.64 | 2.015 | 1.976 | 2.047 |
| 7.58 | 0.662 | 2.92 | 12.707 | P-1 | 1.803 | 8.00 | 2.64 | 2.015 | 1.979 | 2.054 |
| 11.73 | 1.617 | 6.03 | 12.619 | P-1 | 1.757 | 8.00 | 2.63 | 2.020 | 1.979 | 2.046 |
| 15.89 | 3.188 | 13.58 | 12.551 | P-1 | 1.654 | 8.00 | 2.63 | 2.046 | 1.980 | 2.055 |
| 19.96 | 4.475 | 25.75 | 12.478 | P-1 | 1.495 | 8.00 | 2.63 | 2.095 | 1.981 | 2.071 |
| 23.88 | 4.901 | 41.10 | 12.378 | P-1 | 1.251 | 8.00 | 2.63 | 2.194 | 1.979 | 2.082 |
| 26.56 | 2.081 | 44.97 | 12.644 | P-1 | 1.058 | 8.00 | 2.56 | 2.820 | 1.996 | 2.166 |

In the relaxed steps the other five stresses stay within 0.057 GPa of the unstrained cell's. The first step's rise in stress over its strain is 15.8 GPa, where the elastic tensor, calculated separately, gives 28.1 for a very small one. The work of a step is the mean of stress times volume at its two ends, times its logarithmic strain, summed over the components. Up to step 6 that comes to 40.6 meV per atom, against a rise in energy of 41.1.

The highest stress is 4.90 GPa, at step 6, so the peak lies at a strain between 20.0 and 26.6%. If the curve bends downwards, no step rises by more than the one before it, so the peak is at most 2 × 4.475 − 3.188 = 5.76 GPa. The strength is then 4.90 to 5.76 GPa. At step 7 the bond that has stretched most in proportion, which need not be the longest, is Hg–O, from 2.00 Å at rest to 2.82. By the last relaxed step a new bond has formed, Hg–O, from 3.58 Å at rest to 1.99, so the structure is rearranging and not only stretching. A contact that was no bond at rest counts as a new one once it comes from beyond 1.25 to within 1.15 times its atom's nearest distance at rest, or from beyond 1.5 to within 1.2, if it is then under 1 Å longer than the sum of the covalent radii.

### All the loads

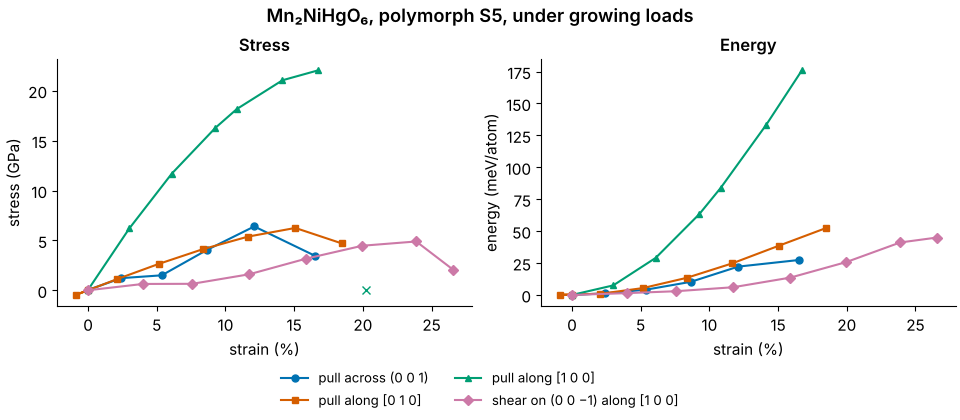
The stress (left) and the energy (right) of polymorph S5 along each load, with the other strains and the atoms relaxed at every step. A curve's peak, which lies near its highest point, is its ideal strength. A curve that ends without a peak gives only a lower bound on its strength. A cross at zero stress marks the strain of a further step, which isn't drawn since its atoms didn't settle.

In the pull along [1 0 0], step 4 stopped short of the limits, with a force of 33 meV/Å. In the pull along [1 0 0], step 6 stopped short of the limits, with a force of 27 meV/Å. In the pull along [1 0 0], the atoms were still moving when the last step stopped, with a force of 90 meV/Å. These strengths are for a perfect crystal at 0 K, with its symmetry kept, and along these loads alone. The weakest direction may be another, and vibrations and flaws would lower them all. Their ranges come from the steps' size alone, and leave out the k-mesh and the functional's error.

## Vibrations at the zone centre, in DFT: polymorph S5 of Mn2NiHgO6

### The relaxed cell

A calculation with spin can converge on a state that isn't the lowest. With a U, here 5.75 eV on Mn and 5.22 eV on Ni, several fillings of a partly filled shell can each be self-consistent too. So a single point in r²SCAN+rVV10+U came before the relaxation, on a coarse k-mesh and with scf.lower_state_search set to standard. At that setting our DFT code can try other magnetic orders of the same cell and keep a lower one. It doesn't always try any, and no setting proves that a state is the lowest.

That run ended at an energy of -61753.5222 eV, with a net moment of 8.00 μB in its cell. It left the order that it started from, going from parallel moments on 4 Mn and 2 Ni to opposed moments (4 Mn up, 2 Ni down). The relaxed cell has a net moment of 8.00 μB, with opposed moments (4 Mn up, 6 O and 2 Ni down). The sizes of its atoms' moments differ from the single point's by up to 0.21 μB. The table has each atom that was given a starting moment or ended either run with at least 0.3 μB. These moments needn't add up to the cell's.

| Atom | Start (μB) | After the single point (μB) | Relaxed (μB) |
|---|---:|---:|---:|
| O2 | 0.00 | -0.23 | -0.33 |
| O3 | 0.00 | -0.24 | -0.32 |
| O4 | 0.00 | -0.23 | -0.33 |
| O7 | 0.00 | -0.24 | -0.32 |
| O8 | 0.00 | -0.23 | -0.31 |
| O12 | 0.00 | -0.23 | -0.31 |
| Mn1 | 2.81 | 2.96 | 3.16 |
| Mn2 | 2.81 | 2.99 | 3.20 |
| Mn3 | 2.81 | 2.96 | 3.16 |
| Mn4 | 2.81 | 2.99 | 3.20 |
| Ni1 | 1.67 | -1.71 | -1.73 |
| Ni2 | 1.67 | -1.71 | -1.73 |

Frequencies are curvatures of the energy at its minimum, and a low one moves a lot with a small error in the structure. So the cell and the atoms were relaxed again with the settings that give the forces: r²SCAN+rVV10 with a Hubbard U of 5.75 eV on Mn and 5.22 eV on Ni in our DFT code, with projector-augmented waves up to 500 eV and a mesh of 6×5×4 k-points through Γ. All the runs here are without spin–orbit coupling. Our DFT code's steps follow, between which the energy can also shift slightly as the basis follows the cell. The aim was forces under 0.004 eV/Å and stresses under 0.01 GPa.

| Step | Energy above the lowest (meV/atom) | Largest force component (eV/Å) | Pressure (GPa) |
| --- | --- | --- | --- |
| 1 | 17.040 | 0.6585 | 6.056 |
| 2 | 5.229 | 0.2470 | 3.728 |
| 3 | 0.742 | 0.2779 | -0.361 |
| 4 | 0.087 | 0.0507 | -0.160 |
| 5 | 0.014 | 0.0132 | -0.006 |
| 6 | 0.001 | 0.0040 | 0.004 |
| 7 | 0.000 | 0.0009 | 0.000 |

The volume went from 12.547 to 13.073 Å³ per atom. The total energy at rest is -3087.6929 eV per atom, which compares only with runs of the same build and settings and the same U. The space group is P-1 and the point group -1. The gap on this mesh is 1.10 eV. The primitive cell that it returned, averaged over that symmetry, has these vectors, as rows in Å. They fix the Cartesian axes x, y and z of every tensor below:

```
 5.9079   0.0877   0.0215
-1.3595   6.2475  -0.0970
-1.4252  -2.8944   7.0980
```

| Atom | Fractional coordinates in the primitive cell | Moment (μB) |
| --- | --- | --- |
| O1 | 0.40144 0.17739 0.48801 | -0.12 |
| O2 | 0.92199 0.16989 0.50626 | -0.33 |
| O3 | 0.42630 0.83125 0.84508 | -0.32 |
| O4 | 0.07801 0.83011 0.49374 | -0.33 |
| O5 | 0.92435 0.82737 0.83429 | -0.25 |
| O6 | 0.59856 0.82261 0.51199 | -0.12 |
| O7 | 0.57370 0.16875 0.15492 | -0.32 |
| O8 | 0.23180 0.17823 0.84157 | -0.31 |
| O9 | 0.07565 0.17263 0.16571 | -0.25 |
| O10 | 0.76657 0.18166 0.84261 | -0.14 |
| O11 | 0.23343 0.81834 0.15739 | -0.14 |
| O12 | 0.76820 0.82177 0.15843 | -0.31 |
| Mn1 | 0.92544 -0.00246 0.66539 | 3.16 |
| Mn2 | 0.25258 0.00416 0.99750 | 3.20 |
| Mn3 | 0.07456 1.00246 0.33461 | 3.16 |
| Mn4 | 0.74742 0.99584 0.00250 | 3.20 |
| Ni1 | 0.58240 0.98526 0.32745 | -1.73 |
| Ni2 | 0.41760 0.01474 0.67255 | -1.73 |
| Hg1 | 0.50000 0.50000 0.50000 | -0.01 |
| Hg2 | 0.00000 0.50000 0.00000 | -0.01 |

The spins are collinear and not all parallel, with 8.0 μB in the cell: opposed moments (4 Mn up, 6 O and 2 Ni down), reached from a parallel start; the lowest order of the magnetic calculations needs a larger cell.

The U is the same as in the magnetic calculations, where it is calculated by linear response. A U belongs to its program's projectors, so this one is our DFT code's alone.

The tensors are averaged over the crystal's symmetry without its spins, which this order may break slightly.

### Displaced cells and force constants

Each atom that symmetry doesn't relate to an earlier one was moved by 0.015 Å, in as many directions as its site's symmetry needs, and in both senses unless symmetry turns one into the other. That takes 60 cells, where there would be 120 without symmetry. Our DFT code returned these energies in eV (at zero smearing) and forces along x, y and z in eV/Å, with the shifts in Å:

```
at rest; energy -61753.858939
O1 -0.00016 0.00049 0.00064
O2 0.00054 -0.00036 -0.00029
O3 -0.00040 0.00020 0.00042
O4 -0.00054 0.00036 0.00029
O5 0.00062 0.00016 -0.00041
O6 0.00016 -0.00049 -0.00064
O7 0.00040 -0.00020 -0.00042
O8 -0.00037 -0.00040 -0.00008
O9 -0.00062 -0.00016 0.00041
O10 -0.00010 -0.00012 -0.00017
O11 0.00010 0.00012 0.00017
O12 0.00037 0.00040 0.00008
Mn1 0.00069 -0.00032 -0.00021
Mn2 0.00087 0.00036 -0.00089
Mn3 -0.00069 0.00032 0.00021
Mn4 -0.00087 -0.00036 0.00089
Ni1 -0.00034 0.00001 0.00029
Ni2 0.00034 -0.00001 -0.00029
Hg1 0.00000 0.00000 0.00000
Hg2 0.00000 0.00000 0.00000

O1 moved by 0.01500 0.00022 0.00005; energy -61753.857660
O1 -0.16968 -0.02713 -0.01809
O2 0.02449 0.00297 0.00427
O3 -0.00191 -0.00141 0.00252
O4 0.00472 0.00735 0.00255
O5 0.00140 0.00045 0.00060
O6 -0.00612 -0.00881 0.00170
O7 0.00457 0.00274 -0.01084
O8 0.00030 0.00209 -0.00136
O9 0.00059 0.00030 0.00335
O10 0.00210 -0.00467 0.00598
O11 -0.00306 -0.00247 -0.00574
O12 0.00292 -0.00260 0.00087
Mn1 -0.00518 -0.00336 -0.00132
Mn2 0.00288 0.00010 0.00021
Mn3 0.07190 0.01871 0.03794
Mn4 -0.00378 0.00881 -0.00566
Ni1 0.03445 -0.00999 -0.01961
Ni2 0.00967 0.00343 -0.00206
Hg1 0.02870 0.01426 0.00580
Hg2 0.00106 -0.00078 -0.00112

O1 moved by -0.01500 -0.00022 -0.00005; energy -61753.857653
O1 0.17150 0.03331 0.02646
O2 -0.02369 -0.00387 -0.00490
O3 0.00112 0.00184 -0.00176
O4 -0.00578 -0.00675 -0.00193
O5 -0.00020 -0.00018 -0.00141
O6 0.00632 0.00803 -0.00291
O7 -0.00384 -0.00308 0.00998
O8 -0.00097 -0.00289 0.00117
O9 -0.00178 -0.00059 -0.00260
O10 -0.00234 0.00443 -0.00631
O11 0.00341 0.00288 0.00623
O12 -0.00268 0.00319 -0.00122
Mn1 0.00662 0.00283 0.00083
Mn2 -0.00116 0.00059 -0.00197
Mn3 -0.07758 -0.02032 -0.04077
Mn4 0.00207 -0.00962 0.00749
Ni1 -0.03207 0.00851 0.01764
Ni2 -0.00903 -0.00328 0.00107
Hg1 -0.02882 -0.01582 -0.00622
Hg2 -0.00108 0.00080 0.00114

O1 moved by -0.00319 0.01466 -0.00023; energy -61753.856360
O1 0.01052 -0.35256 0.00148
O2 -0.00653 -0.00347 -0.00388
O3 -0.00269 0.00249 -0.00045
O4 0.01809 0.01772 0.00390
O5 0.00288 0.00072 0.00101
O6 -0.00670 0.01330 0.00151
O7 0.00568 -0.00471 -0.00403
O8 0.00403 -0.00093 -0.00193
O9 -0.01001 -0.00430 -0.00820
O10 -0.00290 -0.00064 -0.00251
O11 0.00535 0.00565 0.01365
O12 0.00175 -0.00761 0.00201
Mn1 -0.00528 -0.00131 -0.00270
Mn2 0.00056 0.00189 -0.00080
Mn3 0.00067 0.03963 0.00596
Mn4 0.00049 0.00290 0.00009
Ni1 -0.02062 0.01933 0.01837
Ni2 0.00009 0.03751 -0.02804
Hg1 0.00468 0.23557 0.00447
Hg2 -0.00006 -0.00118 0.00008

O1 moved by 0.00319 -0.01466 0.00023; energy -61753.856410
O1 -0.01382 0.33944 -0.00259
O2 0.00756 0.00274 0.00334
O3 0.00182 -0.00201 0.00137
O4 -0.01958 -0.01738 -0.00324
O5 -0.00160 -0.00039 -0.00176
O6 0.00760 -0.01404 -0.00263
O7 -0.00492 0.00423 0.00330
O8 -0.00467 0.00021 0.00176
O9 0.00875 0.00401 0.00889
O10 0.00269 0.00043 0.00220
O11 -0.00513 -0.00534 -0.01349
O12 -0.00114 0.00849 -0.00190
Mn1 0.00648 0.00055 0.00214
Mn2 0.00114 -0.00114 -0.00105
Mn3 -0.00181 -0.03884 -0.00527
Mn4 -0.00221 -0.00358 0.00156
Ni1 0.02118 -0.01982 -0.01862
Ni2 0.00065 -0.04063 0.03021
Hg1 -0.00306 -0.21808 -0.00411
Hg2 0.00009 0.00115 -0.00010

O1 moved by -0.00274 -0.00557 0.01366; energy -61753.857507
O1 0.01985 0.13596 -0.15167
O2 -0.00796 -0.00226 -0.00444
O3 0.00141 -0.00281 0.00357
O4 -0.01365 -0.01196 -0.00504
O5 -0.00006 -0.00023 0.00183
O6 0.00659 -0.00103 -0.01631
O7 -0.00722 -0.00199 0.01182
O8 -0.00756 -0.00501 0.00790
O9 0.00879 0.00207 0.00927
O10 0.00484 -0.00224 0.00720
O11 0.00568 0.00899 0.01230
O12 -0.00107 0.00445 -0.00425
Mn1 0.00463 0.00145 -0.00007
Mn2 -0.00056 0.00368 -0.00727
Mn3 0.01786 -0.00355 0.04537
Mn4 -0.00083 0.00010 -0.00473
Ni1 -0.02436 0.00404 0.02977
Ni2 -0.00086 -0.03915 0.04456
Hg1 -0.00515 -0.08722 0.02170
Hg2 -0.00037 -0.00327 -0.00152

O1 moved by 0.00274 0.00557 -0.01366; energy -61753.857519
O1 -0.02156 -0.13042 0.14921
O2 0.00893 0.00159 0.00383
O3 -0.00221 0.00320 -0.00280
O4 0.01250 0.01252 0.00562
O5 0.00131 0.00054 -0.00267
O6 -0.00628 0.00051 0.01511
O7 0.00827 0.00165 -0.01294
O8 0.00670 0.00411 -0.00790
O9 -0.01028 -0.00231 -0.00870
O10 -0.00495 0.00196 -0.00746
O11 -0.00547 -0.00895 -0.01204
O12 0.00173 -0.00373 0.00442
Mn1 -0.00326 -0.00206 -0.00032
Mn2 0.00229 -0.00290 0.00550
Mn3 -0.01920 0.00405 -0.04449
Mn4 -0.00092 -0.00070 0.00644
Ni1 0.02499 -0.00476 -0.02980
Ni2 0.00184 0.03451 -0.04166
Hg1 0.00517 0.08795 -0.02085
Hg2 0.00039 0.00324 0.00150

O2 moved by 0.01500 0.00022 0.00005; energy -61753.857646
O1 0.02422 -0.00162 -0.00474
O2 -0.17388 0.02486 0.02753
O3 0.00054 0.00099 -0.00092
O4 0.01050 -0.01911 -0.00353
O5 -0.00451 0.00009 -0.00053
O6 0.00521 0.02000 -0.00583
O7 0.00191 -0.00284 0.00569
O8 0.00056 -0.00454 0.00274
O9 0.00045 -0.00011 -0.00076
O10 0.00001 0.00488 -0.00477
O11 0.00076 0.00030 -0.00073
O12 -0.00456 0.00424 0.00901
Mn1 0.03836 -0.00090 0.00107
Mn2 -0.00060 -0.00260 0.00058
Mn3 0.07741 -0.03274 -0.04164
Mn4 0.00035 -0.00191 0.00113
Ni1 0.02780 0.01128 0.01257
Ni2 -0.00385 -0.00012 0.00136
Hg1 -0.00305 -0.00213 -0.00126
Hg2 0.00236 0.00194 0.00305

O2 moved by -0.01500 -0.00022 -0.00005; energy -61753.857640
O1 -0.02419 0.00255 0.00589
O2 0.17279 -0.02190 -0.02149
O3 -0.00134 -0.00058 0.00172
O4 -0.01154 0.01944 0.00401
O5 0.00576 0.00014 -0.00025
O6 -0.00494 -0.02116 0.00450
O7 -0.00108 0.00247 -0.00655
O8 -0.00127 0.00378 -0.00287
O9 -0.00168 -0.00013 0.00149
O10 -0.00029 -0.00512 0.00456
O11 -0.00010 -0.00028 0.00050
O12 0.00512 -0.00335 -0.00863
Mn1 -0.03718 0.00037 -0.00154
Mn2 0.00235 0.00322 -0.00219
Mn3 -0.07450 0.03166 0.03808
Mn4 -0.00211 0.00117 0.00074
Ni1 -0.03106 -0.01257 -0.01433
Ni2 0.00451 0.00011 -0.00196
Hg1 0.00306 0.00206 0.00126
Hg2 -0.00231 -0.00188 -0.00296

O2 moved by -0.00319 0.01466 -0.00023; energy -61753.857418
O1 -0.00197 -0.00146 -0.00050
O2 0.06149 -0.19233 0.00373
O3 0.00039 0.00067 0.00067
O4 -0.02164 0.02968 0.00093
O5 0.00184 -0.00528 -0.00295
O6 0.00557 0.01399 -0.00360
O7 -0.00280 -0.00102 -0.00689
O8 0.00077 -0.00013 0.00183
O9 0.00358 -0.00164 -0.00486
O10 -0.00054 -0.00259 0.00147
O11 0.00185 -0.00792 -0.00210
O12 -0.00245 0.00065 0.00469
Mn1 -0.01430 0.09399 -0.03429
Mn2 0.00377 0.00245 0.00244
Mn3 -0.04013 0.05592 0.02903
Mn4 -0.00435 0.00213 0.00514
Ni1 0.00649 0.01761 0.00997
Ni2 0.00031 0.00052 -0.00214
Hg1 0.00118 -0.00481 -0.00077
Hg2 0.00094 -0.00049 -0.00182

O2 moved by 0.00319 -0.01466 0.00023; energy -61753.857392
O1 0.00167 0.00241 0.00186
O2 -0.06295 0.19926 -0.00775
O3 -0.00118 -0.00027 0.00015
O4 0.02150 -0.03008 -0.00030
O5 -0.00071 0.00514 0.00274
O6 -0.00550 -0.01512 0.00229
O7 0.00362 0.00058 0.00617
O8 -0.00146 -0.00057 -0.00207
O9 -0.00484 0.00146 0.00559
O10 0.00026 0.00245 -0.00181
O11 -0.00138 0.00814 0.00225
O12 0.00299 0.00027 -0.00436
Mn1 0.01585 -0.10080 0.03869
Mn2 -0.00215 -0.00175 -0.00433
Mn3 0.04067 -0.05558 -0.03028
Mn4 0.00273 -0.00287 -0.00351
Ni1 -0.00740 -0.01751 -0.00957
Ni2 0.00039 -0.00061 0.00164
Hg1 -0.00118 0.00492 0.00077
Hg2 -0.00093 0.00052 0.00182

O2 moved by -0.00274 -0.00557 0.01366; energy -61753.857527
O1 -0.00155 -0.00069 -0.00176
O2 0.04384 0.07931 -0.16623
O3 -0.00090 -0.00043 0.00175
O4 0.00115 -0.00583 0.00033
O5 0.00069 -0.00224 0.00605
O6 -0.00125 -0.00759 -0.00166
O7 0.00422 -0.00157 0.00849
O8 0.00044 -0.00610 0.00410
O9 -0.00556 0.00177 0.00625
O10 -0.00155 -0.00690 0.00686
O11 -0.00091 0.00180 0.00272
O12 -0.00752 0.00654 0.01706
Mn1 -0.00001 -0.07657 0.06372
Mn2 -0.00390 0.00453 -0.01234
Mn3 -0.03552 0.00950 0.06049
Mn4 0.00398 0.00313 -0.01011
Ni1 0.00344 0.00024 0.01785
Ni2 0.00080 0.00103 0.00058
Hg1 0.00084 0.00313 0.00149
Hg2 -0.00071 -0.00306 -0.00569

O2 moved by 0.00274 0.00557 -0.01366; energy -61753.857555
O1 0.00138 0.00176 0.00314
O2 -0.04576 -0.07122 0.16396
O3 0.00013 0.00081 -0.00094
O4 -0.00245 0.00687 0.00027
O5 0.00057 0.00192 -0.00638
O6 0.00160 0.00678 0.00021
O7 -0.00344 0.00112 -0.00925
O8 -0.00107 0.00521 -0.00412
O9 0.00455 -0.00209 -0.00568
O10 0.00128 0.00646 -0.00700
O11 0.00143 -0.00175 -0.00249
O12 0.00816 -0.00598 -0.01701
Mn1 0.00160 0.06948 -0.05957
Mn2 0.00553 -0.00375 0.01048
Mn3 0.03710 -0.01016 -0.06276
Mn4 -0.00564 -0.00385 0.01181
Ni1 -0.00464 -0.00053 -0.01774
Ni2 -0.00018 -0.00113 -0.00113
Hg1 -0.00085 -0.00301 -0.00153
Hg2 0.00071 0.00307 0.00569

O3 moved by 0.01500 0.00022 0.00005; energy -61753.857593
O1 -0.00165 -0.00210 0.00127
O2 0.00147 0.00066 -0.00026
O3 -0.17913 -0.00423 -0.00544
O4 0.00103 -0.00258 0.00365
O5 0.01518 0.00084 -0.00070
O6 0.00422 0.00568 -0.00579
O7 0.00614 -0.00064 -0.00155
O8 0.00997 -0.00875 -0.00388
O9 0.00547 0.00081 0.00005
O10 0.00806 0.00928 0.00427
O11 0.00381 0.00014 -0.00430
O12 0.00254 0.00271 0.00163
Mn1 -0.00663 -0.00199 -0.00217
Mn2 0.05752 -0.02525 -0.02817
Mn3 -0.00311 0.00120 -0.00152
Mn4 0.06466 0.02436 0.04019
Ni1 -0.00006 -0.00090 0.00147
Ni2 0.01408 0.00186 -0.00139
Hg1 0.00007 0.00086 0.00324
Hg2 -0.00361 -0.00194 -0.00057

O3 moved by -0.01500 -0.00022 -0.00005; energy -61753.857605
O1 0.00134 0.00308 0.00008
O2 -0.00040 -0.00138 -0.00033
O3 0.17837 -0.00007 -0.00128
O4 -0.00199 0.00329 -0.00300
O5 -0.01399 -0.00036 0.00012
O6 -0.00406 -0.00665 0.00449
O7 -0.00535 0.00001 0.00033
O8 -0.01063 0.00810 0.00365
O9 -0.00663 -0.00080 0.00156
O10 -0.00832 -0.00945 -0.00466
O11 -0.00363 0.00007 0.00468
O12 -0.00177 -0.00192 -0.00140
Mn1 0.00806 0.00137 0.00189
Mn2 -0.06032 0.02818 0.02973
Mn3 0.00168 -0.00055 0.00186
Mn4 -0.06193 -0.02313 -0.03483
Ni1 -0.00060 0.00102 -0.00097
Ni2 -0.01346 -0.00182 0.00087
Hg1 0.00005 -0.00093 -0.00335
Hg2 0.00357 0.00196 0.00057

O3 moved by -0.00319 0.01466 -0.00023; energy -61753.857780
O1 -0.00146 0.00287 -0.00236
O2 0.00111 0.00006 -0.00057
O3 0.03899 -0.15117 -0.02478
O4 -0.00352 -0.00036 -0.00307
O5 -0.00190 -0.00189 -0.00265
O6 0.00232 -0.00563 -0.00261
O7 -0.00129 0.00519 0.01934
O8 -0.02207 0.01562 0.00600
O9 -0.00193 -0.01165 -0.00316
O10 0.01283 0.01208 0.00519
O11 0.00590 -0.00090 -0.00500
O12 -0.00593 -0.00086 -0.00645
Mn1 0.00270 0.00143 0.00230
Mn2 -0.03382 0.05162 0.02463
Mn3 -0.00056 0.00177 0.00254
Mn4 0.00895 0.04103 0.01485
Ni1 -0.00050 -0.00034 0.00226
Ni2 -0.00135 0.04459 -0.02138
Hg1 0.00206 0.00099 -0.00443
Hg2 -0.00052 -0.00446 -0.00067

O3 moved by 0.00319 -0.01466 0.00023; energy -61753.857794
O1 0.00119 -0.00197 0.00361
O2 -0.00006 -0.00078 -0.00001
O3 -0.03766 0.14759 0.02667
O4 0.00244 0.00104 0.00367
O5 0.00318 0.00221 0.00175
O6 -0.00207 0.00462 0.00139
O7 0.00206 -0.00571 -0.01989
O8 0.02074 -0.01585 -0.00622
O9 0.00052 0.01133 0.00427
O10 -0.01276 -0.01207 -0.00559
O11 -0.00567 0.00109 0.00537
O12 0.00668 0.00161 0.00673
Mn1 -0.00130 -0.00201 -0.00270
Mn2 0.03383 -0.05036 -0.02533
Mn3 -0.00081 -0.00114 -0.00206
Mn4 -0.01059 -0.04214 -0.01329
Ni1 -0.00018 0.00038 -0.00168
Ni2 0.00198 -0.04129 0.01821
Hg1 -0.00207 -0.00103 0.00446
Hg2 0.00056 0.00445 0.00064

O3 moved by -0.00274 -0.00557 0.01366; energy -61753.857718
O1 0.00267 -0.00012 0.00504
O2 -0.00115 -0.00079 0.00091
O3 0.03214 0.02722 -0.16130
O4 0.00573 -0.00333 0.00869
O5 -0.00222 -0.00161 -0.00538
O6 -0.01101 -0.00542 0.00961
O7 -0.00171 0.01643 0.02016
O8 0.01162 -0.01012 -0.00573
O9 -0.00005 0.00107 -0.00271
O10 -0.01175 -0.01178 -0.00773
O11 -0.00824 0.00195 0.00825
O12 0.00601 0.00208 0.00657
Mn1 0.00452 0.00151 0.00147
Mn2 -0.03288 0.00974 0.05949
Mn3 -0.00214 0.00464 -0.01133
Mn4 0.00940 -0.00230 0.05163
Ni1 0.00029 0.00166 -0.00468
Ni2 -0.00414 -0.03073 0.02711
Hg1 0.00141 -0.00324 -0.00255
Hg2 0.00152 0.00311 0.00244

O3 moved by 0.00274 0.00557 -0.01366; energy -61753.857694
O1 -0.00298 0.00108 -0.00369
O2 0.00218 0.00007 -0.00147
O3 -0.03125 -0.03279 0.16271
O4 -0.00688 0.00404 -0.00814
O5 0.00349 0.00181 0.00442
O6 0.01158 0.00459 -0.01115
O7 0.00249 -0.01634 -0.02071
O8 -0.01217 0.00922 0.00551
O9 -0.00141 -0.00118 0.00384
O10 0.01151 0.01159 0.00737
O11 0.00813 -0.00175 -0.00761
O12 -0.00515 -0.00135 -0.00626
Mn1 -0.00313 -0.00217 -0.00195
Mn2 0.03240 -0.00798 -0.05985
Mn3 0.00081 -0.00401 0.01170
Mn4 -0.01041 0.00192 -0.04964
Ni1 -0.00097 -0.00162 0.00523
Ni2 0.00467 0.03477 -0.03044
Hg1 -0.00140 0.00317 0.00249
Hg2 -0.00152 -0.00310 -0.00238

O5 moved by 0.01500 0.00022 0.00005; energy -61753.857803
O1 0.00063 0.00298 0.00106
O2 -0.00461 -0.00023 -0.00124
O3 0.01419 0.00082 0.00054
O4 0.00048 0.00479 -0.00323
O5 -0.15207 -0.00375 -0.00958
O6 0.00145 -0.00976 0.00626
O7 0.00642 -0.00007 0.00198
O8 0.00654 0.01509 0.00168
O9 0.00916 0.00065 -0.00060
O10 0.00658 -0.01595 -0.00323
O11 0.00176 0.00002 0.00359
O12 0.00094 -0.00050 -0.00221
Mn1 0.03709 0.00010 0.00084
Mn2 0.04072 0.02256 0.01666
Mn3 -0.00069 -0.00124 0.00130
Mn4 0.03181 -0.01518 -0.01220
Ni1 0.00021 0.00156 0.00031
Ni2 -0.00285 -0.00084 0.00073
Hg1 -0.00088 -0.00095 -0.00302
Hg2 0.00311 -0.00010 0.00037

O5 moved by -0.01500 -0.00022 -0.00005; energy -61753.857786
O1 -0.00091 -0.00198 0.00023
O2 0.00565 -0.00041 0.00063
O3 -0.01499 -0.00024 0.00062
O4 -0.00154 -0.00406 0.00375
O5 0.15313 0.00031 0.00286
O6 -0.00119 0.00884 -0.00777
O7 -0.00567 0.00012 -0.00188
O8 -0.00727 -0.01565 -0.00175
O9 -0.01039 -0.00113 0.00111
O10 -0.00677 0.01590 0.00302
O11 -0.00161 0.00021 -0.00317
O12 -0.00019 0.00131 0.00243
Mn1 -0.03565 -0.00090 -0.00097
Mn2 -0.03583 -0.02009 -0.01592
Mn3 -0.00061 0.00189 -0.00112
Mn4 -0.03644 0.01565 0.01629
Ni1 -0.00092 -0.00159 0.00022
Ni2 0.00352 0.00077 -0.00125
Hg1 0.00078 0.00094 0.00302
Hg2 -0.00311 0.00010 -0.00035

O5 moved by -0.00319 0.01466 -0.00023; energy -61753.857530
O1 -0.00003 0.00057 0.00040
O2 0.00172 -0.00546 -0.00479
O3 -0.00285 -0.00183 -0.00201
O4 -0.00069 -0.00207 0.00245
O5 0.03448 -0.18586 0.00598
O6 0.00030 -0.00249 -0.00143
O7 0.00007 -0.01147 -0.00390
O8 0.01361 0.01874 -0.00099
O9 -0.00190 0.00290 0.01009
O10 -0.01567 0.02974 0.00077
O11 -0.00490 -0.00576 -0.01308
O12 0.00545 -0.00008 -0.00942
Mn1 -0.00468 0.08072 -0.02923
Mn2 0.01116 0.03764 0.00942
Mn3 -0.00857 0.00251 0.01155
Mn4 -0.02963 0.04318 0.02176
Ni1 0.00289 0.00334 0.00294
Ni2 0.00036 0.00026 -0.00111
Hg1 -0.00236 0.00023 -0.00263
Hg2 0.00126 -0.00479 0.00322

O5 moved by 0.00319 -0.01466 0.00023; energy -61753.857559
O1 -0.00027 0.00043 0.00088
O2 -0.00061 0.00505 0.00374
O3 0.00209 0.00225 0.00282
O4 -0.00034 0.00271 -0.00183
O5 -0.03204 0.18034 -0.00408
O6 -0.00003 0.00142 0.00015
O7 0.00068 0.01111 0.00322
O8 -0.01389 -0.01908 0.00072
O9 0.00066 -0.00330 -0.00923
O10 0.01479 -0.02923 -0.00121
O11 0.00525 0.00610 0.01370
O12 -0.00473 0.00084 0.00965
Mn1 0.00604 -0.07673 0.02533
Mn2 -0.00933 -0.03723 -0.01121
Mn3 0.00718 -0.00187 -0.01106
Mn4 0.02673 -0.04361 -0.01919
Ni1 -0.00357 -0.00337 -0.00230
Ni2 0.00033 -0.00026 0.00052
Hg1 0.00236 -0.00023 0.00265
Hg2 -0.00128 0.00466 -0.00329

O5 moved by -0.00274 -0.00557 0.01366; energy -61753.857617
O1 0.00048 0.00135 0.00366
O2 0.00131 -0.00065 0.00641
O3 -0.00362 -0.00142 -0.00452
O4 -0.00167 -0.00481 0.00404
O5 0.02396 0.06715 -0.16026
O6 0.00247 -0.00448 0.00430
O7 -0.00179 0.00053 -0.00441
O8 -0.00715 -0.01304 -0.00332
O9 -0.00372 0.00777 0.02292
O10 0.00306 -0.01004 -0.00237
O11 0.00453 0.00429 0.01564
O12 -0.00506 0.00068 0.01335
Mn1 -0.00726 -0.05234 0.04802
Mn2 0.01579 -0.00122 0.04274
Mn3 0.00821 0.00193 -0.02210
Mn4 -0.02366 0.00139 0.04494
Ni1 -0.00361 0.00195 -0.00923
Ni2 0.00118 0.00063 0.00229
Hg1 -0.00014 -0.00172 -0.00202
Hg2 -0.00330 0.00206 -0.00008

O5 moved by 0.00274 0.00557 -0.01366; energy -61753.857616
O1 -0.00077 -0.00034 -0.00237
O2 -0.00030 0.00061 -0.00751
O3 0.00283 0.00173 0.00530
O4 0.00064 0.00571 -0.00359
O5 -0.02110 -0.07375 0.16081
O6 -0.00227 0.00359 -0.00571
O7 0.00238 -0.00071 0.00366
O8 0.00634 0.01226 0.00322
O9 0.00246 -0.00771 -0.02195
O10 -0.00304 0.00956 0.00204
O11 -0.00403 -0.00413 -0.01504
O12 0.00545 0.00009 -0.01282
Mn1 0.00874 0.05686 -0.05224
Mn2 -0.01381 0.00221 -0.04417
Mn3 -0.00965 -0.00135 0.02267
Mn4 0.02030 -0.00149 -0.04138
Ni1 0.00294 -0.00200 0.00988
Ni2 -0.00053 -0.00065 -0.00290
Hg1 0.00011 0.00173 0.00196
Hg2 0.00332 -0.00222 0.00016

O8 moved by 0.01500 0.00022 0.00005; energy -61753.857503
O1 0.00045 0.00496 -0.00528
O2 0.00138 0.00103 0.00114
O3 0.01008 -0.01923 0.00752
O4 -0.00513 -0.00354 -0.01058
O5 0.00752 0.01587 -0.00021
O6 0.00260 0.00130 -0.00099
O7 0.00273 -0.00615 0.00388
O8 -0.19073 -0.01583 -0.00977
O9 -0.00016 0.00507 -0.00304
O10 0.02857 0.00779 0.00905
O11 -0.00507 -0.00482 0.00075
O12 0.00109 0.00000 0.00046
Mn1 0.06955 0.02857 0.03630
Mn2 0.03919 0.00576 -0.00254
Mn3 0.00128 -0.00010 -0.00037
Mn4 -0.00650 -0.00275 0.00153
Ni1 -0.00074 0.00218 -0.00156
Ni2 0.04385 -0.01378 -0.02557
Hg1 0.00057 -0.00437 0.00062
Hg2 -0.00051 -0.00196 -0.00132

O8 moved by -0.01500 -0.00022 -0.00005; energy -61753.857509
O1 -0.00079 -0.00399 0.00657
O2 -0.00030 -0.00168 -0.00181
O3 -0.01076 0.01929 -0.00674
O4 0.00418 0.00436 0.01139
O5 -0.00629 -0.01586 -0.00067
O6 -0.00285 -0.00262 -0.00072
O7 -0.00181 0.00573 -0.00455
O8 0.19096 0.01874 0.01641
O9 -0.00111 -0.00536 0.00394
O10 -0.02952 -0.00817 -0.00953
O11 0.00524 0.00496 -0.00036
O12 -0.00035 0.00078 -0.00032
Mn1 -0.07163 -0.03093 -0.04043
Mn2 -0.03720 -0.00481 0.00068
Mn3 -0.00275 0.00072 0.00096
Mn4 0.00480 0.00209 0.00022
Ni1 0.00009 -0.00218 0.00220
Ni2 -0.03956 0.01230 0.02197
Hg1 -0.00059 0.00448 -0.00064
Hg2 0.00027 0.00216 0.00144

O8 moved by -0.00319 0.01466 -0.00023; energy -61753.857510
O1 0.00218 -0.00056 -0.00260
O2 -0.00373 -0.00141 -0.00794
O3 -0.01075 0.01785 -0.00748
O4 0.00406 0.00226 0.01026
O5 0.01362 0.01873 -0.00201
O6 -0.00316 -0.00956 -0.00026
O7 0.00219 0.00047 0.00064
O8 0.02589 -0.18768 0.01348
O9 -0.00158 -0.00171 0.00089
O10 -0.00995 -0.00978 -0.00548
O11 0.00153 0.00195 0.00063
O12 -0.00019 0.00130 0.00035
Mn1 0.00838 0.04691 0.01168
Mn2 -0.00761 0.09610 -0.03116
Mn3 -0.00227 0.00186 0.00443
Mn4 0.00083 0.00297 -0.00047
Ni1 0.00030 0.00056 0.00132
Ni2 -0.02194 0.02170 0.01605
Hg1 -0.00076 -0.00140 0.00009
Hg2 0.00298 -0.00057 -0.00241

O8 moved by 0.00319 -0.01466 0.00023; energy -61753.857483
O1 -0.00250 0.00149 0.00401
O2 0.00478 0.00078 0.00728
O3 0.01045 -0.01788 0.00834
O4 -0.00502 -0.00145 -0.00959
O5 -0.01288 -0.01885 0.00125
O6 0.00345 0.00866 -0.00108
O7 -0.00135 -0.00081 -0.00145
O8 -0.02746 0.19412 -0.01831
O9 0.00032 0.00152 -0.00007
O10 0.00963 0.00936 0.00506
O11 -0.00152 -0.00220 0.00030
O12 0.00093 -0.00051 -0.00014
Mn1 -0.00742 -0.04743 -0.01222
Mn2 0.01006 -0.10164 0.03424
Mn3 0.00099 -0.00122 -0.00428
Mn4 -0.00269 -0.00381 0.00225
Ni1 -0.00104 -0.00051 -0.00088
Ni2 0.02361 -0.02186 -0.01729
Hg1 0.00076 0.00135 -0.00006
Hg2 -0.00309 0.00090 0.00265

O8 moved by -0.00274 -0.00557 0.01366; energy -61753.857496
O1 -0.00231 -0.00215 0.01027
O2 0.00431 0.00218 0.00767
O3 -0.00267 0.00353 -0.00291
O4 0.00684 0.00678 0.02041
O5 -0.00459 -0.01160 -0.00307
O6 0.00152 0.00435 -0.00404
O7 0.00065 -0.00464 0.00249
O8 0.02751 0.08986 -0.17030
O9 -0.00246 -0.01021 0.01022
O10 -0.00974 -0.00296 -0.00820
O11 -0.00171 -0.00159 0.00275
O12 0.00073 0.00050 0.00234
Mn1 0.00697 -0.00607 0.04747
Mn2 -0.00090 -0.07830 0.06366
Mn3 0.00103 0.00284 -0.01385
Mn4 -0.00097 0.00081 0.00197
Ni1 -0.00128 0.00087 -0.00442
Ni2 -0.02606 0.00489 0.03268
Hg1 0.00127 -0.00131 -0.00021
Hg2 0.00185 0.00221 0.00504

O8 moved by 0.00274 0.00557 -0.01366; energy -61753.857517
O1 0.00207 0.00314 -0.00906
O2 -0.00341 -0.00280 -0.00844
O3 0.00177 -0.00284 0.00352
O4 -0.00783 -0.00636 -0.02001
O5 0.00586 0.01186 0.00211
O6 -0.00138 -0.00540 0.00284
O7 0.00028 0.00417 -0.00318
O8 -0.02994 -0.08203 0.16773
O9 0.00107 0.00960 -0.00903
O10 0.00956 0.00289 0.00789
O11 0.00177 0.00095 -0.00197
O12 0.00001 0.00029 -0.00218
Mn1 -0.00633 0.00504 -0.04884
Mn2 0.00355 0.07268 -0.06091
Mn3 -0.00235 -0.00214 0.01402
Mn4 -0.00084 -0.00159 -0.00007
Ni1 0.00055 -0.00079 0.00488
Ni2 0.02883 -0.00592 -0.03469
Hg1 -0.00126 0.00127 0.00021
Hg2 -0.00197 -0.00200 -0.00481

O10 moved by 0.01500 0.00022 0.00005; energy -61753.857504
O1 0.00203 -0.00183 0.00547
O2 0.00075 -0.00078 -0.00207
O3 0.00768 0.01504 -0.00483
O4 0.00004 0.00191 -0.00043
O5 0.00725 -0.01363 -0.00152
O6 -0.00326 0.00442 0.00702
O7 0.00400 0.00634 -0.00584
O8 0.02920 -0.00435 -0.00653
O9 0.00114 -0.00503 0.00362
O10 -0.19079 -0.03551 -0.02938
O11 -0.00860 -0.00247 -0.00335
O12 -0.00480 0.00074 -0.00270
Mn1 0.06556 -0.01277 -0.02697
Mn2 -0.00562 0.00023 -0.00129
Mn3 -0.00074 -0.00417 0.00853
Mn4 0.02649 -0.00741 0.00622
Ni1 -0.00029 -0.00051 0.00128
Ni2 0.02581 0.00392 0.01546
Hg1 -0.00060 0.00055 0.00005
Hg2 0.04476 0.05530 0.03724

O10 moved by -0.01500 -0.00022 -0.00005; energy -61753.857511
O1 -0.00235 0.00283 -0.00424
O2 0.00032 0.00006 0.00145
O3 -0.00861 -0.01494 0.00567
O4 -0.00078 -0.00129 0.00058
O5 -0.00602 0.01377 0.00063
O6 0.00353 -0.00534 -0.00823
O7 -0.00325 -0.00684 0.00518
O8 -0.02935 0.00348 0.00627
O9 -0.00237 0.00477 -0.00274
O10 0.18979 0.03677 0.03389
O11 0.00872 0.00300 0.00394
O12 0.00564 -0.00009 0.00290
Mn1 -0.06119 0.01091 0.02414
Mn2 0.00738 0.00056 -0.00052
Mn3 -0.00052 0.00479 -0.00794
Mn4 -0.02862 0.00713 -0.00497
Ni1 -0.00044 0.00054 -0.00065
Ni2 -0.02770 -0.00514 -0.01834
Hg1 0.00059 -0.00052 -0.00005
Hg2 -0.04474 -0.05447 -0.03698

O10 moved by -0.00319 0.01466 -0.00023; energy -61753.857134
O1 -0.00511 -0.00058 -0.00427
O2 0.00548 -0.00181 -0.00685
O3 0.00669 0.01086 -0.00346
O4 -0.00012 -0.00789 -0.00094
O5 -0.01644 0.02869 -0.00325
O6 -0.00181 0.00342 0.00860
O7 -0.00026 -0.00242 0.00225
O8 0.00122 -0.00743 -0.00340
O9 -0.00105 -0.00483 0.00167
O10 0.00711 -0.24509 -0.05735
O11 -0.00038 -0.00986 -0.00047
O12 -0.00333 0.00115 -0.00104
Mn1 -0.02609 0.04000 0.02220
Mn2 0.00083 -0.00076 -0.00052
Mn3 0.00912 0.00674 0.00032
Mn4 -0.01082 0.06612 -0.02462
Ni1 -0.00439 0.00164 0.00149
Ni2 0.00247 0.01433 0.00715
Hg1 -0.00022 -0.00291 0.00162
Hg2 0.03707 0.11065 0.06089

O10 moved by 0.00319 -0.01466 0.00023; energy -61753.857122
O1 0.00484 0.00152 0.00562
O2 -0.00447 0.00115 0.00626
O3 -0.00770 -0.01057 0.00431
O4 -0.00078 0.00870 0.00143
O5 0.01828 -0.02923 0.00250
O6 0.00204 -0.00431 -0.01002
O7 0.00106 0.00213 -0.00316
O8 -0.00197 0.00668 0.00322
O9 -0.00018 0.00456 -0.00086
O10 -0.01175 0.24680 0.05048
O11 0.00086 0.01026 0.00113
O12 0.00408 -0.00068 0.00170
Mn1 0.02855 -0.04132 -0.02354
Mn2 0.00095 0.00136 -0.00116
Mn3 -0.01049 -0.00613 -0.00005
Mn4 0.00878 -0.07154 0.02933
Ni1 0.00370 -0.00162 -0.00098
Ni2 -0.00169 -0.01447 -0.00764
Hg1 0.00023 0.00288 -0.00158
Hg2 -0.03433 -0.10618 -0.05699

O10 moved by -0.00274 -0.00557 0.01366; energy -61753.857716
O1 0.00667 0.00064 0.00928
O2 -0.00554 0.00098 0.00882
O3 -0.00124 -0.00191 -0.00113
O4 -0.00114 0.00086 0.00244
O5 0.00249 -0.00679 -0.00168
O6 -0.00389 0.00830 0.00950
O7 -0.00438 -0.00680 0.00493
O8 -0.00023 0.00018 -0.00472
O9 0.00232 -0.00870 0.01035
O10 0.01845 0.04690 -0.15696
O11 -0.00057 0.00320 -0.00599
O12 0.00367 -0.00005 0.00406
Mn1 -0.02399 -0.00343 0.03891
Mn2 0.00332 0.00076 0.00423
Mn3 -0.00762 0.00306 -0.02307
Mn4 -0.00218 -0.04968 0.05559
Ni1 0.00313 0.00097 -0.00715
Ni2 0.00940 -0.00034 0.01627
Hg1 -0.00020 -0.00094 0.00042
Hg2 0.00151 0.01279 0.03590

O10 moved by 0.00274 0.00557 -0.01366; energy -61753.857738
O1 -0.00702 0.00033 -0.00800
O2 0.00684 -0.00172 -0.00967
O3 0.00050 0.00244 0.00189
O4 0.00039 -0.00032 -0.00197
O5 -0.00142 0.00725 0.00090
O6 0.00418 -0.00941 -0.01088
O7 0.00504 0.00617 -0.00554
O8 -0.00061 -0.00087 0.00460
O9 -0.00347 0.00829 -0.00941
O10 -0.02022 -0.03962 0.15511
O11 0.00092 -0.00268 0.00634
O12 -0.00283 0.00026 -0.00358
Mn1 0.02701 0.00188 -0.04088
Mn2 -0.00154 -0.00005 -0.00593
Mn3 0.00620 -0.00233 0.02343
Mn4 0.00012 0.04418 -0.05043
Ni1 -0.00377 -0.00091 0.00772
Ni2 -0.00887 -0.00005 -0.01686
Hg1 0.00021 0.00091 -0.00042
Hg2 -0.00166 -0.01374 -0.03642

Mn1 moved by 0.01500 0.00022 0.00005; energy -61753.855678
O1 -0.00597 -0.00690 0.00094
O2 0.03849 -0.00643 0.00338
O3 -0.00779 0.00076 0.00326
O4 0.07738 -0.02512 -0.03593
O5 0.03695 0.00371 -0.00130
O6 0.07227 0.01699 0.04048
O7 -0.00197 -0.00059 -0.00260
O8 0.07203 0.02539 0.03336
O9 -0.00059 -0.00798 0.00693
O10 0.06143 -0.01312 -0.01934
O11 -0.00012 0.01012 -0.00343
O12 0.00238 -0.00081 0.00191
Mn1 -0.43522 -0.01879 -0.00968
Mn2 0.00813 -0.02742 0.03164
Mn3 0.00567 0.02654 -0.03026
Mn4 0.00479 0.02262 -0.02626
Ni1 0.00335 -0.01502 0.01902
Ni2 0.08312 0.00093 -0.00388
Hg1 0.00187 0.02501 0.00045
Hg2 -0.01622 -0.00988 -0.00869

Mn1 moved by -0.01500 -0.00022 -0.00005; energy -61753.855654
O1 0.00572 0.00772 0.00053
O2 -0.03720 0.00516 -0.00342
O3 0.00701 -0.00028 -0.00266
O4 -0.07425 0.02377 0.03254
O5 -0.03571 -0.00329 0.00023
O6 -0.07720 -0.02070 -0.04590
O7 0.00278 0.00018 0.00187
O8 -0.06935 -0.02408 -0.03005
O9 -0.00066 0.00777 -0.00616
O10 -0.06534 0.01448 0.02227
O11 0.00045 -0.00991 0.00379
O12 -0.00165 0.00151 -0.00165
Mn1 0.43723 0.01957 0.01049
Mn2 -0.00647 0.02791 -0.03291
Mn3 -0.00718 -0.02549 0.02996
Mn4 -0.00642 -0.02331 0.02826
Ni1 -0.00401 0.01504 -0.01869
Ni2 -0.08195 -0.00092 0.00339
Hg1 -0.00197 -0.02502 -0.00050
Hg2 0.01617 0.00990 0.00864

Mn1 moved by -0.00319 0.01466 -0.00023; energy -61753.856295
O1 -0.00187 0.00050 0.00130
O2 -0.00960 0.10123 -0.04376
O3 -0.00048 0.00142 0.00194
O4 -0.04769 0.05444 0.03008
O5 -0.00772 0.07563 -0.02568
O6 0.00198 0.03893 0.00661
O7 0.00176 0.00159 0.00584
O8 0.01233 0.04774 0.01370
O9 -0.00221 0.00329 0.00144
O10 -0.02623 0.04124 0.01456
O11 -0.00440 0.00348 0.00554
O12 -0.00052 0.00209 0.00319
Mn1 0.08016 -0.34268 0.03469
Mn2 -0.02186 -0.00877 -0.02772
Mn3 0.02431 -0.01720 -0.01573
Mn4 0.01696 -0.01826 -0.00957
Ni1 -0.01083 -0.00402 -0.01202
Ni2 -0.01317 -0.01526 -0.00778
Hg1 0.01366 0.01851 0.00813
Hg2 -0.00458 0.01612 0.01523

Mn1 moved by 0.00319 -0.01466 0.00023; energy -61753.856317
O1 0.00163 0.00047 0.00007
O2 0.01036 -0.09563 0.03838
O3 -0.00034 -0.00108 -0.00117
O4 0.04811 -0.05382 -0.03080
O5 0.00890 -0.08052 0.02908
O6 -0.00191 -0.03990 -0.00800
O7 -0.00092 -0.00198 -0.00652
O8 -0.01305 -0.04875 -0.01411
O9 0.00097 -0.00350 -0.00079
O10 0.02437 -0.04068 -0.01354
O11 0.00469 -0.00331 -0.00518
O12 0.00119 -0.00129 -0.00287
Mn1 -0.07804 0.34051 -0.03427
Mn2 0.02365 0.00968 0.02627
Mn3 -0.02533 0.01758 0.01573
Mn4 -0.01876 0.01775 0.01127
Ni1 0.01006 0.00383 0.01241
Ni2 0.01389 0.01521 0.00731
Hg1 -0.01390 -0.01840 -0.00833
Hg2 0.00443 -0.01616 -0.01494

Mn1 moved by -0.00274 -0.00557 0.01366; energy -61753.855523
O1 0.00113 -0.00009 -0.00067
O2 -0.00428 -0.06537 0.06031
O3 -0.00028 0.00150 0.00114
O4 -0.03773 0.00633 0.05902
O5 -0.00475 -0.05762 0.05249
O6 0.01485 -0.00670 0.04274
O7 -0.00101 0.00086 -0.01316
O8 0.01071 -0.00543 0.04933
O9 0.00096 0.01111 -0.01961
O10 -0.03197 0.00549 0.04283
O11 0.00941 -0.00235 -0.02188
O12 -0.00052 0.00373 -0.01393
Mn1 0.07691 0.15664 -0.42083
Mn2 0.02991 -0.00927 0.04627
Mn3 -0.03819 -0.01921 0.07226
Mn4 -0.02836 -0.02369 0.05254
Ni1 0.01840 -0.00878 0.02744
Ni2 -0.01492 -0.00307 -0.02643
Hg1 -0.00661 0.00190 -0.00491
Hg2 0.00632 0.01402 0.01504

Mn1 moved by 0.00274 0.00557 -0.01366; energy -61753.855526
O1 -0.00139 0.00100 0.00203
O2 0.00510 0.07111 -0.06531
O3 -0.00048 -0.00117 -0.00037
O4 0.03932 -0.00679 -0.06067
O5 0.00600 0.05184 -0.04872
O6 -0.01481 0.00531 -0.04383
O7 0.00178 -0.00127 0.01250
O8 -0.01100 0.00485 -0.04901
O9 -0.00222 -0.01131 0.02030
O10 0.02937 -0.00442 -0.04108
O11 -0.00918 0.00251 0.02229
O12 0.00113 -0.00304 0.01422
Mn1 -0.07689 -0.15805 0.42034
Mn2 -0.02730 0.00992 -0.04737
Mn3 0.03827 0.02055 -0.07368
Mn4 0.02594 0.02276 -0.05010
Ni1 -0.01949 0.00890 -0.02717
Ni2 0.01569 0.00304 0.02591
Hg1 0.00660 -0.00165 0.00479
Hg2 -0.00643 -0.01409 -0.01505

Mn2 moved by 0.01500 0.00022 0.00005; energy -61753.855842
O1 0.00189 0.00068 -0.00043
O2 -0.00103 0.00233 -0.00468
O3 0.06036 -0.02231 -0.03371
O4 0.00074 -0.00290 0.00455
O5 0.03700 0.01909 0.03014
O6 -0.00272 0.00031 -0.00086
O7 0.06555 0.02583 0.03535
O8 0.03780 -0.00003 0.00477
O9 0.03184 -0.02045 -0.02368
O10 -0.00661 -0.00158 0.00062
O11 0.02745 -0.00291 0.00249
O12 -0.00533 0.00096 -0.00083
Mn1 0.00797 -0.02178 0.02369
Mn2 -0.41392 -0.00655 -0.01365
Mn3 0.00498 0.01910 -0.02087
Mn4 0.14502 0.00351 0.00120
Ni1 0.00275 -0.01114 0.01820
Ni2 0.00375 0.01284 -0.02301
Hg1 -0.00006 0.00019 -0.00001
Hg2 0.00257 0.00482 0.00072

Mn2 moved by -0.01500 -0.00022 -0.00005; energy -61753.855822
O1 -0.00216 0.00037 0.00171
O2 0.00204 -0.00302 0.00408
O3 -0.05735 0.02062 0.03114
O4 -0.00175 0.00357 -0.00391
O5 -0.03946 -0.02077 -0.03431
O6 0.00293 -0.00131 -0.00046
O7 -0.06103 -0.02417 -0.03259
O8 -0.03869 -0.00149 -0.00430
O9 -0.03667 0.02168 0.02766
O10 0.00637 0.00136 -0.00096
O11 -0.02756 0.00323 -0.00242
O12 0.00605 -0.00023 0.00107
Mn1 -0.00651 0.02138 -0.02452
Mn2 0.41457 0.00836 0.01158
Mn3 -0.00631 -0.01864 0.02146
Mn4 -0.14554 -0.00433 0.00061
Ni1 -0.00348 0.01106 -0.01749
Ni2 -0.00307 -0.01282 0.02218
Hg1 0.00006 -0.00018 0.00006
Hg2 -0.00243 -0.00468 -0.00057

Mn2 moved by -0.00319 0.01466 -0.00023; energy -61753.856338
O1 -0.00087 0.00194 0.00509
O2 -0.00209 0.00061 0.00531
O3 -0.03845 0.04983 0.02831
O4 -0.00234 0.00322 0.00396
O5 0.01235 0.03802 0.01127
O6 0.00974 0.00464 0.00387
O7 0.00875 0.04095 0.01257
O8 -0.00479 0.10258 -0.04437
O9 -0.02411 0.04462 0.02044
O10 0.00111 -0.00088 -0.00045
O11 -0.01398 0.06522 -0.02392
O12 -0.00088 0.00319 0.00225
Mn1 -0.02825 -0.01103 -0.02825
Mn2 0.08703 -0.33545 0.05428
Mn3 0.02135 -0.01688 -0.02190
Mn4 -0.02738 -0.01772 -0.01393
Ni1 -0.01267 -0.00323 -0.01811
Ni2 0.01259 -0.00665 -0.00991
Hg1 0.00046 -0.00102 0.00434
Hg2 0.00243 0.03805 0.00916

Mn2 moved by 0.00319 -0.01466 0.00023; energy -61753.856334
O1 0.00058 -0.00104 -0.00377
O2 0.00308 -0.00125 -0.00589
O3 0.03957 -0.05001 -0.02899
O4 0.00131 -0.00250 -0.00325
O5 -0.01131 -0.03758 -0.01226
O6 -0.00953 -0.00561 -0.00520
O7 -0.00824 -0.04164 -0.01367
O8 0.00374 -0.09687 0.03908
O9 0.02153 -0.04447 -0.01862
O10 -0.00137 0.00070 0.00012
O11 0.01393 -0.07065 0.02823
O12 0.00157 -0.00241 -0.00212
Mn1 0.02938 0.01007 0.02744
Mn2 -0.08448 0.33611 -0.05407
Mn3 -0.02265 0.01769 0.02224
Mn4 0.02612 0.01698 0.01577
Ni1 0.01196 0.00326 0.01888
Ni2 -0.01194 0.00649 0.00934
Hg1 -0.00044 0.00102 -0.00430
Hg2 -0.00279 -0.03830 -0.00896

Mn2 moved by -0.00274 -0.00557 0.01366; energy -61753.855733
O1 0.00063 0.00011 -0.00680
O2 0.00310 0.00189 -0.01103
O3 -0.02697 0.00476 0.05890
O4 0.00004 0.00398 -0.01137
O5 0.00043 -0.00590 0.03815
O6 -0.00869 -0.00471 -0.00993
O7 0.01412 -0.00075 0.05153
O8 -0.01033 -0.06454 0.06178
O9 -0.01536 0.00584 0.04791
O10 0.00072 0.00086 0.00480
O11 0.00321 -0.05071 0.05565
O12 0.00293 -0.00196 0.00020
Mn1 0.03854 -0.00850 0.04871
Mn2 0.06749 0.17037 -0.38524
Mn3 -0.03542 -0.01270 0.05465
Mn4 -0.02815 -0.00921 -0.04117
Ni1 0.01880 -0.00425 0.02377
Ni2 -0.02249 -0.01345 0.03367
Hg1 -0.00076 0.00721 0.00710
Hg2 -0.00183 -0.01835 -0.02128

Mn2 moved by 0.00274 0.00557 -0.01366; energy -61753.855764
O1 -0.00087 0.00083 0.00807
O2 -0.00213 -0.00252 0.01044
O3 0.02799 -0.00558 -0.05951
O4 -0.00098 -0.00336 0.01213
O5 0.00074 0.00604 -0.03929
O6 0.00886 0.00373 0.00856
O7 -0.01300 0.00077 -0.05232
O8 0.00893 0.07044 -0.06635
O9 0.01207 -0.00536 -0.04513
O10 -0.00102 -0.00110 -0.00520
O11 -0.00334 0.04512 -0.05134
O12 -0.00219 0.00270 -0.00002
Mn1 -0.03800 0.00811 -0.04988
Mn2 -0.06424 -0.17042 0.38400
Mn3 0.03333 0.01300 -0.05355
Mn4 0.02676 0.00853 0.04304
Ni1 -0.01917 0.00408 -0.02296
Ni2 0.02372 0.01376 -0.03495
Hg1 0.00080 -0.00714 -0.00704
Hg2 0.00176 0.01838 0.02130

Ni1 moved by 0.01500 0.00022 0.00005; energy -61753.857077
O1 0.03171 -0.01290 -0.02420
O2 0.03108 0.01427 0.01698
O3 -0.00015 0.00010 0.00113
O4 -0.00468 -0.00062 -0.00038
O5 0.00117 0.00360 -0.00247
O6 0.00950 0.00186 0.00005
O7 0.01414 0.00157 -0.00207
O8 -0.00075 0.00020 -0.00095
O9 -0.00379 -0.00082 0.00048
O10 0.00004 -0.00414 0.00194
O11 0.02547 0.00810 0.01798
O12 0.04380 -0.01449 -0.02881
Mn1 0.00429 -0.01004 0.01742
Mn2 0.00401 -0.01141 0.01573
Mn3 0.08202 0.00427 0.00143
Mn4 0.00251 0.01245 -0.01873
Ni1 -0.24828 0.00874 0.01543
Ni2 0.00317 0.00572 -0.01149
Hg1 0.00012 -0.01214 -0.00253
Hg2 0.00462 0.00569 0.00306

Ni1 moved by -0.01500 -0.00022 -0.00005; energy -61753.857089
O1 -0.03501 0.01547 0.02784
O2 -0.02769 -0.01387 -0.01535
O3 -0.00067 0.00029 -0.00030
O4 0.00363 0.00130 0.00095
O5 0.00007 -0.00330 0.00169
O6 -0.00921 -0.00264 -0.00171
O7 -0.01340 -0.00212 0.00142
O8 0.00004 -0.00100 0.00075
O9 0.00257 0.00052 0.00039
O10 -0.00020 0.00396 -0.00235
O11 -0.02791 -0.00887 -0.01990
O12 -0.03968 0.01406 0.02596
Mn1 -0.00292 0.00943 -0.01763
Mn2 -0.00225 0.01215 -0.01767
Mn3 -0.08293 -0.00345 -0.00091
Mn4 -0.00428 -0.01325 0.02034
Ni1 0.24719 -0.00947 -0.01408
Ni2 -0.00250 -0.00575 0.01104
Hg1 -0.00014 0.01227 0.00263
Hg2 -0.00471 -0.00573 -0.00309

Ni1 moved by -0.00319 0.01466 -0.00023; energy -61753.857688
O1 -0.01700 0.02129 0.01624
O2 0.00542 0.01670 0.00681
O3 -0.00140 -0.00034 0.00167
O4 0.00021 0.00113 0.00178
O5 0.00199 0.00314 0.00407
O6 0.00099 0.03735 -0.02294
O7 -0.00130 0.04442 -0.01921
O8 0.00188 0.00049 0.00191
O9 -0.00074 0.00010 0.00095
O10 -0.00067 0.00224 0.00098
O11 -0.00154 0.01356 0.00283
O12 -0.02086 0.02239 0.01606
Mn1 -0.01491 -0.00545 -0.01975
Mn2 -0.01082 -0.00268 -0.01381
Mn3 -0.01708 -0.01554 -0.00878
Mn4 0.01135 -0.00698 -0.00905
Ni1 0.06360 -0.15656 0.03647
Ni2 0.00560 -0.00517 -0.00513
Hg1 -0.00675 0.02852 0.00725
Hg2 0.00203 0.00138 0.00163

Ni1 moved by 0.00319 -0.01466 0.00023; energy -61753.857690
O1 0.01534 -0.01982 -0.01402
O2 -0.00440 -0.01745 -0.00744
O3 0.00062 0.00077 -0.00086
O4 -0.00126 -0.00044 -0.00122
O5 -0.00074 -0.00281 -0.00499
O6 -0.00065 -0.04144 0.02442
O7 0.00207 -0.04152 0.01561
O8 -0.00258 -0.00128 -0.00207
O9 -0.00047 -0.00039 -0.00010
O10 0.00049 -0.00253 -0.00137
O11 0.00194 -0.01343 -0.00235
O12 0.02237 -0.02166 -0.01651
Mn1 0.01630 0.00487 0.01946
Mn2 0.01255 0.00336 0.01193
Mn3 0.01557 0.01620 0.00925
Mn4 -0.01322 0.00616 0.01092
Ni1 -0.06342 0.15598 -0.03678
Ni2 -0.00493 0.00519 0.00455
Hg1 0.00652 -0.02846 -0.00678
Hg2 -0.00209 -0.00128 -0.00166

Ni1 moved by -0.00274 -0.00557 0.01366; energy -61753.857077
O1 -0.02067 0.01083 0.03398
O2 0.00298 0.00165 0.01790
O3 0.00100 0.00243 -0.00416
O4 0.00182 -0.00110 0.00049
O5 -0.00004 0.00041 -0.01014
O6 -0.00357 -0.04493 0.04159
O7 -0.00349 -0.03313 0.02623
O8 -0.00277 -0.00030 -0.00534
O9 0.00116 -0.00058 0.00276
O10 0.00094 0.00126 -0.00791
O11 0.00868 0.00317 0.01799
O12 -0.02326 0.00672 0.03418
Mn1 0.02285 -0.00307 0.03035
Mn2 0.02058 -0.00855 0.02054
Mn3 -0.01931 -0.00287 -0.02665
Mn4 -0.02642 -0.01406 0.03415
Ni1 0.05392 0.09036 -0.22555
Ni2 -0.01273 -0.00610 0.02148
Hg1 0.00108 -0.00566 -0.00503
Hg2 -0.00274 0.00353 0.00313

Ni1 moved by 0.00274 0.00557 -0.01366; energy -61753.857068
O1 0.01904 -0.00897 -0.03202
O2 -0.00167 -0.00220 -0.01826
O3 -0.00181 -0.00204 0.00497
O4 -0.00285 0.00181 0.00011
O5 0.00119 -0.00014 0.00929
O6 0.00422 0.03942 -0.03927
O7 0.00413 0.03657 -0.02984
O8 0.00209 -0.00047 0.00518
O9 -0.00240 0.00030 -0.00193
O10 -0.00119 -0.00154 0.00753
O11 -0.00869 -0.00323 -0.01768
O12 0.02601 -0.00669 -0.03538
Mn1 -0.02116 0.00228 -0.03051
Mn2 -0.01913 0.00953 -0.02256
Mn3 0.01787 0.00347 0.02710
Mn4 0.02533 0.01370 -0.03313
Ni1 -0.05571 -0.08978 0.22598
Ni2 0.01307 0.00589 -0.02159
Hg1 -0.00108 0.00553 0.00512
Hg2 0.00275 -0.00342 -0.00311

Hg1 moved by 0.01500 0.00022 0.00005; energy -61753.858518
O1 0.02870 0.01422 0.00505
O2 -0.00255 0.00017 0.00027
O3 -0.00042 0.00233 0.00278
O4 -0.00366 0.00076 0.00083
O5 -0.00018 -0.00247 -0.00181
O6 0.02886 0.01321 0.00366
O7 0.00041 0.00196 0.00193
O8 0.00017 -0.00107 0.00114
O9 -0.00144 -0.00276 -0.00100
O10 -0.00065 -0.00052 -0.00067
O11 -0.00050 -0.00028 -0.00037
O12 0.00088 -0.00025 0.00127
Mn1 0.00261 0.01457 -0.00100
Mn2 0.00081 0.00082 -0.00142
Mn3 0.00154 0.01513 -0.00053
Mn4 -0.00094 0.00006 0.00033
Ni1 -0.00035 -0.00640 -0.00116
Ni2 0.00043 -0.00629 -0.00185
Hg1 -0.05558 -0.04261 -0.00856
Hg2 0.00186 -0.00058 0.00109

Hg1 moved by -0.00319 0.01466 -0.00023; energy -61753.855083
O1 0.00395 0.21845 0.00070
O2 -0.00077 -0.00574 0.00032
O3 0.00039 0.00100 -0.00280
O4 -0.00184 -0.00503 0.00091
O5 -0.00006 0.00077 -0.00207
O6 0.00637 0.23562 0.00007
O7 0.00125 0.00051 -0.00371
O8 -0.00473 -0.00262 -0.00354
O9 -0.00134 0.00044 -0.00130
O10 0.00058 -0.00288 -0.00213
O11 0.00082 -0.00263 -0.00174
O12 -0.00410 -0.00183 -0.00340
Mn1 0.02443 0.02055 0.01656
Mn2 0.00104 -0.00065 0.00647
Mn3 0.02289 0.02092 0.01690
Mn4 -0.00067 -0.00141 0.00828
Ni1 -0.01253 0.02711 0.00261
Ni2 -0.01212 0.02725 0.00227
Hg1 -0.02175 -0.53173 -0.03308
Hg2 -0.00181 0.00189 -0.00133

Hg1 moved by -0.00274 -0.00557 0.01366; energy -61753.858188
O1 -0.00442 -0.08402 0.02319
O2 0.00074 0.00060 0.00023
O3 0.00238 -0.00419 -0.00232
O4 -0.00040 0.00132 0.00080
O5 -0.00162 -0.00250 -0.00316
O6 -0.00400 -0.08275 0.02315
O7 0.00310 -0.00452 -0.00312
O8 0.00176 0.00081 0.00094
O9 -0.00278 -0.00275 -0.00239
O10 -0.00019 0.00252 0.00174
O11 0.00001 0.00276 0.00205
O12 0.00242 0.00160 0.00101
Mn1 -0.00855 -0.00435 -0.00811
Mn2 0.00064 0.00474 0.00514
Mn3 -0.00968 -0.00369 -0.00733
Mn4 -0.00099 0.00402 0.00696
Ni1 0.00184 -0.00257 -0.00323
Ni2 0.00258 -0.00267 -0.00404
Hg1 0.01567 0.17800 -0.03433
Hg2 0.00148 -0.00235 0.00282

Hg2 moved by 0.01500 0.00022 0.00005; energy -61753.858338
O1 0.00087 0.00063 0.00045
O2 0.00286 0.00109 -0.00007
O3 -0.00402 -0.00123 0.00087
O4 0.00185 0.00182 0.00050
O5 0.00369 0.00201 -0.00258
O6 0.00123 -0.00037 -0.00087
O7 -0.00319 -0.00157 0.00000
O8 -0.00089 0.00273 0.00324
O9 0.00249 0.00175 -0.00185
O10 0.04475 0.04736 0.03009
O11 0.04496 0.04988 0.03179
O12 -0.00009 0.00334 0.00336
Mn1 -0.01574 -0.00813 0.00063
Mn2 0.00333 0.00399 -0.00102
Mn3 -0.01678 -0.00754 0.00103
Mn4 0.00170 0.00367 0.00043
Ni1 0.00428 0.00319 -0.00040
Ni2 0.00515 0.00311 -0.00103
Hg1 0.00187 -0.00140 0.00140
Hg2 -0.07833 -0.10433 -0.06599

Hg2 moved by -0.00319 0.01466 -0.00023; energy -61753.856836
O1 -0.00111 -0.00091 -0.00349
O2 0.00187 -0.00080 -0.00322
O3 -0.00148 -0.00437 0.00131
O4 0.00082 -0.00007 -0.00265
O5 -0.00015 -0.00488 0.00033
O6 -0.00078 -0.00193 -0.00481
O7 -0.00066 -0.00473 0.00042
O8 -0.00208 -0.00225 0.00048
O9 -0.00123 -0.00550 0.00130
O10 0.03981 0.10711 0.06380
O11 0.04361 0.11256 0.06911
O12 -0.00170 -0.00126 0.00079
Mn1 -0.00579 0.01544 0.01813
Mn2 0.00466 0.03864 -0.00345
Mn3 -0.00699 0.01613 0.01887
Mn4 0.00243 0.03774 -0.00185
Ni1 0.00411 0.00196 0.00629
Ni2 0.00487 0.00190 0.00573
Hg1 -0.00100 0.00206 -0.00228
Hg2 -0.07919 -0.30686 -0.16481

Hg2 moved by -0.00274 -0.00557 0.01366; energy -61753.858546
O1 -0.00110 0.00086 0.00051
O2 0.00215 -0.00174 -0.00479
O3 0.00041 0.00156 0.00200
O4 0.00112 -0.00106 -0.00429
O5 0.00037 0.00466 0.00107
O6 -0.00077 -0.00018 -0.00082
O7 0.00126 0.00123 0.00115
O8 -0.00078 -0.00304 0.00241
O9 -0.00091 0.00446 0.00189
O10 0.00475 0.00824 0.03478
O11 0.00519 0.00906 0.03511
O12 0.00000 -0.00234 0.00261
Mn1 -0.00083 0.00832 0.01112
Mn2 -0.00056 -0.00680 -0.01741
Mn3 -0.00202 0.00893 0.01140
Mn4 -0.00237 -0.00746 -0.01586
Ni1 -0.00060 0.00064 0.00272
Ni2 0.00022 0.00064 0.00223
Hg1 0.00088 -0.00139 0.00309
Hg2 -0.00640 -0.02458 -0.06892
```

The force constants are Φ(iα, jβ) = −ΔF(jβ)/Δu(iα), with the forces at rest taken off. In the first cell the force on O1 changes by -0.16998 eV/Å along its shift, so its spring that way is 0.16998/0.015 = 11.332 eV/Å² from this one sense. The two senses are averaged, and symmetry supplies the other atoms.

An exact Φ is symmetric, and each row sums to zero over the atoms, since moving the whole crystal costs nothing. The raw one is asymmetric by 0.00068 eV/Å² in root mean square and 0.011 at most, and its sums miss zero by up to 0.0015. Both faults were taken out. That repair, weighted by the masses and applied to a mode's eigenvector, measures the mode's noise, which is taken as no less than the root-mean-square asymmetry divided by the mode's mean mass, weighted by the squared displacements. For the lowest mode its size is 3.49e-05 eV/Å²/amu, which is worth 521.47 × √3.49e-05 = 3.1 cm⁻¹. A mode whose frequency is under its own noise can't be told from zero.

Each site's own block of Φ gives the springs that hold it when all other atoms stand still, and the frequencies at which it would rattle alone:

| Site | Atoms | Principal springs (eV/Å²) | Lone frequencies (cm⁻¹) |
| --- | --- | --- | --- |
| O1 | 2 | 9.89 12.67 24.21 | 410 464 642 |
| O2 | 2 | 9.15 12.66 14.27 | 394 464 492 |
| O3 | 2 | 9.13 11.92 13.77 | 394 450 484 |
| O5 | 2 | 10.09 11.87 12.49 | 414 449 461 |
| O8 | 2 | 11.01 13.22 13.96 | 433 474 487 |
| O10 | 2 | 10.55 11.86 21.14 | 423 449 599 |
| Mn1 | 2 | 22.87 29.17 30.71 | 336 380 390 |
| Mn2 | 2 | 21.20 27.37 29.00 | 324 368 379 |
| Ni1 | 2 | 9.26 15.88 17.18 | 207 271 282 |
| Hg1 | 1 | 3.11 3.83 37.16 | 65 72 224 |
| Hg2 | 1 | 2.90 3.11 32.58 | 63 65 210 |

### The modes

Dividing Φ by the square roots of the two masses gives the dynamical matrix, whose eigenvalues are the squared frequencies. Three are the crystal's rigid translations, which leaves 57 optical modes. The matrix was first split by the point group's representations, so that each mode has a label however close two frequencies lie. By symmetry the optical modes are 27Ag, allowed in Raman spectra alone; 30Au, allowed in infrared spectra alone.

For the highest mode the eigenvalue is 1.6318 eV/Å²/amu, and 521.47 × √1.6318 = 666.1 cm⁻¹. These are transverse frequencies, without the field of a long polar wave. The number of atoms that take part is the inverse of the sum of the squares of their shares of the kinetic energy.

| Mode | cm⁻¹ | THz | Symmetry | Allowed in | Atoms taking part | Kinetic energy and motion |
| --- | --- | --- | --- | --- | --- | --- |
| 1 | 53.6 | 1.61 | Au | infrared | 2.1 | Hg 97% |
| 2 | 57.4 | 1.72 | Au | infrared | 2.0 | Hg 90% |
| 3 | 71.6 | 2.15 | Au | infrared | 2.8 | Hg 65%, Mn 17% |
| 4 | 75.7 | 2.27 | Au | infrared | 5.7 | Hg 56%, Mn 21% |
| 5 | 116.2 | 3.48 | Au | infrared | 4.9 | Hg 60%, Mn 17%, O 16% |
| 6 | 154.2 | 4.62 | Ag | Raman | 3.2 | Ni 78%, O 17% |
| 7 | 171.5 | 5.14 | Au | infrared | 3.8 | Hg 46%, Mn 31%, O 22% |
| 8 | 178.9 | 5.36 | Ag | Raman | 6.4 | Ni 48%, Mn 27%, O 25% |
| 9 | 185.6 | 5.56 | Au | infrared | 8.0 | Ni 40%, Mn 36%, O 20% |
| 10 | 201.6 | 6.04 | Au | infrared | 9.1 | Mn 47%, Ni 27%, O 24% |
| 11 | 204.9 | 6.14 | Au | infrared | 8.4 | Hg 28%, Ni 25%, Mn 25% |
| 12 | 212.4 | 6.37 | Ag | Raman | 8.0 | Mn 60%, O 26% |
| 13 | 223.0 | 6.68 | Ag | Raman | 6.6 | Ni 47%, Mn 35%, O 18% |
| 14 | 227.6 | 6.82 | Ag | Raman | 8.5 | Mn 63%, O 23% |
| 15 | 243.5 | 7.30 | Au | infrared | 5.8 | Ni 52%, Mn 27%, O 19% |
| 16 | 258.7 | 7.76 | Ag | Raman | 7.3 | Mn 54%, O 25%, Ni 22% |
| 17 | 301.8 | 9.05 | Au | infrared | 11.8 | Mn 49%, O 43% |
| 18 | 305.5 | 9.16 | Ag | Raman | 9.2 | Mn 51%, O 39% |
| 19 | 315.1 | 9.45 | Au | infrared | 6.3 | Ni 51%, Mn 26%, O 20% |
| 20 | 335.3 | 10.05 | Ag | Raman | 14.0 | O 47%, Mn 35%, Ni 18% |
| 21 | 356.0 | 10.67 | Ag | Raman | 13.1 | O 75%, Mn 16% |
| 22 | 372.6 | 11.17 | Au | infrared | 12.2 | O 88% |
| 23 | 377.0 | 11.30 | Ag | Raman | 11.4 | O 65%, Mn 28% |
| 24 | 382.0 | 11.45 | Au | infrared | 11.7 | O 90% |
| 25 | 386.3 | 11.58 | Ag | Raman | 11.2 | O 59%, Mn 32% |
| 26 | 399.1 | 11.96 | Au | infrared | 5.6 | O 94%; stretches Mn–O |
| 27 | 410.4 | 12.30 | Ag | Raman | 7.2 | O 85% |
| 28 | 417.8 | 12.53 | Au | infrared | 7.6 | O 92%; stretches Mn–O |
| 29 | 430.3 | 12.90 | Ag | Raman | 7.9 | O 92%; stretches Mn–O |
| 30 | 433.3 | 12.99 | Ag | Raman | 6.8 | O 90%; stretches Mn–O |
| 31 | 442.4 | 13.26 | Ag | Raman | 9.5 | O 95%; stretches Mn–O |
| 32 | 446.1 | 13.37 | Au | infrared | 8.0 | O 85%; stretches Mn–O |
| 33 | 452.8 | 13.57 | Au | infrared | 10.1 | O 87% |
| 34 | 454.7 | 13.63 | Au | infrared | 6.4 | O 85% |
| 35 | 461.3 | 13.83 | Ag | Raman | 9.2 | O 82% |
| 36 | 472.6 | 14.17 | Ag | Raman | 13.2 | O 83%, Mn 17%; stretches Mn–O |
| 37 | 472.8 | 14.17 | Au | infrared | 9.7 | O 96%; stretches Mn–O |
| 38 | 476.3 | 14.28 | Au | infrared | 11.0 | O 89%; stretches Mn–O |
| 39 | 484.9 | 14.54 | Ag | Raman | 8.0 | O 81%, Mn 18%; stretches Mn–O |
| 40 | 491.3 | 14.73 | Au | infrared | 5.8 | O 88%; stretches Mn–O |
| 41 | 497.9 | 14.93 | Ag | Raman | 7.4 | O 88%; stretches Mn–O |
| 42 | 501.2 | 15.02 | Au | infrared | 11.5 | O 80%, Mn 20%; stretches Mn–O |
| 43 | 506.6 | 15.19 | Ag | Raman | 8.7 | O 87%; stretches Mn–O |
| 44 | 511.3 | 15.33 | Au | infrared | 7.4 | O 82%, Mn 18%; stretches Mn–O |
| 45 | 514.4 | 15.42 | Au | infrared | 10.4 | O 85%; stretches Mn–O |
| 46 | 518.0 | 15.53 | Ag | Raman | 9.5 | O 96% |
| 47 | 528.5 | 15.85 | Ag | Raman | 7.0 | O 88%; stretches Mn–O |
| 48 | 540.5 | 16.21 | Au | infrared | 8.8 | O 65%, Mn 35%; stretches Mn–O |
| 49 | 544.4 | 16.32 | Ag | Raman | 8.1 | O 71%, Mn 29%; stretches Mn–O |
| 50 | 557.2 | 16.70 | Ag | Raman | 7.8 | O 74%, Mn 26%; stretches Mn–O |
| 51 | 558.9 | 16.75 | Au | infrared | 14.2 | O 66%, Mn 33%; stretches Mn–O |
| 52 | 571.1 | 17.12 | Ag | Raman | 10.6 | O 84%, Mn 16%; stretches Mn–O |
| 53 | 583.6 | 17.50 | Au | infrared | 14.9 | O 68%, Mn 32%; stretches Mn–O |
| 54 | 620.3 | 18.60 | Ag | Raman | 4.4 | O 89%; stretches Hg–O and Mn–O |
| 55 | 643.3 | 19.29 | Au | infrared | 2.8 | O 92%; stretches Hg–O |
| 56 | 664.8 | 19.93 | Ag | Raman | 2.4 | O 97%; stretches Hg–O |
| 57 | 666.1 | 19.97 | Au | infrared | 2.6 | O 92%; stretches Hg–O |

The eigenvectors of the lowest and highest modes follow, weighted by mass and of unit length, with one partner of any degenerate set:

| Atom | 54 cm⁻¹ (Au) | 57 cm⁻¹ (Au) | 72 cm⁻¹ (Au) | 665 cm⁻¹ (Ag) | 666 cm⁻¹ (Au) |
| --- | --- | --- | --- | --- | --- |
| O1 | 0.045 -0.017 -0.004 | 0.005 -0.069 0.036 | 0.000 0.016 -0.044 | -0.067 -0.670 -0.047 | -0.126 -0.645 -0.043 |
| O2 | -0.001 0.018 -0.001 | -0.011 -0.043 0.022 | -0.026 0.047 -0.100 | -0.044 -0.065 -0.019 | 0.068 0.040 -0.011 |
| O3 | -0.002 -0.011 0.009 | -0.008 0.005 0.063 | -0.008 -0.002 -0.116 | -0.028 0.027 0.033 | 0.007 -0.025 -0.016 |
| O4 | -0.001 0.018 -0.001 | -0.011 -0.043 0.022 | -0.026 0.047 -0.100 | 0.044 0.065 0.019 | 0.068 0.040 -0.011 |
| O5 | -0.002 0.014 0.000 | -0.006 0.002 0.056 | -0.014 0.021 -0.122 | 0.030 0.035 0.033 | -0.012 -0.017 -0.016 |
| O6 | 0.045 -0.017 -0.004 | 0.005 -0.069 0.036 | 0.000 0.016 -0.044 | 0.067 0.670 0.047 | -0.126 -0.645 -0.043 |
| O7 | -0.002 -0.011 0.009 | -0.008 0.005 0.063 | -0.008 -0.002 -0.116 | 0.028 -0.027 -0.033 | 0.007 -0.025 -0.016 |
| O8 | 0.015 0.004 0.001 | -0.007 0.002 0.015 | -0.005 0.022 -0.090 | 0.047 0.043 -0.002 | -0.001 -0.046 -0.001 |
| O9 | -0.002 0.014 0.000 | -0.006 0.002 0.056 | -0.014 0.021 -0.122 | -0.030 -0.035 -0.033 | -0.012 -0.017 -0.016 |
| O10 | -0.033 -0.006 0.000 | -0.008 0.007 -0.013 | -0.013 0.019 -0.068 | -0.041 -0.081 -0.064 | 0.046 0.071 0.095 |
| O11 | -0.033 -0.006 0.000 | -0.008 0.007 -0.013 | -0.013 0.019 -0.068 | 0.041 0.081 0.064 | 0.046 0.071 0.095 |
| O12 | 0.015 0.004 0.001 | -0.007 0.002 0.015 | -0.005 0.022 -0.090 | -0.047 -0.043 0.002 | -0.001 -0.046 -0.001 |
| Mn1 | 0.019 0.053 0.015 | -0.006 -0.063 0.040 | -0.026 0.099 -0.168 | -0.071 -0.062 -0.041 | 0.024 0.048 0.039 |
| Mn2 | -0.006 0.007 -0.001 | -0.013 0.059 0.101 | -0.023 0.005 -0.209 | -0.012 -0.031 0.008 | -0.001 0.031 -0.008 |
| Mn3 | 0.019 0.053 0.015 | -0.006 -0.063 0.040 | -0.026 0.099 -0.168 | 0.071 0.062 0.041 | 0.024 0.048 0.039 |
| Mn4 | -0.006 0.007 -0.001 | -0.013 0.059 0.101 | -0.023 0.005 -0.209 | 0.012 0.031 -0.008 | -0.001 0.031 -0.008 |
| Ni1 | 0.016 -0.070 -0.025 | -0.014 -0.101 0.042 | -0.031 0.040 -0.178 | -0.023 -0.023 0.050 | -0.018 0.052 -0.020 |
| Ni2 | 0.016 -0.070 -0.025 | -0.014 -0.101 0.042 | -0.031 0.040 -0.178 | 0.023 0.023 -0.050 | -0.018 0.052 -0.020 |
| Hg1 | 0.657 -0.081 -0.130 | 0.084 -0.270 0.395 | 0.128 -0.017 0.756 | 0.000 0.000 0.000 | 0.017 0.246 0.009 |
| Hg2 | -0.700 0.093 0.139 | -0.030 0.437 -0.690 | -0.006 -0.205 0.137 | 0.000 0.000 0.000 | -0.012 -0.034 -0.024 |

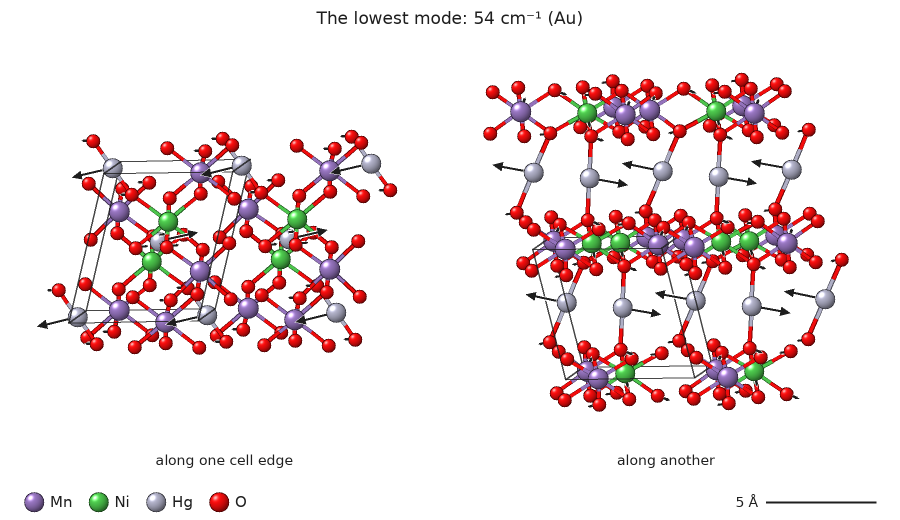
The lowest mode of polymorph S5 of Mn2NiHgO6, at 54 cm⁻¹ (Au). Its kinetic energy and motion: Hg 97%. The arrows give the atoms' displacements, much enlarged and seen along two edges of the cell. Those under 15% of the largest are left out.

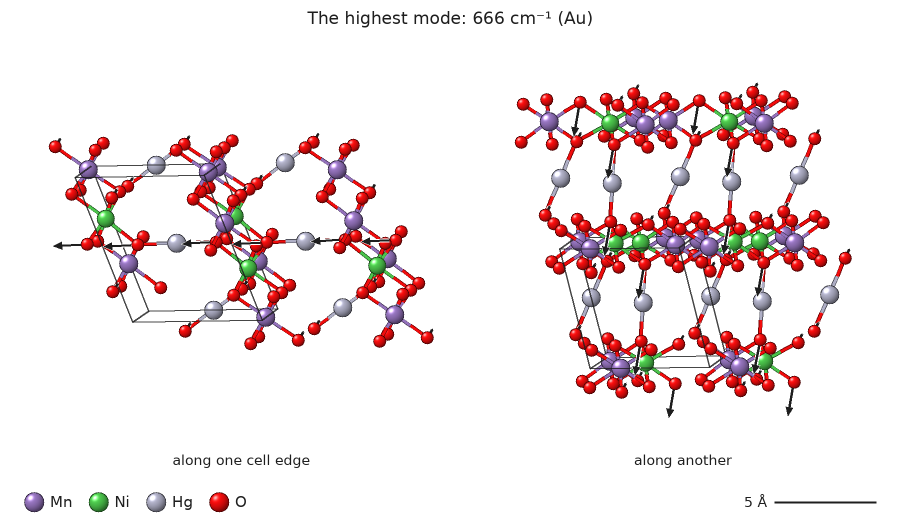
The highest mode of polymorph S5 of Mn2NiHgO6, at 666 cm⁻¹ (Au). Its kinetic energy and motion: O 92%; stretches Hg–O. The arrows give the atoms' displacements, much enlarged and seen along two edges of the cell. Those under 15% of the largest are left out.

### Convergence and error bars

To test the settings, a mode was frozen in, by 0.03 Å for the atom that moves most, in both senses. The table has its normal coordinate Q in Å √amu, and the returned forces projected on it, in eV/(Å √amu). The frequency is 521.47 times the root of (F₋ − F₊)/2Q.

| Mode | k-mesh | Cutoff (eV) | Q | F₊ | F₋ | cm⁻¹ |
| --- | --- | --- | --- | --- | --- | --- |
| 511 cm⁻¹ (Au) | 6×5×4 | 500 | 0.26353 | -0.253773 | 0.253773 | 511.73 |
| 511 cm⁻¹ (Au) | 8×8×6 | 500 | 0.26353 | -0.253773 | 0.253773 | 511.73 |
| 511 cm⁻¹ (Au) | 6×5×4 | 650 | 0.26353 | -0.253628 | 0.253628 | 511.58 |
| 666 cm⁻¹ (Au) | 6×5×4 | 500 | 0.18228 | -0.298038 | 0.298038 | 666.81 |
| 666 cm⁻¹ (Au) | 8×8×6 | 500 | 0.18228 | -0.298038 | 0.298038 | 666.81 |
| 666 cm⁻¹ (Au) | 6×5×4 | 650 | 0.18228 | -0.297863 | 0.297863 | 666.61 |

So the mode at 511 cm⁻¹ (Au) moves by 0.00 for the finer mesh, 0.15 for the higher cutoff, 0.46 for freezing the mode in place of single atoms and 0.02 for the noise in the force constants, which add in quadrature to ±0.5 cm⁻¹.

So the mode at 666 cm⁻¹ (Au) moves by 0.00 for the finer mesh, 0.20 for the higher cutoff, 0.67 for freezing the mode in place of single atoms and 0.04 for the noise in the force constants, which add in quadrature to ±0.8 cm⁻¹.

The error bars are numerical, and rounded up. They leave out the functional's own error, which is usually the larger, and all effects of temperature.

### Against the learned potential

The search for structures calculated the same modes in its learned interatomic potential, which is neither PET-MAD nor PET-OMat, and returned the frequencies in the last column.

| Place | DFT (cm⁻¹) | Potential (cm⁻¹) |
| --- | --- | --- |
| 1 | 54 | 53 |
| 2 | 57 | 58 |
| 3 | 72 | 70 |
| 4 | 76 | 76 |
| 5 | 116 | 120 |
| 6 | 154 | 160 |
| 7 | 172 | 175 |
| 8 | 179 | 180 |
| 9 | 186 | 188 |
| 10 | 202 | 202 |
| 11 | 205 | 210 |
| 12 | 212 | 215 |
| 13 | 223 | 221 |
| 14 | 228 | 231 |
| 15 | 244 | 240 |
| 16 | 259 | 258 |
| 17 | 302 | 310 |
| 18 | 305 | 314 |
| 19 | 315 | 319 |
| 20 | 335 | 339 |
| 21 | 356 | 355 |
| 22 | 373 | 378 |
| 23 | 377 | 384 |
| 24 | 382 | 397 |
| 25 | 386 | 397 |
| 26 | 399 | 406 |
| 27 | 410 | 426 |
| 28 | 418 | 429 |
| 29 | 430 | 440 |
| 30 | 433 | 443 |
| 31 | 442 | 444 |
| 32 | 446 | 461 |
| 33 | 453 | 465 |
| 34 | 455 | 465 |
| 35 | 461 | 470 |
| 36 | 473 | 476 |
| 37 | 473 | 492 |
| 38 | 476 | 497 |
| 39 | 485 | 498 |
| 40 | 491 | 500 |
| 41 | 498 | 509 |
| 42 | 501 | 516 |
| 43 | 507 | 517 |
| 44 | 511 | 540 |
| 45 | 514 | 548 |
| 46 | 518 | 575 |
| 47 | 529 | 576 |
| 48 | 541 | 588 |
| 49 | 544 | 591 |
| 50 | 557 | 601 |
| 51 | 559 | 602 |
| 52 | 571 | 624 |
| 53 | 584 | 625 |
| 54 | 620 | 652 |
| 55 | 643 | 670 |
| 56 | 665 | 686 |
| 57 | 666 | 695 |

Paired in order of frequency, the learned potential's 57 optical modes differ from DFT's by 22 cm⁻¹ in root mean square (5.6% of DFT's mean frequency), and by 57 at most. Above 100 cm⁻¹ the potential is 2.6% higher at the median. Its lowest is 53 cm⁻¹ and its highest 695. Each method is on its own relaxed cell.

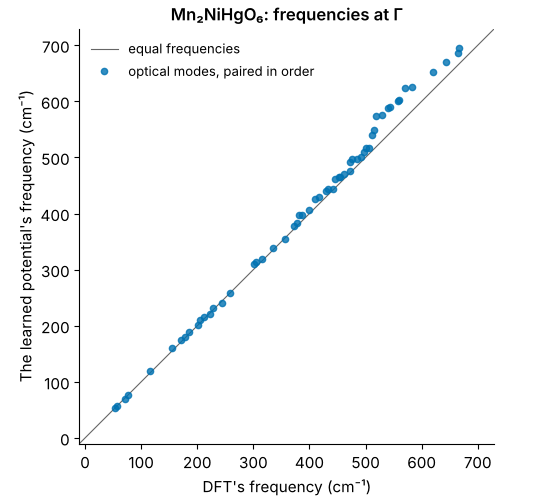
The optical frequencies at Γ of polymorph S5 of Mn2NiHgO6, in the learned potential against DFT, paired in order of frequency and not by symmetry. An imaginary frequency is drawn as negative.


```
Our DFT code, r²SCAN+rVV10+U with spin, the search for a lower electronic state: 20 atoms (P-1 at rest), 3×3×3 k-points, 500 eV, 15 s on one NVIDIA H100 GPU
Our DFT code, r²SCAN+rVV10+U with spin, a relaxation of the cell and the atoms: 20 atoms (P-1 at rest), 6×5×4 k-points, 500 eV, 11 s on one NVIDIA H100 GPU
Our DFT code, r²SCAN+rVV10+U with spin, the forces and stress at rest: 20 atoms (P-1 at rest), 6×5×4 k-points, 500 eV, 4 s on one NVIDIA H100 GPU
Our DFT code, r²SCAN+rVV10+U with spin, the forces of a displaced cell: 20 atoms (P-1 at rest), 6×5×4 k-points, 500 eV, 5 s (median of 60 runs) on one NVIDIA H100 GPU
Our DFT code, r²SCAN+rVV10+U with spin, the forces of a frozen mode: 20 atoms (P-1 at rest), 6×5×4 k-points, 500 eV, 5 s (median of 4 runs) on one NVIDIA H100 GPU
Our DFT code, r²SCAN+rVV10+U with spin, the forces of a frozen mode: 20 atoms (P-1 at rest), 8×8×6 k-points, 500 eV, 9 s (median of 4 runs) on one NVIDIA H100 GPU
Our DFT code, r²SCAN+rVV10+U with spin, the forces of a frozen mode: 20 atoms (P-1 at rest), 6×5×4 k-points, 650 eV, 6 s (median of 4 runs) on one NVIDIA H100 GPU
```

### Limits

Only Γ was calculated, so these modes say nothing of distortions that enlarge the cell. They are harmonic, at 0 K.

## Permittivity and Born charges: polymorph S5 of Mn2NiHgO6

### The electrons' response

A steady field polarises the electrons while the nuclei stay where they are. Density-functional perturbation theory gives that response, local fields included, here in HSE06 in our DFT code, starting from a mesh of 4×4×3 k-points. The cell is the one that was relaxed for the vibrations, in r²SCAN+rVV10 with a Hubbard U of 5.75 eV on Mn and 5.22 eV on Ni, and the axes are its Cartesian ones. The gap in this run is 2.42 eV.

It printed the following, with the sites numbered from 0 in the order O1, O2, O3, O4, O5, O6, O7, O8, O9, O10, O11, O12, Mn1, Mn2, Mn3, Mn4, Ni1, Ni2, Hg1, Hg2.

```
  ε∞ (high-frequency dielectric tensor):
        5.786942     0.190657     0.026224
        0.190658     4.269735    -0.665501
        0.026224    -0.665499     5.618974
  Born effective charges Z* (e; rows j = field, columns β = displacement):
    site 0:
        -2.06681   -0.51329   -0.50916
        -0.26414   -2.09167   -0.16013
        -0.47390   -0.14436   -1.63671
    site 1:
        -1.67197   -0.06064    0.40222
        -0.20142   -1.11282    0.78183
         0.57188    0.76949   -2.64303
    site 2:
        -3.34287    0.07899    0.08488
        -0.00874   -0.85814    0.17902
        -0.08731    0.09263   -1.64651
    site 3:
        -1.67197   -0.06064    0.40222
        -0.20142   -1.11282    0.78183
         0.57188    0.76949   -2.64303
    site 4:
        -3.27320   -0.28200    0.06716
        -0.02764   -1.45388    0.71839
         0.01404    0.85979   -2.71630
    site 5:
        -2.06681   -0.51329   -0.50916
        -0.26414   -2.09167   -0.16013
        -0.47390   -0.14436   -1.63671
    site 6:
        -3.34287    0.07899    0.08488
        -0.00874   -0.85814    0.17902
        -0.08731    0.09263   -1.64651
    site 7:
        -1.86536    0.30266   -0.42454
         0.17769   -1.22262    0.54339
        -0.55580    0.43917   -2.24611
    site 8:
        -3.27320   -0.28200    0.06716
        -0.02764   -1.45388    0.71839
         0.01404    0.85979   -2.71630
    site 9:
        -1.82964   -0.19474    0.37010
        -0.23557   -2.07255    0.19084
         0.59161    0.20822   -2.43817
    site 10:
        -1.82964   -0.19474    0.37010
        -0.23557   -2.07255    0.19084
         0.59161    0.20822   -2.43817
    site 11:
        -1.86536    0.30266   -0.42454
         0.17769   -1.22262    0.54339
        -0.55580    0.43917   -2.24611
    site 12:
         3.93898    0.63232   -0.06836
         0.59691    1.94180   -1.02978
        -0.40475   -1.01524    6.01749
    site 13:
         6.26939   -0.04336    0.05433
         0.07131    2.26532   -1.40279
         0.12466   -1.37395    3.56456
    site 14:
         3.93898    0.63232   -0.06836
         0.59691    1.94180   -1.02978
        -0.40475   -1.01524    6.01749
    site 15:
         6.26939   -0.04336    0.05433
         0.07131    2.26532   -1.40279
         0.12466   -1.37395    3.56456
    site 16:
         2.59203   -0.13471    0.09696
        -0.15303    1.21387   -0.57322
         0.19868   -0.66200    2.20362
    site 17:
         2.59203   -0.13471    0.09696
        -0.15303    1.21387   -0.57322
         0.19868   -0.66200    2.20362
    site 18:
         1.11044    0.54473   -0.09367
         0.16844    3.37526    0.47075
        -0.17640    0.84593    1.49445
    site 19:
         1.38846   -0.11521   -0.05351
        -0.07920    3.40616    1.03412
         0.21821    0.80653    1.58784
  Z* charge neutrality: 6.132e-5 e pre-enforcement
```

The principal values of the electronic permittivity ε∞ are 3.978, 5.785 and 5.913, with a mean of 5.225. Their square roots, 1.994, 2.405 and 2.432, are the refractive indices well below the gap and above the vibrations.

The log of the vibrations tells of the spins and the U.

With spin, version 0.2.0 of this code has no perturbation theory for an electric field in r²SCAN, so that is in the hybrid HSE06, without a U, on the same structure and in the same spin order.

### Born charges

A Born charge Z*(αβ) is the dipole along α that appears for each Å that the atom moves along β, which is also the force along β in a field along α. The charges have to sum to zero over the cell. Our DFT code's raw ones missed that by 6.1e-05 e, which it took off itself. The printed tensors come to the following in e, for one atom of each site:

| Site | Atoms | Mean | Principal values of the symmetric part |
| --- | --- | --- | --- |
| O1 | 2 | -1.932 | -2.68 -1.81 -1.30 |
| O2 | 2 | -1.809 | -3.14 -1.51 -0.78 |
| O3 | 2 | -1.949 | -3.34 -1.67 -0.83 |
| O5 | 2 | -2.481 | -3.33 -3.05 -1.07 |
| O8 | 2 | -1.778 | -2.77 -1.54 -1.02 |
| O10 | 2 | -2.113 | -2.81 -1.98 -1.55 |
| Mn1 | 2 | 3.966 | 1.57 4.01 6.32 |
| Mn2 | 2 | 4.033 | 1.38 4.45 6.27 |
| Ni1 | 2 | 2.003 | 0.91 2.35 2.75 |
| Hg1 | 1 | 1.993 | 0.92 1.44 3.62 |
| Hg2 | 1 | 2.127 | 1.15 1.44 3.79 |

The mean Born charges are -2.01 on O (nominally -2), +4.00 on Mn (nominally +4), +2.00 on Ni (nominally +2) and +2.06 on Hg (nominally +2). A Born charge differs from the ion's own charge because electrons shift along the bonds as their lengths change. The nominal charges are only those assumed for the formula, and needn't be the ions' own.

### The lattice's part

In a slow field the ions move too, along the modes that were calculated for the vibrations at Γ. A mode with the mass-weighted eigenvector e has the dipole p(α) = Σ Z*(αβ) e(β)/√m, summed over the atoms, and adds 4π(e²/4πε₀) p(α) p(β)/(V ω²) to the permittivity, where e²/4πε₀ = 14.400 eV Å.

For the mode that adds most, at 511 cm⁻¹ (Au), |p|² is 3.10046 e²/amu, ω² is 0.96124 eV/Å²/amu and V is 261.46 Å³. So it adds 4π × 14.400 × 3.10046/(261.46 × 0.96124) = 2.232 to the trace, or 0.744 to the mean. All the real modes that carry a dipole follow.

| cm⁻¹ | Symmetry | Dipole p (e/√amu) | Δε xx | yy | zz | yz | xz | xy | Mean |
| --- | --- | --- | --- | --- | --- | --- | --- | --- | --- |
| 53.6 | Au | -0.0081 0.0388 -0.0286 | 0.004 | 0.099 | 0.054 | -0.073 | 0.015 | -0.020 | 0.052 |
| 57.4 | Au | -0.0012 0.0382 -0.0315 | 0.000 | 0.083 | 0.057 | -0.069 | 0.002 | -0.003 | 0.047 |
| 71.6 | Au | -0.0157 -0.0074 0.1071 | 0.009 | 0.002 | 0.421 | -0.029 | -0.062 | 0.004 | 0.144 |
| 75.7 | Au | -0.0935 0.0941 0.0424 | 0.287 | 0.291 | 0.059 | 0.131 | -0.130 | -0.289 | 0.212 |
| 116.2 | Au | -0.0072 -0.0548 -0.0209 | 0.001 | 0.042 | 0.006 | 0.016 | 0.002 | 0.006 | 0.016 |
| 171.5 | Au | 0.0088 -0.1513 -0.1540 | 0.000 | 0.146 | 0.152 | 0.149 | -0.009 | -0.009 | 0.100 |
| 185.6 | Au | -0.0031 -0.0792 0.0869 | 0.000 | 0.034 | 0.041 | -0.038 | -0.001 | 0.001 | 0.025 |
| 201.6 | Au | 0.0021 -0.0547 0.0479 | 0.000 | 0.014 | 0.011 | -0.012 | 0.000 | -0.001 | 0.008 |
| 204.9 | Au | -0.0209 0.1471 -0.0362 | 0.002 | 0.097 | 0.006 | -0.024 | 0.003 | -0.014 | 0.035 |
| 243.5 | Au | -0.0821 -0.0771 0.1002 | 0.021 | 0.019 | 0.032 | -0.025 | -0.026 | 0.020 | 0.024 |
| 301.8 | Au | -0.1376 -0.0486 0.1899 | 0.039 | 0.005 | 0.075 | -0.019 | -0.054 | 0.014 | 0.040 |
| 315.1 | Au | 0.4051 -0.1066 0.3047 | 0.311 | 0.022 | 0.176 | -0.062 | 0.234 | -0.082 | 0.170 |
| 372.6 | Au | 0.0187 -0.0720 0.1028 | 0.000 | 0.007 | 0.014 | -0.010 | 0.003 | -0.002 | 0.007 |
| 382.0 | Au | -0.1993 -0.0368 0.2637 | 0.051 | 0.002 | 0.090 | -0.013 | -0.068 | 0.009 | 0.048 |
| 399.1 | Au | 0.2332 -0.0096 -0.1586 | 0.064 | 0.000 | 0.030 | 0.002 | -0.044 | -0.003 | 0.031 |
| 417.8 | Au | -0.5168 0.2408 -0.5426 | 0.288 | 0.063 | 0.317 | -0.141 | 0.302 | -0.134 | 0.223 |
| 446.1 | Au | 1.2117 0.2449 -0.8805 | 1.389 | 0.057 | 0.733 | -0.204 | -1.009 | 0.281 | 0.726 |
| 452.8 | Au | 0.5006 -0.3312 0.5595 | 0.230 | 0.101 | 0.287 | -0.170 | 0.257 | -0.152 | 0.206 |
| 454.7 | Au | -0.8222 -0.1665 0.7198 | 0.615 | 0.025 | 0.472 | -0.109 | -0.539 | 0.125 | 0.371 |
| 472.8 | Au | -0.6435 -0.2072 0.0245 | 0.349 | 0.036 | 0.001 | -0.004 | -0.013 | 0.112 | 0.128 |
| 476.3 | Au | 0.9856 0.2245 -0.0618 | 0.806 | 0.042 | 0.003 | -0.012 | -0.051 | 0.184 | 0.284 |
| 491.3 | Au | -0.9368 0.3059 -0.6745 | 0.684 | 0.073 | 0.355 | -0.161 | 0.493 | -0.223 | 0.371 |
| 501.2 | Au | -0.2549 -0.0637 0.2752 | 0.049 | 0.003 | 0.057 | -0.013 | -0.053 | 0.012 | 0.036 |
| 511.3 | Au | 0.0209 -0.6312 1.6436 | 0.000 | 0.287 | 1.945 | -0.747 | 0.025 | -0.009 | 0.744 |
| 514.4 | Au | -0.3154 -0.3641 0.6187 | 0.071 | 0.094 | 0.272 | -0.160 | -0.139 | 0.082 | 0.146 |
| 540.5 | Au | -1.1841 0.1135 -0.5114 | 0.903 | 0.008 | 0.168 | -0.037 | 0.390 | -0.087 | 0.360 |
| 558.9 | Au | -0.0022 0.5571 0.2824 | 0.000 | 0.187 | 0.048 | 0.095 | 0.000 | -0.001 | 0.078 |
| 583.6 | Au | -0.0947 -0.1789 -0.0785 | 0.005 | 0.018 | 0.003 | 0.008 | 0.004 | 0.009 | 0.009 |
| 643.3 | Au | 0.1753 0.8022 0.3586 | 0.014 | 0.293 | 0.058 | 0.131 | 0.029 | 0.064 | 0.122 |
| 666.1 | Au | 0.2438 0.7457 0.1009 | 0.025 | 0.236 | 0.004 | 0.032 | 0.010 | 0.077 | 0.088 |

With ε∞, the static permittivity is:

```
12.006   0.163  -0.401
 0.163   6.654  -2.233
-0.401  -2.233  11.566
```

Its principal values are 5.79, 11.74 and 12.70, with a mean of 10.08, of which the lattice gives 48%. It is the value at fixed cell shape, harmonic and at 0 K.

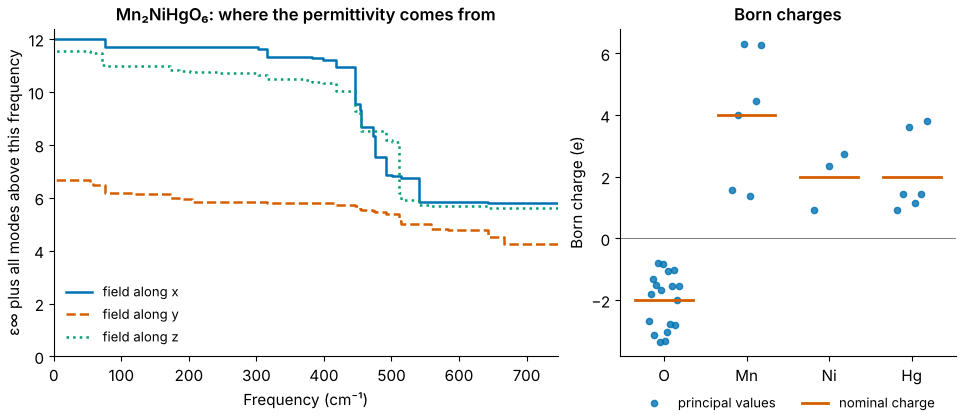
Left: the diagonal entries of the permittivity of polymorph S5 of Mn2NiHgO6, as ε∞ plus what each real polar mode adds, summed from the highest mode down, so that they reach the static values at zero frequency. Right: the three principal values of the Born charge of each site, by element.

### Longitudinal modes

A long longitudinal wave of polarisation carries its own field, which stiffens it. For a wave along the unit vector q, the dynamical matrix gains 4π(e²/4πε₀) (q·p)(q·p)′/(V q·ε∞·q) between any two polar modes. The table has the polar modes' frequencies in cm⁻¹, in order, without that field and for waves along each axis. A row needn't be one mode throughout, since the field mixes them.

| No field | q along x | q along y | q along z |
| --- | --- | --- | --- |
| 53.6 | 53.6 | 54.0 | 53.8 |
| 57.4 | 57.4 | 57.8 | 57.5 |
| 71.6 | 71.6 | 71.6 | 72.9 |
| 75.7 | 76.6 | 77.5 | 76.0 |
| 116.2 | 116.2 | 116.6 | 116.2 |
| 171.5 | 171.5 | 173.4 | 172.6 |
| 185.6 | 185.6 | 186.2 | 186.0 |
| 201.6 | 201.6 | 201.8 | 201.7 |
| 204.9 | 204.9 | 206.8 | 205.0 |
| 243.5 | 243.7 | 243.9 | 243.8 |
| 301.8 | 302.1 | 301.9 | 302.5 |
| 315.1 | 318.2 | 315.6 | 317.1 |
| 372.6 | 372.6 | 372.8 | 372.7 |
| 382.0 | 382.5 | 382.1 | 382.9 |
| 399.1 | 399.5 | 399.1 | 399.3 |
| 417.8 | 419.6 | 419.3 | 420.4 |
| 446.1 | 450.2 | 447.0 | 449.1 |
| 452.8 | 453.4 | 454.1 | 453.6 |
| 454.7 | 463.4 | 457.0 | 466.2 |
| 472.8 | 473.9 | 473.6 | 472.8 |
| 476.3 | 485.6 | 477.7 | 476.3 |
| 491.3 | 500.7 | 493.1 | 493.9 |
| 501.2 | 511.2 | 501.2 | 501.4 |
| 511.3 | 512.5 | 513.5 | 514.0 |
| 514.4 | 523.3 | 527.5 | 538.3 |
| 540.5 | 558.9 | 541.0 | 557.9 |
| 558.9 | 583.4 | 570.5 | 583.5 |
| 583.6 | 639.9 | 585.3 | 632.6 |
| 643.3 | 657.9 | 653.7 | 664.8 |
| 666.1 | 689.0 | 708.6 | 684.9 |

The Lyddane–Sachs–Teller relation checks the bookkeeping: the product of the squared frequencies with the field, over that without it, has to equal ε(0)/ε∞ along q. Along x the product is 2.075, and 12.006/5.787 = 2.075. Along y the product is 1.558, and 6.654/4.270 = 1.558. Along z the product is 2.058, and 11.566/5.619 = 2.058.

Over all directions the highest polar vibration reaches 716 cm⁻¹, against 666 without the field.

### Error bars

The response was calculated again on the same structure on a mesh of 5×5×4, to see how much rests on the k-points. That run printed:

```
  ε∞ (high-frequency dielectric tensor):
        5.791622     0.190693     0.024691
        0.190694     4.273020    -0.667110
        0.024690    -0.667108     5.623190
  Born effective charges Z* (e; rows j = field, columns β = displacement):
    site 0:
        -2.06677   -0.51326   -0.50916
        -0.26412   -2.09155   -0.16018
        -0.47393   -0.14437   -1.63668
    site 1:
        -1.67196   -0.06068    0.40228
        -0.20154   -1.11286    0.78202
         0.57193    0.76955   -2.64318
    site 2:
        -3.34285    0.07891    0.08477
        -0.00881   -0.85811    0.17906
        -0.08723    0.09267   -1.64639
    site 3:
        -1.67196   -0.06068    0.40228
        -0.20154   -1.11286    0.78202
         0.57193    0.76955   -2.64318
    site 4:
        -3.27309   -0.28201    0.06713
        -0.02762   -1.45372    0.71825
         0.01398    0.85967   -2.71610
    site 5:
        -2.06677   -0.51326   -0.50916
        -0.26412   -2.09155   -0.16018
        -0.47393   -0.14437   -1.63668
    site 6:
        -3.34285    0.07891    0.08477
        -0.00881   -0.85811    0.17906
        -0.08723    0.09267   -1.64639
    site 7:
        -1.86528    0.30261   -0.42458
         0.17767   -1.22264    0.54348
        -0.55586    0.43922   -2.24611
    site 8:
        -3.27309   -0.28201    0.06713
        -0.02762   -1.45372    0.71825
         0.01398    0.85967   -2.71610
    site 9:
        -1.82953   -0.19478    0.37003
        -0.23548   -2.07242    0.19093
         0.59152    0.20816   -2.43811
    site 10:
        -1.82953   -0.19478    0.37003
        -0.23548   -2.07242    0.19093
         0.59152    0.20816   -2.43811
    site 11:
        -1.86528    0.30261   -0.42458
         0.17767   -1.22264    0.54348
        -0.55586    0.43922   -2.24611
    site 12:
         3.93885    0.63236   -0.06836
         0.59701    1.94156   -1.02987
        -0.40477   -1.01515    6.01750
    site 13:
         6.26918   -0.04327    0.05449
         0.07130    2.26519   -1.40282
         0.12472   -1.37396    3.56428
    site 14:
         3.93885    0.63236   -0.06836
         0.59701    1.94156   -1.02987
        -0.40477   -1.01515    6.01750
    site 15:
         6.26918   -0.04327    0.05449
         0.07130    2.26519   -1.40282
         0.12472   -1.37396    3.56428
    site 16:
         2.59200   -0.13462    0.09697
        -0.15304    1.21384   -0.57324
         0.19871   -0.66205    2.20361
    site 17:
         2.59200   -0.13462    0.09697
        -0.15304    1.21384   -0.57324
         0.19871   -0.66205    2.20361
    site 18:
         1.11042    0.54469   -0.09357
         0.16852    3.37521    0.47081
        -0.17637    0.84597    1.49437
    site 19:
         1.38849   -0.11523   -0.05356
        -0.07926    3.40621    1.03394
         0.21823    0.80653    1.58800
  Z* charge neutrality: 5.918e-5 e pre-enforcement
```

Its mean ε∞ is 5.2293, and its Born charges differ from the first run's by at most 0.001 e.

The mean of ε∞ is 5.23 ± 0.01. Worked out again, it changes by 0.004 with the field's response from the other k-mesh.

The mean static permittivity is 10.08 ± 0.02. Worked out again, it changes by 0.011 with every frequency raised by 0.09%, as the tests moved the first frozen mode, with its noise added in quadrature; by 0.004 with the field's response from the other k-mesh. In quadrature those give 0.012.

The error bars are numerical, and rounded up. They leave out the functional's own error, which is usually the larger, and all effects of temperature.


```
Our DFT code, HSE06 with spin, ε∞ and the Born charges: 20 atoms (P-1 at rest), 4×4×3 k-points, 500 eV, 3.8 min on one NVIDIA H100 GPU
Our DFT code, HSE06 with spin, ε∞ and the Born charges on the finer mesh: 20 atoms (P-1 at rest), 5×5×4 k-points, 500 eV, 7.8 min on one NVIDIA H100 GPU
```

### Limits

The static value is harmonic, at 0 K and fixed cell shape, and leaves out any conduction by ions or electrons.

## Infrared spectrum and reflectivity: polymorph S5 of Mn2NiHgO6

### The lines

A vibration absorbs infrared light if it moves charge. Its dipole p is the sum over the atoms of the Born charge times the mass-weighted eigenvector over the root of the mass. The modes are from r²SCAN+rVV10 with a Hubbard U of 5.75 eV on Mn and 5.22 eV on Ni and the Born charges from HSE06, both in our DFT code. A line's strength, averaged over directions, is 974.88 |p|² in km/mol of cells, with p in e/√amu. For the strongest, at 511 cm⁻¹ (Au), that is 974.88 × 3.10046 = 3022.6 km/mol, or 1511.3 for each of the cell's 2 formula units.

The log of the vibrations tells of the spins and the U.

| cm⁻¹ | µm | Symmetry | Strength (km/mol per formula unit) | Share of all (%) | Share along x, y, z (%) | Kinetic energy and motion |
| --- | --- | --- | --- | --- | --- | --- |
| 53.6 | 186.4 | Au | 1.17 | 0.0 | 3 63 34 | Hg 97% |
| 57.4 | 174.3 | Au | 1.19 | 0.0 | 0 60 40 | Hg 90% |
| 71.6 | 139.7 | Au | 5.74 | 0.1 | 2 0 97 | Hg 65%, Mn 17% |
| 75.7 | 132.0 | Au | 9.46 | 0.1 | 45 46 9 | Hg 56%, Mn 21% |
| 116.2 | 86.1 | Au | 1.70 | 0.0 | 1 86 12 | Hg 60%, Mn 17%, O 16% |
| 171.5 | 58.3 | Au | 22.8 | 0.3 | 0 49 51 | Hg 46%, Mn 31%, O 22% |
| 185.6 | 53.9 | Au | 6.75 | 0.1 | 0 45 55 | Ni 40%, Mn 36%, O 20% |
| 201.6 | 49.6 | Au | 2.58 | 0.0 | 0 57 43 | Mn 47%, Ni 27%, O 24% |
| 204.9 | 48.8 | Au | 11.4 | 0.1 | 2 93 6 | Hg 28%, Ni 25%, Mn 25% |
| 243.5 | 41.1 | Au | 11.1 | 0.1 | 30 26 44 | Ni 52%, Mn 27%, O 19% |
| 301.8 | 33.1 | Au | 28.0 | 0.4 | 33 4 63 | Mn 49%, O 43% |
| 315.1 | 31.7 | Au | 131 | 1.7 | 61 4 35 | Ni 51%, Mn 26%, O 20% |
| 372.6 | 26.8 | Au | 7.85 | 0.1 | 2 32 66 | O 88% |
| 382.0 | 26.2 | Au | 53.9 | 0.7 | 36 1 63 | O 90% |
| 399.1 | 25.1 | Au | 38.8 | 0.5 | 68 0 32 | O 94%; stretches Mn–O |
| 417.8 | 23.9 | Au | 302 | 3.9 | 43 9 48 | O 92%; stretches Mn–O |
| 446.1 | 22.4 | Au | 1123 | 14.6 | 64 3 34 | O 85%; stretches Mn–O |
| 452.8 | 22.1 | Au | 328 | 4.3 | 37 16 46 | O 87% |
| 454.7 | 22.0 | Au | 596 | 7.7 | 55 2 42 | O 85% |
| 472.8 | 21.1 | Au | 223 | 2.9 | 90 9 0 | O 96%; stretches Mn–O |
| 476.3 | 21.0 | Au | 500 | 6.5 | 95 5 0 | O 89%; stretches Mn–O |
| 491.3 | 20.4 | Au | 695 | 9.0 | 62 7 32 | O 88%; stretches Mn–O |
| 501.2 | 20.0 | Au | 70.6 | 0.9 | 45 3 52 | O 80%, Mn 20%; stretches Mn–O |
| 511.3 | 19.6 | Au | 1511 | 19.6 | 0 13 87 | O 82%, Mn 18%; stretches Mn–O |
| 514.4 | 19.4 | Au | 300 | 3.9 | 16 22 62 | O 85%; stretches Mn–O |
| 540.5 | 18.5 | Au | 817 | 10.6 | 84 1 16 | O 65%, Mn 35%; stretches Mn–O |
| 558.9 | 17.9 | Au | 190 | 2.5 | 0 80 20 | O 66%, Mn 33%; stretches Mn–O |
| 583.6 | 17.1 | Au | 23.0 | 0.3 | 19 68 13 | O 68%, Mn 32%; stretches Mn–O |
| 643.3 | 15.5 | Au | 391 | 5.1 | 4 80 16 | O 92%; stretches Hg–O |
| 666.1 | 15.0 | Au | 305 | 4.0 | 10 89 2 | O 92%; stretches Hg–O |

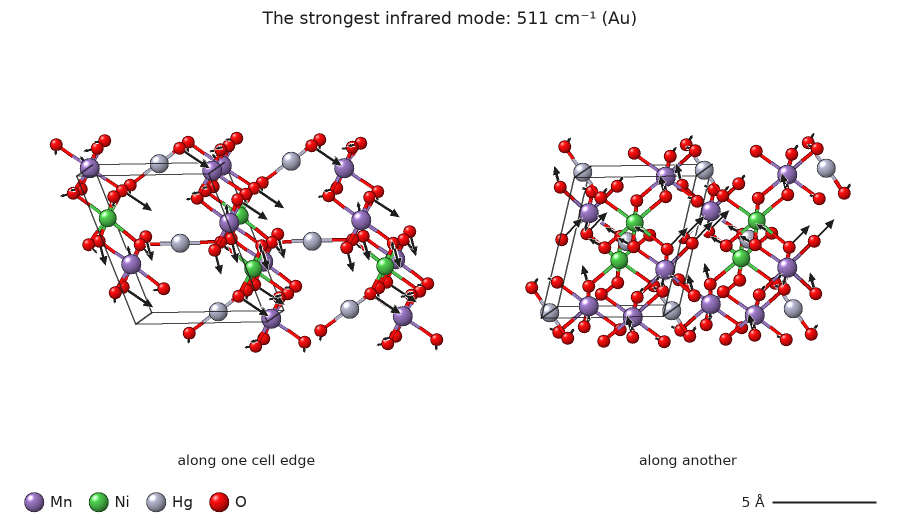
The strongest infrared mode of polymorph S5 of Mn2NiHgO6, at 511 cm⁻¹ (Au). Its kinetic energy and motion: O 82%, Mn 18%; stretches Mn–O. The arrows give the atoms' displacements, much enlarged and seen along two edges of the cell. Those under 15% of the largest are left out.

### The spectrum

A line's oscillator tensor is S(αβ) = 4π(e²/4πε₀) p(α) p(β)/V, with e²/4πε₀ = 14.400 eV Å and V = 261.46 Å³, times 521.47² to put it in cm⁻². With ε∞, from the permittivity's run, in the last row:

| cm⁻¹ | S xx | yy | zz | yz | xz | xy |
| --- | --- | --- | --- | --- | --- | --- |
| 53.6 | 12 | 284 | 154 | -209 | 43 | -59 |
| 57.4 | 0 | 274 | 186 | -226 | 7 | -9 |
| 71.6 | 46 | 10 | 2158 | -149 | -316 | 22 |
| 75.7 | 1646 | 1668 | 338 | 751 | -746 | -1657 |
| 116.2 | 10 | 566 | 82 | 216 | 28 | 75 |
| 171.5 | 15 | 4309 | 4466 | 4387 | -255 | -250 |
| 185.6 | 2 | 1182 | 1422 | -1296 | -50 | 46 |
| 201.6 | 1 | 563 | 432 | -493 | 19 | -22 |
| 204.9 | 82 | 4074 | 247 | -1003 | 142 | -578 |
| 243.5 | 1270 | 1120 | 1888 | -1454 | -1548 | 1192 |
| 301.8 | 3562 | 444 | 6790 | -1737 | -4918 | 1258 |
| 315.1 | 30881 | 2139 | 17472 | -6113 | 23228 | -8126 |
| 372.6 | 66 | 976 | 1989 | -1393 | 361 | -253 |
| 382.0 | 7473 | 255 | 13089 | -1826 | -9890 | 1380 |
| 399.1 | 10238 | 17 | 4735 | 285 | -6962 | -419 |
| 417.8 | 50273 | 10911 | 55411 | -24589 | 52779 | -23421 |
| 446.1 | 276316 | 11283 | 145914 | -40576 | -200795 | 55837 |
| 452.8 | 47156 | 20644 | 58920 | -34876 | 52711 | -31201 |
| 454.7 | 127210 | 5216 | 97509 | -22553 | -111373 | 25760 |
| 472.8 | 77933 | 8082 | 113 | -954 | -2964 | 25097 |
| 476.3 | 182832 | 9488 | 719 | -2612 | -11466 | 41650 |
| 491.3 | 165156 | 17614 | 85620 | -38835 | 118914 | -53936 |
| 501.2 | 12224 | 763 | 14258 | -3297 | -13202 | 3053 |
| 511.3 | 82 | 74990 | 508429 | -195261 | 6461 | -2481 |
| 514.4 | 18723 | 24950 | 72046 | -42397 | -36728 | 21614 |
| 540.5 | 263893 | 2425 | 49222 | -10925 | 113970 | -25297 |
| 558.9 | 1 | 58407 | 15011 | 29610 | -115 | -226 |
| 583.6 | 1687 | 6020 | 1158 | 2641 | 1398 | 3187 |
| 643.3 | 5783 | 121113 | 24202 | 54140 | 11830 | 26465 |
| 666.1 | 11187 | 104640 | 1915 | 14155 | 4628 | 34213 |
| ε∞ | 5.787 | 4.270 | 5.619 | -0.665 | 0.026 | 0.191 |

Each line is a damped oscillator, which adds S/(ω₀² − ω² − iγω) to ε∞. A harmonic calculation gives no γ, so for drawing and tabulating the curves it is set to 3 cm⁻¹ plus 2% of ω₀, which is a setting and not a result. The peaks' heights rest on that, and their areas don't. With the complex index N = √ε, the reflectivity at normal incidence is |(N − 1)/(N + 1)|² and the absorption coefficient is 4πω Im N, with ω in cm⁻¹. Where a line is strong enough for its longitudinal frequency to lie well above it compared with the damping, the real part of the permittivity along its polarisation is negative over much of the range between the two, so light of that polarisation is strongly reflected there (a reststrahlen band), with a peak reflectivity that depends on the assumed damping. The permittivity has off-diagonal entries, which mix the polarisations, so these curves from its diagonal are approximate.

| cm⁻¹ | ε xx (real, imaginary) | ε yy (real, imaginary) | ε zz (real, imaginary) | Reflectivity along x, y, z (%) | Mean absorption (cm⁻¹) |
| --- | --- | --- | --- | --- | --- |
| 8 | 12.01, 0.00 | 6.66, 0.01 | 11.58, 0.01 | 30.5 19.5 29.8 | 0.0924 |
| 16 | 12.03, 0.01 | 6.69, 0.01 | 11.61, 0.02 | 30.5 19.6 29.8 | 0.392 |
| 24 | 12.06, 0.02 | 6.74, 0.02 | 11.67, 0.03 | 30.6 19.7 29.9 | 0.986 |
| 32 | 12.10, 0.02 | 6.83, 0.03 | 11.77, 0.04 | 30.6 19.9 30.1 | 2.13 |
| 40 | 12.17, 0.03 | 6.99, 0.07 | 11.95, 0.07 | 30.7 20.4 30.4 | 4.75 |
| 48 | 12.29, 0.06 | 7.42, 0.24 | 12.33, 0.20 | 30.9 21.4 31.0 | 16.3 |
| 56 | 12.42, 0.11 | 6.81, 1.43 | 12.31, 1.01 | 31.1 20.5 31.1 | 101 |
| 64 | 12.83, 0.21 | 6.73, 0.34 | 12.93, 0.69 | 31.8 19.7 31.9 | 51.0 |
| 72 | 14.05, 1.47 | 8.27, 1.41 | 10.26, 6.87 | 33.7 23.8 33.0 | 441 |
| 80 | 9.95, 1.08 | 4.21, 1.09 | 9.13, 0.69 | 27.1 12.8 25.4 | 184 |
| 88 | 11.13, 0.19 | 5.45, 0.19 | 10.21, 0.19 | 29.0 16.0 27.4 | 37.0 |
| 96 | 11.51, 0.10 | 5.87, 0.10 | 10.64, 0.11 | 29.7 17.3 28.2 | 20.8 |
| 104 | 11.71, 0.07 | 6.15, 0.10 | 10.90, 0.09 | 30.0 18.1 28.6 | 19.1 |
| 112 | 11.86, 0.07 | 6.51, 0.31 | 11.13, 0.12 | 30.2 19.1 29.0 | 41.4 |
| 120 | 11.96, 0.07 | 5.79, 0.35 | 11.17, 0.12 | 30.4 17.1 29.1 | 49.9 |
| 128 | 12.07, 0.06 | 6.14, 0.10 | 11.37, 0.09 | 30.6 18.1 29.4 | 22.4 |
| 136 | 12.17, 0.06 | 6.35, 0.08 | 11.56, 0.10 | 30.7 18.7 29.8 | 22.7 |
| 144 | 12.27, 0.07 | 6.56, 0.10 | 11.78, 0.12 | 30.9 19.2 30.1 | 28.3 |
| 152 | 12.38, 0.07 | 6.83, 0.15 | 12.09, 0.18 | 31.1 20.0 30.6 | 41.9 |
| 160 | 12.49, 0.08 | 7.33, 0.34 | 12.63, 0.38 | 31.2 21.2 31.5 | 86.0 |
| 168 | 12.61, 0.09 | 8.41, 1.87 | 13.78, 1.97 | 31.4 24.5 33.4 | 421 |
| 176 | 12.73, 0.10 | 4.86, 1.50 | 10.11, 1.58 | 31.6 15.4 27.6 | 440 |
| 184 | 12.87, 0.10 | 6.02, 1.14 | 11.28, 1.29 | 31.8 18.2 29.5 | 336 |
| 192 | 13.02, 0.11 | 5.96, 0.57 | 10.91, 0.48 | 32.0 17.7 28.7 | 165 |
| 200 | 13.19, 0.14 | 6.98, 1.42 | 11.49, 0.52 | 32.3 20.9 29.7 | 306 |
| 208 | 13.32, 0.16 | 4.15, 1.76 | 11.42, 0.34 | 32.5 13.9 29.5 | 431 |
| 216 | 13.53, 0.15 | 4.95, 0.35 | 11.80, 0.20 | 32.8 14.5 30.2 | 117 |
| 224 | 13.77, 0.18 | 5.42, 0.18 | 12.13, 0.20 | 33.1 15.9 30.7 | 84.7 |
| 232 | 14.07, 0.24 | 5.73, 0.16 | 12.49, 0.26 | 33.5 16.9 31.2 | 99.6 |
| 240 | 14.45, 0.56 | 6.01, 0.41 | 12.93, 0.72 | 34.1 17.7 31.9 | 258 |
| 248 | 14.07, 0.50 | 5.56, 0.32 | 12.22, 0.61 | 33.5 16.4 30.9 | 229 |
| 256 | 14.53, 0.30 | 5.79, 0.12 | 12.71, 0.30 | 34.2 17.0 31.6 | 113 |
| 264 | 14.98, 0.31 | 5.95, 0.08 | 13.15, 0.28 | 34.7 17.5 32.2 | 105 |
| 272 | 15.47, 0.36 | 6.08, 0.08 | 13.59, 0.31 | 35.4 17.9 32.9 | 118 |
| 280 | 16.07, 0.46 | 6.20, 0.08 | 14.12, 0.40 | 36.1 18.2 33.6 | 149 |
| 288 | 16.90, 0.67 | 6.34, 0.10 | 14.86, 0.62 | 37.1 18.6 34.6 | 220 |
| 296 | 18.15, 1.36 | 6.50, 0.16 | 16.01, 1.51 | 38.5 19.1 36.1 | 471 |
| 304 | 18.71, 2.93 | 6.54, 0.31 | 14.90, 3.16 | 39.4 19.2 35.3 | 1024 |
| 312 | 20.24, 7.88 | 6.71, 0.60 | 15.93, 4.84 | 42.5 19.7 37.2 | 2059 |
| 320 | 10.78, 5.42 | 6.13, 0.43 | 10.95, 3.27 | 31.8 18.1 30.0 | 1847 |
| 328 | 13.30, 1.68 | 6.37, 0.17 | 12.64, 1.12 | 32.7 18.7 31.6 | 578 |
| 336 | 15.09, 1.02 | 6.57, 0.13 | 13.89, 0.75 | 34.9 19.3 33.3 | 360 |
| 344 | 16.41, 0.86 | 6.74, 0.12 | 14.89, 0.68 | 36.5 19.7 34.7 | 316 |
| 352 | 17.61, 0.87 | 6.92, 0.14 | 15.87, 0.74 | 37.9 20.2 35.9 | 329 |
| 360 | 18.88, 0.99 | 7.11, 0.17 | 16.97, 0.92 | 39.2 20.7 37.2 | 389 |
| 368 | 20.36, 1.27 | 7.33, 0.30 | 18.33, 1.47 | 40.7 21.2 38.7 | 566 |
| 376 | 22.16, 2.08 | 7.31, 0.38 | 19.49, 2.71 | 42.3 21.2 40.1 | 941 |
| 384 | 22.54, 3.31 | 7.53, 0.32 | 18.28, 4.15 | 42.8 21.7 39.3 | 1429 |
| 392 | 24.90, 3.19 | 7.88, 0.32 | 19.91, 2.66 | 44.6 22.6 40.4 | 1106 |
| 400 | 26.52, 5.20 | 8.33, 0.45 | 22.01, 3.63 | 46.1 23.6 42.5 | 1618 |
| 408 | 30.24, 5.83 | 8.99, 0.87 | 25.45, 5.00 | 48.4 25.1 45.3 | 1991 |
| 416 | 32.82, 13.48 | 9.05, 2.47 | 26.45, 13.12 | 51.5 26.2 48.5 | 4881 |
| 424 | 30.31, 10.78 | 7.80, 1.59 | 21.01, 9.07 | 49.6 23.0 43.6 | 3935 |
| 432 | 41.12, 13.10 | 8.96, 1.25 | 28.54, 8.70 | 54.6 25.2 48.1 | 3660 |
| 440 | 55.01, 33.34 | 10.38, 2.34 | 37.88, 19.90 | 61.7 28.5 55.0 | 7532 |
| 448 | 21.28, 65.96 | 9.78, 5.19 | 21.71, 41.07 | 67.9 30.3 60.5 | 17304 |
| 456 | -5.18, 48.15 | 6.09, 5.12 | -2.14, 34.55 | 68.3 25.7 63.1 | 19923 |
| 464 | 4.03, 26.68 | 7.11, 2.67 | 0.06, 13.09 | 56.1 22.6 46.6 | 12502 |
| 472 | 12.67, 43.19 | 8.27, 3.79 | 9.98, 8.39 | 62.1 26.3 34.8 | 11666 |
| 480 | -13.90, 38.65 | 7.51, 3.48 | 18.97, 9.73 | 70.2 24.6 42.6 | 13966 |
| 488 | -7.66, 32.77 | 8.99, 4.17 | 26.46, 19.19 | 65.6 27.9 51.2 | 14284 |
| 496 | -22.13, 24.37 | 8.67, 4.59 | 25.02, 24.52 | 75.9 28.0 53.4 | 17118 |
| 504 | -15.61, 11.94 | 11.29, 7.21 | 36.99, 42.97 | 75.8 34.4 61.6 | 17660 |
| 512 | -8.29, 9.24 | 4.76, 14.88 | -7.97, 86.31 | 64.7 44.5 75.0 | 26652 |
| 520 | -3.63, 8.12 | -1.53, 6.75 | -41.44, 35.42 | 50.6 41.4 83.1 | 25016 |
| 528 | 3.85, 10.80 | 1.08, 2.91 | -27.70, 14.67 | 38.5 17.3 84.6 | 18560 |
| 536 | 7.52, 26.53 | 3.30, 2.18 | -18.28, 11.37 | 54.7 13.1 79.7 | 18409 |
| 544 | -21.08, 29.42 | 4.93, 2.48 | -18.15, 9.57 | 74.2 17.6 81.6 | 23447 |
| 552 | -21.00, 10.39 | 6.56, 4.56 | -14.45, 5.40 | 83.5 25.0 84.3 | 21790 |
| 560 | -15.37, 4.77 | 2.39, 7.78 | -12.20, 4.52 | 86.8 33.1 83.3 | 21606 |
| 568 | -11.63, 2.81 | 0.64, 3.36 | -10.27, 2.59 | 88.1 21.6 87.0 | 18660 |
| 576 | -9.08, 1.96 | 2.19, 1.87 | -8.12, 1.75 | 88.2 9.8 87.7 | 15642 |
| 584 | -7.35, 1.57 | 2.97, 1.72 | -6.53, 1.39 | 87.4 10.6 86.8 | 14132 |
| 592 | -6.02, 1.15 | 3.60, 1.16 | -5.27, 1.07 | 87.7 10.9 86.4 | 12582 |
| 600 | -4.86, 0.90 | 4.55, 0.98 | -4.16, 0.88 | 87.2 13.7 84.9 | 11289 |
| 608 | -3.89, 0.75 | 5.53, 1.07 | -3.20, 0.78 | 85.8 16.8 81.7 | 10207 |
| 616 | -3.06, 0.66 | 6.67, 1.41 | -2.33, 0.75 | 83.3 20.2 75.4 | 9227 |
| 624 | -2.32, 0.62 | 8.17, 2.25 | -1.50, 0.83 | 78.6 24.3 61.2 | 8350 |
| 632 | -1.64, 0.68 | 10.15, 4.61 | -0.67, 1.21 | 68.3 30.1 33.1 | 8008 |
| 640 | -1.14, 0.96 | 9.45, 11.14 | -0.46, 2.41 | 49.7 38.5 26.8 | 10621 |
| 648 | -1.05, 0.93 | 1.06, 10.47 | -1.90, 2.10 | 48.3 41.1 47.5 | 13091 |
| 656 | -0.54, 0.87 | 2.18, 7.21 | -1.52, 1.02 | 34.7 31.9 56.4 | 10490 |
| 664 | -0.38, 1.31 | 1.25, 10.63 | -0.95, 0.73 | 25.5 41.1 51.6 | 11532 |
| 672 | -0.75, 0.96 | -4.63, 7.22 | -0.59, 0.52 | 39.2 54.6 48.1 | 12362 |
| 680 | -0.39, 0.51 | -3.58, 3.05 | -0.19, 0.37 | 39.5 58.3 35.6 | 9402 |
| 688 | 0.01, 0.35 | -2.05, 1.59 | 0.17, 0.29 | 23.0 55.0 14.1 | 6409 |
| 696 | 0.34, 0.27 | -0.98, 0.98 | 0.47, 0.24 | 7.0 45.3 3.9 | 4315 |
| 704 | 0.63, 0.23 | -0.24, 0.67 | 0.74, 0.21 | 1.8 27.6 0.9 | 2817 |
| 712 | 0.88, 0.20 | 0.31, 0.49 | 0.98, 0.19 | 0.4 8.5 0.2 | 1703 |
| 720 | 1.10, 0.18 | 0.73, 0.38 | 1.19, 0.17 | 0.2 1.7 0.3 | 1140 |
| 728 | 1.30, 0.16 | 1.06, 0.30 | 1.39, 0.16 | 0.6 0.5 0.8 | 858 |
| 736 | 1.49, 0.15 | 1.33, 0.25 | 1.57, 0.14 | 1.1 0.8 1.3 | 689 |
| 744 | 1.66, 0.13 | 1.56, 0.21 | 1.73, 0.13 | 1.7 1.4 1.9 | 576 |
| 752 | 1.82, 0.12 | 1.76, 0.18 | 1.88, 0.12 | 2.3 2.1 2.5 | 494 |
| 760 | 1.97, 0.12 | 1.92, 0.15 | 2.03, 0.11 | 2.8 2.7 3.1 | 432 |
| 768 | 2.10, 0.11 | 2.07, 0.13 | 2.16, 0.10 | 3.4 3.3 3.6 | 383 |
| 776 | 2.23, 0.10 | 2.20, 0.12 | 2.28, 0.10 | 4.0 3.8 4.2 | 344 |
| 784 | 2.35, 0.09 | 2.31, 0.10 | 2.40, 0.09 | 4.5 4.3 4.7 | 312 |
| 792 | 2.47, 0.09 | 2.42, 0.09 | 2.51, 0.09 | 4.9 4.7 5.1 | 285 |
| 800 | 2.58, 0.08 | 2.51, 0.08 | 2.61, 0.08 | 5.4 5.1 5.6 | 261 |
| 808 | 2.68, 0.08 | 2.59, 0.08 | 2.71, 0.08 | 5.8 5.5 6.0 | 241 |
| 816 | 2.77, 0.07 | 2.67, 0.07 | 2.80, 0.07 | 6.2 5.8 6.4 | 224 |
| 824 | 2.86, 0.07 | 2.74, 0.06 | 2.89, 0.07 | 6.6 6.1 6.7 | 209 |

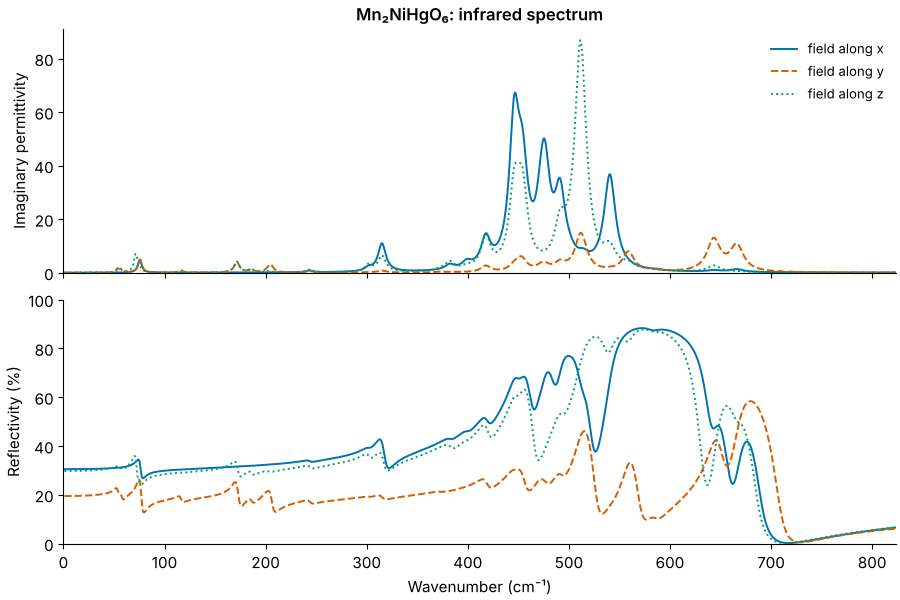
The imaginary permittivity (top) and the reflectivity at normal incidence (bottom) of polymorph S5 of Mn2NiHgO6, for light polarised along each Cartesian axis. Each line has an assumed width of 3 cm⁻¹ plus 2% of its frequency.

Without damping, the widest bands of negative permittivity are 541–640 cm⁻¹ along x; 666–708 cm⁻¹ along y; 559–632 cm⁻¹ along z.

### Error bars

The whole strength is 7708 ± 1 km/mol per formula unit. Worked out again, it changes by 0.4 with the field's response from the other k-mesh.

The error bars are numerical, and rounded up. They leave out the functional's own error, which is usually the larger, and all effects of temperature.

### Limits

Widths are assumed. Overtones, combinations, free carriers and the shifts that a powder's grains cause are left out.

## Phonon polaritons: polymorph S5 of Mn2NiHgO6

The modes are from r²SCAN+rVV10 with a Hubbard U of 5.75 eV on Mn and 5.22 eV on Ni, and the response to a field from HSE06, in our DFT code. The log of the vibrations tells of the spins and the U.

Light and a polar vibration of the same frequency mix into a phonon polariton. Its wave vector is k = 2πν√ε(ν), where ε(ν) is ε∞ plus each mode's S/(ν₀² − ν²). The strengths S follow from the Born charges and the modes, and are printed in the log of the infrared spectrum.

With ε∞ of 5.787, 4.270 and 5.619 along x, y and z, and without damping, these give the following. A dash marks a negative permittivity, at which no wave travels. Only the diagonal is used, which is approximate in a crystal of this low symmetry.

| cm⁻¹ | ε xx | ε yy | ε zz | k/2π along x, y, z's fields (cm⁻¹) |
| --- | --- | --- | --- | --- |
| 10.4 | 12.01 | 6.67 | 11.58 | 36 27 35 |
| 20.4 | 12.04 | 6.71 | 11.64 | 71 53 70 |
| 30.4 | 12.09 | 6.81 | 11.75 | 106 79 104 |
| 40.4 | 12.18 | 7.01 | 11.96 | 141 107 140 |
| 50.4 | 12.35 | 7.96 | 12.70 | 177 142 180 |
| 60.4 | 12.62 | 5.92 | 11.99 | 215 147 209 |
| 70.4 | 14.23 | 8.18 | 24.09 | 266 201 346 |
| 80.4 | 9.60 | 3.86 | 9.02 | 249 158 241 |
| 90.4 | 11.26 | 5.59 | 10.35 | 303 214 291 |
| 100.4 | 11.63 | 6.03 | 10.79 | 342 246 330 |
| 110.4 | 11.83 | 6.49 | 11.09 | 380 281 368 |
| 120.4 | 11.96 | 5.65 | 11.16 | 416 286 402 |
| 130.4 | 12.10 | 6.21 | 11.43 | 454 325 441 |
| 140.4 | 12.23 | 6.46 | 11.68 | 491 357 480 |
| 150.4 | 12.36 | 6.78 | 12.03 | 529 392 522 |
| 160.4 | 12.50 | 7.46 | 12.76 | 567 438 573 |
| 170.4 | 12.68 | 17.59 | 23.29 | 607 715 822 |
| 180.4 | 12.81 | 5.71 | 11.02 | 646 431 599 |
| 190.4 | 12.99 | 5.57 | 10.48 | 686 449 616 |
| 200.4 | 13.22 | 8.85 | 12.32 | 729 596 704 |
| 210.4 | 13.37 | 3.78 | 11.49 | 769 409 713 |
| 220.4 | 13.66 | 5.21 | 11.98 | 815 503 763 |
| 230.4 | 14.02 | 5.68 | 12.44 | 863 549 813 |
| 240.4 | 14.97 | 6.46 | 13.70 | 930 611 890 |
| 250.4 | 14.12 | 5.55 | 12.23 | 941 590 876 |
| 260.4 | 14.78 | 5.88 | 12.95 | 1001 631 937 |
| 270.4 | 15.38 | 6.06 | 13.51 | 1060 665 994 |
| 280.4 | 16.15 | 6.21 | 14.19 | 1127 699 1056 |
| 290.4 | 17.36 | 6.39 | 15.33 | 1210 734 1137 |
| 300.4 | 22.80 | 7.05 | 23.43 | 1434 798 1454 |
| 310.4 | 25.52 | 7.05 | 18.62 | 1568 824 1339 |
| 320.4 | 6.81 | 5.86 | 8.69 | 836 775 945 |
| 330.4 | 13.66 | 6.42 | 12.92 | 1221 837 1187 |
| 340.4 | 15.80 | 6.67 | 14.44 | 1353 879 1293 |
| 350.4 | 17.39 | 6.89 | 15.70 | 1461 919 1388 |
| 360.4 | 19.01 | 7.15 | 17.14 | 1571 963 1492 |
| 370.4 | 21.11 | 7.89 | 20.07 | 1702 1040 1660 |
| 380.4 | 28.32 | 7.58 | 29.03 | 2024 1047 2049 |
| 390.4 | 24.55 | 7.81 | 19.13 | 1935 1091 1707 |
| 400.4 | 18.07 | 8.43 | 18.36 | 1702 1163 1716 |
| 410.4 | 35.01 | 9.89 | 30.17 | 2428 1291 2254 |
| 420.4 | 10.19 | 3.68 | -0.22 | 1342 806 – |
| 430.4 | 40.84 | 8.72 | 27.70 | 2750 1271 2265 |
| 440.4 | 86.55 | 12.03 | 55.40 | 4097 1527 3278 |
| 450.4 | 5.79 | 16.28 | 30.81 | 1084 1817 2500 |
| 460.4 | -20.09 | 4.67 | -19.08 | – 995 – |
| 470.4 | 59.88 | 12.20 | 7.27 | 3640 1643 1268 |
| 480.4 | -47.51 | 5.92 | 21.69 | – 1169 2237 |
| 490.4 | 170.78 | 28.79 | 124.08 | 6409 2631 5463 |
| 500.4 | -9.63 | 12.53 | 60.41 | – 1771 3889 |
| 510.4 | -7.25 | 95.45 | 587.97 | – 4987 12376 |
| 520.4 | -4.23 | -6.41 | -66.08 | – – – |
| 530.4 | 13.36 | 1.34 | -26.30 | 1938 615 – |
| 540.4 | 1659.34 | 19.70 | 292.15 | 22013 2399 9237 |
| 550.4 | -30.53 | 8.74 | -16.63 | – 1627 – |
| 560.4 | -16.55 | -30.53 | -21.00 | – – – |
| 570.4 | -11.21 | -0.06 | -10.10 | – – – |
| 580.4 | -7.87 | 3.90 | -7.10 | – 1146 – |
| 590.4 | -6.51 | 2.96 | -5.69 | – 1016 – |
| 600.4 | -4.89 | 4.59 | -4.17 | – 1286 – |
| 610.4 | -3.67 | 5.99 | -2.95 | – 1494 – |
| 620.4 | -2.65 | 7.90 | -1.82 | – 1744 – |
| 630.4 | -1.69 | 11.83 | -0.46 | – 2168 – |
| 640.4 | 0.24 | 38.04 | 5.19 | 317 3950 1460 |
| 650.4 | -1.18 | -5.56 | -3.38 | – – – |
| 660.4 | 0.59 | 11.04 | -1.22 | 509 2194 – |
| 670.4 | -2.32 | -18.92 | -1.00 | – – – |
| 680.4 | -0.53 | -4.97 | -0.22 | – – – |
| 690.4 | 0.07 | -2.08 | 0.24 | 180 – 338 |
| 700.4 | 0.48 | -0.71 | 0.61 | 486 – 547 |
| 710.4 | 0.82 | 0.13 | 0.92 | 642 253 682 |
| 720.4 | 1.10 | 0.70 | 1.19 | 756 601 787 |
| 730.4 | 1.35 | 1.12 | 1.44 | 850 772 875 |
| 740.4 | 1.58 | 1.44 | 1.65 | 931 890 952 |
| 750.4 | 1.78 | 1.71 | 1.85 | 1002 980 1021 |
| 760.4 | 1.97 | 1.92 | 2.03 | 1067 1054 1083 |
| 770.4 | 2.14 | 2.10 | 2.19 | 1127 1117 1141 |
| 780.4 | 2.30 | 2.26 | 2.34 | 1183 1172 1195 |
| 790.4 | 2.44 | 2.39 | 2.48 | 1235 1222 1246 |
| 800.4 | 2.58 | 2.51 | 2.61 | 1285 1268 1294 |
| 810.4 | 2.70 | 2.61 | 2.73 | 1333 1310 1340 |
| 820.4 | 2.82 | 2.70 | 2.85 | 1378 1349 1384 |
| 830.4 | 2.93 | 2.79 | 2.95 | 1422 1387 1426 |
| 840.4 | 3.03 | 2.86 | 3.05 | 1464 1422 1467 |
| 850.4 | 3.13 | 2.93 | 3.14 | 1505 1456 1507 |
| 860.4 | 3.22 | 2.99 | 3.23 | 1544 1489 1546 |
| 870.4 | 3.31 | 3.05 | 3.31 | 1583 1521 1583 |
| 880.4 | 3.39 | 3.10 | 3.39 | 1621 1551 1620 |
| 890.4 | 3.47 | 3.15 | 3.46 | 1658 1581 1656 |

Where some of the whole tensor's principal values are negative and others positive the crystal is hyperbolic, and guides light on cones. These are the ranges over which the number of negative values stays the same, leaving out those narrower than 3 cm⁻¹:

| From (cm⁻¹) | To (cm⁻¹) | Signs |
| --- | --- | --- |
| 76 | 79 | one principal value negative |
| 172 | 176 | one principal value negative |
| 315 | 320 | one principal value negative |
| 418 | 424 | one principal value negative |
| 446 | 451 | one principal value negative |
| 455 | 459 | two negative |
| 459 | 471 | one principal value negative |
| 476 | 490 | one principal value negative |
| 491 | 501 | one principal value negative |
| 501 | 511 | one principal value negative |
| 514 | 522 | two negative |
| 522 | 541 | one principal value negative |
| 541 | 559 | two negative |
| 559 | 569 | all three negative |
| 569 | 584 | two negative |
| 585 | 643 | two negative |
| 643 | 652 | all three negative |
| 652 | 666 | two negative |
| 668 | 684 | two negative |
| 685 | 716 | one principal value negative |

A flat face binds a surface polariton near where ε rises through −1, and a small sphere resonates where it rises through −2. Taking each axis as if it were isotropic, and leaving out crossings that lie within 1 cm⁻¹ of a mode with strength along that axis:

| Axis | ε = −1 (cm⁻¹) | ε = −2 (cm⁻¹) |
| --- | --- | --- |
| x | 318, 420, 450, 463, 474, 485, 512, 523, 636, 652, 676 | 318, 420, 450, 463, 474, 485, 522, 627, 647, 671 |
| y | 77, 173, 206, 419, 457, 478, 493, 526, 569, 585, 653, 698 | 77, 173, 206, 419, 456, 477, 493, 524, 567, 585, 652, 691 |
| z | 73, 173, 317, 420, 449, 466, 494, 538, 558, 627, 662, 670 | 73, 317, 420, 449, 465, 494, 538, 558, 619, 655, 667 |

With a break of under 0.5 cm⁻¹ taken as none, the widest band in which ε is under −1 is 540.6–636.0 cm⁻¹ along x, 666.1–697.7 cm⁻¹ along y and 558.9–627.0 cm⁻¹ along z. Such a band can end within 1 cm⁻¹ of a mode, and so at a crossing that the table leaves out.

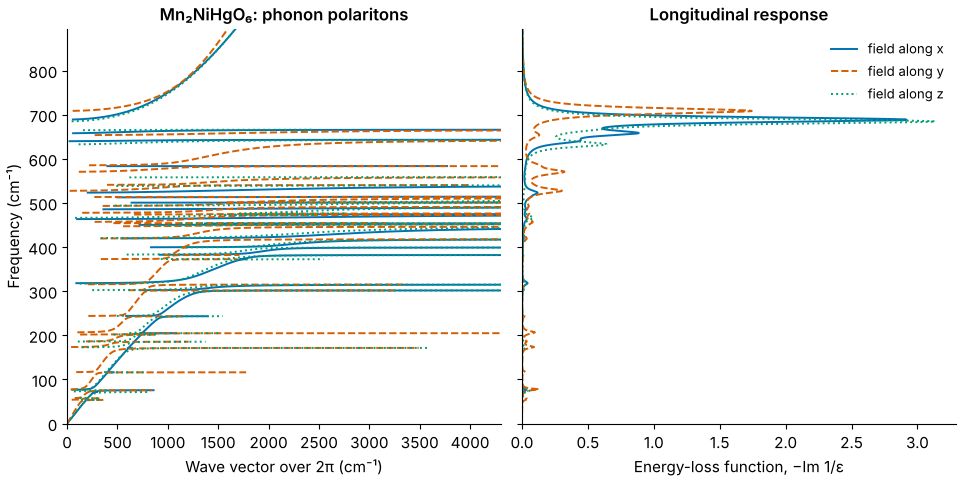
Left: the dispersion of light in polymorph S5 of Mn2NiHgO6, without damping, for a field along each Cartesian axis. No wave travels where a curve is missing. Right: the energy-loss function with the assumed widths, which peaks at the longitudinal frequencies.

The widest ranges over which it is hyperbolic without a break, on a grid with steps of 0.15 cm⁻¹, are 585–643, 501–559 and 668–716 cm⁻¹.

## Raman spectrum: polymorph S5 of Mn2NiHgO6

### The Raman tensors

A vibration scatters light if it changes the polarisability. The modes are from r²SCAN+rVV10 with a Hubbard U of 5.75 eV on Mn and 5.22 eV on Ni. Third-order perturbation theory in HSE06, in our DFT code, gives how a shift of each atom changes the cell's polarisability. It also gives an estimate of its own error.

The log of the vibrations tells of the spins and the U.

It returned these slopes of the polarisability in Å², for a shift of each atom along each axis, and 0.125 Å² as its estimate of any one's error. They were then made to sum to zero over the atoms, and averaged over the symmetry.

| Atom | Shift | xx | yy | zz | yz | xz | xy |
| --- | --- | --- | --- | --- | --- | --- | --- |
| O1 | x | 7.2461 | 1.3469 | 7.5072 | -0.7765 | 2.7844 | -1.0268 |
| O1 | y | -1.4508 | -12.4067 | -2.8461 | 0.8824 | -0.1514 | -0.1414 |
| O1 | z | 2.3319 | 2.5143 | 7.8149 | -2.0456 | 2.6880 | 0.3201 |
| O2 | x | -11.3161 | -2.4466 | -12.8353 | 1.5711 | 1.6624 | 1.4613 |
| O2 | y | 6.9798 | 6.3840 | 15.5932 | -5.7942 | -3.1338 | 0.0390 |
| O2 | z | 1.0292 | -2.1137 | 0.8299 | 3.8352 | -3.7348 | -0.7526 |
| O3 | x | 1.3455 | -0.2332 | 2.6111 | 0.3743 | -8.1997 | -0.9861 |
| O3 | y | -11.6366 | -1.0859 | -3.3003 | -1.7312 | 2.1807 | 0.2207 |
| O3 | z | -22.1296 | -3.0209 | -14.0886 | 1.1630 | 1.0463 | 0.4983 |
| O4 | x | 11.3161 | 2.4466 | 12.8353 | -1.5711 | -1.6624 | -1.4613 |
| O4 | y | -6.9798 | -6.3840 | -15.5932 | 5.7942 | 3.1338 | -0.0390 |
| O4 | z | -1.0292 | 2.1137 | -0.8299 | -3.8352 | 3.7348 | 0.7526 |
| O5 | x | -0.8271 | 0.6966 | -2.7659 | -0.8555 | -1.8302 | -2.4954 |
| O5 | y | -9.7977 | -5.7859 | -9.7952 | 4.9193 | -1.7307 | 0.1230 |
| O5 | z | -8.5991 | -0.4689 | -0.1150 | -1.3191 | -1.6658 | -0.4966 |
| O6 | x | -7.2461 | -1.3469 | -7.5072 | 0.7765 | -2.7844 | 1.0268 |
| O6 | y | 1.4508 | 12.4067 | 2.8461 | -0.8824 | 0.1514 | 0.1414 |
| O6 | z | -2.3319 | -2.5143 | -7.8149 | 2.0456 | -2.6880 | -0.3201 |
| O7 | x | -1.3455 | 0.2332 | -2.6111 | -0.3743 | 8.1997 | 0.9861 |
| O7 | y | 11.6366 | 1.0859 | 3.3003 | 1.7312 | -2.1807 | -0.2207 |
| O7 | z | 22.1296 | 3.0209 | 14.0886 | -1.1630 | -1.0463 | -0.4983 |
| O8 | x | 7.6253 | 2.1206 | 7.4440 | -0.7666 | 3.3290 | 4.4354 |
| O8 | y | 9.8145 | 8.8511 | 10.3239 | -5.0998 | 0.5588 | -0.2364 |
| O8 | z | -2.6505 | -3.3234 | -0.2033 | 5.3208 | 1.2837 | -0.8792 |
| O9 | x | 0.8271 | -0.6966 | 2.7659 | 0.8555 | 1.8302 | 2.4954 |
| O9 | y | 9.7977 | 5.7859 | 9.7952 | -4.9193 | 1.7307 | -0.1230 |
| O9 | z | 8.5991 | 0.4689 | 0.1150 | 1.3191 | 1.6658 | 0.4966 |
| O10 | x | -7.3964 | -5.1189 | -5.2009 | -0.9642 | -0.7066 | -1.9859 |
| O10 | y | 0.7793 | -3.1011 | 2.5044 | -4.5307 | 0.3487 | -2.4497 |
| O10 | z | -4.9300 | -6.1272 | -2.9208 | -1.6874 | -2.8940 | 0.9848 |
| O11 | x | 7.3964 | 5.1189 | 5.2009 | 0.9642 | 0.7066 | 1.9859 |
| O11 | y | -0.7793 | 3.1011 | -2.5044 | 4.5307 | -0.3487 | 2.4497 |
| O11 | z | 4.9300 | 6.1272 | 2.9208 | 1.6874 | 2.8940 | -0.9848 |
| O12 | x | -7.6253 | -2.1206 | -7.4440 | 0.7666 | -3.3290 | -4.4354 |
| O12 | y | -9.8145 | -8.8511 | -10.3239 | 5.0998 | -0.5588 | 0.2364 |
| O12 | z | 2.6505 | 3.3234 | 0.2033 | -5.3208 | -1.2837 | 0.8792 |
| Mn1 | x | -4.3671 | -1.2864 | -9.2427 | 2.0740 | 2.3427 | 1.7023 |
| Mn1 | y | 4.7997 | -2.6828 | -3.5524 | 3.9307 | 1.9021 | -1.6763 |
| Mn1 | z | 3.1515 | 1.5772 | 8.9208 | -3.0724 | -5.8941 | -1.5462 |
| Mn2 | x | -18.2745 | 2.9864 | -0.3920 | -5.9146 | 0.7686 | 0.2774 |
| Mn2 | y | -1.3238 | -2.7644 | -0.4645 | 2.8788 | -4.7899 | -0.4698 |
| Mn2 | z | 4.0026 | 2.8772 | 5.6303 | -2.5491 | -1.0312 | 1.1004 |
| Mn3 | x | 4.3671 | 1.2864 | 9.2427 | -2.0740 | -2.3427 | -1.7023 |
| Mn3 | y | -4.7997 | 2.6828 | 3.5524 | -3.9307 | -1.9021 | 1.6763 |
| Mn3 | z | -3.1515 | -1.5772 | -8.9208 | 3.0724 | 5.8941 | 1.5462 |
| Mn4 | x | 18.2745 | -2.9864 | 0.3920 | 5.9146 | -0.7686 | -0.2774 |
| Mn4 | y | 1.3238 | 2.7644 | 0.4645 | -2.8788 | 4.7899 | 0.4698 |
| Mn4 | z | -4.0026 | -2.8772 | -5.6303 | 2.5491 | 1.0312 | -1.1004 |
| Ni1 | x | 2.3628 | 1.0513 | 1.4357 | -1.0936 | 0.1595 | 1.6658 |
| Ni1 | y | 0.2643 | 0.4439 | 1.0397 | 0.2965 | 0.3841 | -0.7947 |
| Ni1 | z | -2.7266 | -0.5967 | 0.5542 | -0.0521 | -1.3593 | -2.4421 |
| Ni2 | x | -2.3628 | -1.0513 | -1.4357 | 1.0936 | -0.1595 | -1.6658 |
| Ni2 | y | -0.2643 | -0.4439 | -1.0397 | -0.2965 | -0.3841 | 0.7947 |
| Ni2 | z | 2.7266 | 0.5967 | -0.5542 | 0.0521 | 1.3593 | 2.4421 |
| Hg1 | x | 0.0000 | 0.0000 | 0.0000 | 0.0000 | 0.0000 | 0.0000 |
| Hg1 | y | 0.0000 | 0.0000 | 0.0000 | 0.0000 | 0.0000 | 0.0000 |
| Hg1 | z | 0.0000 | 0.0000 | 0.0000 | 0.0000 | 0.0000 | 0.0000 |
| Hg2 | x | 0.0000 | 0.0000 | 0.0000 | 0.0000 | 0.0000 | 0.0000 |
| Hg2 | y | 0.0000 | 0.0000 | 0.0000 | 0.0000 | 0.0000 | 0.0000 |
| Hg2 | z | 0.0000 | 0.0000 | 0.0000 | 0.0000 | 0.0000 | 0.0000 |

Summing over the atoms with a mode's eigenvector, over the roots of the masses, gives its Raman tensor, in Å²/√amu. A degenerate mode has one for each partner.

| cm⁻¹ | Symmetry | xx | yy | zz | yz | xz | xy |
| --- | --- | --- | --- | --- | --- | --- | --- |
| 154.2 | Ag | -0.110 | 0.219 | 0.344 | 0.074 | -0.131 | 0.033 |
| 178.9 | Ag | -0.792 | -0.558 | -0.859 | 0.158 | -0.239 | 0.114 |
| 212.4 | Ag | 0.285 | 0.260 | 0.021 | 0.127 | -0.183 | -0.116 |
| 223.0 | Ag | -1.048 | -0.401 | -0.094 | -0.208 | -0.204 | -0.048 |
| 227.6 | Ag | -0.049 | -0.512 | -0.585 | 0.230 | 0.384 | -0.053 |
| 258.7 | Ag | 0.094 | 0.080 | -0.546 | 0.444 | 0.961 | 0.114 |
| 305.5 | Ag | -1.248 | -0.302 | -0.320 | -0.029 | -1.146 | 0.353 |
| 335.3 | Ag | -0.067 | -0.259 | -1.881 | 0.537 | -0.457 | 0.300 |
| 356.0 | Ag | 0.023 | -0.144 | -0.089 | 0.267 | -0.182 | -0.391 |
| 377.0 | Ag | 0.408 | 0.712 | 0.086 | -0.231 | 0.184 | -0.097 |
| 386.3 | Ag | 0.984 | -0.757 | -1.739 | 0.680 | 0.107 | -0.506 |
| 410.4 | Ag | 0.023 | 0.678 | 0.440 | 0.189 | -0.395 | 0.639 |
| 430.3 | Ag | -1.120 | -0.077 | -0.971 | -0.156 | 0.784 | 0.355 |
| 433.3 | Ag | -0.621 | 1.021 | 1.311 | -1.375 | 0.272 | -0.686 |
| 442.4 | Ag | -0.055 | -0.608 | 0.930 | 0.166 | 1.895 | 0.706 |
| 461.3 | Ag | 0.252 | 1.348 | 0.354 | 0.555 | 1.228 | -0.610 |
| 472.6 | Ag | 1.031 | 1.922 | 1.288 | -1.654 | 0.362 | -0.091 |
| 484.9 | Ag | -0.418 | 0.916 | 1.431 | -0.704 | -1.719 | 0.123 |
| 497.9 | Ag | 2.600 | -0.513 | -0.419 | 0.842 | 0.039 | -0.058 |
| 506.6 | Ag | -4.609 | -0.780 | -3.272 | -0.817 | 1.538 | 0.854 |
| 518.0 | Ag | 7.208 | 3.499 | 7.000 | -2.109 | 1.867 | 0.792 |
| 528.5 | Ag | -2.495 | -1.349 | 0.443 | 1.255 | -0.395 | -0.255 |
| 544.4 | Ag | 3.620 | 1.893 | 4.822 | -1.706 | -0.676 | 0.378 |
| 557.2 | Ag | 5.285 | -0.385 | 1.465 | 1.408 | 0.136 | 0.411 |
| 571.1 | Ag | -5.185 | -1.124 | -5.659 | 1.955 | 1.527 | 1.150 |
| 620.3 | Ag | 3.626 | 2.022 | 2.567 | 0.952 | -0.222 | 0.606 |
| 664.8 | Ag | 0.011 | 4.489 | 0.407 | -0.017 | 0.256 | 0.219 |

### The lines of a powder

A powder sees only a tensor's mean a and its anisotropy γ, summed in squares over any partners. The activity, here for each primitive cell, is 45a² + 7γ², and the depolarisation ratio is 3γ²/(45a² + 4γ²), which is 0.75 unless the mode keeps the whole symmetry. For the strongest line, at 518 cm⁻¹ (Ag), a² = 34.8396 and γ² = 38.7170 Å⁴/amu, so 45a² + 7γ² = 1838.80. A line's area is the activity times (ν₀ − ν)⁴ (n + 1)/ν, where ν₀ is the laser's 18,797 cm⁻¹ and n is the mode's occupation, here 0.091 at 300 K. As the share of the light that is sent straight back, this line's is 965 × 10⁻⁹ per cm and steradian.

| cm⁻¹ | Symmetry | a² | γ² | Activity (Å⁴/amu) | Depolarisation | Area (strongest = 100) | Kinetic energy and motion |
| --- | --- | --- | --- | --- | --- | --- | --- |
| 154.2 | Ag | 0.0228 | 0.237 | 2.69 | 0.36 | 0.9 | Ni 78%, O 17% |
| 178.9 | Ag | 0.542 | 0.361 | 26.9 | 0.04 | 7.3 | Ni 48%, Mn 27%, O 25% |
| 212.4 | Ag | 0.0357 | 0.253 | 3.38 | 0.29 | 0.7 | Mn 60%, O 26% |
| 223.0 | Ag | 0.265 | 0.972 | 18.7 | 0.18 | 3.5 | Ni 47%, Mn 35%, O 18% |
| 227.6 | Ag | 0.146 | 0.863 | 12.6 | 0.26 | 2.3 | Mn 63%, O 23% |
| 258.7 | Ag | 0.0154 | 3.80 | 27.3 | 0.72 | 4.1 | Mn 54%, O 25%, Ni 22% |
| 305.5 | Ag | 0.389 | 5.20 | 53.9 | 0.41 | 6.2 | Mn 51%, O 39% |
| 335.3 | Ag | 0.541 | 4.74 | 57.5 | 0.33 | 5.8 | O 47%, Mn 35%, Ni 18% |
| 356.0 | Ag | 0.0049 | 0.793 | 5.78 | 0.70 | 0.5 | O 75%, Mn 16% |
| 377.0 | Ag | 0.162 | 0.584 | 11.4 | 0.18 | 1.0 | O 65%, Mn 28% |
| 386.3 | Ag | 0.254 | 7.89 | 66.7 | 0.55 | 5.4 | O 59%, Mn 32% |
| 410.4 | Ag | 0.144 | 2.13 | 21.4 | 0.43 | 1.6 | O 85% |
| 430.3 | Ag | 0.522 | 3.25 | 46.3 | 0.27 | 3.2 | O 92%; stretches Mn–O |
| 433.3 | Ag | 0.325 | 10.6 | 88.6 | 0.56 | 6.1 | O 90%; stretches Mn–O |
| 442.4 | Ag | 0.0079 | 14.2 | 99.6 | 0.75 | 6.7 | O 95%; stretches Mn–O |
| 461.3 | Ag | 0.424 | 7.66 | 72.7 | 0.46 | 4.6 | O 82% |
| 472.6 | Ag | 2.00 | 9.25 | 155 | 0.22 | 9.5 | O 83%, Mn 17%; stretches Mn–O |
| 484.9 | Ag | 0.413 | 13.1 | 111 | 0.55 | 6.6 | O 81%, Mn 18%; stretches Mn–O |
| 497.9 | Ag | 0.309 | 11.5 | 94.7 | 0.58 | 5.4 | O 88%; stretches Mn–O |
| 506.6 | Ag | 8.34 | 22.6 | 533 | 0.15 | 29.9 | O 87%; stretches Mn–O |
| 518.0 | Ag | 34.8 | 38.7 | 1839 | 0.07 | 100.0 | O 96% |
| 528.5 | Ag | 1.29 | 12.0 | 142 | 0.34 | 7.5 | O 88%; stretches Mn–O |
| 544.4 | Ag | 11.9 | 17.0 | 653 | 0.08 | 33.2 | O 71%, Mn 29%; stretches Mn–O |
| 557.2 | Ag | 4.50 | 31.6 | 424 | 0.29 | 20.9 | O 74%, Mn 26%; stretches Mn–O |
| 571.1 | Ag | 15.9 | 41.1 | 1004 | 0.14 | 48.0 | O 84%, Mn 16%; stretches Mn–O |
| 620.3 | Ag | 7.50 | 5.96 | 379 | 0.05 | 16.3 | O 89%; stretches Hg–O and Mn–O |
| 664.8 | Ag | 2.68 | 18.8 | 252 | 0.29 | 9.9 | O 97%; stretches Hg–O |

The Raman tensors are static ones, which hold for a laser well below the crystal's electronic transitions. On its k-mesh, r²SCAN+rVV10+U gives a gap of 1.10 eV and a smallest direct gap of 1.49 eV. The HSE06 run for the field gives a gap of 2.42 eV on its own mesh. The laser's 2.33 eV lies within the range of these gaps, so the light may be absorbed, and the scattering may be resonant or nearly so.

These gaps are only a guide to where absorption starts, since semilocal functionals tend to make gaps too small, a k-mesh can miss the band edges, and excitons are left out. The modes' frequencies and symmetries don't depend on the laser, but the strengths are those of scattering far from resonance, and a spectrum measured with this laser may have different ones.

A band gap doesn't give the energies of any transitions within the d shell of Mn and the d shell of Ni, which can lie below it. One near the laser's energy could change the lines' strengths.

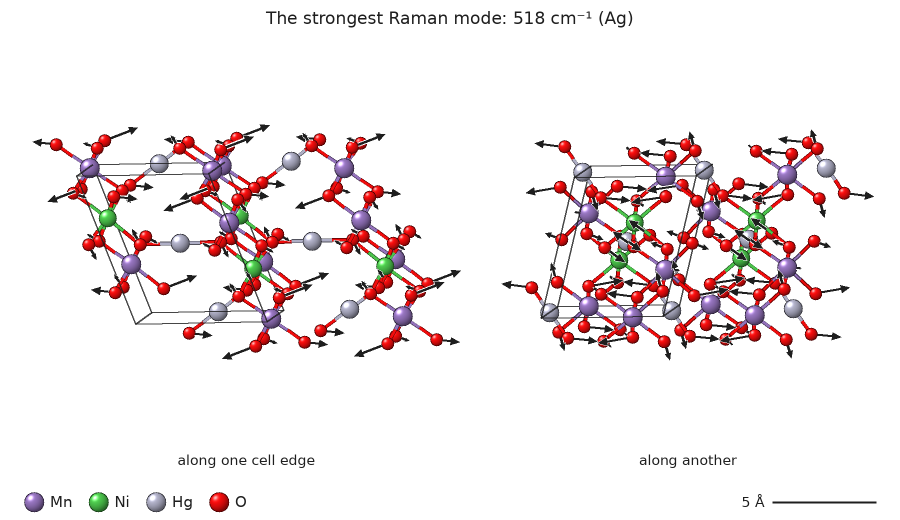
The strongest Raman mode of polymorph S5 of Mn2NiHgO6, at 518 cm⁻¹ (Ag). Its kinetic energy and motion: O 96%. The arrows give the atoms' displacements, much enlarged and seen along two edges of the cell. Those under 15% of the largest are left out.

With each line a Lorentzian of 6 cm⁻¹, an assumed width, the spectrum's peaks are as follows, in % of the tallest.

| cm⁻¹ | Height |
| --- | --- |
| 154 | 1.0 |
| 179 | 7.1 |
| 213 | 1.1 |
| 223 | 4.2 |
| 259 | 4.1 |
| 306 | 6.1 |
| 335 | 5.8 |
| 356 | 0.8 |
| 378 | 1.7 |
| 386 | 5.6 |
| 410 | 2.1 |
| 433 | 8.7 |
| 442 | 7.8 |
| 462 | 6.0 |
| 472 | 10.8 |
| 485 | 8.8 |
| 507 | 36.5 |
| 518 | 100.0 |
| 544 | 35.5 |
| 557 | 24.8 |
| 571 | 48.1 |
| 620 | 16.2 |
| 665 | 9.8 |

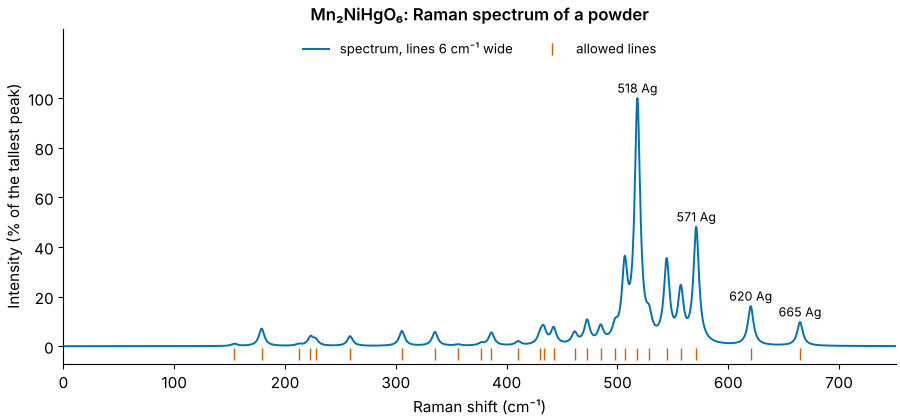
The Stokes Raman spectrum of a powder of polymorph S5 of Mn2NiHgO6, for a laser at 532 nm and 300 K, with resonance left out, with an assumed width of 6 cm⁻¹. The ticks mark every real line that symmetry allows.

### Error bars

The program's estimate of 0.125 Å² is 0.57% of the largest slope, 22.1 Å². An area goes as a slope's square, so the strongest lines' areas are within about 2%, and weak lines' less well.

The error bars are numerical, and rounded up. They leave out the functional's own error, which is usually the larger, and all effects of temperature.


```
Our DFT code, HSE06 with spin, the Raman tensors by third-order perturbation theory: 20 atoms (P-1 at rest), 4×4×3 k-points as a start, which the program refines itself where it can, 561 eV, 3.4 min on one NVIDIA H100 GPU
```

### Limits

The polarisability is the static one. Widths are assumed, and overtones and longitudinal lines are left out.

## Raman spectra of a single crystal: polymorph S5 of Mn2NiHgO6

The modes are from r²SCAN+rVV10 with a Hubbard U of 5.75 eV on Mn and 5.22 eV on Ni, and the response to a field from HSE06, in our DFT code. The log of the vibrations tells of the spins and the U.

A single crystal shows a mode's Raman tensor entry by entry. With the laser polarised along i and the analyser along j, a line's area goes as the square of the entry ij, summed over a degenerate mode's partners, times (ν₀ − ν)⁴ (n + 1)/ν, as in a powder. The tensors are those calculated for the Raman spectrum, in the Cartesian axes of the relaxed cell, and are printed in its log.

The largest area is that of the mode at 518 cm⁻¹ (Ag) in the geometry xx, where the squared entry is 51.9544 Å⁴/amu. With that as 100, at 532 nm and 300 K, the areas are:

| cm⁻¹ | Symmetry | xx | yy | zz | yz | xz | xy |
| --- | --- | --- | --- | --- | --- | --- | --- |
| 154.2 | Ag | 0.1 | 0.6 | 1.5 | 0.1 | 0.2 | 0.0 |
| 178.9 | Ag | 6.0 | 3.0 | 7.0 | 0.2 | 0.5 | 0.1 |
| 212.4 | Ag | 0.6 | 0.5 | 0.0 | 0.1 | 0.2 | 0.1 |
| 223.0 | Ag | 7.3 | 1.1 | 0.1 | 0.3 | 0.3 | 0.0 |
| 227.6 | Ag | 0.0 | 1.7 | 2.2 | 0.3 | 0.9 | 0.0 |
| 258.7 | Ag | 0.0 | 0.0 | 1.6 | 1.0 | 4.9 | 0.1 |
| 305.5 | Ag | 6.3 | 0.4 | 0.4 | 0.0 | 5.4 | 0.5 |
| 335.3 | Ag | 0.0 | 0.2 | 12.5 | 1.0 | 0.7 | 0.3 |
| 356.0 | Ag | 0.0 | 0.1 | 0.0 | 0.2 | 0.1 | 0.5 |
| 377.0 | Ag | 0.5 | 1.5 | 0.0 | 0.2 | 0.1 | 0.0 |
| 386.3 | Ag | 2.8 | 1.7 | 8.7 | 1.3 | 0.0 | 0.7 |
| 410.4 | Ag | 0.0 | 1.2 | 0.5 | 0.1 | 0.4 | 1.1 |
| 430.3 | Ag | 3.1 | 0.0 | 2.3 | 0.1 | 1.5 | 0.3 |
| 433.3 | Ag | 0.9 | 2.6 | 4.2 | 4.6 | 0.2 | 1.2 |
| 442.4 | Ag | 0.0 | 0.9 | 2.1 | 0.1 | 8.6 | 1.2 |
| 461.3 | Ag | 0.1 | 4.1 | 0.3 | 0.7 | 3.4 | 0.8 |
| 472.6 | Ag | 2.3 | 8.0 | 3.6 | 6.0 | 0.3 | 0.0 |
| 484.9 | Ag | 0.4 | 1.8 | 4.3 | 1.0 | 6.2 | 0.0 |
| 497.9 | Ag | 13.7 | 0.5 | 0.4 | 1.4 | 0.0 | 0.0 |
| 506.6 | Ag | 42.1 | 1.2 | 21.2 | 1.3 | 4.7 | 1.4 |
| 518.0 | Ag | 100.0 | 23.6 | 94.3 | 8.6 | 6.7 | 1.2 |
| 528.5 | Ag | 11.7 | 3.4 | 0.4 | 3.0 | 0.3 | 0.1 |
| 544.4 | Ag | 23.6 | 6.5 | 41.9 | 5.2 | 0.8 | 0.3 |
| 557.2 | Ag | 48.8 | 0.3 | 3.7 | 3.5 | 0.0 | 0.3 |
| 571.1 | Ag | 45.5 | 2.1 | 54.2 | 6.5 | 3.9 | 2.2 |
| 620.3 | Ag | 20.0 | 6.2 | 10.0 | 1.4 | 0.1 | 0.6 |
| 664.8 | Ag | 0.0 | 28.0 | 0.2 | 0.0 | 0.1 | 0.1 |

The Raman tensors are static ones, which hold for a laser well below the crystal's electronic transitions. On its k-mesh, r²SCAN+rVV10+U gives a gap of 1.10 eV and a smallest direct gap of 1.49 eV. The HSE06 run for the field gives a gap of 2.42 eV on its own mesh. The laser's 2.33 eV lies within the range of these gaps, so the light may be absorbed, and the scattering may be resonant or nearly so.

These gaps are only a guide to where absorption starts, since semilocal functionals tend to make gaps too small, a k-mesh can miss the band edges, and excitons are left out. The modes' frequencies and symmetries don't depend on the laser, but the strengths are those of scattering far from resonance, and a spectrum measured with this laser may have different ones.

A band gap doesn't give the energies of any transitions within the d shell of Mn and the d shell of Ni, which can lie below it. One near the laser's energy could change the lines' strengths.

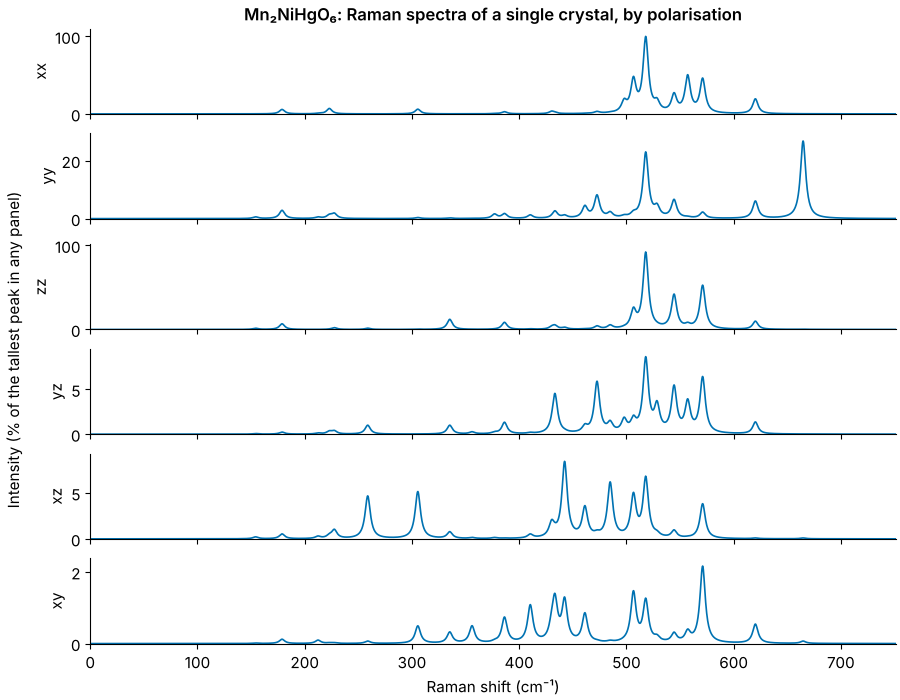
The Raman spectra of a single crystal of polymorph S5 of Mn2NiHgO6 at 532 nm and 300 K, with resonance left out. Each panel's two letters are the Cartesian axes along which the incoming and the scattered light are polarised, and each has its own scale. Lines are drawn 6 cm⁻¹ wide.

## Isotope shifts of the vibrations: polymorph S5 of Mn2NiHgO6

The modes are from r²SCAN+rVV10 with a Hubbard U of 5.75 eV on Mn and 5.22 eV on Ni, in our DFT code. The log of the vibrations tells of the spins and the U.

Changing an isotope changes the masses and leaves the force constants alone, so the shifts show which atoms each line belongs to. The dynamical matrix was built again from the force constants that were calculated for the vibrations at Γ, with each of the elements below in turn given another mass, and modes were paired by the overlap of their eigenvectors. A star marks a pair whose squared overlap is under 0.7, where the new mass mixes neighbouring modes and the shift means little. The masses are physical constants.

| Element | Usual mass (amu) | Substituted mass (amu) |
| --- | --- | --- |
| O | 15.999 | 17.999 |
| Ni | 58.693 | 61.928 |

| cm⁻¹ | Symmetry | O's share (%), and shift with ¹⁸O (cm⁻¹) | Ni's share (%), and shift with ⁶²Ni (cm⁻¹) |
| --- | --- | --- | --- |
| 53.6 | Au | 1, -0.03 | 1, -0.02 |
| 57.4 | Au | 3, -0.12 | 2, -0.04 |
| 71.6 | Au | 12, -0.50 | 7, -0.13 |
| 75.7 | Au | 15, -0.67 | 8, -0.16 |
| 116.2 | Au | 16, -1.14 | 7, -0.23 |
| 154.2 | Ag | 17, -1.68 | 78, -3.25 |
| 171.5 | Au | 22, -2.33 | 1, -0.04 |
| 178.9 | Ag | 25, -2.79 | 48, -2.34 |
| 185.6 | Au | 20, -2.40 | 40, -2.12 |
| 201.6 | Au | 24, -3.06 | 27, -1.53 |
| 204.9 | Au | 21, -2.53 | 25, -1.24 |
| 212.4 | Ag | 26, -3.44 | 14, -0.84 |
| 223.0 | Ag | 18, -2.64 | 47, -3.06 |
| 227.6 | Ag | 23, -3.18 | 14, -0.61 |
| 243.5 | Au | 19, -2.95 | 52, -3.37 |
| 258.7 | Ag | 25, -4.03 | 22, -1.46 |
| 301.8 | Au | 43, -7.90 | 8, -0.65 |
| 305.5 | Ag | 39, -7.60 | 10, -0.80 |
| 315.1 | Au | 20, -4.00 | 51, -4.22 |
| 335.3 | Ag | 47, -10.97 | 18, -1.62 |
| 356.0 | Ag | 75, -14.03 | 9, -0.79 |
| 372.6 | Au | 88, -18.76 | 6, -0.62 |
| 377.0 | Ag | 65, -16.40 | 7, -0.70 |
| 382.0 | Au | 90, -19.63 | 1, -0.10 |
| 386.3 | Ag | 59, -11.18 | 9, -0.87 |
| 399.1 | Au | 94, -21.36 | 3, -0.25 |
| 410.4 | Ag | 85, -19.79 | 8, -0.86 |
| 417.8 | Au | 92, -22.07 | 0, -0.03 |
| 430.3 | Ag | 92, -22.51 | 2, -0.23 |
| 433.3 | Ag | 90, -22.46 | 0, -0.04 |
| 442.4 | Ag | 95, -23.97 | 3, -0.28 |
| 446.1 | Au | 85, -22.38 | 1, -0.13 |
| 452.8 | Au | 87, -22.54 | 2, -0.39 |
| 454.7 | Au | 85, -21.71 | 11, -1.15 |
| 461.3 | Ag | 82, -21.44 | 5, -0.64 |
| 472.6 | Ag | 83, -22.24 | 0, -0.04 |
| 472.8 | Au | 96, -26.04 | 1, -0.12 |
| 476.3 | Au | 89, -24.15 | 1, -0.12 |
| 484.9 | Ag | 81, -22.42 | 0, -0.06 |
| 491.3 | Au | 88, -24.37 | 1, -0.09 |
| 497.9 | Ag | 88, -25.04 | 0, -0.05 |
| 501.2 | Au | 80, -22.98 | 0, -0.03 |
| 506.6 | Ag | 87, -24.73 | 0, -0.02 |
| 511.3 | Au | 82, -24.51 | 0, -0.01 |
| 514.4 | Au | 85, -23.43* | 2, -0.25 |
| 518.0 | Ag | 96, -28.46 | 1, -0.13 |
| 528.5 | Ag | 88, -26.38 | 0, -0.04 |
| 540.5 | Au | 65, -19.45 | 0, -0.02 |
| 544.4 | Ag | 71, -21.20 | 0, -0.03 |
| 557.2 | Ag | 74, -22.80 | 0, -0.03 |
| 558.9 | Au | 66, -20.94 | 0, -0.05 |
| 571.1 | Ag | 84, -27.20 | 0, -0.01 |
| 583.6 | Au | 68, -21.86 | 0, -0.06 |
| 620.3 | Ag | 89, -31.04 | 1, -0.20 |
| 643.3 | Au | 92, -33.59 | 0, -0.07 |
| 664.8 | Ag | 97, -36.72 | 1, -0.12 |
| 666.1 | Au | 92, -34.88 | 1, -0.12 |

For a small change of mass, or a mode that the element dominates, and unless the mode mixes with a near one of its own symmetry, a shift is close to ω[√(1 − s(1 − m/m′)) − 1], where m and m′ are the two masses and s is the element's share of the kinetic energy. That is exact for a diatomic molecule, and for any mode to first order in the change of mass. For the mode at 665 cm⁻¹ (Ag) with ¹⁸O that is 664.8 × [√(1 − 0.970 × 0.1111) − 1] = -36.84 cm⁻¹, against -36.72 from the whole matrix. The shifts are harmonic, and leave out the change of volume and the disorder of a mixture of isotopes.

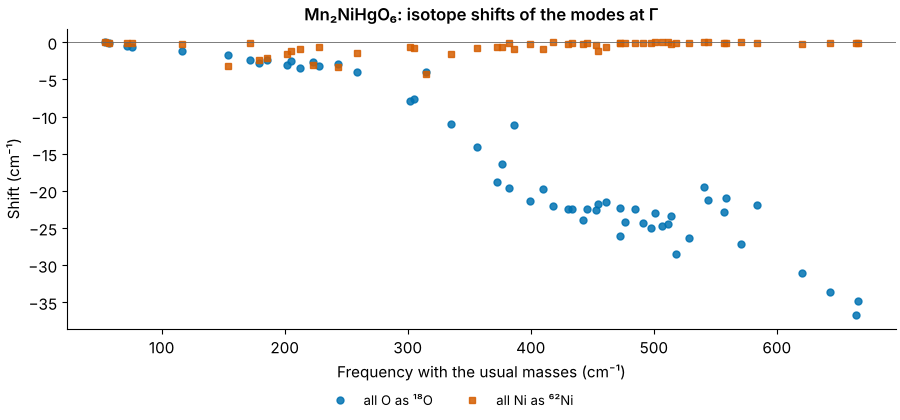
How far each real mode at Γ of polymorph S5 of Mn2NiHgO6 moves when all atoms of one element are given another isotope's mass.

## The vibrations under pressure: polymorph S5 of Mn2NiHgO6

The modes are from r²SCAN+rVV10 with a Hubbard U of 5.75 eV on Mn and 5.22 eV on Ni, in our DFT code. The log of the vibrations tells of the spins and the U.

Pressure shortens bonds and usually raises their frequencies, and a mode that falls instead may point to a coming distortion. The elastic constants and the atoms' shifts under strain, from strained cells, gave the cell and the atoms for a small pressure of each sign. Each of those cells then had its force constants calculated as the relaxed one had, by displacements of 0.015 Å in r²SCAN+rVV10 with a Hubbard U of 5.75 eV on Mn and 5.22 eV on Ni, in our DFT code.

### The squeezed cell

Its vectors, as rows in Å, are:

```
 5.8892   0.1313   0.0401
-1.3089   6.2230  -0.1269
-1.4190  -2.9279   7.0605
```

It returned this stress in GPa, positive in tension:

```
-0.8846   0.0036   0.0039
 0.0036  -0.8786  -0.0058
 0.0039  -0.0058  -0.8864
```

So its pressure is +0.8829 GPa from the relaxed cell's 0.0004, at a volume -1.20% from it. The largest force left on an atom is 4.9 meV/Å. Its displaced cells returned these forces in eV/Å, with the shifts in Å:

```
at rest
O1 -0.00214 0.00400 0.00174
O2 0.00069 -0.00136 -0.00070
O3 -0.00132 0.00112 0.00209
O4 -0.00069 0.00136 0.00070
O5 0.00160 0.00101 -0.00048
O6 0.00214 -0.00400 -0.00174
O7 0.00132 -0.00112 -0.00209
O8 0.00272 -0.00333 -0.00226
O9 -0.00160 -0.00101 0.00048
O10 -0.00128 -0.00165 0.00037
O11 0.00128 0.00165 -0.00037
O12 -0.00272 0.00333 0.00226
Mn1 -0.00057 -0.00130 -0.00180
Mn2 0.00010 -0.00158 0.00035
Mn3 0.00057 0.00130 0.00180
Mn4 -0.00010 0.00158 -0.00035
Ni1 -0.00002 -0.00036 0.00036
Ni2 0.00002 0.00036 -0.00036
Hg1 0.00000 0.00000 0.00000
Hg2 0.00000 0.00000 0.00000

O1 moved by 0.01500 0.00033 0.00010
O1 -0.17482 -0.03079 -0.01965
O2 0.02513 0.00220 0.00399
O3 -0.00297 -0.00048 0.00424
O4 0.00466 0.00837 0.00296
O5 0.00246 0.00131 0.00053
O6 -0.00389 -0.01253 0.00056
O7 0.00557 0.00186 -0.01260
O8 0.00344 -0.00075 -0.00359
O9 -0.00049 -0.00056 0.00345
O10 0.00099 -0.00615 0.00653
O11 -0.00210 -0.00099 -0.00624
O12 0.00027 0.00036 0.00356
Mn1 -0.00666 -0.00441 -0.00301
Mn2 0.00225 -0.00177 0.00147
Mn3 0.07477 0.02144 0.04159
Mn4 -0.00313 0.01081 -0.00684
Ni1 0.03589 -0.01084 -0.02029
Ni2 0.00906 0.00367 -0.00169
Hg1 0.02836 0.02020 0.00628
Hg2 0.00121 -0.00095 -0.00124

O1 moved by -0.01500 -0.00033 -0.00010
O1 0.17281 0.04399 0.03042
O2 -0.02403 -0.00510 -0.00545
O3 0.00034 0.00274 -0.00014
O4 -0.00603 -0.00579 -0.00151
O5 0.00070 0.00066 -0.00150
O6 0.00804 0.00475 -0.00398
O7 -0.00300 -0.00404 0.00841
O8 0.00206 -0.00589 -0.00095
O9 -0.00266 -0.00142 -0.00255
O10 -0.00360 0.00285 -0.00580
O11 0.00481 0.00445 0.00568
O12 -0.00622 0.00607 0.00042
Mn1 0.00559 0.00191 -0.00066
Mn2 -0.00208 -0.00143 -0.00075
Mn3 -0.07803 -0.02117 -0.04140
Mn4 0.00297 -0.00773 0.00621
Ni1 -0.03282 0.00862 0.01844
Ni2 -0.00908 -0.00275 0.00052
Hg1 -0.02854 -0.02171 -0.00668
Hg2 -0.00123 0.00097 0.00126

O1 moved by -0.00309 0.01468 -0.00030
O1 0.00370 -0.35659 0.00682
O2 -0.00593 -0.00451 -0.00429
O3 -0.00385 0.00373 0.00150
O4 0.01802 0.01915 0.00469
O5 0.00394 0.00154 0.00076
O6 -0.00514 0.00917 0.00054
O7 0.00705 -0.00570 -0.00634
O8 0.00721 -0.00365 -0.00428
O9 -0.01110 -0.00519 -0.00812
O10 -0.00419 -0.00223 -0.00211
O11 0.00653 0.00704 0.01321
O12 -0.00113 -0.00487 0.00452
Mn1 -0.00646 -0.00230 -0.00410
Mn2 -0.00004 -0.00010 0.00057
Mn3 0.00277 0.04140 0.00778
Mn4 0.00103 0.00503 -0.00107
Ni1 -0.02064 0.01891 0.01841
Ni2 -0.00035 0.04080 -0.03059
Hg1 0.00863 0.23951 0.00205
Hg2 -0.00003 -0.00114 0.00007

O1 moved by 0.00309 -0.01468 0.00030
O1 -0.01129 0.35049 -0.00575
O2 0.00727 0.00179 0.00293
O3 0.00114 -0.00141 0.00276
O4 -0.01983 -0.01685 -0.00321
O5 -0.00069 0.00049 -0.00167
O6 0.01002 -0.01692 -0.00385
O7 -0.00443 0.00338 0.00226
O8 -0.00168 -0.00290 -0.00024
O9 0.00786 0.00320 0.00896
O10 0.00162 -0.00103 0.00287
O11 -0.00394 -0.00366 -0.01411
O12 -0.00444 0.01158 -0.00006
Mn1 0.00514 -0.00043 0.00037
Mn2 0.00019 -0.00304 0.00005
Mn3 -0.00139 -0.03862 -0.00390
Mn4 -0.00120 -0.00181 0.00025
Ni1 0.02178 -0.02010 -0.01846
Ni2 0.00047 -0.04337 0.03279
Hg1 -0.00668 -0.22189 -0.00190
Hg2 0.00006 0.00112 -0.00009

O1 moved by -0.00274 -0.00565 0.01362
O1 0.01808 0.14797 -0.15485
O2 -0.00789 -0.00337 -0.00499
O3 0.00051 -0.00191 0.00526
O4 -0.01382 -0.01111 -0.00486
O5 0.00088 0.00057 0.00175
O6 0.00866 -0.00428 -0.01750
O7 -0.00646 -0.00294 0.01035
O8 -0.00464 -0.00810 0.00585
O9 0.00778 0.00132 0.00941
O10 0.00380 -0.00383 0.00780
O11 0.00706 0.01080 0.01217
O12 -0.00418 0.00746 -0.00205
Mn1 0.00346 0.00046 -0.00155
Mn2 -0.00136 0.00179 -0.00616
Mn3 0.02019 -0.00229 0.04833
Mn4 0.00001 0.00208 -0.00612
Ni1 -0.02480 0.00393 0.03035
Ni2 -0.00066 -0.04220 0.04662
Hg1 -0.00627 -0.09297 0.02168
Hg2 -0.00037 -0.00333 -0.00151

O1 moved by 0.00274 0.00565 -0.01362
O1 -0.02385 -0.13546 0.15444
O2 0.00916 0.00070 0.00356
O3 -0.00315 0.00414 -0.00115
O4 0.01238 0.01366 0.00626
O5 0.00233 0.00144 -0.00274
O6 -0.00438 -0.00324 0.01412
O7 0.00935 0.00077 -0.01482
O8 0.00995 0.00136 -0.01020
O9 -0.01124 -0.00326 -0.00868
O10 -0.00627 0.00050 -0.00699
O11 -0.00448 -0.00770 -0.01298
O12 -0.00134 -0.00091 0.00657
Mn1 -0.00461 -0.00305 -0.00201
Mn2 0.00155 -0.00490 0.00687
Mn3 -0.01900 0.00476 -0.04426
Mn4 -0.00022 0.00121 0.00536
Ni1 0.02608 -0.00539 -0.03024
Ni2 0.00106 0.03808 -0.04378
Hg1 0.00631 0.09398 -0.02079
Hg2 0.00040 0.00330 0.00149

O2 moved by 0.01500 0.00033 0.00010
O1 0.02280 0.00224 -0.00354
O2 -0.17702 0.02274 0.02781
O3 -0.00031 0.00194 0.00073
O4 0.01030 -0.01777 -0.00302
O5 -0.00356 0.00106 -0.00084
O6 0.00720 0.01665 -0.00690
O7 0.00288 -0.00376 0.00402
O8 0.00373 -0.00760 0.00064
O9 -0.00055 -0.00089 -0.00077
O10 -0.00106 0.00360 -0.00451
O11 0.00244 0.00179 -0.00175
O12 -0.00798 0.00710 0.01098
Mn1 0.03759 -0.00200 -0.00046
Mn2 -0.00139 -0.00477 0.00192
Mn3 0.08058 -0.03169 -0.04085
Mn4 0.00116 -0.00002 -0.00003
Ni1 0.02824 0.01119 0.01325
Ni2 -0.00429 0.00018 0.00126
Hg1 -0.00327 -0.00206 -0.00120
Hg2 0.00249 0.00207 0.00325

O2 moved by -0.01500 -0.00033 -0.00010
O1 -0.02673 0.00572 0.00688
O2 0.17616 -0.02173 -0.02243
O3 -0.00234 0.00031 0.00342
O4 -0.01163 0.02009 0.00433
O5 0.00678 0.00088 -0.00011
O6 -0.00298 -0.02483 0.00338
O7 -0.00020 0.00156 -0.00822
O8 0.00173 0.00100 -0.00512
O9 -0.00265 -0.00104 0.00165
O10 -0.00158 -0.00690 0.00538
O11 0.00059 0.00128 0.00044
O12 0.00236 -0.00037 -0.00626
Mn1 -0.03892 -0.00048 -0.00320
Mn2 0.00160 0.00150 -0.00106
Mn3 -0.07508 0.03260 0.04039
Mn4 -0.00138 0.00316 -0.00059
Ni1 -0.03084 -0.01325 -0.01490
Ni2 0.00431 0.00055 -0.00201
Hg1 0.00327 0.00199 0.00120
Hg2 -0.00245 -0.00201 -0.00316

O2 moved by -0.00309 0.01468 -0.00030
O1 -0.00366 0.00194 0.00045
O2 0.06145 -0.19549 0.00432
O3 -0.00050 0.00158 0.00225
O4 -0.02159 0.02990 0.00148
O5 0.00275 -0.00417 -0.00322
O6 0.00749 0.01095 -0.00468
O7 -0.00193 -0.00195 -0.00865
O8 0.00384 -0.00301 -0.00049
O9 0.00273 -0.00245 -0.00491
O10 -0.00174 -0.00399 0.00189
O11 0.00296 -0.00652 -0.00252
O12 -0.00544 0.00351 0.00676
Mn1 -0.01609 0.09521 -0.03629
Mn2 0.00307 0.00056 0.00384
Mn3 -0.03909 0.05685 0.03018
Mn4 -0.00370 0.00405 0.00407
Ni1 0.00720 0.01740 0.01028
Ni2 -0.00002 0.00096 -0.00215
Hg1 0.00134 -0.00495 -0.00069
Hg2 0.00094 -0.00044 -0.00194

O2 moved by 0.00309 -0.01468 0.00030
O1 -0.00061 0.00602 0.00310
O2 -0.06249 0.20064 -0.00934
O3 -0.00213 0.00066 0.00191
O4 0.02115 -0.02827 -0.00004
O5 0.00035 0.00570 0.00288
O6 -0.00346 -0.01911 0.00117
O7 0.00459 -0.00034 0.00459
O8 0.00165 -0.00352 -0.00409
O9 -0.00595 0.00057 0.00580
O10 -0.00091 0.00080 -0.00116
O11 -0.00014 0.00981 0.00162
O12 -0.00020 0.00325 -0.00207
Mn1 0.01517 -0.10431 0.03761
Mn2 -0.00299 -0.00375 -0.00327
Mn3 0.04205 -0.05446 -0.02816
Mn4 0.00362 -0.00088 -0.00493
Ni1 -0.00748 -0.01805 -0.00974
Ni2 0.00007 -0.00031 0.00150
Hg1 -0.00134 0.00506 0.00069
Hg2 -0.00094 0.00046 0.00193

O2 moved by -0.00274 -0.00565 0.01362
O1 -0.00359 0.00276 -0.00076
O2 0.04523 0.08038 -0.16867
O3 -0.00185 0.00046 0.00349
O4 0.00113 -0.00459 0.00035
O5 0.00168 -0.00191 0.00651
O6 0.00070 -0.01103 -0.00285
O7 0.00515 -0.00250 0.00696
O8 0.00371 -0.00925 0.00238
O9 -0.00659 0.00074 0.00649
O10 -0.00289 -0.00882 0.00778
O11 -0.00018 0.00353 0.00270
O12 -0.01064 0.00925 0.01940
Mn1 -0.00098 -0.07853 0.06195
Mn2 -0.00474 0.00280 -0.01145
Mn3 -0.03573 0.01008 0.06313
Mn4 0.00484 0.00532 -0.01169
Ni1 0.00407 -0.00002 0.01827
Ni2 0.00048 0.00141 0.00056
Hg1 0.00088 0.00321 0.00145
Hg2 -0.00066 -0.00331 -0.00596

O2 moved by 0.00274 0.00565 -0.01362
O1 -0.00054 0.00532 0.00435
O2 -0.04700 -0.07421 0.16575
O3 -0.00077 0.00177 0.00066
O4 -0.00272 0.00762 0.00107
O5 0.00154 0.00328 -0.00699
O6 0.00361 0.00321 -0.00079
O7 -0.00253 0.00021 -0.01106
O8 0.00185 0.00251 -0.00673
O9 0.00362 -0.00275 -0.00577
O10 0.00023 0.00531 -0.00682
O11 0.00307 -0.00042 -0.00354
O12 0.00511 -0.00285 -0.01500
Mn1 0.00010 0.06938 -0.06104
Mn2 0.00483 -0.00590 0.01206
Mn3 0.03992 -0.00876 -0.06227
Mn4 -0.00496 -0.00215 0.01091
Ni1 -0.00463 -0.00102 -0.01801
Ni2 -0.00049 -0.00077 -0.00125
Hg1 -0.00090 -0.00309 -0.00148
Hg2 0.00066 0.00331 0.00597

O3 moved by 0.01500 0.00033 0.00010
O1 -0.00375 0.00117 0.00225
O2 0.00169 -0.00030 -0.00067
O3 -0.18322 -0.00493 -0.00435
O4 0.00093 -0.00165 0.00407
O5 0.01674 0.00187 -0.00069
O6 0.00622 0.00252 -0.00686
O7 0.00688 -0.00154 -0.00331
O8 0.01325 -0.01160 -0.00598
O9 0.00544 0.00009 0.00018
O10 0.00693 0.00787 0.00478
O11 0.00507 0.00168 -0.00494
O12 -0.00041 0.00560 0.00404
Mn1 -0.00810 -0.00305 -0.00382
Mn2 0.05773 -0.02692 -0.02737
Mn3 -0.00182 0.00209 0.00016
Mn4 0.06609 0.02714 0.03974
Ni1 0.00027 -0.00126 0.00155
Ni2 0.01368 0.00235 -0.00143
Hg1 0.00028 0.00072 0.00316
Hg2 -0.00391 -0.00184 -0.00052

O3 moved by -0.01500 -0.00033 -0.00010
O1 -0.00052 0.00682 0.00130
O2 -0.00032 -0.00242 -0.00075
O3 0.18063 0.00237 0.00081
O4 -0.00220 0.00435 -0.00260
O5 -0.01357 0.00031 -0.00005
O6 -0.00211 -0.01049 0.00337
O7 -0.00424 -0.00093 -0.00124
O8 -0.00773 0.00512 0.00139
O9 -0.00858 -0.00176 0.00161
O10 -0.00956 -0.01109 -0.00411
O11 -0.00253 0.00159 0.00426
O12 -0.00499 0.00102 0.00054
Mn1 0.00700 0.00045 0.00037
Mn2 -0.06214 0.02595 0.03144
Mn3 0.00290 0.00053 0.00334
Mn4 -0.06178 -0.02195 -0.03679
Ni1 -0.00029 0.00064 -0.00091
Ni2 -0.01369 -0.00158 0.00076
Hg1 -0.00015 -0.00080 -0.00329
Hg2 0.00387 0.00185 0.00053

O3 moved by -0.00309 0.01468 -0.00030
O1 -0.00344 0.00673 -0.00114
O2 0.00129 -0.00095 -0.00102
O3 0.03713 -0.15153 -0.02311
O4 -0.00369 0.00065 -0.00271
O5 -0.00085 -0.00111 -0.00271
O6 0.00446 -0.00922 -0.00388
O7 -0.00036 0.00409 0.01738
O8 -0.01901 0.01239 0.00388
O9 -0.00291 -0.01262 -0.00302
O10 0.01183 0.01081 0.00595
O11 0.00728 0.00074 -0.00567
O12 -0.00919 0.00203 -0.00452
Mn1 0.00137 0.00050 0.00074
Mn2 -0.03458 0.04945 0.02581
Mn3 0.00062 0.00281 0.00406
Mn4 0.01038 0.04391 0.01442
Ni1 -0.00018 -0.00072 0.00240
Ni2 -0.00177 0.04547 -0.02172
Hg1 0.00201 0.00113 -0.00444
Hg2 -0.00039 -0.00455 -0.00071

O3 moved by 0.00309 -0.01468 0.00030
O1 -0.00080 0.00118 0.00459
O2 0.00007 -0.00176 -0.00038
O3 -0.03778 0.14980 0.02844
O4 0.00231 0.00202 0.00413
O5 0.00409 0.00313 0.00165
O6 -0.00024 0.00120 0.00046
O7 0.00298 -0.00645 -0.02127
O8 0.02385 -0.01847 -0.00845
O9 -0.00046 0.01060 0.00428
O10 -0.01411 -0.01385 -0.00528
O11 -0.00469 0.00251 0.00497
O12 0.00376 0.00456 0.00914
Mn1 -0.00250 -0.00305 -0.00430
Mn2 0.03314 -0.05215 -0.02409
Mn3 0.00053 -0.00019 -0.00041
Mn4 -0.01047 -0.04111 -0.01531
Ni1 0.00014 0.00001 -0.00168
Ni2 0.00174 -0.04132 0.01837
Hg1 -0.00202 -0.00117 0.00446
Hg2 0.00044 0.00454 0.00068

O3 moved by -0.00274 -0.00565 0.01362
O1 0.00074 0.00357 0.00627
O2 -0.00105 -0.00186 0.00055
O3 0.03225 0.02876 -0.16098
O4 0.00558 -0.00237 0.00920
O5 -0.00139 -0.00073 -0.00543
O6 -0.00912 -0.00942 0.00850
O7 -0.00103 0.01527 0.01835
O8 0.01473 -0.01282 -0.00811
O9 -0.00118 0.00024 -0.00254
O10 -0.01303 -0.01342 -0.00733
O11 -0.00720 0.00337 0.00786
O12 0.00314 0.00499 0.00904
Mn1 0.00331 0.00061 0.00004
Mn2 -0.03397 0.00754 0.06133
Mn3 -0.00093 0.00575 -0.01004
Mn4 0.01000 -0.00017 0.05089
Ni1 0.00062 0.00138 -0.00474
Ni2 -0.00418 -0.03081 0.02701
Hg1 0.00124 -0.00298 -0.00234
Hg2 0.00150 0.00309 0.00244

O3 moved by 0.00274 0.00565 -0.01362
O1 -0.00501 0.00440 -0.00273
O2 0.00238 -0.00085 -0.00193
O3 -0.03315 -0.03247 0.16573
O4 -0.00703 0.00508 -0.00784
O5 0.00462 0.00263 0.00432
O6 0.01365 0.00159 -0.01224
O7 0.00365 -0.01702 -0.02224
O8 -0.00910 0.00609 0.00354
O9 -0.00225 -0.00205 0.00383
O10 0.01043 0.01018 0.00805
O11 0.00945 -0.00012 -0.00829
O12 -0.00844 0.00159 -0.00438
Mn1 -0.00445 -0.00325 -0.00370
Mn2 0.03194 -0.00967 -0.05922
Mn3 0.00212 -0.00315 0.01358
Mn4 -0.00949 0.00369 -0.05138
Ni1 -0.00066 -0.00209 0.00544
Ni2 0.00405 0.03562 -0.03045
Hg1 -0.00122 0.00290 0.00226
Hg2 -0.00150 -0.00309 -0.00237

O5 moved by 0.01500 0.00033 0.00010
O1 -0.00128 0.00658 0.00218
O2 -0.00450 -0.00133 -0.00169
O3 0.01383 0.00181 0.00215
O4 0.00029 0.00586 -0.00280
O5 -0.15360 -0.00397 -0.01011
O6 0.00339 -0.01340 0.00508
O7 0.00831 -0.00091 0.00038
O8 0.00937 0.01214 -0.00053
O9 0.00794 -0.00016 -0.00041
O10 0.00545 -0.01743 -0.00257
O11 0.00294 0.00156 0.00318
O12 -0.00204 0.00245 -0.00020
Mn1 0.03619 -0.00061 -0.00051
Mn2 0.04016 0.02119 0.01834
Mn3 0.00054 -0.00023 0.00286
Mn4 0.03344 -0.01308 -0.01361
Ni1 0.00046 0.00117 0.00034
Ni2 -0.00324 -0.00048 0.00072
Hg1 -0.00087 -0.00096 -0.00306
Hg2 0.00322 -0.00020 0.00029

O5 moved by -0.01500 -0.00033 -0.00010
O1 -0.00296 0.00144 0.00130
O2 0.00583 -0.00130 0.00027
O3 -0.01648 0.00061 0.00234
O4 -0.00165 -0.00314 0.00414
O5 0.15670 0.00217 0.00311
O6 0.00083 0.00547 -0.00878
O7 -0.00571 -0.00086 -0.00359
O8 -0.00393 -0.01854 -0.00389
O9 -0.01113 -0.00202 0.00109
O10 -0.00800 0.01433 0.00342
O11 -0.00043 0.00172 -0.00382
O12 -0.00338 0.00420 0.00479
Mn1 -0.03727 -0.00218 -0.00279
Mn2 -0.03680 -0.02257 -0.01507
Mn3 0.00068 0.00286 0.00049
Mn4 -0.03660 0.01744 0.01527
Ni1 -0.00053 -0.00194 0.00034
Ni2 0.00327 0.00115 -0.00139
Hg1 0.00078 0.00095 0.00306
Hg2 -0.00322 0.00020 -0.00027

O5 moved by -0.00309 0.01468 -0.00030
O1 -0.00201 0.00404 0.00142
O2 0.00201 -0.00614 -0.00569
O3 -0.00359 -0.00096 -0.00026
O4 -0.00075 -0.00097 0.00266
O5 0.03535 -0.18827 0.00688
O6 0.00230 -0.00604 -0.00241
O7 0.00105 -0.01251 -0.00561
O8 0.01672 0.01619 -0.00287
O9 -0.00277 0.00201 0.00990
O10 -0.01696 0.02816 0.00119
O11 -0.00385 -0.00434 -0.01388
O12 0.00255 0.00289 -0.00756
Mn1 -0.00627 0.08130 -0.03108
Mn2 0.01069 0.03658 0.01087
Mn3 -0.00744 0.00346 0.01341
Mn4 -0.02914 0.04530 0.02042
Ni1 0.00316 0.00298 0.00312
Ni2 0.00000 0.00074 -0.00116
Hg1 -0.00228 0.00022 -0.00262
Hg2 0.00123 -0.00466 0.00324

O5 moved by 0.00309 -0.01468 0.00030
O1 -0.00225 0.00398 0.00205
O2 -0.00060 0.00375 0.00380
O3 0.00098 0.00321 0.00442
O4 -0.00058 0.00361 -0.00121
O5 -0.03099 0.18428 -0.00503
O6 0.00193 -0.00204 -0.00106
O7 0.00154 0.01030 0.00158
O8 -0.01081 -0.02234 -0.00174
O9 -0.00043 -0.00412 -0.00888
O10 0.01370 -0.03071 -0.00057
O11 0.00657 0.00773 0.01343
O12 -0.00801 0.00371 0.01215
Mn1 0.00509 -0.07914 0.02392
Mn2 -0.01038 -0.04004 -0.01018
Mn3 0.00857 -0.00085 -0.00973
Mn4 0.02781 -0.04188 -0.02036
Ni1 -0.00319 -0.00375 -0.00234
Ni2 0.00005 0.00000 0.00042
Hg1 0.00228 -0.00022 0.00264
Hg2 -0.00125 0.00451 -0.00331

O5 moved by -0.00274 -0.00565 0.01362
O1 -0.00153 0.00469 0.00472
O2 0.00120 -0.00190 0.00658
O3 -0.00460 -0.00046 -0.00281
O4 -0.00189 -0.00393 0.00459
O5 0.02542 0.07007 -0.16213
O6 0.00450 -0.00789 0.00324
O7 -0.00106 -0.00026 -0.00595
O8 -0.00405 -0.01594 -0.00578
O9 -0.00470 0.00673 0.02262
O10 0.00203 -0.01174 -0.00192
O11 0.00585 0.00586 0.01537
O12 -0.00847 0.00349 0.01595
Mn1 -0.00811 -0.05434 0.04635
Mn2 0.01484 -0.00329 0.04457
Mn3 0.00977 0.00303 -0.02069
Mn4 -0.02339 0.00301 0.04432
Ni1 -0.00328 0.00154 -0.00916
Ni2 0.00090 0.00097 0.00217
Hg1 -0.00019 -0.00165 -0.00198
Hg2 -0.00326 0.00197 -0.00005

O5 moved by 0.00274 0.00565 -0.01362
O1 -0.00273 0.00333 -0.00124
O2 0.00011 -0.00012 -0.00852
O3 0.00196 0.00261 0.00693
O4 0.00056 0.00683 -0.00333
O5 -0.02051 -0.07506 0.16252
O6 -0.00034 -0.00002 -0.00684
O7 0.00348 -0.00176 0.00187
O8 0.00942 0.00931 0.00133
O9 0.00148 -0.00838 -0.02149
O10 -0.00438 0.00820 0.00266
O11 -0.00298 -0.00263 -0.01582
O12 0.00266 0.00311 -0.01105
Mn1 0.00703 0.05697 -0.05376
Mn2 -0.01440 0.00039 -0.04353
Mn3 -0.00870 -0.00047 0.02442
Mn4 0.02154 0.00078 -0.04324
Ni1 0.00325 -0.00233 0.00996
Ni2 -0.00089 -0.00025 -0.00292
Hg1 0.00017 0.00166 0.00192
Hg2 0.00327 -0.00215 0.00013

O8 moved by 0.01500 0.00033 0.00010
O1 -0.00148 0.00853 -0.00433
O2 0.00157 0.00004 0.00090
O3 0.00939 -0.01816 0.00912
O4 -0.00549 -0.00248 -0.01017
O5 0.00825 0.01675 -0.00034
O6 0.00499 -0.00199 -0.00191
O7 0.00384 -0.00722 0.00243
O8 -0.19190 -0.01896 -0.01100
O9 -0.00108 0.00436 -0.00315
O10 0.02830 0.00707 0.01003
O11 -0.00410 -0.00407 0.00013
O12 -0.00196 0.00293 0.00261
Mn1 0.06871 0.02825 0.03560
Mn2 0.03849 0.00460 -0.00151
Mn3 0.00262 0.00082 0.00122
Mn4 -0.00589 -0.00098 0.00042
Ni1 -0.00040 0.00184 -0.00154
Ni2 0.04529 -0.01365 -0.02705
Hg1 0.00042 -0.00436 0.00072
Hg2 0.00042 -0.00329 -0.00218

O8 moved by -0.01500 -0.00033 -0.00010
O1 -0.00283 -0.00054 0.00781
O2 -0.00019 -0.00268 -0.00240
O3 -0.01192 0.02006 -0.00500
O4 0.00424 0.00530 0.01179
O5 -0.00505 -0.01505 -0.00070
O6 -0.00129 -0.00635 -0.00200
O7 -0.00108 0.00496 -0.00644
O8 0.19818 0.01602 0.01337
O9 -0.00216 -0.00635 0.00422
O10 -0.03165 -0.01053 -0.00945
O11 0.00663 0.00727 -0.00082
O12 -0.00348 0.00369 0.00189
Mn1 -0.07327 -0.03262 -0.04294
Mn2 -0.03802 -0.00751 0.00209
Mn3 -0.00158 0.00178 0.00254
Mn4 0.00573 0.00421 -0.00115
Ni1 0.00040 -0.00258 0.00233
Ni2 -0.04154 0.01290 0.02323
Hg1 -0.00043 0.00447 -0.00074
Hg2 -0.00069 0.00355 0.00235

O8 moved by -0.00309 0.01468 -0.00030
O1 0.00031 0.00314 -0.00168
O2 -0.00372 -0.00241 -0.00872
O3 -0.01168 0.01834 -0.00557
O4 0.00382 0.00313 0.01028
O5 0.01454 0.01990 -0.00187
O6 -0.00117 -0.01326 -0.00136
O7 0.00306 -0.00047 -0.00110
O8 0.02985 -0.19481 0.01211
O9 -0.00253 -0.00245 0.00085
O10 -0.01128 -0.01217 -0.00530
O11 0.00295 0.00484 0.00018
O12 -0.00327 0.00425 0.00252
Mn1 0.00774 0.04667 0.01063
Mn2 -0.00856 0.09646 -0.03117
Mn3 -0.00109 0.00289 0.00619
Mn4 0.00149 0.00513 -0.00179
Ni1 0.00062 0.00024 0.00140
Ni2 -0.02251 0.02179 0.01619
Hg1 -0.00071 -0.00149 0.00003
Hg2 0.00216 0.00029 -0.00181

O8 moved by 0.00309 -0.01468 0.00030
O1 -0.00458 0.00479 0.00527
O2 0.00507 -0.00021 0.00724
O3 0.00954 -0.01651 0.00976
O4 -0.00508 -0.00032 -0.00878
O5 -0.01185 -0.01835 0.00095
O6 0.00542 0.00535 -0.00217
O7 -0.00037 -0.00171 -0.00305
O8 -0.02516 0.19563 -0.02148
O9 -0.00070 0.00056 0.00013
O10 0.00860 0.00868 0.00595
O11 -0.00057 -0.00203 -0.00029
O12 -0.00215 0.00238 0.00204
Mn1 -0.00932 -0.04920 -0.01437
Mn2 0.00952 -0.10613 0.03686
Mn3 0.00233 -0.00027 -0.00287
Mn4 -0.00181 -0.00208 0.00109
Ni1 -0.00072 -0.00093 -0.00082
Ni2 0.02347 -0.02117 -0.01753
Hg1 0.00071 0.00144 0.00000
Hg2 -0.00233 0.00008 0.00208

O8 moved by -0.00274 -0.00565 0.01362
O1 -0.00440 0.00116 0.01151
O2 0.00454 0.00106 0.00778
O3 -0.00353 0.00452 -0.00142
O4 0.00644 0.00766 0.02098
O5 -0.00357 -0.01067 -0.00340
O6 0.00386 0.00126 -0.00489
O7 0.00178 -0.00566 0.00104
O8 0.03212 0.08952 -0.17598
O9 -0.00358 -0.01133 0.01063
O10 -0.01116 -0.00461 -0.00789
O11 -0.00068 -0.00053 0.00268
O12 -0.00241 0.00340 0.00463
Mn1 0.00547 -0.00740 0.04586
Mn2 -0.00116 -0.08235 0.06629
Mn3 0.00257 0.00399 -0.01275
Mn4 -0.00018 0.00274 0.00085
Ni1 -0.00103 0.00055 -0.00449
Ni2 -0.02794 0.00542 0.03347
Hg1 0.00132 -0.00148 -0.00017
Hg2 0.00154 0.00275 0.00528

O8 moved by 0.00274 0.00565 -0.01362
O1 0.00020 0.00685 -0.00811
O2 -0.00335 -0.00368 -0.00938
O3 0.00080 -0.00200 0.00536
O4 -0.00773 -0.00523 -0.01975
O5 0.00681 0.01263 0.00228
O6 0.00024 -0.00933 0.00150
O7 0.00101 0.00335 -0.00506
O8 -0.02852 -0.08737 0.16906
O9 0.00022 0.00901 -0.00926
O10 0.00863 0.00150 0.00865
O11 0.00310 0.00291 -0.00296
O12 -0.00303 0.00323 -0.00012
Mn1 -0.00732 0.00438 -0.05039
Mn2 0.00233 0.07271 -0.06105
Mn3 -0.00137 -0.00131 0.01609
Mn4 -0.00009 0.00037 -0.00143
Ni1 0.00094 -0.00121 0.00509
Ni2 0.03013 -0.00571 -0.03564
Hg1 -0.00131 0.00143 0.00017
Hg2 -0.00167 -0.00253 -0.00505

O10 moved by 0.01500 0.00033 0.00010
O1 0.00011 0.00158 0.00671
O2 0.00105 -0.00179 -0.00267
O3 0.00680 0.01615 -0.00323
O4 0.00038 0.00286 -0.00041
O5 0.00826 -0.01268 -0.00156
O6 -0.00160 0.00098 0.00628
O7 0.00495 0.00555 -0.00753
O8 0.03340 -0.00753 -0.00896
O9 0.00020 -0.00609 0.00385
O10 -0.19780 -0.04084 -0.03119
O11 -0.00729 -0.00144 -0.00422
O12 -0.00814 0.00391 -0.00065
Mn1 0.06599 -0.01413 -0.02957
Mn2 -0.00650 -0.00159 -0.00015
Mn3 0.00049 -0.00327 0.01007
Mn4 0.02772 -0.00561 0.00541
Ni1 0.00003 -0.00087 0.00131
Ni2 0.02720 0.00531 0.01717
Hg1 -0.00061 0.00053 0.00001
Hg2 0.04536 0.05895 0.03935

O10 moved by -0.01500 -0.00033 -0.00010
O1 -0.00440 0.00643 -0.00328
O2 0.00032 -0.00092 0.00122
O3 -0.00957 -0.01422 0.00741
O4 -0.00141 -0.00025 0.00138
O5 -0.00506 0.01452 0.00051
O6 0.00584 -0.00891 -0.00967
O7 -0.00236 -0.00788 0.00354
O8 -0.02736 0.00083 0.00436
O9 -0.00340 0.00413 -0.00281
O10 0.19431 0.03891 0.03684
O11 0.00978 0.00504 0.00374
O12 0.00282 0.00258 0.00520
Mn1 -0.06405 0.01028 0.02350
Mn2 0.00672 -0.00153 0.00082
Mn3 0.00077 0.00586 -0.00630
Mn4 -0.02833 0.00924 -0.00665
Ni1 -0.00011 0.00016 -0.00054
Ni2 -0.02984 -0.00586 -0.02032
Hg1 0.00060 -0.00049 0.00000
Hg2 -0.04526 -0.05793 -0.03896

O10 moved by -0.00309 0.01468 -0.00030
O1 -0.00706 0.00289 -0.00331
O2 0.00591 -0.00270 -0.00764
O3 0.00584 0.01199 -0.00180
O4 -0.00033 -0.00701 -0.00034
O5 -0.01558 0.02948 -0.00340
O6 0.00012 -0.00020 0.00773
O7 0.00071 -0.00318 0.00047
O8 0.00515 -0.01107 -0.00586
O9 -0.00199 -0.00570 0.00168
O10 0.00434 -0.24929 -0.05397
O11 0.00035 -0.00932 -0.00164
O12 -0.00720 0.00522 0.00098
Mn1 -0.02747 0.03946 0.02059
Mn2 -0.00008 -0.00217 0.00035
Mn3 0.00977 0.00787 0.00239
Mn4 -0.01015 0.07047 -0.02680
Ni1 -0.00380 0.00124 0.00166
Ni2 0.00247 0.01475 0.00736
Hg1 -0.00020 -0.00294 0.00153
Hg2 0.03918 0.11019 0.06004

O10 moved by 0.00309 -0.01468 0.00030
O1 0.00282 0.00506 0.00685
O2 -0.00460 0.00004 0.00621
O3 -0.00871 -0.00988 0.00599
O4 -0.00088 0.00982 0.00167
O5 0.01940 -0.02832 0.00250
O6 0.00408 -0.00769 -0.01134
O7 0.00194 0.00105 -0.00472
O8 0.00026 0.00449 0.00133
O9 -0.00119 0.00374 -0.00071
O10 -0.01140 0.24818 0.04805
O11 0.00250 0.01278 0.00124
O12 0.00179 0.00105 0.00404
Mn1 0.02736 -0.04272 -0.02505
Mn2 0.00031 -0.00113 0.00046
Mn3 -0.00862 -0.00528 0.00103
Mn4 0.00965 -0.07219 0.02917
Ni1 0.00375 -0.00197 -0.00100
Ni2 -0.00231 -0.01414 -0.00797
Hg1 0.00021 0.00290 -0.00149
Hg2 -0.03636 -0.10578 -0.05626

O10 moved by -0.00274 -0.00565 0.01362
O1 0.00466 0.00406 0.01042
O2 -0.00580 -0.00014 0.00887
O3 -0.00228 -0.00101 0.00051
O4 -0.00182 0.00198 0.00331
O5 0.00373 -0.00613 -0.00182
O6 -0.00191 0.00495 0.00872
O7 -0.00353 -0.00785 0.00335
O8 0.00274 -0.00270 -0.00700
O9 0.00148 -0.00959 0.01057
O10 0.01783 0.05017 -0.15878
O11 0.00050 0.00461 -0.00616
O12 0.00087 0.00240 0.00680
Mn1 -0.02600 -0.00448 0.03846
Mn2 0.00260 -0.00115 0.00540
Mn3 -0.00632 0.00410 -0.02160
Mn4 -0.00133 -0.05031 0.05549
Ni1 0.00347 0.00070 -0.00707
Ni2 0.01004 0.00040 0.01689
Hg1 -0.00016 -0.00097 0.00039
Hg2 0.00123 0.01095 0.03325

O10 moved by 0.00274 0.00565 -0.01362
O1 -0.00897 0.00391 -0.00695
O2 0.00742 -0.00259 -0.01056
O3 -0.00032 0.00337 0.00359
O4 0.00077 0.00055 -0.00201
O5 -0.00068 0.00830 0.00088
O6 0.00616 -0.01308 -0.01229
O7 0.00603 0.00537 -0.00730
O8 0.00258 -0.00383 0.00253
O9 -0.00458 0.00748 -0.00946
O10 -0.02203 -0.04565 0.15796
O11 0.00222 -0.00103 0.00545
O12 -0.00619 0.00361 -0.00196
Mn1 0.02658 0.00094 -0.04364
Mn2 -0.00236 -0.00204 -0.00462
Mn3 0.00743 -0.00139 0.02513
Mn4 0.00082 0.04851 -0.05274
Ni1 -0.00347 -0.00138 0.00778
Ni2 -0.01016 -0.00005 -0.01761
Hg1 0.00018 0.00093 -0.00040
Hg2 -0.00143 -0.01196 -0.03380

Mn1 moved by 0.01500 0.00033 0.00010
O1 -0.00815 -0.00331 0.00211
O2 0.03915 -0.00746 0.00291
O3 -0.00895 0.00165 0.00497
O4 0.07909 -0.02407 -0.03681
O5 0.03828 0.00460 -0.00111
O6 0.07587 0.01469 0.04167
O7 -0.00100 -0.00157 -0.00434
O8 0.07556 0.02328 0.03167
O9 -0.00158 -0.00886 0.00723
O10 0.06184 -0.01454 -0.01931
O11 0.00098 0.01103 -0.00421
O12 -0.00063 0.00207 0.00436
Mn1 -0.44455 -0.02364 -0.01213
Mn2 0.00774 -0.02988 0.03326
Mn3 0.00679 0.02867 -0.02969
Mn4 0.00555 0.02515 -0.02804
Ni1 0.00399 -0.01555 0.01928
Ni2 0.08434 0.00199 -0.00355
Hg1 0.00275 0.02528 0.00028
Hg2 -0.01708 -0.00954 -0.00856

Mn1 moved by -0.01500 -0.00033 -0.00010
O1 0.00394 0.01114 0.00156
O2 -0.03757 0.00419 -0.00377
O3 0.00632 0.00067 -0.00103
O4 -0.07615 0.02473 0.03413
O5 -0.03508 -0.00247 -0.00013
O6 -0.07693 -0.02550 -0.04944
O7 0.00365 -0.00068 0.00028
O8 -0.06673 -0.02779 -0.03267
O9 -0.00164 0.00695 -0.00631
O10 -0.06819 0.01284 0.02334
O11 0.00171 -0.00776 0.00350
O12 -0.00481 0.00446 0.00025
Mn1 0.44417 0.02248 0.00994
Mn2 -0.00763 0.02649 -0.03206
Mn3 -0.00579 -0.02566 0.03256
Mn4 -0.00563 -0.02196 0.02757
Ni1 -0.00401 0.01484 -0.01880
Ni2 -0.08383 -0.00123 0.00293
Hg1 -0.00285 -0.02531 -0.00034
Hg2 0.01704 0.00956 0.00849

Mn1 moved by -0.00309 0.01468 -0.00030
O1 -0.00392 0.00396 0.00237
O2 -0.01011 0.10269 -0.04442
O3 -0.00149 0.00241 0.00373
O4 -0.04806 0.05544 0.03021
O5 -0.00681 0.07795 -0.02631
O6 0.00534 0.03634 0.00634
O7 0.00254 0.00071 0.00439
O8 0.01592 0.04553 0.01172
O9 -0.00321 0.00233 0.00173
O10 -0.02788 0.03997 0.01505
O11 -0.00340 0.00536 0.00528
O12 -0.00371 0.00503 0.00559
Mn1 0.07645 -0.34991 0.03531
Mn2 -0.02309 -0.01143 -0.02703
Mn3 0.02717 -0.01587 -0.01606
Mn4 0.01865 -0.01613 -0.01190
Ni1 -0.01081 -0.00462 -0.01233
Ni2 -0.01248 -0.01513 -0.00771
Hg1 0.01367 0.01876 0.00812
Hg2 -0.00478 0.01659 0.01591

Mn1 moved by 0.00309 -0.01468 0.00030
O1 -0.00029 0.00404 0.00119
O2 0.01110 -0.09876 0.03809
O3 -0.00117 -0.00023 0.00039
O4 0.04805 -0.05275 -0.02999
O5 0.00998 -0.08132 0.02967
O6 -0.00130 -0.04429 -0.00991
O7 0.00015 -0.00294 -0.00840
O8 -0.01045 -0.05236 -0.01646
O9 0.00000 -0.00424 -0.00093
O10 0.02372 -0.04253 -0.01304
O11 0.00605 -0.00214 -0.00598
O12 -0.00180 0.00161 -0.00091
Mn1 -0.07677 0.34555 -0.03812
Mn2 0.02335 0.00845 0.02804
Mn3 -0.02565 0.01820 0.01922
Mn4 -0.01891 0.01951 0.01112
Ni1 0.01067 0.00367 0.01286
Ni2 0.01255 0.01582 0.00709
Hg1 -0.01392 -0.01864 -0.00833
Hg2 0.00464 -0.01664 -0.01561

Mn1 moved by -0.00274 -0.00565 0.01362
O1 -0.00085 0.00357 0.00056
O2 -0.00379 -0.06750 0.05973
O3 -0.00120 0.00242 0.00291
O4 -0.03885 0.00691 0.06057
O5 -0.00345 -0.05747 0.05248
O6 0.01754 -0.01040 0.04274
O7 0.00007 -0.00017 -0.01520
O8 0.01395 -0.00832 0.04736
O9 -0.00006 0.01038 -0.01971
O10 -0.03428 0.00368 0.04443
O11 0.01068 -0.00049 -0.02244
O12 -0.00356 0.00672 -0.01233
Mn1 0.07786 0.15986 -0.42941
Mn2 0.02984 -0.01150 0.04864
Mn3 -0.03840 -0.01988 0.07604
Mn4 -0.02838 -0.02240 0.05248
Ni1 0.01906 -0.00915 0.02798
Ni2 -0.01542 -0.00274 -0.02706
Hg1 -0.00673 0.00178 -0.00517
Hg2 0.00598 0.01470 0.01538

Mn1 moved by 0.00274 0.00565 -0.01362
O1 -0.00337 0.00436 0.00299
O2 0.00486 0.07134 -0.06550
O3 -0.00141 -0.00025 0.00119
O4 0.04024 -0.00539 -0.06144
O5 0.00669 0.05331 -0.04884
O6 -0.01351 0.00200 -0.04600
O7 0.00255 -0.00209 0.01121
O8 -0.00805 0.00192 -0.05139
O9 -0.00317 -0.01227 0.02056
O10 0.02926 -0.00568 -0.04159
O11 -0.00807 0.00370 0.02178
O12 -0.00201 -0.00018 0.01697
Mn1 -0.08039 -0.16328 0.42566
Mn2 -0.02877 0.00826 -0.04727
Mn3 0.04100 0.02325 -0.07430
Mn4 0.02748 0.02534 -0.05250
Ni1 -0.01951 0.00853 -0.02757
Ni2 0.01554 0.00345 0.02640
Hg1 0.00672 -0.00153 0.00504
Hg2 -0.00607 -0.01477 -0.01540

Mn2 moved by 0.01500 0.00033 0.00010
O1 0.00005 0.00439 0.00075
O2 -0.00093 0.00140 -0.00514
O3 0.06048 -0.02130 -0.03212
O4 0.00063 -0.00196 0.00502
O5 0.03814 0.02045 0.03041
O6 -0.00081 -0.00341 -0.00200
O7 0.06714 0.02584 0.03443
O8 0.04098 -0.00269 0.00281
O9 0.03180 -0.02133 -0.02397
O10 -0.00789 -0.00321 0.00116
O11 0.02907 -0.00105 0.00198
O12 -0.00859 0.00379 0.00131
Mn1 0.00708 -0.02323 0.02276
Mn2 -0.42202 -0.01173 -0.01390
Mn3 0.00624 0.02067 -0.01985
Mn4 0.14931 0.00647 0.00046
Ni1 0.00322 -0.01175 0.01854
Ni2 0.00342 0.01362 -0.02328
Hg1 -0.00009 0.00022 0.00000
Hg2 0.00278 0.00483 0.00062

Mn2 moved by -0.01500 -0.00033 -0.00010
O1 -0.00428 0.00368 0.00272
O2 0.00224 -0.00409 0.00372
O3 -0.05922 0.02144 0.03282
O4 -0.00194 0.00463 -0.00356
O5 -0.03865 -0.02049 -0.03480
O6 0.00499 -0.00460 -0.00152
O7 -0.06072 -0.02596 -0.03493
O8 -0.03568 -0.00468 -0.00668
O9 -0.03866 0.02086 0.02814
O10 0.00528 -0.00006 -0.00043
O11 -0.02682 0.00447 -0.00299
O12 0.00314 0.00278 0.00327
Mn1 -0.00812 0.02085 -0.02675
Mn2 0.42102 0.00962 0.01429
Mn3 -0.00505 -0.01823 0.02362
Mn4 -0.14830 -0.00338 -0.00112
Ni1 -0.00330 0.01094 -0.01767
Ni2 -0.00339 -0.01286 0.02231
Hg1 0.00008 -0.00021 0.00005
Hg2 -0.00264 -0.00469 -0.00048

Mn2 moved by -0.00309 0.01468 -0.00030
O1 -0.00282 0.00539 0.00629
O2 -0.00221 -0.00035 0.00515
O3 -0.03931 0.05066 0.02961
O4 -0.00257 0.00418 0.00471
O5 0.01369 0.03976 0.01166
O6 0.01177 0.00134 0.00296
O7 0.01023 0.04093 0.01169
O8 -0.00137 0.10226 -0.04783
O9 -0.02520 0.04393 0.02021
O10 0.00004 -0.00181 0.00037
O11 -0.01337 0.06906 -0.02622
O12 -0.00418 0.00634 0.00447
Mn1 -0.03005 -0.01273 -0.03090
Mn2 0.08439 -0.34463 0.05979
Mn3 0.02360 -0.01577 -0.02128
Mn4 -0.02517 -0.01674 -0.01548
Ni1 -0.01250 -0.00368 -0.01829
Ni2 0.01267 -0.00602 -0.01082
Hg1 0.00040 -0.00101 0.00475
Hg2 0.00198 0.03889 0.00912

Mn2 moved by 0.00309 -0.01468 0.00030
O1 -0.00143 0.00252 -0.00278
O2 0.00349 -0.00228 -0.00656
O3 0.03848 -0.04895 -0.02687
O4 0.00125 -0.00146 -0.00318
O5 -0.01070 -0.03763 -0.01281
O6 -0.00759 -0.00933 -0.00650
O7 -0.00786 -0.04346 -0.01611
O8 0.00643 -0.10212 0.03804
O9 0.02072 -0.04552 -0.01829
O10 -0.00265 -0.00143 0.00037
O11 0.01569 -0.07166 0.02961
O12 -0.00130 0.00028 0.00001
Mn1 0.02869 0.00979 0.02692
Mn2 -0.08328 0.34134 -0.05714
Mn3 -0.02239 0.01856 0.02479
Mn4 0.02544 0.01990 0.01484
Ni1 0.01242 0.00297 0.01921
Ni2 -0.01267 0.00660 0.01009
Hg1 -0.00038 0.00101 -0.00471
Hg2 -0.00235 -0.03913 -0.00893

Mn2 moved by -0.00274 -0.00565 0.01362
O1 -0.00137 0.00368 -0.00586
O2 0.00347 0.00097 -0.01180
O3 -0.02859 0.00572 0.06119
O4 0.00000 0.00510 -0.01135
O5 0.00132 -0.00528 0.03861
O6 -0.00664 -0.00816 -0.01120
O7 0.01494 -0.00151 0.05037
O8 -0.00743 -0.06950 0.06086
O9 -0.01682 0.00483 0.04870
O10 -0.00059 -0.00121 0.00499
O11 0.00502 -0.05102 0.05668
O12 0.00009 0.00085 0.00247
Mn1 0.03774 -0.00940 0.04837
Mn2 0.06777 0.17482 -0.39023
Mn3 -0.03503 -0.01248 0.05742
Mn4 -0.02773 -0.00742 -0.04380
Ni1 0.01932 -0.00476 0.02432
Ni2 -0.02306 -0.01359 0.03406
Hg1 -0.00080 0.00746 0.00761
Hg2 -0.00159 -0.01911 -0.02142

Mn2 moved by 0.00274 0.00565 -0.01362
O1 -0.00284 0.00428 0.00932
O2 -0.00220 -0.00359 0.01038
O3 0.02780 -0.00471 -0.05847
O4 -0.00123 -0.00249 0.01293
O5 0.00181 0.00711 -0.03991
O6 0.01077 0.00017 0.00764
O7 -0.01200 -0.00030 -0.05451
O8 0.01214 0.06972 -0.06983
O9 0.01156 -0.00606 -0.04577
O10 -0.00207 -0.00208 -0.00432
O11 -0.00276 0.04830 -0.05334
O12 -0.00551 0.00573 0.00205
Mn1 -0.03972 0.00704 -0.05270
Mn2 -0.06601 -0.17871 0.39141
Mn3 0.03543 0.01474 -0.05313
Mn4 0.02788 0.01063 0.04320
Ni1 -0.01904 0.00385 -0.02336
Ni2 0.02365 0.01465 -0.03547
Hg1 0.00084 -0.00739 -0.00755
Hg2 0.00151 0.01912 0.02143

Ni1 moved by 0.01500 0.00033 0.00010
O1 0.03085 -0.00962 -0.02378
O2 0.03131 0.01374 0.01732
O3 -0.00107 0.00103 0.00281
O4 -0.00493 0.00038 0.00001
O5 0.00208 0.00439 -0.00259
O6 0.01120 -0.00163 -0.00078
O7 0.01499 0.00071 -0.00359
O8 0.00235 -0.00271 -0.00320
O9 -0.00484 -0.00171 0.00059
O10 -0.00113 -0.00535 0.00259
O11 0.02833 0.01035 0.01926
O12 0.04249 -0.01164 -0.02809
Mn1 0.00331 -0.01126 0.01618
Mn2 0.00339 -0.01348 0.01717
Mn3 0.08479 0.00590 0.00327
Mn4 0.00327 0.01458 -0.02013
Ni1 -0.25456 0.00713 0.01473
Ni2 0.00290 0.00618 -0.01178
Hg1 0.00007 -0.01248 -0.00287
Hg2 0.00520 0.00549 0.00289

Ni1 moved by -0.01500 -0.00033 -0.00010
O1 -0.03816 0.01920 0.02966
O2 -0.02764 -0.01532 -0.01649
O3 -0.00160 0.00120 0.00136
O4 0.00360 0.00229 0.00138
O5 0.00113 -0.00240 0.00165
O6 -0.00695 -0.00613 -0.00310
O7 -0.01240 -0.00309 -0.00040
O8 0.00310 -0.00392 -0.00136
O9 0.00166 -0.00029 0.00044
O10 -0.00140 0.00212 -0.00194
O11 -0.02852 -0.00813 -0.02238
O12 -0.04444 0.01706 0.02950
Mn1 -0.00447 0.00868 -0.01955
Mn2 -0.00317 0.01032 -0.01664
Mn3 -0.08319 -0.00309 0.00042
Mn4 -0.00350 -0.01150 0.01927
Ni1 0.25418 -0.00860 -0.01307
Ni2 -0.00287 -0.00547 0.01118
Hg1 -0.00008 0.01261 0.00297
Hg2 -0.00528 -0.00553 -0.00292

Ni1 moved by -0.00309 0.01468 -0.00030
O1 -0.01955 0.02459 0.01739
O2 0.00582 0.01584 0.00660
O3 -0.00233 0.00058 0.00348
O4 -0.00004 0.00219 0.00222
O5 0.00293 0.00403 0.00401
O6 0.00268 0.03672 -0.02659
O7 -0.00041 0.04403 -0.02130
O8 0.00499 -0.00237 -0.00014
O9 -0.00175 -0.00063 0.00103
O10 -0.00187 0.00060 0.00166
O11 0.00028 0.01521 0.00271
O12 -0.02437 0.02498 0.01836
Mn1 -0.01638 -0.00665 -0.02163
Mn2 -0.01188 -0.00472 -0.01291
Mn3 -0.01474 -0.01476 -0.00716
Mn4 0.01276 -0.00472 -0.01098
Ni1 0.06348 -0.16115 0.03943
Ni2 0.00550 -0.00460 -0.00564
Hg1 -0.00706 0.02943 0.00782
Hg2 0.00194 0.00137 0.00166

Ni1 moved by 0.00309 -0.01468 0.00030
O1 0.01395 -0.01617 -0.01301
O2 -0.00449 -0.01858 -0.00805
O3 -0.00030 0.00169 0.00067
O4 -0.00132 0.00050 -0.00083
O5 0.00028 -0.00200 -0.00509
O6 0.00163 -0.04806 0.02609
O7 0.00302 -0.04286 0.01431
O8 0.00049 -0.00425 -0.00437
O9 -0.00143 -0.00136 -0.00002
O10 -0.00067 -0.00395 -0.00098
O11 0.00250 -0.01202 -0.00328
O12 0.01964 -0.01838 -0.01440
Mn1 0.01525 0.00408 0.01818
Mn2 0.01207 0.00150 0.01350
Mn3 0.01575 0.01740 0.01079
Mn4 -0.01309 0.00780 0.01037
Ni1 -0.06265 0.15990 -0.03977
Ni2 -0.00547 0.00537 0.00492
Hg1 0.00682 -0.02934 -0.00734
Hg2 -0.00200 -0.00127 -0.00170

Ni1 moved by -0.00274 -0.00565 0.01362
O1 -0.02344 0.01434 0.03552
O2 0.00341 0.00075 0.01783
O3 0.00008 0.00338 -0.00264
O4 0.00171 -0.00008 0.00095
O5 0.00094 0.00131 -0.01021
O6 -0.00080 -0.05173 0.04271
O7 -0.00241 -0.03438 0.02455
O8 0.00027 -0.00326 -0.00769
O9 0.00025 -0.00142 0.00279
O10 -0.00027 -0.00029 -0.00742
O11 0.01067 0.00498 0.01810
O12 -0.02782 0.00984 0.03726
Mn1 0.02173 -0.00420 0.02919
Mn2 0.02014 -0.01056 0.02227
Mn3 -0.01810 -0.00178 -0.02554
Mn4 -0.02600 -0.01269 0.03332
Ni1 0.05497 0.09380 -0.23084
Ni2 -0.01332 -0.00606 0.02183
Hg1 0.00085 -0.00564 -0.00517
Hg2 -0.00284 0.00369 0.00318

Ni1 moved by 0.00274 0.00565 -0.01362
O1 0.01782 -0.00547 -0.03136
O2 -0.00180 -0.00329 -0.01901
O3 -0.00274 -0.00115 0.00679
O4 -0.00304 0.00278 0.00047
O5 0.00218 0.00067 0.00919
O6 0.00548 0.03898 -0.04246
O7 0.00487 0.03599 -0.03146
O8 0.00523 -0.00336 0.00319
O9 -0.00345 -0.00056 -0.00181
O10 -0.00235 -0.00305 0.00812
O11 -0.00833 -0.00198 -0.01884
O12 0.02447 -0.00398 -0.03412
Mn1 -0.02256 0.00142 -0.03251
Mn2 -0.02022 0.00765 -0.02182
Mn3 0.01918 0.00434 0.02916
Mn4 0.02646 0.01624 -0.03476
Ni1 -0.05619 -0.09377 0.23125
Ni2 0.01301 0.00659 -0.02207
Hg1 -0.00085 0.00550 0.00525
Hg2 0.00285 -0.00358 -0.00317

Hg1 moved by 0.01500 0.00033 0.00010
O1 0.02647 0.02311 0.00640
O2 -0.00263 -0.00073 -0.00006
O3 -0.00115 0.00324 0.00429
O4 -0.00405 0.00185 0.00132
O5 0.00082 -0.00154 -0.00194
O6 0.03053 0.01517 0.00282
O7 0.00153 0.00103 0.00010
O8 0.00307 -0.00399 -0.00103
O9 -0.00241 -0.00353 -0.00099
O10 -0.00184 -0.00205 -0.00011
O11 0.00067 0.00124 -0.00088
O12 -0.00240 0.00267 0.00344
Mn1 0.00230 0.01395 -0.00231
Mn2 0.00002 -0.00118 -0.00016
Mn3 0.00376 0.01647 0.00134
Mn4 -0.00019 0.00194 -0.00088
Ni1 -0.00014 -0.00685 -0.00150
Ni2 0.00000 -0.00600 -0.00234
Hg1 -0.05625 -0.05413 -0.00856
Hg2 0.00190 -0.00067 0.00107

Hg1 moved by -0.00309 0.01468 -0.00030
O1 0.00606 0.22583 -0.00063
O2 -0.00048 -0.00686 -0.00006
O3 -0.00073 0.00206 -0.00076
O4 -0.00185 -0.00415 0.00135
O5 0.00092 0.00159 -0.00207
O6 0.01281 0.23614 -0.00368
O7 0.00199 -0.00028 -0.00504
O8 -0.00157 -0.00562 -0.00594
O9 -0.00233 -0.00044 -0.00114
O10 -0.00060 -0.00445 -0.00168
O11 0.00200 -0.00115 -0.00235
O12 -0.00712 0.00100 -0.00145
Mn1 0.02310 0.01976 0.01509
Mn2 0.00028 -0.00256 0.00798
Mn3 0.02408 0.02211 0.01860
Mn4 0.00011 0.00057 0.00732
Ni1 -0.01276 0.02759 0.00320
Ni2 -0.01301 0.02849 0.00272
Hg1 -0.02903 -0.54167 -0.03019
Hg2 -0.00188 0.00204 -0.00129

Hg1 moved by -0.00274 -0.00565 0.01362
O1 -0.00759 -0.08625 0.02437
O2 0.00096 -0.00026 -0.00021
O3 0.00144 -0.00334 -0.00055
O4 -0.00048 0.00245 0.00118
O5 -0.00064 -0.00165 -0.00322
O6 -0.00316 -0.09169 0.02219
O7 0.00401 -0.00552 -0.00470
O8 0.00498 -0.00211 -0.00109
O9 -0.00376 -0.00359 -0.00230
O10 -0.00143 0.00093 0.00224
O11 0.00114 0.00422 0.00148
O12 -0.00054 0.00452 0.00332
Mn1 -0.01030 -0.00564 -0.01015
Mn2 -0.00021 0.00320 0.00693
Mn3 -0.00891 -0.00301 -0.00619
Mn4 -0.00028 0.00638 0.00627
Ni1 0.00209 -0.00293 -0.00324
Ni2 0.00219 -0.00228 -0.00420
Hg1 0.01891 0.18900 -0.03505
Hg2 0.00156 -0.00242 0.00290

Hg2 moved by 0.01500 0.00033 0.00010
O1 -0.00097 0.00419 0.00155
O2 0.00316 0.00010 -0.00043
O3 -0.00525 -0.00026 0.00250
O4 0.00185 0.00283 0.00095
O5 0.00478 0.00280 -0.00260
O6 0.00335 -0.00383 -0.00196
O7 -0.00257 -0.00244 -0.00171
O8 0.00307 -0.00081 0.00071
O9 0.00161 0.00084 -0.00171
O10 0.04417 0.04876 0.03219
O11 0.04682 0.05458 0.03295
O12 -0.00230 0.00566 0.00520
Mn1 -0.01791 -0.00921 -0.00141
Mn2 0.00279 0.00193 0.00028
Mn3 -0.01641 -0.00665 0.00216
Mn4 0.00269 0.00552 -0.00076
Ni1 0.00520 0.00284 -0.00025
Ni2 0.00543 0.00349 -0.00103
Hg1 0.00191 -0.00145 0.00146
Hg2 -0.08143 -0.10890 -0.06814

Hg2 moved by -0.00309 0.01468 -0.00030
O1 -0.00325 0.00258 -0.00251
O2 0.00213 -0.00173 -0.00384
O3 -0.00223 -0.00351 0.00296
O4 0.00078 0.00100 -0.00244
O5 0.00077 -0.00389 0.00014
O6 0.00105 -0.00546 -0.00602
O7 0.00044 -0.00571 -0.00128
O8 -0.00046 -0.00445 -0.00109
O9 -0.00228 -0.00622 0.00128
O10 0.04109 0.10527 0.06355
O11 0.04737 0.11372 0.06770
O12 -0.00635 0.00242 0.00361
Mn1 -0.00682 0.01505 0.01776
Mn2 0.00360 0.03749 -0.00251
Mn3 -0.00551 0.01772 0.02169
Mn4 0.00288 0.04049 -0.00338
Ni1 0.00411 0.00153 0.00646
Ni2 0.00424 0.00222 0.00576
Hg1 -0.00110 0.00218 -0.00234
Hg2 -0.08045 -0.31072 -0.16551

Hg2 moved by -0.00274 -0.00565 0.01362
O1 -0.00315 0.00433 0.00163
O2 0.00242 -0.00286 -0.00540
O3 -0.00046 0.00249 0.00368
O4 0.00110 -0.00019 -0.00408
O5 0.00125 0.00548 0.00102
O6 0.00114 -0.00373 -0.00189
O7 0.00224 0.00032 -0.00051
O8 0.00185 -0.00565 0.00032
O9 -0.00199 0.00358 0.00201
O10 0.00351 0.00513 0.03278
O11 0.00629 0.00894 0.03202
O12 -0.00352 0.00088 0.00486
Mn1 -0.00198 0.00778 0.00985
Mn2 -0.00137 -0.00932 -0.01621
Mn3 -0.00064 0.01035 0.01329
Mn4 -0.00164 -0.00608 -0.01715
Ni1 -0.00051 0.00027 0.00273
Ni2 -0.00033 0.00101 0.00210
Hg1 0.00089 -0.00138 0.00320
Hg2 -0.00508 -0.02136 -0.06425
```

### The stretched cell

Its vectors, as rows in Å, are:

```
 5.9267   0.0441   0.0029
-1.4101   6.2720  -0.0670
-1.4313  -2.8610   7.1354
```

It returned this stress in GPa, positive in tension:

```
 0.8364   0.0027   0.0016
 0.0027   0.8431  -0.0034
 0.0016  -0.0034   0.8356
```

So its pressure is -0.8387 GPa from the relaxed cell's 0.0004, at a volume +1.20% from it. The largest force left on an atom is 4.6 meV/Å. Its displaced cells returned these forces in eV/Å, with the shifts in Å:

```
at rest
O1 -0.00228 0.00349 0.00185
O2 0.00031 -0.00131 -0.00020
O3 -0.00083 0.00103 0.00145
O4 -0.00031 0.00131 0.00020
O5 0.00178 0.00109 -0.00076
O6 0.00228 -0.00349 -0.00185
O7 0.00083 -0.00103 -0.00145
O8 0.00229 -0.00315 -0.00194
O9 -0.00178 -0.00109 0.00076
O10 -0.00151 -0.00138 0.00079
O11 0.00151 0.00138 -0.00079
O12 -0.00229 0.00315 0.00194
Mn1 -0.00062 -0.00136 -0.00143
Mn2 -0.00007 -0.00131 0.00013
Mn3 0.00062 0.00136 0.00143
Mn4 0.00007 0.00131 -0.00013
Ni1 -0.00002 -0.00031 0.00027
Ni2 0.00002 0.00031 -0.00027
Hg1 0.00000 0.00000 0.00000
Hg2 0.00000 0.00000 0.00000

O1 moved by 0.01500 0.00011 0.00001
O1 -0.16877 -0.01720 -0.01419
O2 0.02377 0.00179 0.00422
O3 -0.00222 -0.00058 0.00353
O4 0.00486 0.00829 0.00246
O5 0.00249 0.00137 0.00021
O6 -0.00418 -0.01165 0.00053
O7 0.00493 0.00186 -0.01179
O8 0.00290 -0.00073 -0.00318
O9 -0.00048 -0.00062 0.00370
O10 0.00062 -0.00596 0.00691
O11 -0.00145 -0.00119 -0.00673
O12 -0.00017 0.00014 0.00224
Mn1 -0.00627 -0.00432 -0.00242
Mn2 0.00182 -0.00165 0.00122
Mn3 0.07159 0.01806 0.03715
Mn4 -0.00273 0.01042 -0.00671
Ni1 0.03364 -0.00983 -0.01887
Ni2 0.00962 0.00388 -0.00247
Hg1 0.02913 0.00854 0.00521
Hg2 0.00092 -0.00063 -0.00101

O1 moved by -0.01500 -0.00011 -0.00001
O1 0.16622 0.02931 0.02480
O2 -0.02343 -0.00459 -0.00468
O3 0.00057 0.00266 -0.00069
O4 -0.00546 -0.00579 -0.00202
O5 0.00104 0.00077 -0.00173
O6 0.00865 0.00486 -0.00417
O7 -0.00334 -0.00387 0.00886
O8 0.00175 -0.00555 -0.00074
O9 -0.00305 -0.00154 -0.00223
O10 -0.00368 0.00321 -0.00534
O11 0.00461 0.00409 0.00530
O12 -0.00489 0.00595 0.00115
Mn1 0.00509 0.00172 -0.00050
Mn2 -0.00197 -0.00100 -0.00093
Mn3 -0.07455 -0.01749 -0.03739
Mn4 0.00289 -0.00787 0.00650
Ni1 -0.03069 0.00768 0.01690
Ni2 -0.00961 -0.00310 0.00154
Hg1 -0.02919 -0.01012 -0.00565
Hg2 -0.00093 0.00065 0.00103

O1 moved by -0.00329 0.01463 -0.00016
O1 0.01311 -0.34112 -0.00133
O2 -0.00719 -0.00438 -0.00378
O3 -0.00290 0.00303 0.00034
O4 0.01822 0.01823 0.00345
O5 0.00397 0.00168 0.00080
O6 -0.00421 0.01080 0.00016
O7 0.00569 -0.00548 -0.00445
O8 0.00658 -0.00385 -0.00364
O9 -0.01107 -0.00519 -0.00783
O10 -0.00421 -0.00182 -0.00144
O11 0.00676 0.00703 0.01261
O12 -0.00111 -0.00469 0.00356
Mn1 -0.00663 -0.00233 -0.00406
Mn2 -0.00052 0.00026 0.00008
Mn3 0.00116 0.03989 0.00696
Mn4 0.00163 0.00439 -0.00100
Ni1 -0.01989 0.01901 0.01831
Ni2 -0.00014 0.03508 -0.02560
Hg1 0.00085 0.23070 0.00675
Hg2 -0.00009 -0.00121 0.00009

O1 moved by 0.00329 -0.01463 0.00016
O1 -0.02036 0.33405 0.00266
O2 0.00776 0.00177 0.00342
O3 0.00117 -0.00089 0.00264
O4 -0.01924 -0.01596 -0.00296
O5 -0.00036 0.00052 -0.00226
O6 0.00934 -0.01754 -0.00369
O7 -0.00407 0.00334 0.00166
O8 -0.00191 -0.00236 -0.00026
O9 0.00748 0.00302 0.00923
O10 0.00118 -0.00090 0.00303
O11 -0.00372 -0.00422 -0.01436
O12 -0.00360 0.01106 0.00028
Mn1 0.00521 -0.00050 0.00107
Mn2 0.00035 -0.00286 0.00011
Mn3 0.00031 -0.03705 -0.00385
Mn4 -0.00147 -0.00171 0.00060
Ni1 0.02114 -0.02021 -0.01864
Ni2 0.00024 -0.03734 0.02763
Hg1 0.00044 -0.21341 -0.00619
Hg2 0.00012 0.00119 -0.00011

O1 moved by -0.00275 -0.00549 0.01369
O1 0.01759 0.13037 -0.14635
O2 -0.00810 -0.00310 -0.00422
O3 0.00096 -0.00197 0.00456
O4 -0.01339 -0.01086 -0.00491
O5 0.00114 0.00075 0.00149
O6 0.00863 -0.00424 -0.01738
O7 -0.00664 -0.00278 0.01060
O8 -0.00474 -0.00758 0.00591
O9 0.00765 0.00103 0.00957
O10 0.00328 -0.00344 0.00810
O11 0.00689 0.00998 0.01096
O12 -0.00370 0.00709 -0.00242
Mn1 0.00321 0.00041 -0.00140
Mn2 -0.00147 0.00194 -0.00611
Mn3 0.01811 -0.00278 0.04525
Mn4 0.00004 0.00174 -0.00561
Ni1 -0.02329 0.00346 0.02924
Ni2 -0.00164 -0.03551 0.04246
Hg1 -0.00419 -0.08132 0.02179
Hg2 -0.00035 -0.00322 -0.00153

O1 moved by 0.00275 0.00549 -0.01369
O1 -0.02345 -0.11878 0.14647
O2 0.00862 0.00053 0.00378
O3 -0.00262 0.00402 -0.00172
O4 0.01271 0.01332 0.00532
O5 0.00245 0.00142 -0.00304
O6 -0.00408 -0.00229 0.01375
O7 0.00855 0.00077 -0.01378
O8 0.00920 0.00120 -0.00964
O9 -0.01148 -0.00315 -0.00828
O10 -0.00622 0.00065 -0.00645
O11 -0.00386 -0.00742 -0.01260
O12 -0.00096 -0.00088 0.00630
Mn1 -0.00445 -0.00311 -0.00142
Mn2 0.00132 -0.00452 0.00639
Mn3 -0.01682 0.00535 -0.04197
Mn4 0.00008 0.00101 0.00527
Ni1 0.02453 -0.00485 -0.02930
Ni2 0.00194 0.03174 -0.03962
Hg1 0.00420 0.08180 -0.02097
Hg2 0.00036 0.00318 0.00151

O2 moved by 0.01500 0.00011 0.00001
O1 0.02153 0.00103 -0.00363
O2 -0.17067 0.02502 0.02694
O3 0.00003 0.00179 0.00014
O4 0.01077 -0.01849 -0.00372
O5 -0.00331 0.00090 -0.00065
O6 0.00733 0.01683 -0.00708
O7 0.00230 -0.00366 0.00464
O8 0.00314 -0.00715 0.00081
O9 -0.00071 -0.00112 -0.00032
O10 -0.00151 0.00339 -0.00354
O11 0.00167 0.00160 -0.00119
O12 -0.00689 0.00703 0.01105
Mn1 0.03654 -0.00179 -0.00020
Mn2 -0.00151 -0.00405 0.00148
Mn3 0.07675 -0.03168 -0.03962
Mn4 0.00126 -0.00018 0.00002
Ni1 0.02793 0.01065 0.01192
Ni2 -0.00404 0.00029 0.00140
Hg1 -0.00285 -0.00221 -0.00132
Hg2 0.00222 0.00182 0.00284

O2 moved by -0.01500 -0.00011 -0.00001
O1 -0.02575 0.00590 0.00719
O2 0.16925 -0.02389 -0.02085
O3 -0.00170 0.00029 0.00273
O4 -0.01135 0.02072 0.00402
O5 0.00689 0.00120 -0.00084
O6 -0.00281 -0.02399 0.00332
O7 -0.00060 0.00164 -0.00757
O8 0.00146 0.00090 -0.00466
O9 -0.00286 -0.00099 0.00176
O10 -0.00159 -0.00615 0.00523
O11 0.00179 0.00093 -0.00094
O12 0.00213 -0.00065 -0.00695
Mn1 -0.03797 -0.00082 -0.00268
Mn2 0.00139 0.00132 -0.00105
Mn3 -0.07131 0.03265 0.03855
Mn4 -0.00114 0.00279 -0.00020
Ni1 -0.03057 -0.01258 -0.01369
Ni2 0.00406 0.00036 -0.00196
Hg1 0.00286 0.00213 0.00132
Hg2 -0.00217 -0.00175 -0.00276

O2 moved by -0.00329 0.01463 -0.00016
O1 -0.00438 0.00164 0.00085
O2 0.06130 -0.19085 0.00289
O3 -0.00007 0.00151 0.00178
O4 -0.02159 0.03138 0.00072
O5 0.00308 -0.00455 -0.00313
O6 0.00778 0.01053 -0.00483
O7 -0.00232 -0.00184 -0.00784
O8 0.00343 -0.00291 0.00009
O9 0.00227 -0.00261 -0.00437
O10 -0.00192 -0.00396 0.00251
O11 0.00334 -0.00653 -0.00319
O12 -0.00522 0.00346 0.00665
Mn1 -0.01505 0.09061 -0.03501
Mn2 0.00276 0.00071 0.00330
Mn3 -0.03848 0.05691 0.03063
Mn4 -0.00329 0.00382 0.00395
Ni1 0.00639 0.01710 0.00971
Ni2 -0.00001 0.00078 -0.00218
Hg1 0.00101 -0.00466 -0.00083
Hg2 0.00094 -0.00053 -0.00170

O2 moved by 0.00329 -0.01463 0.00016
O1 -0.00019 0.00532 0.00293
O2 -0.06333 0.19569 -0.00646
O3 -0.00158 0.00055 0.00110
O4 0.02191 -0.02991 -0.00025
O5 0.00038 0.00631 0.00217
O6 -0.00344 -0.01763 0.00110
O7 0.00400 -0.00027 0.00505
O8 0.00119 -0.00328 -0.00407
O9 -0.00587 0.00056 0.00582
O10 -0.00119 0.00131 -0.00094
O11 -0.00004 0.00925 0.00141
O12 0.00044 0.00295 -0.00261
Mn1 0.01393 -0.09917 0.03689
Mn2 -0.00301 -0.00337 -0.00313
Mn3 0.04175 -0.05456 -0.02957
Mn4 0.00354 -0.00121 -0.00436
Ni1 -0.00667 -0.01765 -0.00936
Ni2 0.00007 -0.00020 0.00173
Hg1 -0.00101 0.00476 0.00083
Hg2 -0.00093 0.00057 0.00171

O2 moved by -0.00275 -0.00549 0.01369
O1 -0.00363 0.00238 -0.00044
O2 0.04236 0.07622 -0.16382
O3 -0.00131 0.00044 0.00271
O4 0.00124 -0.00511 0.00064
O5 0.00185 -0.00078 0.00515
O6 0.00089 -0.01066 -0.00278
O7 0.00464 -0.00239 0.00732
O8 0.00292 -0.00862 0.00182
O9 -0.00667 0.00101 0.00643
O10 -0.00283 -0.00778 0.00743
O11 0.00098 0.00284 0.00125
O12 -0.01013 0.00949 0.01876
Mn1 -0.00162 -0.07652 0.06258
Mn2 -0.00478 0.00264 -0.01096
Mn3 -0.03271 0.01090 0.06055
Mn4 0.00483 0.00455 -0.01078
Ni1 0.00342 -0.00020 0.01746
Ni2 0.00049 0.00135 0.00056
Hg1 0.00079 0.00304 0.00154
Hg2 -0.00074 -0.00282 -0.00540

O2 moved by 0.00275 0.00549 -0.01369
O1 -0.00081 0.00469 0.00425
O2 -0.04463 -0.07017 0.16176
O3 -0.00033 0.00161 0.00017
O4 -0.00209 0.00804 -0.00022
O5 0.00173 0.00234 -0.00620
O6 0.00373 0.00384 -0.00109
O7 -0.00300 0.00028 -0.01015
O8 0.00175 0.00224 -0.00557
O9 0.00332 -0.00321 -0.00514
O10 -0.00026 0.00485 -0.00568
O11 0.00236 -0.00028 -0.00293
O12 0.00545 -0.00344 -0.01499
Mn1 0.00055 0.06745 -0.06081
Mn2 0.00453 -0.00522 0.01114
Mn3 0.03684 -0.00949 -0.06036
Mn4 -0.00461 -0.00193 0.01044
Ni1 -0.00399 -0.00074 -0.01739
Ni2 -0.00050 -0.00079 -0.00107
Hg1 -0.00079 -0.00293 -0.00157
Hg2 0.00074 0.00283 0.00541

O3 moved by 0.01500 0.00011 0.00001
O1 -0.00367 0.00111 0.00260
O2 0.00117 -0.00034 -0.00018
O3 -0.17639 -0.00183 -0.00381
O4 0.00120 -0.00158 0.00355
O5 0.01578 0.00159 -0.00116
O6 0.00631 0.00236 -0.00702
O7 0.00675 -0.00150 -0.00250
O8 0.01244 -0.01156 -0.00581
O9 0.00331 -0.00024 0.00038
O10 0.00660 0.00792 0.00523
O11 0.00514 0.00138 -0.00516
O12 -0.00027 0.00547 0.00327
Mn1 -0.00773 -0.00294 -0.00332
Mn2 0.05559 -0.02714 -0.02673
Mn3 -0.00183 0.00235 -0.00039
Mn4 0.06495 0.02522 0.03838
Ni1 0.00025 -0.00123 0.00144
Ni2 0.01382 0.00207 -0.00141
Hg1 -0.00011 0.00095 0.00324
Hg2 -0.00332 -0.00204 -0.00060

O3 moved by -0.01500 -0.00011 -0.00001
O1 -0.00090 0.00587 0.00118
O2 -0.00056 -0.00228 -0.00022
O3 0.17471 -0.00077 -0.00074
O4 -0.00171 0.00419 -0.00308
O5 -0.01226 0.00075 -0.00013
O6 -0.00190 -0.00932 0.00330
O7 -0.00509 -0.00080 -0.00079
O8 -0.00778 0.00542 0.00187
O9 -0.00680 -0.00162 0.00192
O10 -0.00969 -0.01061 -0.00370
O11 -0.00213 0.00134 0.00363
O12 -0.00428 0.00081 0.00067
Mn1 0.00653 0.00025 0.00059
Mn2 -0.06019 0.02673 0.03028
Mn3 0.00303 0.00038 0.00316
Mn4 -0.06037 -0.02072 -0.03514
Ni1 -0.00027 0.00070 -0.00098
Ni2 -0.01384 -0.00137 0.00092
Hg1 0.00022 -0.00102 -0.00334
Hg2 0.00328 0.00205 0.00061

O3 moved by -0.00329 0.01463 -0.00016
O1 -0.00358 0.00555 -0.00125
O2 0.00085 -0.00088 -0.00043
O3 0.03935 -0.14895 -0.02376
O4 -0.00327 0.00058 -0.00311
O5 -0.00078 -0.00088 -0.00302
O6 0.00429 -0.00854 -0.00365
O7 -0.00087 0.00454 0.01858
O8 -0.01936 0.01316 0.00408
O9 -0.00303 -0.01245 -0.00287
O10 0.01125 0.01056 0.00591
O11 0.00711 0.00024 -0.00583
O12 -0.00842 0.00191 -0.00435
Mn1 0.00145 0.00032 0.00105
Mn2 -0.03472 0.05012 0.02567
Mn3 0.00083 0.00276 0.00382
Mn4 0.00920 0.04176 0.01301
Ni1 -0.00018 -0.00067 0.00216
Ni2 -0.00157 0.04435 -0.02107
Hg1 0.00208 0.00086 -0.00436
Hg2 -0.00064 -0.00436 -0.00062

O3 moved by 0.00329 -0.01463 0.00016
O1 -0.00095 0.00135 0.00493
O2 -0.00026 -0.00174 0.00003
O3 -0.03886 0.14705 0.02761
O4 0.00265 0.00199 0.00353
O5 0.00439 0.00307 0.00141
O6 0.00022 0.00154 0.00001
O7 0.00250 -0.00672 -0.02120
O8 0.02335 -0.01887 -0.00802
O9 -0.00072 0.01027 0.00469
O10 -0.01401 -0.01309 -0.00441
O11 -0.00407 0.00246 0.00429
O12 0.00385 0.00433 0.00834
Mn1 -0.00267 -0.00298 -0.00388
Mn2 0.03278 -0.05215 -0.02426
Mn3 0.00042 -0.00005 -0.00091
Mn4 -0.00898 -0.03952 -0.01350
Ni1 0.00014 0.00006 -0.00163
Ni2 0.00159 -0.04049 0.01797
Hg1 -0.00209 -0.00089 0.00438
Hg2 0.00069 0.00436 0.00059

O3 moved by -0.00275 -0.00549 0.01369
O1 0.00049 0.00272 0.00612
O2 -0.00132 -0.00166 0.00095
O3 0.03076 0.02741 -0.15886
O4 0.00595 -0.00233 0.00849
O5 -0.00090 -0.00071 -0.00574
O6 -0.00879 -0.00795 0.00839
O7 -0.00104 0.01582 0.01926
O8 0.01425 -0.01307 -0.00738
O9 -0.00104 0.00011 -0.00246
O10 -0.01307 -0.01293 -0.00663
O11 -0.00669 0.00332 0.00716
O12 0.00314 0.00484 0.00814
Mn1 0.00314 0.00038 0.00009
Mn2 -0.03351 0.00830 0.05987
Mn3 -0.00079 0.00556 -0.00981
Mn4 0.01046 -0.00083 0.05004
Ni1 0.00061 0.00123 -0.00456
Ni2 -0.00471 -0.02992 0.02713
Hg1 0.00152 -0.00341 -0.00265
Hg2 0.00153 0.00312 0.00244

O3 moved by 0.00275 0.00549 -0.01369
O1 -0.00506 0.00424 -0.00235
O2 0.00190 -0.00095 -0.00132
O3 -0.03080 -0.03129 0.16238
O4 -0.00664 0.00494 -0.00812
O5 0.00450 0.00278 0.00407
O6 0.01360 0.00110 -0.01234
O7 0.00269 -0.01739 -0.02188
O8 -0.00947 0.00668 0.00344
O9 -0.00275 -0.00209 0.00431
O10 0.01001 0.01023 0.00818
O11 0.00940 -0.00060 -0.00843
O12 -0.00760 0.00139 -0.00412
Mn1 -0.00437 -0.00312 -0.00301
Mn2 0.03117 -0.00988 -0.05818
Mn3 0.00207 -0.00285 0.01261
Mn4 -0.00958 0.00380 -0.05009
Ni1 -0.00065 -0.00185 0.00507
Ni2 0.00463 0.03460 -0.03045
Hg1 -0.00150 0.00335 0.00260
Hg2 -0.00153 -0.00311 -0.00237

O5 moved by 0.01500 0.00011 0.00001
O1 -0.00156 0.00588 0.00224
O2 -0.00481 -0.00108 -0.00111
O3 0.01319 0.00160 0.00164
O4 0.00074 0.00567 -0.00333
O5 -0.14832 -0.00176 -0.00948
O6 0.00361 -0.01262 0.00514
O7 0.00586 -0.00093 0.00092
O8 0.00945 0.01235 -0.00016
O9 0.00824 -0.00033 -0.00035
O10 0.00513 -0.01725 -0.00241
O11 0.00316 0.00125 0.00252
O12 -0.00183 0.00222 -0.00019
Mn1 0.03540 -0.00121 -0.00061
Mn2 0.03951 0.02028 0.01723
Mn3 0.00066 -0.00021 0.00253
Mn4 0.03193 -0.01368 -0.01306
Ni1 0.00060 0.00125 0.00033
Ni2 -0.00309 -0.00050 0.00068
Hg1 -0.00088 -0.00094 -0.00299
Hg2 0.00300 0.00000 0.00045

O5 moved by -0.01500 -0.00011 -0.00001
O1 -0.00297 0.00112 0.00148
O2 0.00539 -0.00145 0.00067
O3 -0.01485 0.00064 0.00160
O4 -0.00134 -0.00304 0.00367
O5 0.15165 0.00024 0.00216
O6 0.00090 0.00570 -0.00907
O7 -0.00424 -0.00070 -0.00290
O8 -0.00486 -0.01841 -0.00363
O9 -0.01181 -0.00202 0.00157
O10 -0.00814 0.01469 0.00411
O11 -0.00019 0.00149 -0.00401
O12 -0.00274 0.00408 0.00412
Mn1 -0.03658 -0.00166 -0.00196
Mn2 -0.03652 -0.02120 -0.01450
Mn3 0.00066 0.00294 0.00008
Mn4 -0.03460 0.01748 0.01506
Ni1 -0.00068 -0.00194 0.00016
Ni2 0.00313 0.00109 -0.00117
Hg1 0.00079 0.00093 0.00299
Hg2 -0.00300 0.00000 -0.00043

O5 moved by -0.00329 0.01463 -0.00016
O1 -0.00216 0.00360 0.00169
O2 0.00134 -0.00669 -0.00419
O3 -0.00345 -0.00095 -0.00104
O4 -0.00056 -0.00122 0.00257
O5 0.03573 -0.18161 0.00467
O6 0.00242 -0.00544 -0.00275
O7 0.00046 -0.01219 -0.00491
O8 0.01623 0.01559 -0.00315
O9 -0.00318 0.00198 0.01071
O10 -0.01699 0.02850 0.00184
O11 -0.00336 -0.00438 -0.01376
O12 0.00260 0.00263 -0.00724
Mn1 -0.00569 0.07807 -0.03018
Mn2 0.00991 0.03508 0.01021
Mn3 -0.00710 0.00357 0.01249
Mn4 -0.02840 0.04466 0.02080
Ni1 0.00324 0.00299 0.00280
Ni2 0.00009 0.00048 -0.00110
Hg1 -0.00243 0.00023 -0.00264
Hg2 0.00129 -0.00491 0.00318

O5 moved by 0.00329 -0.01463 0.00016
O1 -0.00240 0.00339 0.00202
O2 -0.00069 0.00435 0.00333
O3 0.00183 0.00303 0.00393
O4 -0.00002 0.00375 -0.00212
O5 -0.03091 0.17813 -0.00359
O6 0.00211 -0.00162 -0.00095
O7 0.00115 0.01016 0.00217
O8 -0.01120 -0.02146 -0.00086
O9 -0.00039 -0.00426 -0.00913
O10 0.01329 -0.03049 -0.00037
O11 0.00653 0.00723 0.01248
O12 -0.00721 0.00362 0.01119
Mn1 0.00445 -0.07631 0.02393
Mn2 -0.00998 -0.03803 -0.00997
Mn3 0.00834 -0.00086 -0.00957
Mn4 0.02733 -0.04170 -0.02024
Ni1 -0.00329 -0.00368 -0.00221
Ni2 -0.00004 0.00018 0.00056
Hg1 0.00242 -0.00023 0.00266
Hg2 -0.00132 0.00480 -0.00326

O5 moved by -0.00275 -0.00549 0.01369
O1 -0.00164 0.00449 0.00491
O2 0.00135 -0.00137 0.00588
O3 -0.00400 -0.00062 -0.00352
O4 -0.00138 -0.00374 0.00380
O5 0.02464 0.06602 -0.15877
O6 0.00456 -0.00757 0.00306
O7 -0.00115 -0.00045 -0.00559
O8 -0.00449 -0.01581 -0.00489
O9 -0.00488 0.00702 0.02365
O10 0.00150 -0.01112 -0.00132
O11 0.00581 0.00550 0.01443
O12 -0.00742 0.00353 0.01478
Mn1 -0.00897 -0.05234 0.04688
Mn2 0.01502 -0.00279 0.04313
Mn3 0.00921 0.00287 -0.02067
Mn4 -0.02224 0.00338 0.04329
Ni1 -0.00329 0.00167 -0.00924
Ni2 0.00082 0.00099 0.00236
Hg1 -0.00009 -0.00178 -0.00206
Hg2 -0.00335 0.00213 -0.00010

O5 moved by 0.00275 0.00549 -0.01369
O1 -0.00291 0.00251 -0.00120
O2 -0.00079 -0.00060 -0.00680
O3 0.00235 0.00260 0.00637
O4 0.00080 0.00654 -0.00353
O5 -0.01952 -0.07065 0.15859
O6 -0.00010 0.00068 -0.00689
O7 0.00261 -0.00140 0.00278
O8 0.00899 0.00953 0.00107
O9 0.00129 -0.00883 -0.02196
O10 -0.00430 0.00813 0.00290
O11 -0.00249 -0.00283 -0.01574
O12 0.00250 0.00273 -0.01054
Mn1 0.00786 0.05470 -0.05350
Mn2 -0.01491 0.00043 -0.04251
Mn3 -0.00803 -0.00021 0.02367
Mn4 0.02078 -0.00013 -0.04178
Ni1 0.00325 -0.00236 0.00984
Ni2 -0.00080 -0.00035 -0.00293
Hg1 0.00007 0.00179 0.00201
Hg2 0.00337 -0.00228 0.00018

O8 moved by 0.01500 0.00011 0.00001
O1 -0.00173 0.00790 -0.00393
O2 0.00111 0.00007 0.00106
O3 0.00941 -0.01852 0.00860
O4 -0.00469 -0.00265 -0.01066
O5 0.00893 0.01675 -0.00052
O6 0.00433 -0.00193 -0.00238
O7 0.00296 -0.00683 0.00262
O8 -0.18396 -0.01819 -0.01247
O9 -0.00139 0.00400 -0.00250
O10 0.02630 0.00581 0.00959
O11 -0.00346 -0.00286 -0.00016
O12 -0.00164 0.00276 0.00236
Mn1 0.06778 0.02689 0.03424
Mn2 0.03810 0.00335 -0.00134
Mn3 0.00251 0.00101 0.00084
Mn4 -0.00538 -0.00092 0.00041
Ni1 -0.00042 0.00183 -0.00153
Ni2 0.04176 -0.01315 -0.02413
Hg1 0.00072 -0.00438 0.00051
Hg2 -0.00125 -0.00094 -0.00064

O8 moved by -0.01500 -0.00011 -0.00001
O1 -0.00287 -0.00092 0.00765
O2 -0.00049 -0.00262 -0.00154
O3 -0.01096 0.02025 -0.00576
O4 0.00420 0.00538 0.01130
O5 -0.00537 -0.01487 -0.00108
O6 -0.00032 -0.00539 -0.00175
O7 -0.00118 0.00476 -0.00537
O8 0.18953 0.01557 0.01521
O9 -0.00221 -0.00615 0.00411
O10 -0.03004 -0.00868 -0.00815
O11 0.00645 0.00550 -0.00137
O12 -0.00295 0.00351 0.00151
Mn1 -0.07252 -0.03129 -0.04077
Mn2 -0.03799 -0.00578 0.00155
Mn3 -0.00135 0.00168 0.00217
Mn4 0.00555 0.00360 -0.00069
Ni1 0.00041 -0.00249 0.00213
Ni2 -0.03821 0.01233 0.02065
Hg1 -0.00074 0.00449 -0.00054
Hg2 0.00104 0.00109 0.00074

O8 moved by -0.00329 0.01463 -0.00016
O1 -0.00004 0.00225 -0.00122
O2 -0.00383 -0.00235 -0.00749
O3 -0.01118 0.01909 -0.00668
O4 0.00437 0.00335 0.01055
O5 0.01483 0.01931 -0.00257
O6 -0.00102 -0.01236 -0.00147
O7 0.00266 -0.00035 -0.00033
O8 0.02782 -0.18636 0.01080
O9 -0.00276 -0.00274 0.00136
O10 -0.01126 -0.01027 -0.00422
O11 0.00275 0.00201 -0.00036
O12 -0.00281 0.00400 0.00220
Mn1 0.00643 0.04507 0.00991
Mn2 -0.00837 0.09212 -0.02891
Mn3 -0.00087 0.00286 0.00548
Mn4 0.00185 0.00446 -0.00143
Ni1 0.00061 0.00018 0.00129
Ni2 -0.02191 0.02224 0.01579
Hg1 -0.00081 -0.00131 0.00016
Hg2 0.00354 -0.00123 -0.00285

O8 moved by 0.00329 -0.01463 0.00016
O1 -0.00453 0.00468 0.00505
O2 0.00443 -0.00017 0.00701
O3 0.01002 -0.01747 0.00961
O4 -0.00488 -0.00063 -0.01007
O5 -0.01174 -0.01753 0.00111
O6 0.00556 0.00545 -0.00230
O7 -0.00097 -0.00166 -0.00255
O8 -0.02420 0.18702 -0.01915
O9 -0.00082 0.00069 0.00017
O10 0.00811 0.00735 0.00571
O11 0.00008 0.00027 -0.00063
O12 -0.00177 0.00229 0.00173
Mn1 -0.00806 -0.04764 -0.01285
Mn2 0.00889 -0.10078 0.03391
Mn3 0.00221 -0.00015 -0.00290
Mn4 -0.00183 -0.00194 0.00117
Ni1 -0.00072 -0.00079 -0.00088
Ni2 0.02301 -0.02179 -0.01704
Hg1 0.00081 0.00126 -0.00014
Hg2 -0.00360 0.00152 0.00307

O8 moved by -0.00275 -0.00549 0.01369
O1 -0.00433 0.00103 0.01135
O2 0.00401 0.00133 0.00726
O3 -0.00316 0.00430 -0.00170
O4 0.00731 0.00785 0.02016
O5 -0.00345 -0.01073 -0.00317
O6 0.00329 0.00093 -0.00549
O7 0.00089 -0.00537 0.00126
O8 0.02868 0.08453 -0.16857
O9 -0.00350 -0.01086 0.01025
O10 -0.01091 -0.00409 -0.00703
O11 -0.00014 0.00013 0.00134
O12 -0.00189 0.00325 0.00408
Mn1 0.00589 -0.00676 0.04620
Mn2 -0.00229 -0.07794 0.06330
Mn3 0.00208 0.00372 -0.01212
Mn4 -0.00006 0.00249 0.00082
Ni1 -0.00090 0.00049 -0.00430
Ni2 -0.02483 0.00502 0.03180
Hg1 0.00122 -0.00114 -0.00026
Hg2 0.00207 0.00179 0.00481

O8 moved by 0.00275 0.00549 -0.01369
O1 -0.00016 0.00596 -0.00771
O2 -0.00357 -0.00386 -0.00785
O3 0.00139 -0.00194 0.00437
O4 -0.00784 -0.00553 -0.01993
O5 0.00707 0.01286 0.00150
O6 0.00110 -0.00799 0.00186
O7 0.00089 0.00324 -0.00401
O8 -0.02569 -0.08241 0.16235
O9 -0.00021 0.00840 -0.00836
O10 0.00790 0.00151 0.00862
O11 0.00302 0.00177 -0.00248
O12 -0.00270 0.00302 -0.00020
Mn1 -0.00789 0.00366 -0.05000
Mn2 0.00301 0.06909 -0.05853
Mn3 -0.00078 -0.00095 0.01473
Mn4 0.00011 0.00008 -0.00098
Ni1 0.00081 -0.00108 0.00471
Ni2 0.02692 -0.00538 -0.03376
Hg1 -0.00121 0.00111 0.00026
Hg2 -0.00219 -0.00159 -0.00458

O10 moved by 0.01500 0.00011 0.00001
O1 -0.00016 0.00126 0.00655
O2 0.00038 -0.00170 -0.00182
O3 0.00721 0.01569 -0.00374
O4 -0.00022 0.00291 -0.00010
O5 0.00840 -0.01281 -0.00192
O6 -0.00083 0.00134 0.00545
O7 0.00439 0.00539 -0.00684
O8 0.03083 -0.00689 -0.00815
O9 -0.00008 -0.00576 0.00384
O10 -0.18639 -0.03289 -0.02598
O11 -0.00730 -0.00080 -0.00400
O12 -0.00723 0.00330 -0.00068
Mn1 0.06257 -0.01345 -0.02720
Mn2 -0.00645 -0.00154 -0.00020
Mn3 0.00055 -0.00305 0.00979
Mn4 0.02698 -0.00561 0.00479
Ni1 0.00005 -0.00084 0.00130
Ni2 0.02384 0.00328 0.01377
Hg1 -0.00057 0.00057 0.00009
Hg2 0.04403 0.05158 0.03502

O10 moved by -0.01500 -0.00011 -0.00001
O1 -0.00442 0.00574 -0.00290
O2 0.00022 -0.00092 0.00138
O3 -0.00900 -0.01392 0.00664
O4 -0.00008 -0.00040 0.00009
O5 -0.00483 0.01482 0.00031
O6 0.00535 -0.00827 -0.00909
O7 -0.00278 -0.00754 0.00412
O8 -0.02568 0.00053 0.00417
O9 -0.00350 0.00364 -0.00225
O10 0.18265 0.03176 0.03232
O11 0.01025 0.00384 0.00269
O12 0.00274 0.00285 0.00462
Mn1 -0.06091 0.00954 0.02201
Mn2 0.00634 -0.00102 0.00043
Mn3 0.00080 0.00574 -0.00676
Mn4 -0.02723 0.00865 -0.00557
Ni1 -0.00014 0.00021 -0.00072
Ni2 -0.02627 -0.00378 -0.01650
Hg1 0.00057 -0.00054 -0.00009
Hg2 -0.04409 -0.05093 -0.03489

O10 moved by -0.00329 0.01463 -0.00016
O1 -0.00726 0.00247 -0.00293
O2 0.00498 -0.00286 -0.00641
O3 0.00620 0.01148 -0.00242
O4 0.00019 -0.00682 -0.00123
O5 -0.01514 0.02965 -0.00353
O6 0.00036 0.00053 0.00716
O7 0.00012 -0.00342 0.00132
O8 0.00313 -0.00954 -0.00500
O9 -0.00226 -0.00571 0.00208
O10 0.00733 -0.24338 -0.05899
O11 0.00142 -0.00771 -0.00084
O12 -0.00528 0.00288 0.00101
Mn1 -0.02721 0.03847 0.02094
Mn2 0.00004 -0.00292 0.00083
Mn3 0.01097 0.00760 0.00105
Mn4 -0.00980 0.06543 -0.02467
Ni1 -0.00431 0.00132 0.00138
Ni2 0.00186 0.01461 0.00693
Hg1 -0.00023 -0.00289 0.00169
Hg2 0.03490 0.11081 0.06161

O10 moved by 0.00329 -0.01463 0.00016
O1 0.00274 0.00448 0.00670
O2 -0.00443 0.00030 0.00600
O3 -0.00806 -0.00951 0.00534
O4 -0.00062 0.00953 0.00154
O5 0.01930 -0.02832 0.00206
O6 0.00413 -0.00742 -0.01102
O7 0.00155 0.00147 -0.00431
O8 0.00144 0.00330 0.00110
O9 -0.00130 0.00358 -0.00056
O10 -0.01474 0.24233 0.05414
O11 0.00189 0.01062 -0.00041
O12 0.00071 0.00312 0.00335
Mn1 0.02709 -0.04191 -0.02476
Mn2 -0.00014 0.00018 -0.00047
Mn3 -0.00972 -0.00493 0.00165
Mn4 0.00965 -0.06730 0.02720
Ni1 0.00426 -0.00197 -0.00091
Ni2 -0.00174 -0.01411 -0.00739
Hg1 0.00024 0.00286 -0.00166
Hg2 -0.03224 -0.10629 -0.05762

O10 moved by -0.00275 -0.00549 0.01369
O1 0.00457 0.00371 0.01046
O2 -0.00536 0.00014 0.00845
O3 -0.00159 -0.00107 -0.00006
O4 -0.00038 0.00168 0.00189
O5 0.00341 -0.00564 -0.00197
O6 -0.00176 0.00517 0.00800
O7 -0.00387 -0.00750 0.00380
O8 0.00253 -0.00261 -0.00648
O9 0.00103 -0.00958 0.01058
O10 0.01653 0.04093 -0.15366
O11 0.00097 0.00459 -0.00724
O12 0.00074 0.00312 0.00535
Mn1 -0.02453 -0.00440 0.03656
Mn2 0.00233 -0.00096 0.00532
Mn3 -0.00630 0.00405 -0.02170
Mn4 -0.00133 -0.04549 0.05339
Ni1 0.00341 0.00054 -0.00717
Ni2 0.00813 -0.00036 0.01562
Hg1 -0.00023 -0.00092 0.00044
Hg2 0.00171 0.01462 0.03842

O10 moved by 0.00275 0.00549 -0.01369
O1 -0.00917 0.00326 -0.00676
O2 0.00618 -0.00279 -0.00910
O3 -0.00001 0.00327 0.00290
O4 0.00008 0.00077 -0.00159
O5 0.00000 0.00798 0.00047
O6 0.00631 -0.01228 -0.01181
O7 0.00540 0.00521 -0.00649
O8 0.00195 -0.00359 0.00263
O9 -0.00452 0.00730 -0.00893
O10 -0.02106 -0.03647 0.15376
O11 0.00220 -0.00156 0.00567
O12 -0.00523 0.00261 -0.00117
Mn1 0.02488 0.00079 -0.04093
Mn2 -0.00242 -0.00168 -0.00498
Mn3 0.00750 -0.00125 0.02450
Mn4 0.00113 0.04353 -0.05036
Ni1 -0.00341 -0.00114 0.00770
Ni2 -0.00824 0.00064 -0.01619
Hg1 0.00025 0.00089 -0.00044
Hg2 -0.00182 -0.01549 -0.03890

Mn1 moved by 0.01500 0.00011 0.00001
O1 -0.00790 -0.00394 0.00208
O2 0.03771 -0.00731 0.00350
O3 -0.00797 0.00162 0.00425
O4 0.07571 -0.02415 -0.03470
O5 0.03776 0.00459 -0.00192
O6 0.07278 0.01280 0.03703
O7 -0.00158 -0.00138 -0.00356
O8 0.07420 0.02181 0.03099
O9 -0.00175 -0.00886 0.00706
O10 0.05843 -0.01443 -0.01786
O11 0.00134 0.01192 -0.00415
O12 -0.00036 0.00198 0.00352
Mn1 -0.42824 -0.01619 -0.01015
Mn2 0.00682 -0.02855 0.03225
Mn3 0.00707 0.02642 -0.02800
Mn4 0.00573 0.02370 -0.02673
Ni1 0.00336 -0.01516 0.01881
Ni2 0.08122 0.00058 -0.00424
Hg1 0.00104 0.02470 0.00063
Hg2 -0.01538 -0.01016 -0.00881

Mn1 moved by -0.01500 -0.00011 -0.00001
O1 0.00340 0.01075 0.00181
O2 -0.03688 0.00416 -0.00337
O3 0.00632 0.00052 -0.00158
O4 -0.07222 0.02469 0.03123
O5 -0.03418 -0.00232 0.00015
O6 -0.07336 -0.02243 -0.04473
O7 0.00325 -0.00069 0.00077
O8 -0.06618 -0.02603 -0.03146
O9 -0.00184 0.00677 -0.00557
O10 -0.06508 0.01329 0.02266
O11 0.00181 -0.00920 0.00259
O12 -0.00423 0.00421 0.00046
Mn1 0.42753 0.01486 0.00835
Mn2 -0.00703 0.02567 -0.03147
Mn3 -0.00595 -0.02329 0.03012
Mn4 -0.00549 -0.02104 0.02667
Ni1 -0.00339 0.01452 -0.01851
Ni2 -0.08067 0.00007 0.00379
Hg1 -0.00113 -0.02470 -0.00067
Hg2 0.01531 0.01019 0.00876

Mn1 moved by -0.00329 0.01463 -0.00016
O1 -0.00394 0.00355 0.00254
O2 -0.00917 0.09768 -0.04332
O3 -0.00082 0.00219 0.00285
O4 -0.04711 0.05527 0.03018
O5 -0.00648 0.07505 -0.02546
O6 0.00277 0.03503 0.00461
O7 0.00235 0.00071 0.00460
O8 0.01451 0.04424 0.01164
O9 -0.00336 0.00245 0.00159
O10 -0.02717 0.03967 0.01553
O11 -0.00281 0.00435 0.00431
O12 -0.00308 0.00480 0.00484
Mn1 0.08098 -0.33729 0.03129
Mn2 -0.02229 -0.00975 -0.02616
Mn3 0.02405 -0.01638 -0.01269
Mn4 0.01699 -0.01672 -0.00954
Ni1 -0.01022 -0.00413 -0.01167
Ni2 -0.01443 -0.01466 -0.00786
Hg1 0.01362 0.01825 0.00812
Hg2 -0.00439 0.01567 0.01459

Mn1 moved by 0.00329 -0.01463 0.00016
O1 -0.00056 0.00342 0.00124
O2 0.00953 -0.09430 0.03825
O3 -0.00086 -0.00018 -0.00001
O4 0.04810 -0.05284 -0.03117
O5 0.00998 -0.07789 0.02803
O6 0.00155 -0.04202 -0.00843
O7 -0.00064 -0.00276 -0.00734
O8 -0.00994 -0.05076 -0.01579
O9 -0.00021 -0.00453 -0.00023
O10 0.02242 -0.04157 -0.01253
O11 0.00593 -0.00168 -0.00586
O12 -0.00157 0.00148 -0.00079
Mn1 -0.08155 0.33324 -0.03326
Mn2 0.02222 0.00730 0.02675
Mn3 -0.02247 0.01885 0.01512
Mn4 -0.01692 0.01956 0.00919
Ni1 0.01008 0.00327 0.01203
Ni2 0.01453 0.01528 0.00743
Hg1 -0.01386 -0.01815 -0.00832
Hg2 0.00423 -0.01571 -0.01431

Mn1 moved by -0.00275 -0.00549 0.01369
O1 -0.00099 0.00278 0.00041
O2 -0.00483 -0.06509 0.06049
O3 -0.00072 0.00233 0.00207
O4 -0.03653 0.00770 0.05773
O5 -0.00390 -0.05596 0.05203
O6 0.01627 -0.00953 0.04046
O7 -0.00072 0.00013 -0.01381
O8 0.01324 -0.00820 0.04720
O9 -0.00018 0.01005 -0.01904
O10 -0.03228 0.00447 0.04270
O11 0.01074 -0.00139 -0.02277
O12 -0.00321 0.00640 -0.01149
Mn1 0.07338 0.15135 -0.41477
Mn2 0.02826 -0.01068 0.04615
Mn3 -0.03537 -0.01658 0.07114
Mn4 -0.02663 -0.02136 0.05033
Ni1 0.01837 -0.00910 0.02694
Ni2 -0.01505 -0.00269 -0.02580
Hg1 -0.00647 0.00201 -0.00466
Hg2 0.00662 0.01339 0.01470

Mn1 moved by 0.00275 0.00549 -0.01369
O1 -0.00353 0.00413 0.00337
O2 0.00524 0.06882 -0.06535
O3 -0.00091 -0.00033 0.00077
O4 0.03849 -0.00624 -0.05952
O5 0.00745 0.05214 -0.04901
O6 -0.01199 0.00213 -0.04400
O7 0.00236 -0.00221 0.01109
O8 -0.00822 0.00212 -0.05060
O9 -0.00342 -0.01212 0.02045
O10 0.02691 -0.00590 -0.03907
O11 -0.00769 0.00407 0.02128
O12 -0.00150 -0.00022 0.01550
Mn1 -0.07591 -0.15476 0.41190
Mn2 -0.02753 0.00796 -0.04520
Mn3 0.03806 0.01994 -0.07012
Mn4 0.02610 0.02379 -0.04995
Ni1 -0.01882 0.00856 -0.02670
Ni2 0.01519 0.00331 0.02532
Hg1 0.00645 -0.00175 0.00454
Hg2 -0.00674 -0.01345 -0.01469

Mn2 moved by 0.01500 0.00011 0.00001
O1 -0.00036 0.00351 0.00072
O2 -0.00121 0.00130 -0.00454
O3 0.05887 -0.02157 -0.03262
O4 0.00093 -0.00188 0.00440
O5 0.03796 0.01950 0.02942
O6 -0.00052 -0.00251 -0.00205
O7 0.06532 0.02405 0.03355
O8 0.04030 -0.00300 0.00271
O9 0.02976 -0.02134 -0.02296
O10 -0.00792 -0.00272 0.00157
O11 0.02843 -0.00197 0.00149
O12 -0.00779 0.00377 0.00106
Mn1 0.00631 -0.02233 0.02181
Mn2 -0.40739 -0.00508 -0.01114
Mn3 0.00627 0.01955 -0.01908
Mn4 0.14235 0.00423 -0.00029
Ni1 0.00293 -0.01121 0.01792
Ni2 0.00344 0.01274 -0.02277
Hg1 -0.00004 0.00018 -0.00001
Hg2 0.00236 0.00478 0.00082

Mn2 moved by -0.01500 -0.00011 -0.00001
O1 -0.00416 0.00355 0.00299
O2 0.00177 -0.00389 0.00412
O3 -0.05684 0.02155 0.03217
O4 -0.00149 0.00444 -0.00394
O5 -0.03807 -0.01927 -0.03423
O6 0.00499 -0.00449 -0.00170
O7 -0.05999 -0.02413 -0.03294
O8 -0.03587 -0.00398 -0.00598
O9 -0.03686 0.02070 0.02762
O10 0.00486 -0.00002 0.00000
O11 -0.02572 0.00477 -0.00331
O12 0.00319 0.00244 0.00289
Mn1 -0.00747 0.01985 -0.02508
Mn2 0.40623 0.00358 0.01110
Mn3 -0.00499 -0.01701 0.02210
Mn4 -0.14099 -0.00171 0.00005
Ni1 -0.00302 0.01047 -0.01725
Ni2 -0.00340 -0.01206 0.02199
Hg1 0.00003 -0.00016 0.00005
Hg2 -0.00223 -0.00463 -0.00065

Mn2 moved by -0.00329 0.01463 -0.00016
O1 -0.00303 0.00499 0.00620
O2 -0.00206 -0.00037 0.00514
O3 -0.03887 0.05070 0.02968
O4 -0.00202 0.00419 0.00353
O5 0.01313 0.03806 0.01043
O6 0.01181 0.00142 0.00247
O7 0.00864 0.03919 0.01073
O8 -0.00242 0.09724 -0.04501
O9 -0.02517 0.04349 0.02108
O10 -0.00037 -0.00267 0.00025
O11 -0.01204 0.06419 -0.02318
O12 -0.00335 0.00572 0.00406
Mn1 -0.02896 -0.01138 -0.02843
Mn2 0.08780 -0.32998 0.05116
Mn3 0.02168 -0.01591 -0.01974
Mn4 -0.02772 -0.01509 -0.01457
Ni1 -0.01220 -0.00347 -0.01786
Ni2 0.01185 -0.00654 -0.00908
Hg1 0.00050 -0.00103 0.00395
Hg2 0.00281 0.03725 0.00920

Mn2 moved by 0.00329 -0.01463 0.00016
O1 -0.00151 0.00192 -0.00245
O2 0.00259 -0.00216 -0.00554
O3 0.03922 -0.04928 -0.02836
O4 0.00146 -0.00158 -0.00300
O5 -0.00974 -0.03574 -0.01212
O6 -0.00733 -0.00839 -0.00622
O7 -0.00728 -0.04156 -0.01392
O8 0.00674 -0.09727 0.03614
O9 0.02018 -0.04518 -0.01849
O10 -0.00270 -0.00003 0.00133
O11 0.01480 -0.06690 0.02541
O12 -0.00128 0.00055 -0.00021
Mn1 0.02747 0.00835 0.02519
Mn2 -0.08724 0.32738 -0.04887
Mn3 -0.02035 0.01879 0.02249
Mn4 0.02835 0.01769 0.01439
Ni1 0.01212 0.00285 0.01859
Ni2 -0.01185 0.00704 0.00855
Hg1 -0.00048 0.00104 -0.00392
Hg2 -0.00315 -0.03750 -0.00899

Mn2 moved by -0.00275 -0.00549 0.01369
O1 -0.00149 0.00305 -0.00544
O2 0.00265 0.00087 -0.01057
O3 -0.02673 0.00554 0.05928
O4 0.00016 0.00481 -0.01107
O5 0.00168 -0.00474 0.03722
O6 -0.00662 -0.00775 -0.01095
O7 0.01463 -0.00176 0.04992
O8 -0.00749 -0.06527 0.05867
O9 -0.01608 0.00505 0.04754
O10 -0.00059 0.00008 0.00606
O11 0.00403 -0.04762 0.05316
O12 0.00005 0.00088 0.00196
Mn1 0.03673 -0.00960 0.04624
Mn2 0.06552 0.16245 -0.37790
Mn3 -0.03324 -0.01092 0.05466
Mn4 -0.02684 -0.00733 -0.04078
Ni1 0.01892 -0.00444 0.02328
Ni2 -0.02253 -0.01262 0.03321
Hg1 -0.00074 0.00697 0.00664
Hg2 -0.00201 -0.01764 -0.02113

Mn2 moved by 0.00275 0.00549 -0.01369
O1 -0.00301 0.00390 0.00913
O2 -0.00214 -0.00339 0.01016
O3 0.02685 -0.00468 -0.05782
O4 -0.00064 -0.00229 0.01165
O5 0.00181 0.00675 -0.03908
O6 0.01103 0.00077 0.00717
O7 -0.01263 0.00011 -0.05277
O8 0.01148 0.06552 -0.06693
O9 0.01045 -0.00643 -0.04404
O10 -0.00252 -0.00282 -0.00455
O11 -0.00136 0.04471 -0.05084
O12 -0.00463 0.00535 0.00194
Mn1 -0.03881 0.00713 -0.04984
Mn2 -0.06419 -0.16589 0.37872
Mn3 0.03379 0.01330 -0.05115
Mn4 0.02733 0.00999 0.04061
Ni1 -0.01866 0.00362 -0.02251
Ni2 0.02312 0.01356 -0.03444
Hg1 0.00077 -0.00690 -0.00658
Hg2 0.00194 0.01768 0.02114

Ni1 moved by 0.01500 0.00011 0.00001
O1 0.02846 -0.00963 -0.02228
O2 0.03071 0.01282 0.01628
O3 -0.00059 0.00092 0.00215
O4 -0.00433 0.00033 -0.00044
O5 0.00241 0.00457 -0.00280
O6 0.01190 -0.00116 -0.00142
O7 0.01463 0.00068 -0.00324
O8 0.00189 -0.00256 -0.00274
O9 -0.00489 -0.00172 0.00080
O10 -0.00137 -0.00567 0.00278
O11 0.02527 0.00867 0.01528
O12 0.03934 -0.01162 -0.02548
Mn1 0.00271 -0.01085 0.01586
Mn2 0.00293 -0.01296 0.01655
Mn3 0.08178 0.00469 0.00239
Mn4 0.00346 0.01392 -0.01956
Ni1 -0.24134 0.00956 0.01610
Ni2 0.00280 0.00596 -0.01126
Hg1 0.00016 -0.01181 -0.00219
Hg2 0.00406 0.00586 0.00323

Ni1 moved by -0.01500 -0.00011 -0.00001
O1 -0.03596 0.01820 0.02830
O2 -0.02777 -0.01434 -0.01452
O3 -0.00110 0.00113 0.00074
O4 0.00375 0.00224 0.00083
O5 0.00116 -0.00242 0.00130
O6 -0.00735 -0.00564 -0.00264
O7 -0.01303 -0.00289 0.00052
O8 0.00271 -0.00372 -0.00118
O9 0.00134 -0.00045 0.00078
O10 -0.00162 0.00299 -0.00128
O11 -0.02478 -0.00688 -0.01898
O12 -0.04065 0.01668 0.02645
Mn1 -0.00397 0.00816 -0.01850
Mn2 -0.00304 0.01034 -0.01644
Mn3 -0.08006 -0.00180 0.00055
Mn4 -0.00336 -0.01137 0.01913
Ni1 0.24082 -0.01094 -0.01495
Ni2 -0.00276 -0.00534 0.01085
Hg1 -0.00019 0.01194 0.00229
Hg2 -0.00415 -0.00590 -0.00325

Ni1 moved by -0.00329 0.01463 -0.00016
O1 -0.01853 0.02445 0.01737
O2 0.00492 0.01560 0.00669
O3 -0.00183 0.00048 0.00256
O4 0.00053 0.00202 0.00167
O5 0.00318 0.00403 0.00369
O6 0.00335 0.03160 -0.02167
O7 -0.00082 0.04300 -0.01981
O8 0.00452 -0.00229 -0.00007
O9 -0.00188 -0.00095 0.00131
O10 -0.00206 0.00109 0.00181
O11 -0.00071 0.01469 0.00149
O12 -0.02300 0.02540 0.01772
Mn1 -0.01598 -0.00628 -0.02065
Mn2 -0.01146 -0.00426 -0.01246
Mn3 -0.01679 -0.01426 -0.00758
Mn4 0.01164 -0.00558 -0.00938
Ni1 0.06421 -0.15277 0.03370
Ni2 0.00508 -0.00501 -0.00467
Hg1 -0.00647 0.02766 0.00672
Hg2 0.00211 0.00139 0.00159

Ni1 moved by 0.00329 -0.01463 0.00016
O1 0.01258 -0.01692 -0.01269
O2 -0.00437 -0.01825 -0.00714
O3 0.00019 0.00161 0.00031
O4 -0.00113 0.00057 -0.00128
O5 0.00040 -0.00183 -0.00532
O6 0.00124 -0.04150 0.02054
O7 0.00247 -0.04186 0.01421
O8 0.00010 -0.00398 -0.00382
O9 -0.00167 -0.00121 0.00026
O10 -0.00094 -0.00388 -0.00029
O11 0.00392 -0.01207 -0.00293
O12 0.01925 -0.01923 -0.01449
Mn1 0.01476 0.00362 0.01793
Mn2 0.01131 0.00158 0.01262
Mn3 0.01790 0.01700 0.01048
Mn4 -0.01163 0.00811 0.00922
Ni1 -0.06341 0.15146 -0.03387
Ni2 -0.00504 0.00569 0.00414
Hg1 0.00623 -0.02762 -0.00626
Hg2 -0.00218 -0.00129 -0.00163

Ni1 moved by -0.00275 -0.00549 0.01369
O1 -0.02201 0.01376 0.03471
O2 0.00247 0.00059 0.01763
O3 0.00055 0.00324 -0.00296
O4 0.00201 -0.00019 0.00036
O5 0.00112 0.00130 -0.01050
O6 -0.00216 -0.04473 0.03819
O7 -0.00322 -0.03359 0.02520
O8 -0.00006 -0.00301 -0.00701
O9 -0.00008 -0.00151 0.00315
O10 -0.00045 0.00002 -0.00691
O11 0.00929 0.00416 0.01641
O12 -0.02446 0.00924 0.03512
Mn1 0.02138 -0.00399 0.02869
Mn2 0.01932 -0.01016 0.02107
Mn3 -0.01794 -0.00194 -0.02491
Mn4 -0.02511 -0.01181 0.03270
Ni1 0.05345 0.08634 -0.22016
Ni2 -0.01278 -0.00545 0.02108
Hg1 0.00132 -0.00567 -0.00492
Hg2 -0.00265 0.00338 0.00308

Ni1 moved by 0.00275 0.00549 -0.01369
O1 0.01616 -0.00591 -0.03033
O2 -0.00162 -0.00305 -0.01782
O3 -0.00224 -0.00118 0.00584
O4 -0.00258 0.00278 0.00006
O5 0.00236 0.00083 0.00893
O6 0.00702 0.03344 -0.03841
O7 0.00474 0.03535 -0.03090
O8 0.00470 -0.00325 0.00314
O9 -0.00349 -0.00064 -0.00161
O10 -0.00262 -0.00282 0.00844
O11 -0.00648 -0.00170 -0.01803
O12 0.02182 -0.00371 -0.03257
Mn1 -0.02231 0.00113 -0.03129
Mn2 -0.01973 0.00778 -0.02105
Mn3 0.01912 0.00461 0.02780
Mn4 0.02589 0.01479 -0.03372
Ni1 -0.05454 -0.08662 0.22072
Ni2 0.01249 0.00591 -0.02115
Hg1 -0.00132 0.00554 0.00501
Hg2 0.00265 -0.00327 -0.00306

Hg1 moved by 0.01500 0.00011 0.00001
O1 0.02691 0.01201 0.00591
O2 -0.00255 -0.00089 0.00027
O3 -0.00102 0.00315 0.00390
O4 -0.00320 0.00160 0.00065
O5 0.00098 -0.00161 -0.00210
O6 0.03141 0.00494 0.00208
O7 0.00068 0.00111 0.00099
O8 0.00301 -0.00382 -0.00073
O9 -0.00262 -0.00376 -0.00058
O10 -0.00205 -0.00176 0.00027
O11 0.00092 0.00098 -0.00134
O12 -0.00160 0.00248 0.00312
Mn1 0.00039 0.01315 -0.00248
Mn2 -0.00010 -0.00081 -0.00044
Mn3 0.00193 0.01580 0.00042
Mn4 0.00002 0.00178 -0.00072
Ni1 0.00006 -0.00666 -0.00077
Ni2 0.00020 -0.00589 -0.00142
Hg1 -0.05518 -0.03132 -0.00816
Hg2 0.00181 -0.00049 0.00112

Hg1 moved by -0.00329 0.01463 -0.00016
O1 -0.00213 0.21672 0.00421
O2 -0.00114 -0.00655 0.00038
O3 0.00011 0.00171 -0.00203
O4 -0.00174 -0.00394 0.00079
O5 0.00110 0.00173 -0.00250
O6 0.00420 0.22768 0.00135
O7 0.00182 -0.00044 -0.00498
O8 -0.00213 -0.00528 -0.00518
O9 -0.00250 -0.00047 -0.00102
O10 -0.00084 -0.00408 -0.00111
O11 0.00222 -0.00133 -0.00262
O12 -0.00682 0.00099 -0.00132
Mn1 0.02315 0.01931 0.01521
Mn2 0.00010 -0.00237 0.00724
Mn3 0.02423 0.02174 0.01798
Mn4 0.00026 0.00022 0.00701
Ni1 -0.01170 0.02598 0.00211
Ni2 -0.01190 0.02676 0.00180
Hg1 -0.01454 -0.52013 -0.03596
Hg2 -0.00174 0.00176 -0.00138

Hg1 moved by -0.00275 -0.00549 0.01369
O1 -0.00555 -0.07515 0.02440
O2 0.00045 -0.00048 0.00036
O3 0.00191 -0.00323 -0.00129
O4 -0.00023 0.00213 0.00075
O5 -0.00047 -0.00158 -0.00354
O6 -0.00091 -0.08017 0.02186
O7 0.00350 -0.00522 -0.00416
O8 0.00429 -0.00191 -0.00107
O9 -0.00396 -0.00370 -0.00206
O10 -0.00155 0.00133 0.00272
O11 0.00148 0.00407 0.00113
O12 -0.00037 0.00436 0.00273
Mn1 -0.00935 -0.00509 -0.00887
Mn2 -0.00023 0.00269 0.00568
Mn3 -0.00787 -0.00235 -0.00568
Mn4 -0.00001 0.00533 0.00545
Ni1 0.00224 -0.00291 -0.00320
Ni2 0.00234 -0.00235 -0.00396
Hg1 0.01289 0.16654 -0.03399
Hg2 0.00141 -0.00229 0.00274

Hg2 moved by 0.01500 0.00011 0.00001
O1 -0.00139 0.00359 0.00168
O2 0.00248 0.00013 -0.00001
O3 -0.00415 -0.00045 0.00193
O4 0.00192 0.00276 0.00038
O5 0.00475 0.00301 -0.00301
O6 0.00322 -0.00341 -0.00207
O7 -0.00246 -0.00245 -0.00100
O8 0.00108 0.00037 0.00157
O9 0.00122 0.00089 -0.00156
O10 0.04261 0.04306 0.02934
O11 0.04559 0.04787 0.02898
O12 -0.00344 0.00647 0.00540
Mn1 -0.01615 -0.00907 -0.00017
Mn2 0.00219 0.00235 -0.00002
Mn3 -0.01458 -0.00640 0.00267
Mn4 0.00242 0.00537 -0.00059
Ni1 0.00402 0.00284 -0.00050
Ni2 0.00424 0.00342 -0.00109
Hg1 0.00182 -0.00135 0.00135
Hg2 -0.07538 -0.09900 -0.06328

Hg2 moved by -0.00329 0.01463 -0.00016
O1 -0.00310 0.00211 -0.00217
O2 0.00153 -0.00181 -0.00293
O3 -0.00208 -0.00346 0.00237
O4 0.00094 0.00082 -0.00253
O5 0.00108 -0.00409 0.00007
O6 0.00149 -0.00491 -0.00591
O7 -0.00039 -0.00549 -0.00059
O8 0.00172 -0.00553 -0.00183
O9 -0.00234 -0.00654 0.00174
O10 0.03590 0.10589 0.06542
O11 0.04241 0.11388 0.06892
O12 -0.00315 0.00092 0.00218
Mn1 -0.00729 0.01382 0.01577
Mn2 0.00397 0.03623 -0.00217
Mn3 -0.00588 0.01659 0.01893
Mn4 0.00363 0.03864 -0.00261
Ni1 0.00472 0.00168 0.00617
Ni2 0.00484 0.00228 0.00564
Hg1 -0.00090 0.00193 -0.00222
Hg2 -0.07711 -0.30296 -0.16425

Hg2 moved by -0.00275 -0.00549 0.01369
O1 -0.00316 0.00389 0.00169
O2 0.00179 -0.00256 -0.00450
O3 -0.00007 0.00238 0.00302
O4 0.00123 0.00002 -0.00417
O5 0.00163 0.00560 0.00068
O6 0.00142 -0.00315 -0.00207
O7 0.00165 0.00040 0.00011
O8 0.00225 -0.00601 0.00046
O9 -0.00199 0.00353 0.00221
O10 0.00334 0.00855 0.03815
O11 0.00663 0.01195 0.03659
O12 -0.00230 0.00020 0.00439
Mn1 -0.00226 0.00686 0.00959
Mn2 -0.00145 -0.00792 -0.01633
Mn3 -0.00084 0.00955 0.01232
Mn4 -0.00137 -0.00522 -0.01682
Ni1 -0.00004 0.00031 0.00276
Ni2 0.00014 0.00097 0.00231
Hg1 0.00088 -0.00139 0.00299
Hg2 -0.00747 -0.02796 -0.07337
```

### The modes' shifts

Each relaxed mode's eigenvector was applied to the two cells' dynamical matrices, which gives its frequency in each to first order and keeps the modes paired. The bulk modulus from the two cells is 1.7216/0.02400 = 71.7 GPa. For the highest mode the slope is (674.73 − 656.68)/1.7216 = 10.49 cm⁻¹ per GPa, and its Grüneisen parameter, the modulus times the slope over the frequency, is 71.7 × 10.49/666.1 = 1.13. An error bar is half the difference between the slopes from squeezing and from stretching, so it holds both the noise and the curvature.

| cm⁻¹ | Symmetry | Squeezed | Stretched | Slope (cm⁻¹ per GPa) | Grüneisen parameter | Kinetic energy and motion |
| --- | --- | --- | --- | --- | --- | --- |
| 53.64 | Au | 54.37 | 53.28 | 0.63 ± 0.21 | 0.85 | Hg 97% |
| 57.39 | Au | 56.40 | 58.20 | -1.05 ± 0.08 | -1.31 | Hg 90% |
| 71.60 | Au | 71.93 | 71.45 | 0.28 ± 0.10 | 0.28 | Hg 65%, Mn 17% |
| 75.73 | Au | 76.66 | 75.31 | 0.79 ± 0.27 | 0.75 | Hg 56%, Mn 21% |
| 116.20 | Au | 117.44 | 114.99 | 1.43 ± 0.03 | 0.88 | Hg 60%, Mn 17%, O 16% |
| 154.19 | Ag | 155.74 | 152.82 | 1.69 ± 0.07 | 0.79 | Ni 78%, O 17% |
| 171.54 | Au | 173.17 | 170.01 | 1.83 ± 0.02 | 0.77 | Hg 46%, Mn 31%, O 22% |
| 178.85 | Ag | 179.82 | 177.93 | 1.10 ± 0.01 | 0.44 | Ni 48%, Mn 27%, O 25% |
| 185.61 | Au | 187.27 | 183.98 | 1.91 ± 0.03 | 0.74 | Ni 40%, Mn 36%, O 20% |
| 201.60 | Au | 202.72 | 200.47 | 1.31 ± 0.05 | 0.47 | Mn 47%, Ni 27%, O 24% |
| 204.92 | Au | 207.07 | 202.77 | 2.50 ± 0.07 | 0.88 | Hg 28%, Ni 25%, Mn 25% |
| 212.41 | Ag | 214.04 | 210.84 | 1.86 ± 0.02 | 0.63 | Mn 60%, O 26% |
| 222.97 | Ag | 224.47 | 221.45 | 1.76 ± 0.06 | 0.57 | Ni 47%, Mn 35%, O 18% |
| 227.62 | Ag | 228.44 | 226.72 | 1.00 ± 0.07 | 0.32 | Mn 63%, O 23% |
| 243.51 | Au | 245.62 | 241.41 | 2.45 ± 0.06 | 0.72 | Ni 52%, Mn 27%, O 19% |
| 258.75 | Ag | 260.90 | 256.58 | 2.51 ± 0.08 | 0.70 | Mn 54%, O 25%, Ni 22% |
| 301.82 | Au | 304.97 | 298.68 | 3.66 ± 0.09 | 0.87 | Mn 49%, O 43% |
| 305.48 | Ag | 308.94 | 301.93 | 4.07 ± 0.17 | 0.96 | Mn 51%, O 39% |
| 315.11 | Au | 318.49 | 311.65 | 3.97 ± 0.15 | 0.90 | Ni 51%, Mn 26%, O 20% |
| 335.26 | Ag | 338.52 | 331.91 | 3.84 ± 0.16 | 0.82 | O 47%, Mn 35%, Ni 18% |
| 356.04 | Ag | 358.62 | 353.49 | 2.98 ± 0.07 | 0.60 | O 75%, Mn 16% |
| 372.58 | Au | 376.37 | 368.71 | 4.45 ± 0.16 | 0.86 | O 88% |
| 377.01 | Ag | 379.86 | 374.00 | 3.40 ± 0.18 | 0.65 | O 65%, Mn 28% |
| 382.05 | Au | 385.34 | 378.59 | 3.92 ± 0.20 | 0.74 | O 90% |
| 386.29 | Ag | 389.60 | 382.90 | 3.89 ± 0.16 | 0.72 | O 59%, Mn 32% |
| 399.05 | Au | 402.52 | 395.48 | 4.09 ± 0.17 | 0.74 | O 94%; stretches Mn–O |
| 410.35 | Ag | 414.49 | 406.22 | 4.80 ± 0.13 | 0.84 | O 85% |
| 417.82 | Au | 422.81 | 412.78 | 5.83 ± 0.18 | 1.00 | O 92%; stretches Mn–O |
| 430.31 | Ag | 435.62 | 424.97 | 6.18 ± 0.18 | 1.03 | O 92%; stretches Mn–O |
| 433.31 | Ag | 438.21 | 428.35 | 5.73 ± 0.19 | 0.95 | O 90%; stretches Mn–O |
| 442.37 | Ag | 447.82 | 436.83 | 6.38 ± 0.22 | 1.03 | O 95%; stretches Mn–O |
| 446.06 | Au | 450.33 | 441.69 | 5.02 ± 0.19 | 0.81 | O 85%; stretches Mn–O |
| 452.80 | Au | 456.85 | 448.65 | 4.76 ± 0.18 | 0.75 | O 87% |
| 454.73 | Au | 458.30 | 451.15 | 4.16 ± 0.12 | 0.66 | O 85% |
| 461.29 | Ag | 466.04 | 456.50 | 5.54 ± 0.17 | 0.86 | O 82% |
| 472.58 | Ag | 476.66 | 468.35 | 4.82 ± 0.22 | 0.73 | O 83%, Mn 17%; stretches Mn–O |
| 472.82 | Au | 476.80 | 468.73 | 4.69 ± 0.19 | 0.71 | O 96%; stretches Mn–O |
| 476.29 | Au | 479.52 | 472.95 | 3.82 ± 0.16 | 0.58 | O 89%; stretches Mn–O |
| 484.85 | Ag | 488.20 | 481.37 | 3.97 ± 0.19 | 0.59 | O 81%, Mn 18%; stretches Mn–O |
| 491.29 | Au | 495.93 | 486.59 | 5.43 ± 0.18 | 0.79 | O 88%; stretches Mn–O |
| 497.87 | Ag | 501.56 | 494.14 | 4.31 ± 0.14 | 0.62 | O 88%; stretches Mn–O |
| 501.15 | Au | 505.76 | 496.42 | 5.43 ± 0.21 | 0.78 | O 80%, Mn 20%; stretches Mn–O |
| 506.56 | Ag | 509.73 | 503.28 | 3.75 ± 0.17 | 0.53 | O 87%; stretches Mn–O |
| 511.27 | Au | 515.46 | 506.98 | 4.93 ± 0.19 | 0.69 | O 82%, Mn 18%; stretches Mn–O |
| 514.39 | Au | 518.94 | 509.75 | 5.34 ± 0.19 | 0.74 | O 85%; stretches Mn–O |
| 518.02 | Ag | 522.76 | 513.22 | 5.54 ± 0.18 | 0.77 | O 96% |
| 528.54 | Ag | 533.05 | 523.91 | 5.31 ± 0.21 | 0.72 | O 88%; stretches Mn–O |
| 540.55 | Au | 545.77 | 535.10 | 6.20 ± 0.30 | 0.82 | O 65%, Mn 35%; stretches Mn–O |
| 544.44 | Ag | 548.66 | 540.05 | 5.00 ± 0.23 | 0.66 | O 71%, Mn 29%; stretches Mn–O |
| 557.15 | Ag | 560.91 | 553.30 | 4.42 ± 0.18 | 0.57 | O 74%, Mn 26%; stretches Mn–O |
| 558.87 | Au | 563.95 | 553.58 | 6.02 ± 0.28 | 0.77 | O 66%, Mn 33%; stretches Mn–O |
| 571.09 | Ag | 574.88 | 567.00 | 4.58 ± 0.30 | 0.57 | O 84%, Mn 16%; stretches Mn–O |
| 583.62 | Au | 589.15 | 577.93 | 6.52 ± 0.27 | 0.80 | O 68%, Mn 32%; stretches Mn–O |
| 620.28 | Ag | 623.10 | 617.01 | 3.54 ± 0.35 | 0.41 | O 89%; stretches Hg–O and Mn–O |
| 643.30 | Au | 647.93 | 638.25 | 5.62 ± 0.40 | 0.63 | O 92%; stretches Hg–O |
| 664.78 | Ag | 671.43 | 657.17 | 8.29 ± 0.78 | 0.89 | O 97%; stretches Hg–O |
| 666.13 | Au | 674.73 | 656.68 | 10.49 ± 0.77 | 1.13 | O 92%; stretches Hg–O |

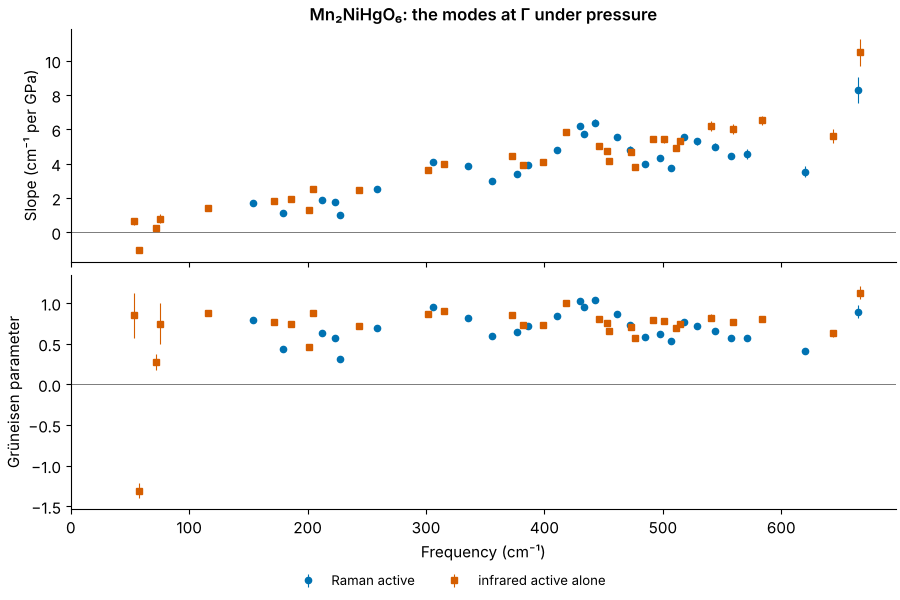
The slope with pressure (top) and the Grüneisen parameter (bottom) of each mode at Γ of polymorph S5 of Mn2NiHgO6. An error bar is half the difference between the slopes from squeezing and from stretching.

The error bars are numerical, and rounded up. They leave out the functional's own error, which is usually the larger, and all effects of temperature.


```
Our DFT code, r²SCAN+rVV10+U with spin, the forces in the squeezed cell: 20 atoms (P-1 at rest), 6×5×4 k-points, 500 eV, 5 s (median of 61 runs) on one NVIDIA H100 GPU
Our DFT code, r²SCAN+rVV10+U with spin, the forces in the stretched cell: 20 atoms (P-1 at rest), 6×5×4 k-points, 500 eV, 6 s (median of 61 runs) on one NVIDIA H100 GPU
```

## Photoelasticity: polymorph S5 of Mn2NiHgO6

The modes are from r²SCAN+rVV10 with a Hubbard U of 5.75 eV on Mn and 5.22 eV on Ni, and the response to a field from HSE06, in our DFT code. The log of the vibrations tells of the spins and the U.

A strain changes the refractive indices. The photoelastic tensor p is the slope of the inverse of ε∞ against the strain.

The relaxed cell was strained in each of the six ways, in both senses, with the atoms held at their fractional places. The stress in GPa, positive in tension, and the forces in eV/Å are from r²SCAN+rVV10 with a Hubbard U of 5.75 eV on Mn and 5.22 eV on Ni on a mesh of 6×6×5 k-points. ε∞ is from HSE06 on a mesh of 4×4×3. Shears are engineering strains, and tensors are listed as xx, yy, zz, yz, xz and xy. Our DFT code returned:

```
strain xx +1%
stress 2.1741 0.4794 0.7062 0.2146 0.0273 0.0282
ε∞ 5.873671 4.248011 5.600460 -0.660637 0.019988 0.192875
O1 -0.01101 -0.05232 -0.04849
O2 0.03672 -0.04638 -0.07090
O3 -0.00201 0.06816 0.03921
O4 -0.03672 0.04638 0.07090
O5 0.00495 0.03641 0.03135
O6 0.01101 0.05232 0.04849
O7 0.00201 -0.06816 -0.03921
O8 -0.02181 -0.04205 -0.07616
O9 -0.00495 -0.03641 -0.03135
O10 0.03632 0.00516 -0.03013
O11 -0.03632 -0.00516 0.03013
O12 0.02181 0.04205 0.07616
Mn1 0.03129 -0.02557 0.00517
Mn2 -0.01393 -0.01271 -0.00030
Mn3 -0.03129 0.02557 -0.00517
Mn4 0.01393 0.01271 0.00030
Ni1 0.01895 0.00839 -0.01180
Ni2 -0.01895 -0.00839 0.01180
Hg1 0.00000 0.00000 0.00000
Hg2 0.00000 0.00000 0.00000

strain xx -1%
stress -2.3603 -0.4990 -0.7764 -0.2555 -0.0269 -0.0284
ε∞ 5.628126 4.266914 5.559844 -0.644855 0.029567 0.187101
O1 0.01561 0.05653 0.05680
O2 -0.04127 0.04977 0.07673
O3 0.00178 -0.07083 -0.04539
O4 0.04127 -0.04977 -0.07673
O5 -0.00334 -0.03914 -0.03871
O6 -0.01561 -0.05653 -0.05680
O7 -0.00178 0.07083 0.04539
O8 0.02595 0.04497 0.08291
O9 0.00334 0.03914 0.03871
O10 -0.04085 -0.00374 0.03590
O11 0.04085 0.00374 -0.03590
O12 -0.02595 -0.04497 -0.08291
Mn1 -0.03197 0.02492 -0.00377
Mn2 0.00848 0.01311 -0.00067
Mn3 0.03197 -0.02492 0.00377
Mn4 -0.00848 -0.01311 0.00067
Ni1 -0.02090 -0.00928 0.01415
Ni2 0.02090 0.00928 -0.01415
Hg1 0.00000 0.00000 0.00000
Hg2 0.00000 0.00000 0.00000

strain yy +1%
stress 0.4748 2.7150 0.7504 -0.0382 0.0714 0.1381
ε∞ 5.751920 4.311445 5.598044 -0.665369 0.023934 0.198289
O1 0.02294 0.16240 0.02236
O2 -0.00140 -0.17095 0.02936
O3 0.00213 0.11686 -0.01918
O4 0.00140 0.17095 -0.02936
O5 0.00310 0.14936 -0.02650
O6 -0.02294 -0.16240 -0.02236
O7 -0.00213 -0.11686 0.01918
O8 -0.00068 -0.15658 0.03491
O9 -0.00310 -0.14936 0.02650
O10 0.05148 -0.01646 0.09148
O11 -0.05148 0.01646 -0.09148
O12 0.00068 0.15658 -0.03491
Mn1 -0.04452 0.00387 0.00294
Mn2 -0.01667 -0.01583 -0.00505
Mn3 0.04452 -0.00387 -0.00294
Mn4 0.01667 0.01583 0.00505
Ni1 -0.01902 0.01148 0.01530
Ni2 0.01902 -0.01148 -0.01530
Hg1 0.00000 0.00000 0.00000
Hg2 0.00000 0.00000 0.00000

strain yy -1%
stress -0.5038 -2.9296 -0.8186 0.0781 -0.0841 -0.1538
ε∞ 5.733723 4.207994 5.562148 -0.642218 0.026048 0.181863
O1 -0.02498 -0.19510 -0.02545
O2 0.00052 0.18100 -0.03686
O3 -0.00268 -0.12142 0.02224
O4 -0.00052 -0.18100 0.03686
O5 -0.00316 -0.15685 0.03059
O6 0.02498 0.19510 0.02545
O7 0.00268 0.12142 -0.02224
O8 0.00274 0.16649 -0.04288
O9 0.00316 0.15685 -0.03059
O10 -0.05715 0.01735 -0.10526
O11 0.05715 -0.01735 0.10526
O12 -0.00274 -0.16649 0.04288
Mn1 0.04552 -0.00543 -0.00244
Mn2 0.02053 0.01733 0.00501
Mn3 -0.04552 0.00543 0.00244
Mn4 -0.02053 -0.01733 -0.00501
Ni1 0.01892 -0.01186 -0.01521
Ni2 -0.01892 0.01186 0.01521
Hg1 0.00000 0.00000 0.00000
Hg2 0.00000 0.00000 0.00000

strain zz +1%
stress 0.7075 0.7538 1.9567 -0.0653 0.0518 0.0258
ε∞ 5.763778 4.255234 5.678797 -0.677328 0.020336 0.193093
O1 0.01648 -0.05208 -0.04940
O2 -0.00053 -0.05002 -0.06956
O3 -0.00049 0.07003 0.08557
O4 0.00053 0.05002 0.06956
O5 0.00595 0.03520 0.07801
O6 -0.01648 0.05208 0.04940
O7 0.00049 -0.07003 -0.08557
O8 0.01009 -0.04382 -0.07491
O9 -0.00595 -0.03520 -0.07801
O10 0.00748 0.00977 -0.00170
O11 -0.00748 -0.00977 0.00170
O12 -0.01009 0.04382 0.07491
Mn1 0.00761 0.00139 0.03684
Mn2 -0.00761 0.00125 -0.00624
Mn3 -0.00761 -0.00139 -0.03684
Mn4 0.00761 -0.00125 0.00624
Ni1 0.00659 0.00405 -0.00767
Ni2 -0.00659 -0.00405 0.00767
Hg1 0.00000 0.00000 0.00000
Hg2 0.00000 0.00000 0.00000

strain zz -1%
stress -0.7742 -0.8145 -2.0479 0.0727 -0.0558 -0.0284
ε∞ 5.725389 4.261254 5.486070 -0.630720 0.028717 0.186817
O1 -0.01470 0.05545 0.05311
O2 -0.00059 0.05395 0.07107
O3 -0.00088 -0.07377 -0.09039
O4 0.00059 -0.05395 -0.07107
O5 -0.00397 -0.03869 -0.08127
O6 0.01470 -0.05545 -0.05311
O7 0.00088 0.07377 0.09039
O8 -0.00825 0.04748 0.07733
O9 0.00397 0.03869 0.08127
O10 -0.00992 -0.00793 0.00252
O11 0.00992 0.00793 -0.00252
O12 0.00825 -0.04748 -0.07733
Mn1 -0.01085 -0.00311 -0.03700
Mn2 0.01030 -0.00223 0.00612
Mn3 0.01085 0.00311 0.03700
Mn4 -0.01030 0.00223 -0.00612
Ni1 -0.00866 -0.00360 0.00792
Ni2 0.00866 0.00360 -0.00792
Hg1 0.00000 0.00000 0.00000
Hg2 0.00000 0.00000 0.00000

strain yz +2%
stress 0.4387 -0.1975 -0.2241 1.9909 0.0549 0.1191
ε∞ 5.743921 4.246850 5.541690 -0.587489 0.034446 0.194486
O1 -0.02189 0.04376 -0.14184
O2 0.03016 0.05600 -0.20559
O3 -0.00288 0.03778 0.19605
O4 -0.03016 -0.05600 0.20559
O5 0.00982 -0.02806 0.19041
O6 0.02189 -0.04376 0.14184
O7 0.00288 -0.03778 -0.19605
O8 -0.04910 0.07316 -0.19852
O9 -0.00982 0.02806 -0.19041
O10 0.07013 0.16927 -0.06291
O11 -0.07013 -0.16927 0.06291
O12 0.04910 -0.07316 0.19852
Mn1 0.00210 -0.00334 0.02932
Mn2 0.02413 -0.04078 0.04964
Mn3 -0.00210 0.00334 -0.02932
Mn4 -0.02413 0.04078 -0.04964
Ni1 -0.01976 0.02545 0.00485
Ni2 0.01976 -0.02545 -0.00485
Hg1 0.00000 0.00000 0.00000
Hg2 0.00000 0.00000 0.00000

strain yz -2%
stress -0.4990 0.0366 0.0533 -1.9071 -0.0671 -0.1314
ε∞ 5.745489 4.275604 5.629288 -0.724842 0.015727 0.185338
O1 0.02377 -0.03063 0.14256
O2 -0.03202 -0.03850 0.19588
O3 0.00197 -0.04672 -0.19836
O4 0.03202 0.03850 -0.19588
O5 -0.00883 0.01166 -0.18433
O6 -0.02377 0.03063 -0.14256
O7 -0.00197 0.04672 0.19836
O8 0.05282 -0.05512 0.18924
O9 0.00883 -0.01166 0.18433
O10 -0.07979 -0.17043 0.04431
O11 0.07979 0.17043 -0.04431
O12 -0.05282 0.05512 -0.18924
Mn1 -0.00443 -0.00104 -0.03025
Mn2 -0.02131 0.03769 -0.04826
Mn3 0.00443 0.00104 0.03025
Mn4 0.02131 -0.03769 0.04826
Ni1 0.01916 -0.02492 -0.00659
Ni2 -0.01916 0.02492 0.00659
Hg1 0.00000 0.00000 0.00000
Hg2 0.00000 0.00000 0.00000

strain xz +2%
stress -0.0529 0.1273 0.0070 0.0396 2.1040 0.3525
ε∞ 5.752784 4.266310 5.584440 -0.645625 0.117724 0.176520
O1 -0.15407 -0.02596 -0.04439
O2 -0.13854 0.02459 0.08391
O3 0.19219 -0.01138 -0.00247
O4 0.13854 -0.02459 -0.08391
O5 0.13509 0.00404 -0.00341
O6 0.15407 0.02596 0.04439
O7 -0.19219 0.01138 0.00247
O8 -0.13635 -0.00447 -0.03368
O9 -0.13509 -0.00404 0.00341
O10 -0.07071 0.05498 0.08476
O11 0.07071 -0.05498 -0.08476
O12 0.13635 0.00447 0.03368
Mn1 -0.03259 0.00301 0.01473
Mn2 -0.02268 0.01604 0.03382
Mn3 0.03259 -0.00301 -0.01473
Mn4 0.02268 -0.01604 -0.03382
Ni1 -0.02199 -0.01058 0.02545
Ni2 0.02199 0.01058 -0.02545
Hg1 0.00000 0.00000 0.00000
Hg2 0.00000 0.00000 0.00000

strain xz -2%
stress -0.1610 -0.1833 -0.2079 -0.0822 -2.1002 -0.3589
ε∞ 5.750226 4.250294 5.583815 -0.662788 -0.068507 0.203828
O1 0.16193 0.03370 0.06203
O2 0.13077 -0.01716 -0.06907
O3 -0.19446 0.00187 -0.01783
O4 -0.13077 0.01716 0.06907
O5 -0.13272 -0.01037 -0.01478
O6 -0.16193 -0.03370 -0.06203
O7 0.19446 -0.00187 0.01783
O8 0.14121 0.01336 0.04793
O9 0.13272 0.01037 0.01478
O10 0.06367 -0.05229 -0.07331
O11 -0.06367 0.05229 0.07331
O12 -0.14121 -0.01336 -0.04793
Mn1 0.02820 -0.00438 -0.01257
Mn2 0.01852 -0.01699 -0.03326
Mn3 -0.02820 0.00438 0.01257
Mn4 -0.01852 0.01699 0.03326
Ni1 0.01868 0.00940 -0.02303
Ni2 -0.01868 -0.00940 0.02303
Hg1 0.00000 0.00000 0.00000
Hg2 0.00000 0.00000 0.00000

strain xy +2%
stress 0.0361 0.2628 0.0196 0.1095 0.3499 1.3661
ε∞ 5.761975 4.281263 5.593497 -0.651541 0.019222 0.241106
O1 -0.12573 0.00308 -0.01198
O2 -0.18528 0.05355 0.03259
O3 0.18499 -0.00767 0.00027
O4 0.18528 -0.05355 -0.03259
O5 0.17212 -0.01584 0.01789
O6 0.12573 -0.00308 0.01198
O7 -0.18499 0.00767 -0.00027
O8 -0.18766 -0.02003 -0.02159
O9 -0.17212 0.01584 -0.01789
O10 -0.10210 0.09673 0.05920
O11 0.10210 -0.09673 -0.05920
O12 0.18766 0.02003 0.02159
Mn1 -0.04952 -0.01696 -0.02090
Mn2 -0.00332 -0.05385 0.06850
Mn3 0.04952 0.01696 0.02090
Mn4 0.00332 0.05385 -0.06850
Ni1 0.01405 -0.02350 -0.01570
Ni2 -0.01405 0.02350 0.01570
Hg1 0.00000 0.00000 0.00000
Hg2 0.00000 0.00000 0.00000

strain xy -2%
stress -0.0771 -0.3201 -0.0889 -0.1407 -0.3591 -1.3676
ε∞ 5.730226 4.237199 5.566123 -0.655278 0.030197 0.139138
O1 0.12976 0.00486 0.01990
O2 0.18266 -0.04471 -0.02965
O3 -0.18522 0.00083 -0.00803
O4 -0.18266 0.04471 0.02965
O5 -0.17215 0.00587 -0.02381
O6 -0.12976 -0.00486 -0.01990
O7 0.18522 -0.00083 0.00803
O8 0.19013 0.02828 0.02435
O9 0.17215 -0.00587 0.02381
O10 0.09693 -0.09823 -0.06360
O11 -0.09693 0.09823 0.06360
O12 -0.19013 -0.02828 -0.02435
Mn1 0.04946 0.01612 0.02335
Mn2 0.00207 0.05261 -0.06693
Mn3 -0.04946 -0.01612 -0.02335
Mn4 -0.00207 -0.05261 0.06693
Ni1 -0.01441 0.02142 0.01565
Ni2 0.01441 -0.02142 -0.01565
Hg1 0.00000 0.00000 0.00000
Hg2 0.00000 0.00000 0.00000
```

For the strain xx, ε∞ xx has the slope (5.873671 − 5.628126)/0.02 = 12.2772. The slope of the inverse is −ε∞⁻¹ (slope) ε∞⁻¹. Here and for the indices, ε∞ is the unstrained one of the permittivity's run, from a mesh of 4×4×3, whose xx, yy, zz, yz, xz and xy are 5.7869, 4.2697, 5.6190, -0.6655, 0.0262, 0.1907. With the light's pairs xx, yy, zz, yz, xz and xy as rows and the strains as columns, and averaged over the symmetry, p with the atoms held is:

```
-0.367  -0.025  -0.057   0.002  -0.001  -0.017
 0.063  -0.278   0.042  -0.003  -0.029  -0.055
-0.058  -0.051  -0.293   0.038  -0.002  -0.024
 0.030   0.007   0.055  -0.135  -0.015  -0.014
 0.017   0.000   0.012  -0.012  -0.142  -0.003
 0.005  -0.023  -0.010  -0.011   0.007  -0.101
```

The strain's forces shift the atoms by the inverse of the force constants times those forces, and the Raman tensors turn the shifts into a further change of ε∞, 4π/V times their product. That adds:

```
 0.073   0.116   0.081   0.055   0.006  -0.009
 0.034   0.225   0.041   0.012   0.015   0.004
 0.081   0.119   0.073   0.050   0.011  -0.007
 0.020  -0.020   0.023   0.049   0.001   0.008
-0.009  -0.004  -0.003  -0.004   0.050   0.038
-0.004  -0.011  -0.007   0.006   0.023   0.029
```

So the whole tensor is:

```
-0.294   0.090   0.024   0.057   0.005  -0.026
 0.097  -0.053   0.083   0.009  -0.014  -0.051
 0.023   0.068  -0.220   0.087   0.008  -0.031
 0.050  -0.013   0.078  -0.086  -0.015  -0.006
 0.008  -0.005   0.009  -0.015  -0.092   0.035
 0.001  -0.034  -0.017  -0.005   0.029  -0.072
```

The strain xx was repeated from a mesh of 5×5×4, which returned these values of ε∞ for its two senses:

```
5.878052 4.251151 5.604481 -0.662183 0.018633 0.192920
5.632325 4.269977 5.563653 -0.646344 0.028310 0.187132
```

Its largest entry is p₁₁ = -0.294. The tests of the frequencies move the ions' part by up to 0.0004, and the Raman tensors' error by up to 0.0016. That repeat moves its column by up to 0.0003. In quadrature, and rounded up, that is ±0.002. The cutoff and the size of the strains weren't tested.

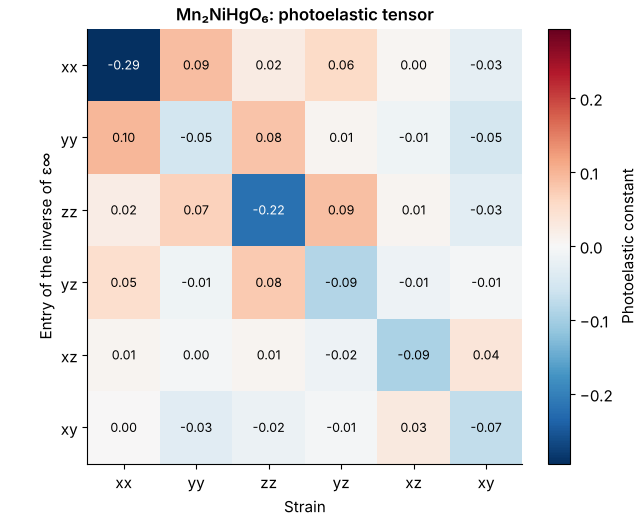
The photoelastic constants of polymorph S5 of Mn2NiHgO6, with the atoms free: the change of each entry of the inverse of ε∞ for each strain.

The same stresses and forces give the elastic constants in GPa, with the atoms free:

```
193.8   36.8   43.3   -5.5    4.2    4.5
 36.8  141.5   64.5   19.6    3.1   10.0
 43.3   64.5  158.9  -42.0    5.5    3.7
 -5.5   19.6  -42.0   38.0    3.1    4.0
  4.2    3.1    5.5    3.1   65.2  -22.8
  4.5   10.0    3.7    4.0  -22.8   16.4
```

Their inverse gives the strains for a pressure of 1 GPa as -0.3831, -0.2749, -0.7368, -0.9729, 0.7520, 1.7277%. Through p, ε∞ then changes by 0.01056, 0.03557 and -0.00048 along x, y and z, and over 2n that is 0.00220, 0.00861 and -0.00010 in the index for each GPa.

Sound bends light in proportion to n⁶p²/ρv³. The density ρ is 5908 kg/m³, and the speed v of a compression along each axis, taken as √(C/ρ) with that axis's own constant, is 5726, 4893 and 5186 m/s. With the light's polarisation as rows and the sound's direction as columns, the figures in 10⁻¹⁵ s³/kg are:

```
15.11   2.28   0.13
 0.66   0.32   0.66
 0.08   1.17  10.41
```

That leaves out the coupling to shear waves along an axis of low symmetry.

The error bars are numerical, and rounded up. They leave out the functional's own error, which is usually the larger, and all effects of temperature.


These are this log's own runs. The modes and the unstrained crystal's tensors are from those of the earlier logs, whose wall times name their builds.

```
Our DFT code, r²SCAN+rVV10+U with spin, the stress and forces of a strained cell: 20 atoms (P-1 at rest), 6×6×5 k-points, 500 eV, 20 s (median of 12 runs) on one NVIDIA H100 GPU
Our DFT code, HSE06 with spin, ε∞ of a strained cell: 20 atoms (P-1 at rest), 4×4×3 k-points, 561 eV, 19 s (median of 12 runs) on one NVIDIA H100 GPU
Our DFT code, HSE06 with spin, ε∞ of a strained cell, from a finer mesh: 20 atoms (P-1 at rest), 5×5×4 k-points, 561 eV, 30 s (median of 2 runs) on one NVIDIA H100 GPU
```

## Thermal expansion and heat capacity of polymorph S5

The phonons here are calculated in the learned interatomic potential that was used for the structure search.

A harmonic crystal doesn't expand. A real one does because its frequencies change with strain, so that straining it can lower the phonons' free energy at the cost of some elastic energy. Two routes are taken. The first expands to first order about the static structure, which gives every direction. The second finds the least of the free energy over several volumes, which also gives the bulk modulus against temperature, but it keeps the static shape of the cell at each volume. Neither includes the change of frequency that the phonons' own amplitudes bring.

### Polymorph S5

The structure (P-1, 20 atoms) was taken from DFT and relaxed again in the learned potential, since phonons need a structure at rest in the forces that are used. Its volume went from 12.547 to 12.552 Å³ per atom, a change of 0.0%, and the furthest that an atom moved within the cell was 0.039 Å. The conventional cell is then a = 5.788, b = 6.381 and c = 7.635 Å, with α = 109.4°, β = 100.4° and γ = 101.6°.

The force constants come from moving each of the 20 atoms of the primitive cell by ±0.02 Å along three axes, in a supercell of 3540 atoms whose shortest repeat is 37.4 Å. On a mesh of 10×10×8 wave vectors, which avoids Γ, the frequencies reach 21.54 THz and average 11.60 THz. The lowest is 0.21 THz, so none is imaginary.

The mesh's modes are spread as follows, per atom of the crystal. Each mode is divided among the elements by their shares of its kinetic energy.

| Frequency (THz) | All | O | Mn | Ni | Hg |
| --- | --- | --- | --- | --- | --- |
| 0.00 to 0.72 | 0.0038 | 0.0008 | 0.0009 | 0.0005 | 0.0017 |
| 0.72 to 1.44 | 0.0290 | 0.0039 | 0.0043 | 0.0023 | 0.0184 |
| 1.44 to 2.15 | 0.1980 | 0.0065 | 0.0066 | 0.0047 | 0.1802 |
| 2.15 to 2.87 | 0.0498 | 0.0104 | 0.0121 | 0.0066 | 0.0206 |
| 2.87 to 3.59 | 0.0553 | 0.0122 | 0.0143 | 0.0080 | 0.0207 |
| 3.59 to 4.31 | 0.0646 | 0.0175 | 0.0206 | 0.0154 | 0.0111 |
| 4.31 to 5.03 | 0.0846 | 0.0215 | 0.0247 | 0.0274 | 0.0109 |
| 5.03 to 5.74 | 0.1198 | 0.0250 | 0.0355 | 0.0497 | 0.0095 |
| 5.74 to 6.46 | 0.1190 | 0.0250 | 0.0464 | 0.0398 | 0.0078 |
| 6.46 to 7.18 | 0.1231 | 0.0238 | 0.0580 | 0.0369 | 0.0045 |
| 7.18 to 7.90 | 0.0915 | 0.0177 | 0.0480 | 0.0212 | 0.0045 |
| 7.90 to 8.62 | 0.0465 | 0.0104 | 0.0215 | 0.0136 | 0.0010 |
| 8.62 to 9.34 | 0.0539 | 0.0145 | 0.0248 | 0.0139 | 0.0007 |
| 9.34 to 10.05 | 0.0728 | 0.0214 | 0.0357 | 0.0152 | 0.0005 |
| 10.05 to 10.77 | 0.0576 | 0.0331 | 0.0210 | 0.0034 | 0.0002 |
| 10.77 to 11.49 | 0.0784 | 0.0578 | 0.0157 | 0.0045 | 0.0003 |
| 11.49 to 12.21 | 0.1534 | 0.1123 | 0.0292 | 0.0112 | 0.0006 |
| 12.21 to 12.93 | 0.0870 | 0.0711 | 0.0137 | 0.0021 | 0.0001 |
| 12.93 to 13.64 | 0.1998 | 0.1745 | 0.0192 | 0.0057 | 0.0003 |
| 13.64 to 14.36 | 0.1930 | 0.1716 | 0.0140 | 0.0071 | 0.0003 |
| 14.36 to 15.08 | 0.2310 | 0.2104 | 0.0164 | 0.0041 | 0.0002 |
| 15.08 to 15.80 | 0.1344 | 0.1188 | 0.0138 | 0.0016 | 0.0002 |
| 15.80 to 16.52 | 0.0835 | 0.0716 | 0.0113 | 0.0005 | 0.0001 |
| 16.52 to 17.23 | 0.0961 | 0.0752 | 0.0201 | 0.0007 | 0.0002 |
| 17.23 to 17.95 | 0.1734 | 0.1443 | 0.0277 | 0.0012 | 0.0002 |
| 17.95 to 18.67 | 0.1315 | 0.1113 | 0.0194 | 0.0006 | 0.0002 |
| 18.67 to 19.39 | 0.0695 | 0.0554 | 0.0136 | 0.0003 | 0.0001 |
| 19.39 to 20.11 | 0.0709 | 0.0626 | 0.0065 | 0.0007 | 0.0010 |
| 20.11 to 20.82 | 0.0794 | 0.0733 | 0.0040 | 0.0007 | 0.0013 |
| 20.82 to 21.54 | 0.0497 | 0.0459 | 0.0010 | 0.0002 | 0.0026 |

#### Heat capacity and entropy

With x = hν/kT, a mode adds k·x²eˣ/(eˣ − 1)² to the heat capacity, k[x/(eˣ − 1) − ln(1 − e⁻ˣ)] to the entropy, and hν/2 + kT ln(1 − e⁻ˣ) to the free energy. These are averaged over the mesh, and given per atom. The mean square frequency is 166.09 THz², which corresponds to a Debye temperature of (h/k)·√(5⟨ν²⟩/3) = 798 K.

| T (K) | Free energy (meV) | Energy (meV) | Entropy (k) | Cv (k) | Cv (J/(g K)) |
| --- | --- | --- | --- | --- | --- |
| 0 | 71.98 | 71.98 | 0.0000 | 0.0000 | 0.0000 |
| 30 | 71.92 | 72.14 | 0.0824 | 0.1724 | 0.0308 |
| 40 | 71.83 | 72.32 | 0.1431 | 0.2531 | 0.0452 |
| 50 | 71.67 | 72.57 | 0.2083 | 0.3345 | 0.0598 |
| 75 | 71.04 | 73.52 | 0.3836 | 0.5462 | 0.0976 |
| 100 | 70.01 | 74.94 | 0.5712 | 0.7714 | 0.1379 |
| 125 | 68.57 | 76.85 | 0.7686 | 1.0078 | 0.1801 |
| 150 | 66.70 | 79.28 | 0.9732 | 1.2421 | 0.2220 |
| 200 | 61.61 | 85.55 | 1.3896 | 1.6572 | 0.2962 |
| 250 | 54.74 | 93.41 | 1.7953 | 1.9751 | 0.3530 |
| 300 | 46.17 | 102.45 | 2.1770 | 2.2067 | 0.3944 |
| 350 | 36.02 | 112.34 | 2.5304 | 2.3745 | 0.4244 |
| 400 | 24.41 | 122.85 | 2.8559 | 2.4974 | 0.4464 |
| 450 | 11.45 | 133.82 | 3.1556 | 2.5890 | 0.4628 |
| 500 | −2.75 | 145.13 | 3.4322 | 2.6586 | 0.4752 |
| 600 | −34.51 | 168.48 | 3.9261 | 2.7548 | 0.4924 |
| 700 | −70.24 | 192.51 | 4.3557 | 2.8161 | 0.5034 |
| 800 | −109.43 | 216.96 | 4.7346 | 2.8573 | 0.5107 |
| 900 | −151.72 | 241.71 | 5.0729 | 2.8861 | 0.5159 |
| 1000 | −196.77 | 266.68 | 5.3781 | 2.9071 | 0.5196 |

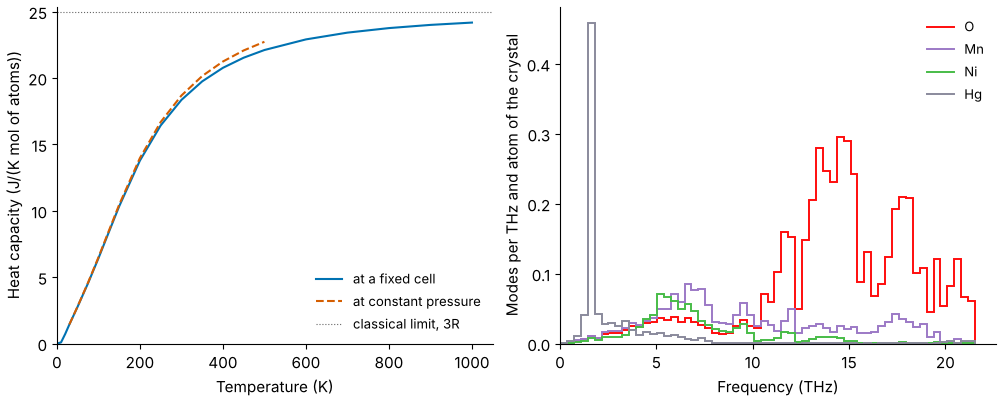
The lattice's heat capacity in S5 (left), and the density of the phonons from which it comes, divided among the elements by their shares of each mode's kinetic energy (right). The curve at constant pressure ends before the strain from warming passes 1.7% in the mean or 3% in one direction.

#### Stiffness

The cell was strained by ±0.6% in each of the six Voigt directions, with shears as engineering strains, and its atoms were relaxed each time. x, y and z are the Cartesian axes in which the conventional cell's unit vectors are a = (1.000, 0.000, 0.000), b = (−0.201, 0.980, 0.000), c = (−0.180, −0.376, 0.909). Stresses are in GPa, and positive in tension.

| Strain | xx | yy | zz | yz | xz | xy | Energy (meV/atom) | Largest shift (Å) |
| --- | --- | --- | --- | --- | --- | --- | --- | --- |
| +xx | 1.359 | 0.248 | 0.340 | −0.051 | 0.012 | 0.018 | 0.321 | 0.005 |
| −xx | −1.389 | −0.253 | −0.343 | 0.056 | −0.012 | −0.018 | 0.325 | 0.005 |
| +yy | 0.248 | 0.917 | 0.452 | 0.131 | 0.019 | 0.067 | 0.217 | 0.010 |
| −yy | −0.255 | −0.935 | −0.463 | −0.130 | −0.023 | −0.067 | 0.219 | 0.010 |
| +zz | 0.340 | 0.449 | 1.133 | −0.290 | 0.003 | 0.032 | 0.267 | 0.006 |
| −zz | −0.339 | −0.460 | −1.116 | 0.316 | 0.000 | −0.031 | 0.263 | 0.006 |
| +yz | −0.052 | 0.131 | −0.295 | 0.272 | 0.020 | 0.024 | 0.064 | 0.006 |
| −yz | 0.056 | −0.127 | 0.305 | −0.266 | −0.019 | −0.024 | 0.063 | 0.006 |
| +xz | 0.014 | 0.021 | 0.008 | 0.023 | 0.434 | −0.156 | 0.102 | 0.006 |
| −xz | −0.007 | −0.021 | 0.003 | −0.014 | −0.434 | 0.157 | 0.103 | 0.006 |
| +xy | 0.021 | 0.069 | 0.037 | 0.025 | −0.157 | 0.110 | 0.026 | 0.006 |
| −xy | −0.016 | −0.066 | −0.032 | −0.024 | 0.155 | −0.111 | 0.026 | 0.006 |

Each column of the stiffness is the difference between two such stresses over 0.012. So C₁₁ = (1.359 − (−1.389))/0.012 = 229.0 GPa. Making the matrix symmetric and giving it the relaxed structure's symmetry changes no entry by more than 0.3 GPa.

| C (GPa) | xx | yy | zz | yz | xz | xy |
| --- | --- | --- | --- | --- | --- | --- |
| xx | 229.0 | 41.8 | 56.7 | −9.0 | 1.9 | 3.0 |
| yy | 41.8 | 154.4 | 76.0 | 21.6 | 3.6 | 11.2 |
| zz | 56.7 | 76.0 | 187.4 | −50.3 | 0.3 | 5.5 |
| yz | −9.0 | 21.6 | −50.3 | 44.9 | 3.2 | 4.1 |
| xz | 1.9 | 3.6 | 0.3 | 3.2 | 72.4 | −26.0 |
| xy | 3.0 | 11.2 | 5.5 | 4.1 | −26.0 | 18.4 |

Its least eigenvalue is 6.0 GPa, so it resists every strain. Its inverse is the compliance S, and one over the sum of S's upper left nine entries is the static bulk modulus under even pressure, 87.7 GPa.

#### Grüneisen parameters

The force constants were calculated again in each of the twelve strained cells. A mode with eigenvector e and angular frequency ω then has γᵢ = −⟨e|∂D/∂εᵢ|e⟩/(2ω²) = −∂ln ω/∂εᵢ, where D is the dynamical matrix, and its volume parameter is the mean of γ along x, y and z. The optical modes at Γ are these. Modes within 0.005 THz share their mean. No separate long-range electric term is added to the phonons, so the splitting of longitudinal from transverse optical modes is missing at Γ and rough near it.

| Mode | THz | Mostly | γ xx | γ yy | γ zz | γ volume |
| --- | --- | --- | --- | --- | --- | --- |
| 4 | 1.59 | Hg 97% | −2.62 | −1.48 | −2.64 | −2.25 |
| 5 | 1.73 | Hg 92% | −0.60 | −1.21 | −0.37 | −0.73 |
| 6 | 2.08 | Hg 63% | −7.91 | −3.63 | −10.66 | −7.40 |
| 7 | 2.31 | Hg 58% | −2.91 | −0.98 | −4.51 | −2.80 |
| 8 | 3.58 | Hg 61% | −1.24 | 0.41 | −1.35 | −0.72 |
| 9 | 4.79 | Ni 80% | 0.81 | 0.51 | 0.32 | 0.55 |
| 10 | 5.24 | Hg 44% | −0.04 | 0.44 | −0.55 | −0.05 |
| 11 | 5.39 | Ni 50% | −0.04 | 0.30 | 0.21 | 0.15 |
| 12 | 5.64 | Mn 40% | 0.30 | 0.32 | 0.40 | 0.34 |
| 13 | 6.05 | Mn 48% | 0.33 | 0.34 | 0.48 | 0.38 |
| 14 | 6.29 | Ni 28% | 0.97 | 0.80 | 0.39 | 0.72 |
| 15 | 6.44 | Mn 42% | 0.48 | 0.10 | 0.02 | 0.20 |
| 16 | 6.63 | Mn 55% | 0.11 | 0.52 | 0.53 | 0.39 |
| 17 | 6.93 | Mn 77% | 0.23 | 0.08 | 0.16 | 0.16 |
| 18 | 7.19 | Ni 50% | 0.40 | 0.63 | 0.74 | 0.59 |
| 19 | 7.74 | Mn 53% | 0.17 | 0.58 | 0.69 | 0.48 |
| 20 | 9.30 | Mn 44% | 0.95 | 0.31 | 0.99 | 0.75 |
| 21 | 9.40 | Mn 53% | 0.84 | 0.41 | 0.80 | 0.69 |
| 22 | 9.55 | Mn 42% | 0.82 | 0.63 | 1.17 | 0.87 |
| 23 | 10.17 | Mn 48% | 0.95 | 0.34 | 0.79 | 0.69 |
| 24 | 10.64 | O 84% | 1.55 | 0.73 | 0.93 | 1.07 |
| 25 | 11.34 | O 80% | 1.66 | 0.35 | 0.60 | 0.87 |
| 26 | 11.50 | O 73% | 0.90 | 0.68 | 1.20 | 0.93 |
| 27 | 11.90 | O 57% | 1.06 | 0.43 | 0.59 | 0.69 |
| 28 | 11.91 | O 82% | 1.45 | 0.62 | 1.12 | 1.07 |
| 29 | 12.17 | O 82% | 1.50 | 0.37 | 0.78 | 0.88 |
| 30 | 12.74 | O 88% | 1.03 | −0.37 | 0.19 | 0.29 |
| 31 | 12.86 | O 81% | 1.52 | 0.60 | 0.62 | 0.91 |
| 32 | 13.21 | O 82% | 1.04 | 0.76 | 1.09 | 0.96 |
| 33 | 13.28 | O 86% | 1.43 | 0.29 | 0.87 | 0.87 |
| 34 | 13.32 | O 87% | 1.29 | 0.78 | 1.34 | 1.14 |
| 35 | 13.82 | O 80% | 1.05 | 0.69 | 1.04 | 0.93 |
| 36 | 13.93 | O 90% | 1.19 | 0.50 | 0.78 | 0.83 |
| 37 | 13.94 | O 91% | 0.90 | 0.90 | 1.23 | 1.01 |
| 38 | 14.09 | O 86% | 1.65 | 0.89 | 0.53 | 1.02 |
| 39 | 14.28 | O 94% | 1.39 | 0.19 | 0.42 | 0.67 |
| 40 | 14.74 | O 98% | 0.81 | 0.60 | 0.83 | 0.75 |
| 41 | 14.89 | O 95% | 0.69 | 0.61 | 1.14 | 0.81 |
| 42 | 14.93 | O 88% | 0.50 | 0.25 | 1.23 | 0.66 |
| 43 | 15.00 | O 97% | 0.87 | 0.40 | 1.04 | 0.77 |
| 44 | 15.27 | O 91% | 0.98 | 0.71 | 1.11 | 0.93 |
| 45 | 15.49 | O 82% | 1.02 | 0.42 | 0.89 | 0.77 |
| 46 | 15.51 | O 83% | 0.65 | 0.33 | 0.62 | 0.53 |
| 47 | 16.17 | O 85% | 0.86 | 0.59 | 0.50 | 0.65 |
| 48 | 16.44 | O 76% | 0.87 | 0.50 | 1.04 | 0.80 |
| 49 | 17.23 | O 85% | 1.17 | 0.34 | 0.46 | 0.66 |
| 50 | 17.29 | O 81% | 0.40 | 0.50 | 0.86 | 0.59 |
| 51 | 17.63 | O 76% | 0.85 | 0.20 | 0.37 | 0.48 |
| 52 | 17.71 | O 85% | 0.50 | 0.35 | 0.69 | 0.51 |
| 53 | 18.02 | O 79% | 1.06 | 0.26 | 0.86 | 0.72 |
| 54 | 18.06 | O 98% | 0.36 | 0.12 | 0.56 | 0.35 |
| 55 | 18.70 | O 75% | 0.76 | 0.52 | 0.92 | 0.73 |
| 56 | 18.74 | O 89% | 0.51 | 0.41 | 0.69 | 0.54 |
| 57 | 19.56 | O 87% | 0.81 | 0.92 | 0.91 | 0.88 |
| 58 | 20.11 | O 91% | 0.88 | 1.30 | 1.03 | 1.07 |
| 59 | 20.56 | O 97% | 0.71 | 2.16 | 0.74 | 1.20 |
| 60 | 20.82 | O 92% | 0.61 | 2.23 | 0.81 | 1.22 |

Over the whole mesh, with the branches numbered by frequency at each wave vector:

| Branch | Range (THz) | Mean γ | Its standard deviation | Heat capacity at 300 K (k) | Mostly |
| --- | --- | --- | --- | --- | --- |
| 1 | 0.21 to 1.53 | −1.98 | 1.34 | 0.996 | Hg 79% |
| 2 | 0.45 to 1.64 | −2.37 | 1.44 | 0.995 | Hg 88% |
| 3 | 0.66 to 1.73 | −2.45 | 1.43 | 0.995 | Hg 93% |
| 4 | 1.58 to 1.79 | −4.07 | 1.35 | 0.994 | Hg 95% |
| 5 | 1.66 to 2.99 | −1.42 | 1.52 | 0.990 | Hg 63% |
| 6 | 1.80 to 3.75 | −1.38 | 1.56 | 0.982 | Hg 41% |
| 7 | 2.19 to 4.35 | −0.21 | 0.79 | 0.975 | Mn 31% |
| 8 | 2.96 to 4.60 | 0.09 | 0.36 | 0.967 | Mn 30% |
| 9 | 3.84 to 4.98 | 0.13 | 0.36 | 0.958 | Ni 32% |
| 10 | 4.28 to 5.32 | 0.20 | 0.30 | 0.950 | Mn 33% |
| 11 | 4.81 to 5.66 | 0.26 | 0.27 | 0.943 | Ni 43% |
| 12 | 5.26 to 5.89 | 0.41 | 0.24 | 0.937 | Ni 44% |
| 13 | 5.51 to 6.15 | 0.34 | 0.17 | 0.930 | Mn 38% |
| 14 | 5.74 to 6.49 | 0.38 | 0.20 | 0.923 | Mn 38% |
| 15 | 5.98 to 6.81 | 0.38 | 0.13 | 0.915 | Mn 43% |
| 16 | 6.25 to 7.19 | 0.42 | 0.18 | 0.908 | Mn 46% |
| 17 | 6.51 to 7.49 | 0.43 | 0.17 | 0.901 | Mn 51% |
| 18 | 6.97 to 7.87 | 0.40 | 0.12 | 0.892 | Mn 52% |
| 19 | 7.31 to 8.55 | 0.53 | 0.15 | 0.880 | Mn 49% |
| 20 | 7.74 to 9.20 | 0.61 | 0.10 | 0.860 | Mn 47% |
| 21 | 8.55 to 9.58 | 0.63 | 0.10 | 0.838 | Mn 49% |
| 22 | 9.25 to 9.87 | 0.65 | 0.06 | 0.824 | Mn 48% |
| 23 | 9.89 to 10.72 | 0.77 | 0.19 | 0.801 | O 49% |
| 24 | 10.50 to 10.95 | 0.97 | 0.10 | 0.785 | O 65% |
| 25 | 11.06 to 11.61 | 0.86 | 0.04 | 0.766 | O 80% |
| 26 | 11.48 to 11.84 | 0.91 | 0.09 | 0.753 | O 77% |
| 27 | 11.69 to 12.00 | 0.90 | 0.10 | 0.747 | O 74% |
| 28 | 11.83 to 12.18 | 0.82 | 0.09 | 0.742 | O 69% |
| 29 | 12.20 to 13.06 | 0.92 | 0.14 | 0.721 | O 78% |
| 30 | 12.63 to 13.16 | 0.90 | 0.25 | 0.710 | O 86% |
| 31 | 12.81 to 13.26 | 0.97 | 0.18 | 0.705 | O 86% |
| 32 | 13.05 to 13.49 | 0.89 | 0.18 | 0.695 | O 89% |
| 33 | 13.23 to 13.61 | 0.83 | 0.23 | 0.690 | O 88% |
| 34 | 13.32 to 13.78 | 0.91 | 0.14 | 0.684 | O 87% |
| 35 | 13.61 to 13.99 | 0.93 | 0.10 | 0.677 | O 88% |
| 36 | 13.73 to 14.17 | 0.91 | 0.11 | 0.671 | O 89% |
| 37 | 13.92 to 14.41 | 0.86 | 0.09 | 0.664 | O 89% |
| 38 | 14.05 to 14.60 | 0.79 | 0.13 | 0.656 | O 89% |
| 39 | 14.28 to 14.73 | 0.75 | 0.12 | 0.651 | O 90% |
| 40 | 14.39 to 14.80 | 0.80 | 0.12 | 0.645 | O 91% |
| 41 | 14.55 to 14.95 | 0.79 | 0.09 | 0.640 | O 92% |
| 42 | 14.80 to 15.15 | 0.73 | 0.08 | 0.634 | O 93% |
| 43 | 14.98 to 15.33 | 0.71 | 0.08 | 0.627 | O 91% |
| 44 | 15.12 to 15.45 | 0.72 | 0.10 | 0.622 | O 90% |
| 45 | 15.27 to 16.00 | 0.71 | 0.11 | 0.609 | O 85% |
| 46 | 15.54 to 16.25 | 0.51 | 0.07 | 0.596 | O 89% |
| 47 | 16.15 to 16.96 | 0.71 | 0.07 | 0.576 | O 78% |
| 48 | 16.38 to 17.29 | 0.72 | 0.07 | 0.563 | O 77% |
| 49 | 16.98 to 17.42 | 0.61 | 0.08 | 0.550 | O 83% |
| 50 | 17.21 to 17.60 | 0.57 | 0.06 | 0.544 | O 82% |
| 51 | 17.43 to 17.83 | 0.56 | 0.10 | 0.536 | O 82% |
| 52 | 17.72 to 18.01 | 0.54 | 0.09 | 0.528 | O 87% |
| 53 | 17.86 to 18.15 | 0.53 | 0.10 | 0.522 | O 89% |
| 54 | 18.05 to 18.51 | 0.54 | 0.10 | 0.514 | O 83% |
| 55 | 18.39 to 18.89 | 0.58 | 0.07 | 0.500 | O 80% |
| 56 | 18.48 to 19.22 | 0.61 | 0.08 | 0.489 | O 80% |
| 57 | 19.42 to 19.70 | 0.95 | 0.07 | 0.468 | O 87% |
| 58 | 19.94 to 20.27 | 1.03 | 0.05 | 0.450 | O 91% |
| 59 | 20.43 to 20.78 | 1.17 | 0.04 | 0.435 | O 93% |
| 60 | 20.82 to 21.54 | 1.21 | 0.02 | 0.416 | O 92% |

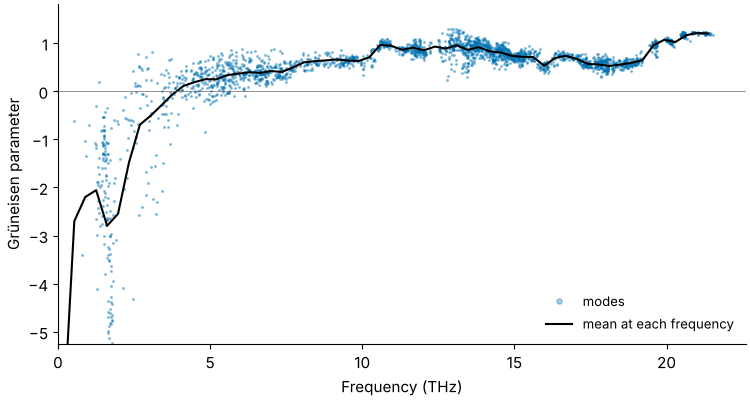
The volume Grüneisen parameters of 2,500 modes of S5 picked at random from the mesh, of which 14 lie outside the plot. A positive one softens as the crystal swells. Modes with a negative one hold 16.0% of the heat capacity at 300 K.

#### Expansion to first order

Warming at a fixed cell builds up a thermal pressure, positive in compression, whose slope with temperature is Σ c·γᵢ/V over the modes, where c is a mode's heat capacity. Letting the cell yield turns that into α = S·Σ c·γ/V. At 300 K, Cv = 2.2067 k per atom and V = 12.552 Å³ per atom, so Cv/V = 2.4273 MPa/K.

| Direction | γ, weighted by heat capacity | Thermal pressure's slope (MPa/K) | α (10⁻⁶/K) |
| --- | --- | --- | --- |
| xx | 0.334 | 0.812 | 3.10 |
| yy | 0.268 | 0.651 | 34.76 |
| zz | 0.096 | 0.233 | −37.59 |
| yz | −0.585 | −1.420 | −89.23 |
| xz | −0.157 | −0.382 | −4.45 |
| xy | −0.052 | −0.127 | −4.01 |

The first three add up to a volume coefficient of 0.3×10⁻⁶/K, and the shears are engineering strains. The tensor's principal values are −59.0, 3.2, 56.0×10⁻⁶/K. Zero-point motion alone swells the static cell by 0.51% in volume. The heat capacity at constant pressure adds T·V·α·C·α, which is 0.0396 k per atom at 300 K.

| T (K) | γ = αBV/Cv | α along a (10⁻⁶/K) | along b | along c | α volume | Volume over the static one (%) | Cp (J/(K mol of atoms)) |
| --- | --- | --- | --- | --- | --- | --- | --- |
| 30 | −2.816 | −1.32 | 12.37 | −0.30 | −6.09 | 0.502 | 1.439 |
| 40 | −2.415 | −1.65 | 16.65 | −0.35 | −7.67 | 0.495 | 2.117 |
| 50 | −2.027 | −1.80 | 19.65 | −0.34 | −8.51 | 0.487 | 2.803 |
| 75 | −1.314 | −1.75 | 24.16 | −0.11 | −9.01 | 0.465 | 4.587 |
| 100 | −0.868 | −1.32 | 26.73 | 0.36 | −8.40 | 0.443 | 6.485 |
| 125 | −0.575 | −0.67 | 28.53 | 1.02 | −7.28 | 0.423 | 8.477 |
| 150 | −0.381 | 0.04 | 29.93 | 1.73 | −5.94 | 0.407 | 10.454 |
| 200 | −0.161 | 1.37 | 31.97 | 3.07 | −3.35 | 0.384 | 13.969 |
| 250 | −0.051 | 2.38 | 33.35 | 4.11 | −1.27 | 0.372 | 16.680 |
| 300 | 0.010 | 3.11 | 34.29 | 4.87 | 0.28 | 0.370 | 18.677 |
| 350 | 0.047 | 3.63 | 34.96 | 5.42 | 1.41 | 0.374 | 20.144 |
| 400 | 0.072 | 4.01 | 35.43 | 5.82 | 2.24 | 0.384 | 21.239 |
| 450 | 0.088 | 4.29 | 35.79 | 6.12 | 2.87 | 0.397 | 22.073 |
| 500 | 0.100 | 4.50 | 36.05 | 6.34 | 3.34 | 0.412 | 22.724 |

Under 30 K the mesh is too coarse for the few modes that count. By 600 K the strain from warming has passed 1.7% in the mean or 3% in one direction, and a theory of first order gives no value.

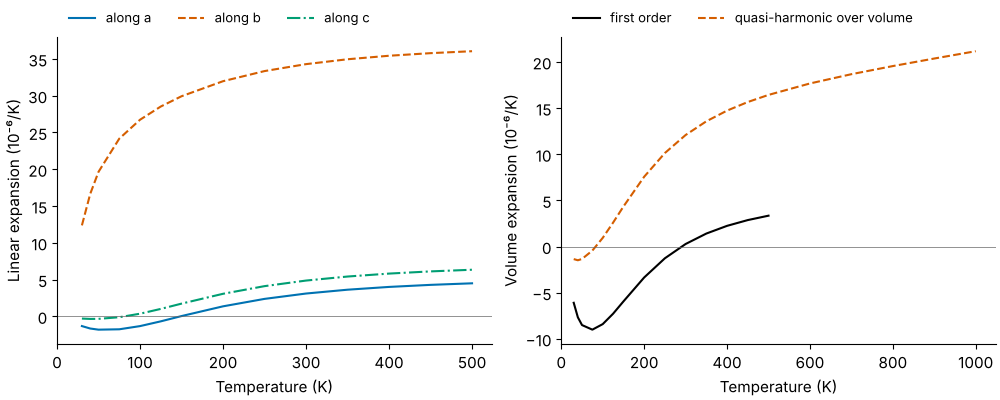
The coefficients of thermal expansion of S5, along the conventional cell's axes to first order (left) and of its volume (right). The first-order curves end before the strain from warming passes 1.7% in the mean or 3% in one direction. The quasi-harmonic curve ends where its least free energy leaves the volumes in the fit, or at 1,000 K.

#### The quasi-harmonic approximation over volume

At each of these volumes the cell's shape and the atoms were relaxed in the static potential, and the phonons were calculated again. Energies are in meV per atom, the static one being measured from the static minimum.

| Change (%) | Volume (Å³/atom) | Static energy | Static pressure (GPa) | Lowest mode (THz) | Mean (THz) | Phonons' free energy at 0 K | 300 K | 600 K | 900 K | In the fit |
| --- | --- | --- | --- | --- | --- | --- | --- | --- | --- | --- |
| −3.5 | 12.113 | 4.27 | 3.223 | 0.21 | 11.835 | 73.42 | 48.04 | −31.52 | −147.46 | no |
| −2.0 | 12.301 | 1.35 | 1.761 | 0.19 | 11.722 | 72.72 | 46.97 | −33.32 | −150.05 | yes |
| −1.0 | 12.426 | 0.33 | 0.857 | 0.20 | 11.659 | 72.33 | 46.49 | −34.07 | −151.12 | yes |
| 0.0 | 12.552 | 0.00 | 0.000 | 0.21 | 11.604 | 71.98 | 46.17 | −34.51 | −151.72 | yes |
| 1.0 | 12.677 | 0.34 | −0.777 | 0.21 | 11.535 | 71.56 | 45.47 | −35.70 | −153.44 | yes |
| 2.0 | 12.803 | 1.27 | −1.579 | 0.22 | 11.475 | 71.19 | 45.14 | −36.15 | −154.05 | yes |
| 3.5 | 12.991 | 3.81 | −2.740 | 0.21 | 11.368 | 70.52 | 44.27 | −37.55 | −156.05 | yes |
| 5.0 | 13.180 | 7.70 | −3.898 | 0.22 | 11.260 | 69.85 | 43.50 | −38.74 | −157.73 | yes |
| 7.0 | 13.431 | 14.87 | −5.258 | 0.23 | 11.107 | 68.90 | 42.19 | −40.89 | −160.81 | yes |
| 9.5 | 13.744 | 26.79 | −6.863 | 0.19 | 10.886 | 67.53 | 39.93 | −44.76 | −166.43 | no |

Modes that are imaginary or under 0.1 THz are left out of the sums, and take their entropy with them. So the fit uses the longest run of volumes round the static one in which a real lowest mode keeps a third of its frequency, the share that is left out changes by under 0.05%, the cell relaxed, and the results lie on smooth curves.

The static energy is fitted by a third-order Birch–Murnaghan curve, which gives the calculated pressures within 0.06 GPa, and the phonons' free energy by a parabola, which misses it at 300 K by at most 0.128 meV per atom. Their sum F is least at the equilibrium volume. There B = V·∂²F/∂V², α = (∂s/∂V)/B with s the entropy, and Cp = Cv + T·V·B·α².

| T (K) | Volume (Å³/atom) | B (GPa) | α volume (10⁻⁶/K) | The same to first order | Cp (J/(K mol of atoms)) |
| --- | --- | --- | --- | --- | --- |
| 0 | 12.6314 | 79.8 | 0.0 | 0.0 | 0.000 |
| 50 | 12.6308 | 79.8 | −1.3 | −8.5 | 2.796 |
| 75 | 12.6305 | 79.7 | −0.4 | −9.0 | 4.561 |
| 100 | 12.6305 | 79.7 | 0.9 | −8.4 | 6.441 |
| 125 | 12.6311 | 79.6 | 2.6 | −7.3 | 8.414 |
| 150 | 12.6322 | 79.5 | 4.3 | −5.9 | 10.370 |
| 200 | 12.6359 | 79.1 | 7.6 | −3.4 | 13.832 |
| 250 | 12.6415 | 78.8 | 10.1 | −1.3 | 16.482 |
| 300 | 12.6486 | 78.3 | 12.1 | 0.3 | 18.416 |
| 350 | 12.6568 | 77.9 | 13.6 | 1.4 | 19.820 |
| 400 | 12.6658 | 77.4 | 14.7 | 2.2 | 20.852 |
| 450 | 12.6754 | 76.9 | 15.7 | 2.9 | 21.624 |
| 500 | 12.6856 | 76.4 | 16.4 | 3.3 | 22.214 |
| 600 | 12.7073 | 75.3 | 17.7 | none | 23.039 |
| 700 | 12.7305 | 74.2 | 18.7 | none | 23.577 |
| 800 | 12.7548 | 73.1 | 19.6 | none | 23.949 |
| 900 | 12.7802 | 71.9 | 20.4 | none | 24.223 |
| 1000 | 12.8067 | 70.7 | 21.2 | none | 24.433 |

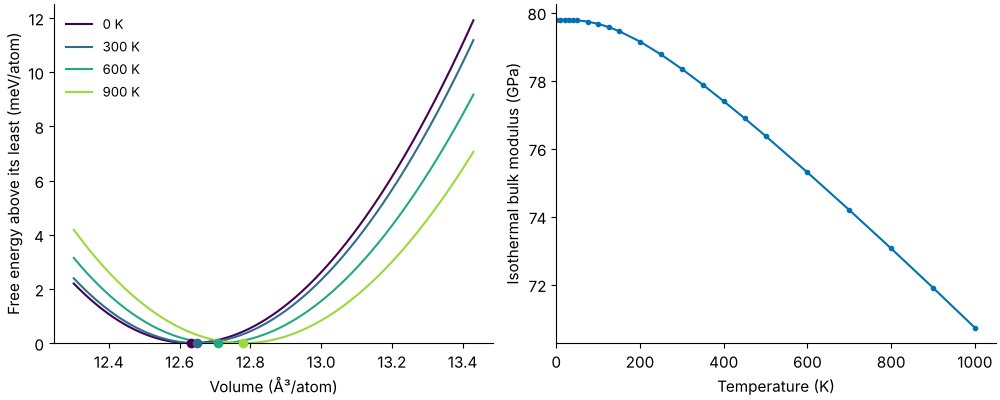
The fitted quasi-harmonic free energy of S5 against volume, each curve measured from its own lowest value, with a dot on each minimum that lies inside the range (left). The bulk modulus is the curvature at the minimum (right).

#### Error bars

The first-order calculation was repeated with a supercell of 1460 atoms, a mesh of 8×8×6 and strains of ±1.0%. Its lowest mode is 0.27 THz. At 300 K the two runs give the following.

| Run | α along a (10⁻⁶/K) | along b | along c | α volume | γ = αBV/Cv | Static B (GPa) | Cp (J/(K mol of atoms)) | Entropy (J/(K mol of atoms)) |
| --- | --- | --- | --- | --- | --- | --- | --- | --- |
| Main | 3.11 | 34.29 | 4.87 | 0.28 | 0.01 | 87.66 | 18.68 | 18.10 |
| Repeated | 2.59 | 18.42 | 8.38 | 6.97 | 0.25 | 86.94 | 18.47 | 18.10 |

The fit over volume was repeated without an outer volume.

| Fit | B (GPa) | α volume (10⁻⁶/K) |
| --- | --- | --- |
| All volumes | 78.34 | 12.08 |
| Without the smallest | 77.08 | 12.06 |
| Without the largest | 79.40 | 12.03 |

The potential was tested against r²SCAN+rVV10 (with 4 of the cell's spins up and 2 down, and U = 1.80 eV on Mn and 3.20 eV on Ni, from the calculation of U on polymorph S2) in a cell of 20 atoms of S5, at rest and with every atom moved at random by about 0.06 Å along each axis, one way and then the opposite way. The part of the forces that changes sign is harmonic, and the part that keeps its sign is anharmonic.

| Part | DFT's rms force (eV/Å) | The potential's over DFT's, by least squares | Rms miss |
| --- | --- | --- | --- |
| Harmonic | 1.2718 | 0.95 | 6% |
| Anharmonic | 0.3086 | 0.97 | 5% |

DFT's energies can be held against its forces F, which give the energy's slope −Σ F·u along the displacements u.

| Point | Free energy (eV) | Slope (eV) |
| --- | --- | --- |
| At rest | −279.8248 | −0.0077 |
| Moved one way | −278.3433 | 2.9093 |
| Moved the opposite way | −278.1289 | −3.5365 |

The two moved cells' energies differ by −0.2144 eV. By Simpson's rule, which weighs the slopes by 4/3, 1/3 and 1/3, they should differ by −0.2193 eV. The mismatch is 0.3% of their mean change from rest, 1.589 eV.

Scaling each set of constants to match DFT gives a further row. The expansion goes as the cubic constants over the square of the harmonic ones, γ as their plain ratio, B as the harmonic ones, and the entropy as −1.5R times their logarithm.

| Value | Source | Arithmetic | Change |
| --- | --- | --- | --- |
| Volume expansion, first order (10⁻⁶/K) | supercell, mesh and strain | 6.97 − 0.28 | 6.69 |
| Volume expansion, first order (10⁻⁶/K) | the two theories | 12.08 − 0.28 | 11.80 |
| Volume expansion, first order (10⁻⁶/K) | the overall force ratio to DFT | 0.28 × (0.95²/0.97 − 1) | −0.02 |
| Volume expansion, quasi-harmonic over volume (10⁻⁶/K) | the two theories | 0.28 − 12.08 | −11.80 |
| Volume expansion, quasi-harmonic over volume (10⁻⁶/K) | the fit's range | 12.03 − 12.08 | −0.05 |
| Volume expansion, quasi-harmonic over volume (10⁻⁶/K) | the overall force ratio to DFT | 12.08 × (0.95²/0.97 − 1) | −0.84 |
| Grüneisen parameter, αBV/Cv | supercell, mesh and strain | 0.25 − 0.01 | 0.24 |
| Grüneisen parameter, αBV/Cv | the two theories | 11.80 × 0.0361, which is BV/Cv in 10⁶ K | 0.43 |
| Grüneisen parameter, αBV/Cv | the overall force ratio to DFT | 0.01 × (0.95/0.97 − 1) | 0.00 |
| Cp (J/(K mol of atoms)) | supercell, mesh and strain | 18.47 − 18.68 | −0.21 |
| Cp (J/(K mol of atoms)) | the expansion's bar | 2 × 13.56/118.25 × 0.33, which is Cp − Cv; 118.25 is the sum of the principal expansions without their signs | 0.08 |
| Vibrational entropy (J/(K mol of atoms)) | supercell, mesh and strain | 18.10 − 18.10 | 0.00 |
| Vibrational entropy (J/(K mol of atoms)) | the overall force ratio to DFT | 1.5R × ln 0.95 | −0.64 |
| Static bulk modulus (GPa) | supercell, mesh and strain | 86.94 − 87.66 | −0.72 |
| Static bulk modulus (GPa) | the overall force ratio to DFT | 87.66 × (1/0.95 − 1) | 4.61 |
| Bulk modulus, quasi-harmonic over volume (GPa) | the fit's range | 77.08 − 78.34 | −1.26 |
| Bulk modulus, quasi-harmonic over volume (GPa) | the overall force ratio to DFT | 78.34 × (1/0.95 − 1) | 4.12 |

A value's bar is the root of the sum of the squares of its changes, and at least one in the last place that is printed.

### The polymorph's values

| At 300 K | Value | Error bar | The bar covers |
| --- | --- | --- | --- |
| Volume expansion, first order (10⁻⁶/K) | 0.3 | ±13.6 | supercell, mesh and strain; the two theories; the overall force ratio to DFT |
| Volume expansion, quasi-harmonic over volume (10⁻⁶/K) | 12.1 | ±11.8 | the two theories; the fit's range; the overall force ratio to DFT |
| Grüneisen parameter, αBV/Cv | 0.01 | ±0.49 | supercell, mesh and strain; the two theories; the overall force ratio to DFT |
| Cp (J/(K mol of atoms)) | 18.68 | ±0.22 | supercell, mesh and strain; the expansion's bar |
| Vibrational entropy (J/(K mol of atoms)) | 18.10 | ±0.64 | supercell, mesh and strain; the overall force ratio to DFT |
| Static bulk modulus (GPa) | 87.7 | ±4.7 | supercell, mesh and strain; the overall force ratio to DFT |
| Bulk modulus, quasi-harmonic over volume (GPa) | 78.3 | ±4.3 | the fit's range; the overall force ratio to DFT |
| Cp (J/(g K)) | 0.402 | ±0.005 | supercell, mesh and strain; the expansion's bar |
| Debye temperature of the hot limit, from the mean square frequency (K) | 798 | not calculated | nothing |

The linear expansion of S5 at 300 K, to first order and in 10⁻⁶/K, is:

| Run | Along a | Along b | Along c | Least principal value | Middle | Greatest |
| --- | --- | --- | --- | --- | --- | --- |
| Main | 3.1 | 34.3 | 4.9 | −59.0 | 3.2 | 56.0 |
| Repeated with other settings | 2.6 | 18.4 | 8.4 | −27.0 | 2.8 | 31.2 |

No bar covers anharmonicity beyond the quasi-harmonic level or the functional's error. The test against DFT enters only as overall ratios of the forces in a fixed cell, and strains nothing, so the potential's error can be far over these bars, most of all in the bulk modulus. Even at 100 K the two routes give −8.4 and 0.9 × 10⁻⁶/K for S5, so their difference may be partly numerical. The potential has no spins, so magnetic order, its heat capacity and its coupling to the lattice are left out. No separate long-range electric term is added to the phonons, so the splitting of longitudinal from transverse optical modes is missing at Γ and rough near it. Values above room temperature assume that the phase survives.

## Inelastic neutron scattering of polymorph S5

The phonons here are calculated in the learned interatomic potential that was used for the structure search.

A neutron that creates a phonon loses that phonon's energy, so the scattering at each momentum transfer Q maps the spectrum. For one mode of angular frequency ω and eigenvector e, the strength is |Σ b·exp(−Q·U·Q/2)·(Q·e)/√m|²·(n + 1)·ħ/(2ω). Σ runs over the primitive cell's N atoms, b is the natural element's coherent scattering length in pymatgen's table, U the atom's mean square displacement, m its mass and n the mode's occupation. The dynamical matrix is taken at Q with the atoms' positions in its phases, so e already holds the phase factor through which the atoms interfere. S(Q, E) is the sum of the strengths in an energy bin, averaged over the directions of Q, and divided by N and by the bin's width. Modes under 0.1 THz are left out.

### Polymorph S5

The phonons are the learned potential's, from a supercell of 3540 atoms. In each of 40 shells of Q, 0.25 1/Å thick, 100 vectors were drawn at random. The table gives S(Q, E) in thousandths of fm² per meV and atom, averaged over ranges of Q in 1/Å. Empty rows are skipped. Below the optical modes the scattering comes from few of the vectors, and is the least sure. Warming fills the low modes, but its thermal factor also weakens every one-phonon line, so the warm spectrum can lie under the cold one at high energies.

| Energy (meV) | 20 K, Q 0 to 2 | 20 K, Q 2 to 4 | 20 K, Q 4 to 6 | 20 K, Q 6 to 8 | 20 K, Q 8 to 10 | 300 K, Q 2 to 10 |
| --- | --- | --- | --- | --- | --- | --- |
| 0.0 to 2.3 | 0.3 | 1.5 | 18.8 | 23.3 | 69.6 | 222.7 |
| 2.3 to 4.6 | 0.9 | 9.6 | 23.0 | 55.7 | 61.4 | 196.1 |
| 4.6 to 6.9 | 7.9 | 57.6 | 151.6 | 278.5 | 429.1 | 645.0 |
| 6.9 to 9.3 | 3.1 | 26.2 | 66.0 | 130.6 | 195.1 | 265.0 |
| 9.3 to 11.6 | 0.9 | 10.3 | 31.7 | 50.3 | 74.9 | 97.4 |
| 11.6 to 13.9 | 0.8 | 10.9 | 22.6 | 53.8 | 68.6 | 77.6 |
| 13.9 to 16.2 | 0.8 | 11.1 | 27.6 | 53.0 | 82.5 | 77.4 |
| 16.2 to 18.5 | 0.9 | 11.7 | 27.5 | 51.4 | 76.2 | 68.1 |
| 18.5 to 20.8 | 1.2 | 13.0 | 28.6 | 62.5 | 92.1 | 73.0 |
| 20.8 to 23.2 | 1.4 | 18.0 | 40.1 | 79.9 | 127.3 | 91.7 |
| 23.2 to 25.5 | 1.3 | 15.4 | 33.6 | 66.1 | 107.3 | 73.1 |
| 25.5 to 27.8 | 1.1 | 11.8 | 26.4 | 57.1 | 87.9 | 57.7 |
| 27.8 to 30.1 | 1.1 | 10.3 | 22.0 | 44.2 | 70.9 | 44.7 |
| 30.1 to 32.4 | 0.8 | 6.5 | 15.2 | 27.8 | 46.7 | 28.1 |
| 32.4 to 34.7 | 0.5 | 3.7 | 9.4 | 17.9 | 30.5 | 17.4 |
| 34.7 to 37.1 | 0.4 | 3.4 | 8.4 | 12.5 | 22.9 | 13.0 |
| 37.1 to 39.4 | 0.6 | 5.1 | 11.4 | 22.8 | 37.2 | 20.4 |
| 39.4 to 41.7 | 0.5 | 3.5 | 10.6 | 17.0 | 29.7 | 15.8 |
| 41.7 to 44.0 | 0.4 | 3.0 | 9.5 | 14.7 | 24.5 | 13.0 |
| 44.0 to 46.3 | 0.6 | 5.0 | 15.7 | 24.0 | 37.7 | 20.5 |
| 46.3 to 48.6 | 0.8 | 9.5 | 26.9 | 42.2 | 69.1 | 36.1 |
| 48.6 to 51.0 | 1.2 | 10.3 | 29.8 | 47.0 | 75.1 | 39.3 |
| 51.0 to 53.3 | 0.6 | 5.9 | 17.0 | 29.4 | 41.8 | 22.6 |
| 53.3 to 55.6 | 1.6 | 14.3 | 37.7 | 69.2 | 95.5 | 51.4 |
| 55.6 to 57.9 | 1.4 | 15.8 | 42.6 | 76.4 | 109.4 | 57.2 |
| 57.9 to 60.2 | 1.6 | 13.6 | 37.3 | 66.4 | 102.7 | 50.8 |
| 60.2 to 62.5 | 2.4 | 15.9 | 41.8 | 75.5 | 114.1 | 56.7 |
| 62.5 to 64.8 | 1.7 | 9.0 | 23.3 | 40.1 | 63.9 | 30.9 |
| 64.8 to 67.2 | 1.2 | 5.6 | 12.5 | 27.6 | 37.1 | 18.5 |
| 67.2 to 69.5 | 0.6 | 3.9 | 10.6 | 18.9 | 28.3 | 13.7 |
| 69.5 to 71.8 | 1.2 | 7.0 | 19.3 | 35.6 | 49.6 | 24.6 |
| 71.8 to 74.1 | 1.7 | 7.9 | 20.8 | 41.7 | 57.8 | 28.2 |
| 74.1 to 76.4 | 2.1 | 7.1 | 19.3 | 37.1 | 58.3 | 26.6 |
| 76.4 to 78.7 | 1.2 | 4.3 | 11.8 | 21.3 | 34.1 | 15.6 |
| 78.7 to 81.1 | 0.6 | 3.0 | 8.3 | 15.8 | 23.1 | 10.9 |
| 81.1 to 83.4 | 0.7 | 2.7 | 8.1 | 15.2 | 24.7 | 10.8 |
| 83.4 to 85.7 | 0.8 | 4.0 | 11.0 | 18.9 | 33.4 | 14.3 |
| 85.7 to 88.0 | 0.6 | 2.3 | 5.3 | 10.0 | 16.4 | 7.2 |
| 88.0 to 90.3 | 0.2 | 0.9 | 2.4 | 5.1 | 7.2 | 3.3 |

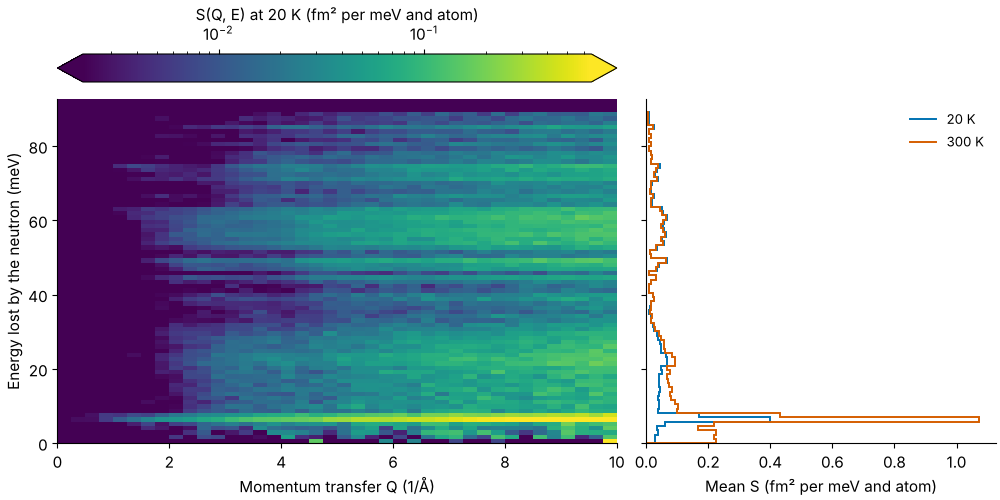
The coherent one-phonon scattering by a powder of S5 at 20 K (left, on a logarithmic scale), and its mean over Q from 2 to 10 1/Å at two temperatures (right). The speckle comes from sampling 100 vectors in each shell of Q.

These are the peaks of the mean spectrum at 20 K. A peak is a bin, 1.16 meV wide, that stands over three combined standard errors above the dip between it and any higher one. The search starts after the first bin that lies wholly above 0.1 THz, and at most the ten highest are listed.

| Energy (meV) | THz | S (fm² per meV and atom) | Standard error of S over ten batches of directions |
| --- | --- | --- | --- |
| 6.4 | 1.54 | 0.3994 | ±0.0067 |
| 22.6 | 5.46 | 0.0671 | ±0.0020 |
| 44.6 | 10.78 | 0.0323 | ±0.0012 |
| 49.2 | 11.90 | 0.0660 | ±0.0014 |
| 53.8 | 13.02 | 0.0577 | ±0.0010 |
| 56.2 | 13.58 | 0.0641 | ±0.0018 |
| 60.8 | 14.70 | 0.0686 | ±0.0014 |
| 66.6 | 16.10 | 0.0244 | ±0.0007 |
| 71.2 | 17.22 | 0.0380 | ±0.0007 |
| 74.7 | 18.06 | 0.0447 | ±0.0005 |

### Limits

The bars cover the sampling alone. Incoherent scattering, absorption, scattering by several phonons and the modes' widths are left out, as is which Q and E an instrument can reach. No separate long-range electric term is added to the phonons, so the splitting of longitudinal from transverse optical modes is missing at Γ and rough near it. Neutrons are strongly absorbed by natural Hg, and that absorption is left out. The potential has no spins, and magnetic scattering is left out.

## Powder patterns and thermal motion of polymorph S5

DFT here is VASP in r²SCAN+rVV10.

The phonons here are calculated in the learned interatomic potential that was used for the structure search.

A powder pattern is how a laboratory would recognise the phase. The lines' places follow from the cell by Bragg's law, λ = 2d sin θ, and their strengths from the structure factor F = Σ f·exp(−2π² g·U·g)·exp(2πi g·r), summed over the atoms. Here g is the reciprocal vector of length 1/d, r an atom's place, U its tensor of mean square displacements, and f its scattering strength. For X-rays f starts at the atomic number and falls with sin θ/λ, and for neutrons it's a fixed length, which doesn't grow with the atomic number. Both come from standard tables for neutral, natural atoms. The wavelength is set to λ = 1.5406 Å (copper Kα₁) throughout.

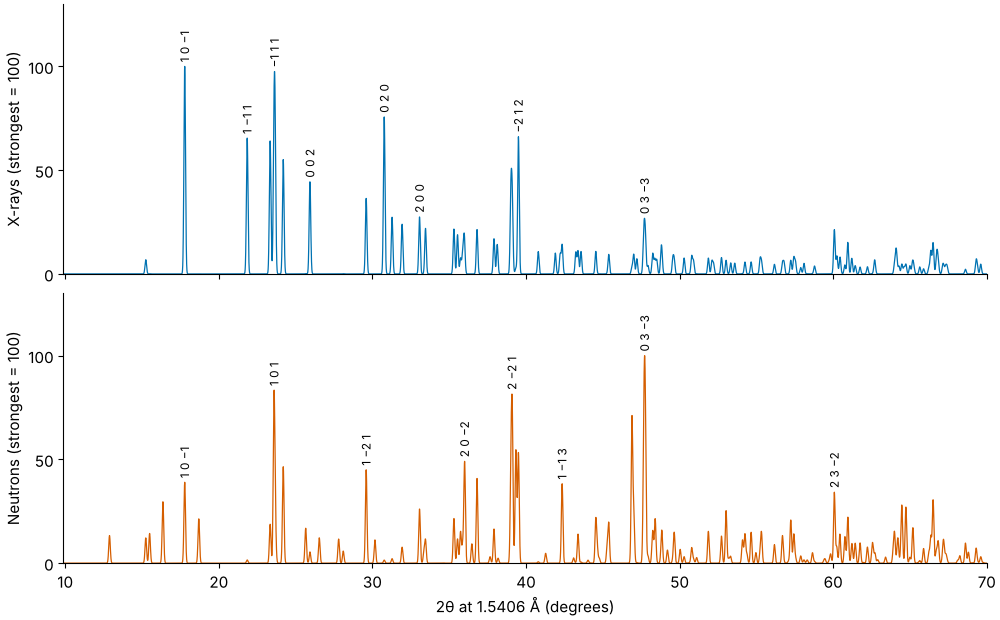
The calculated powder pattern of S5, for X-rays (top) and neutrons (bottom). Lines are given a full width of 0.12°, and some strong peaks are labelled, in the conventional cell of S5, by the reflection that adds the most at their top.

### Polymorph S5

DFT's static cell, in P-1, has a = 5.763, b = 6.424 and c = 7.607 Å, with α = 108.4°, β = 100.4° and γ = 102.8°. The thermal strain comes from the learned potential's phonons in twelve strained cells. To first order it is the elastic compliance times Σ E·γ/V, where E is a mode's energy with its zero-point part, γ its Grüneisen tensor and V the volume. At 300 K that gives 0.25%, 1.23% and 0.32% along a, b and c. The cell then has a = 5.777, b = 6.502 and c = 7.630 Å, with α = 110.4°, β = 100.4° and γ = 102.5°, which is 0.3% larger in volume. The fractional coordinates are left as DFT's.

#### Thermal motion

An atom of mass m has U = Σ E·e·e*/(m·ω²), averaged over the mesh's wave vectors and summed over the branches, where E is a mode's energy with its zero-point part and e the atom's part of its eigenvector. These come from the learned potential's harmonic phonons, on a mesh of 10×10×8. A finite mesh misses a little of the longest waves' motion. At 300 K the distinct sites have the following, in Å², with B = 8π²U for the mean.

| Element and Wyckoff letter | x | y | z | Least U | Middle | Greatest | Mean U | B |
| --- | --- | --- | --- | --- | --- | --- | --- | --- |
| O i | 0.4013 | 0.1742 | 0.4852 | 0.0053 | 0.0055 | 0.0068 | 0.0059 | 0.46 |
| O i | 0.9294 | 0.1702 | 0.5057 | 0.0052 | 0.0058 | 0.0074 | 0.0062 | 0.49 |
| O i | 0.4212 | 0.8303 | 0.8494 | 0.0053 | 0.0057 | 0.0078 | 0.0063 | 0.49 |
| O i | 0.9215 | 0.8317 | 0.8367 | 0.0052 | 0.0055 | 0.0073 | 0.0060 | 0.47 |
| O i | 0.2373 | 0.1787 | 0.8423 | 0.0052 | 0.0053 | 0.0076 | 0.0060 | 0.47 |
| O i | 0.7699 | 0.1773 | 0.8401 | 0.0053 | 0.0056 | 0.0063 | 0.0057 | 0.45 |
| Mn i | 0.9300 | 0.0001 | 0.6659 | 0.0034 | 0.0038 | 0.0060 | 0.0044 | 0.35 |
| Mn i | 0.2551 | 0.0066 | 0.9974 | 0.0034 | 0.0036 | 0.0066 | 0.0045 | 0.36 |
| Ni i | 0.5831 | 0.9881 | 0.3275 | 0.0041 | 0.0042 | 0.0078 | 0.0054 | 0.43 |
| Hg h | 0.5000 | 0.5000 | 0.5000 | 0.0048 | 0.0116 | 0.0118 | 0.0094 | 0.74 |
| Hg c | 0.0000 | 0.5000 | 0.0000 | 0.0049 | 0.0129 | 0.0141 | 0.0106 | 0.84 |

| T (K) | Mean U of O | Mean U of Mn | Mean U of Ni | Mean U of Hg |
| --- | --- | --- | --- | --- |
| 0 | 0.0027 | 0.0013 | 0.0015 | 0.0013 |
| 100 | 0.0033 | 0.0020 | 0.0023 | 0.0035 |
| 200 | 0.0046 | 0.0032 | 0.0038 | 0.0067 |
| 300 | 0.0060 | 0.0045 | 0.0054 | 0.0100 |
| 400 | 0.0076 | 0.0058 | 0.0071 | 0.0133 |
| 600 | 0.0109 | 0.0086 | 0.0104 | 0.0200 |
| 900 | 0.0160 | 0.0128 | 0.0156 | 0.0299 |

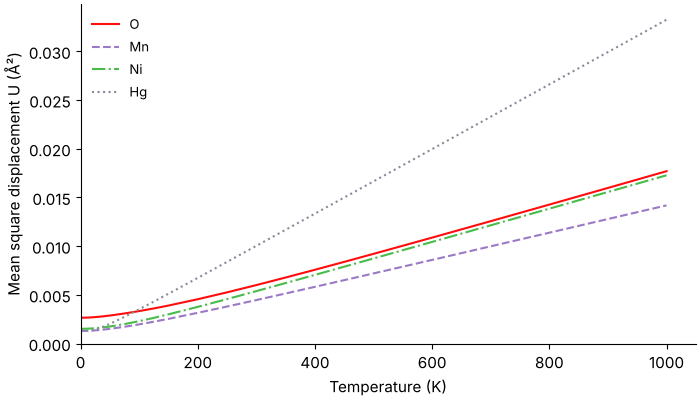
The harmonic mean square displacement along one direction in S5, averaged over directions and over each element's atoms. What remains at 0 K is zero-point motion.

#### The strongest X-ray line, worked through

For 1 0 −1, d = 4.9847 Å, so 2θ = 17.78° and sin θ/λ = 0.1003 per Å. Each element's sum is over its atoms in the calculated cell of 20, and holds their phases and thermal factors.

| Element | f (electrons) | Sum, real part | Imaginary part |
| --- | --- | --- | --- |
| O | 7.24 | 0.104 | 0.000 |
| Mn | 22.60 | −0.273 | 0.000 |
| Ni | 25.81 | −0.070 | 0.000 |
| Hg | 76.04 | 1.980 | 0.000 |

Adding f times each sum gives |F| = 143.4 electrons. The line's strength is |F|² times the number of equivalent reflections, 2, times the Lorentz and polarisation factor (1 + cos²2θ)/(sin²θ·cos θ) = 80.8. Neutrons have the same form without the factor 1 + cos²2θ.

#### Lines

From 2θ = 3.1° to 70°, 189 distinct reflections reach 1% of the strongest for X-rays or for neutrons. These are the 150 strongest. Reflections that overlap are listed apart.

| h k l | d (Å) | 2θ (°) | Equivalents | X-ray F (electrons) | X-ray strength (strongest = 100) | Neutron F (fm) | Neutron strength (strongest = 100) |
| --- | --- | --- | --- | --- | --- | --- | --- |
| 0 0 1 | 6.8660 | 12.88 | 2 | 1.3 | 0.0 | 11.1 | 18.1 |
| 0 1 0 | 5.8073 | 15.24 | 2 | 32.1 | 6.9 | 12.5 | 16.6 |
| 0 1 −1 | 5.7146 | 15.49 | 2 | 3.9 | 0.1 | 13.8 | 19.5 |
| 1 0 0 | 5.4137 | 16.36 | 2 | 0.9 | 0.0 | 20.9 | 40.3 |
| 1 0 −1 | 4.9847 | 17.78 | 2 | 143.4 | 100.0 | 26.0 | 53.1 |
| 1 −1 0 | 4.7424 | 18.70 | 2 | 3.1 | 0.0 | 20.2 | 29.1 |
| 1 −1 1 | 4.0649 | 21.85 | 2 | 143.6 | 65.5 | 6.3 | 2.1 |
| 1 1 −1 | 3.8079 | 23.34 | 2 | 152.1 | 64.1 | 23.5 | 25.5 |
| 1 0 1 | 3.7684 | 23.59 | 2 | 149.0 | 60.2 | 47.1 | 100.0 |
| −1 1 1 | 3.7574 | 23.66 | 2 | 153.2 | 63.2 | 25.6 | 29.5 |
| 0 1 1 | 3.7501 | 23.71 | 2 | 2.3 | 0.0 | 11.0 | 5.4 |
| 0 1 −2 | 3.6756 | 24.19 | 2 | 146.5 | 55.1 | 38.3 | 63.2 |
| 1 1 0 | 3.4694 | 25.66 | 2 | 8.5 | 0.2 | 24.4 | 22.9 |
| 0 0 2 | 3.4330 | 25.93 | 2 | 141.5 | 44.4 | 14.0 | 7.4 |
| 1 0 −2 | 3.3558 | 26.54 | 2 | 2.5 | 0.0 | 21.5 | 16.6 |
| 1 1 −2 | 3.2063 | 27.80 | 2 | 0.6 | 0.0 | 21.9 | 15.8 |
| 0 2 −1 | 3.1729 | 28.10 | 2 | 8.2 | 0.1 | 15.7 | 7.9 |
| 1 −2 1 | 3.0161 | 29.59 | 2 | 147.3 | 36.4 | 45.7 | 61.2 |
| 1 −2 0 | 2.9603 | 30.16 | 2 | 1.5 | 0.0 | 23.2 | 15.2 |
| 0 2 0 | 2.9037 | 30.77 | 2 | 221.6 | 75.7 | 8.5 | 2.0 |
| 0 2 −2 | 2.8573 | 31.28 | 2 | 135.5 | 27.3 | 10.6 | 2.9 |
| 2 −1 0 | 2.8004 | 31.93 | 2 | 129.7 | 24.0 | 13.1 | 4.3 |
| 2 0 −1 | 2.8003 | 31.93 | 2 | 1.9 | 0.0 | 15.5 | 6.1 |
| 2 0 0 | 2.7068 | 33.07 | 2 | 144.3 | 27.5 | 38.6 | 35.5 |
| −2 1 1 | 2.6842 | 33.35 | 2 | 2.3 | 0.0 | 17.6 | 7.3 |
| 1 1 1 | 2.6762 | 33.46 | 2 | 130.3 | 21.8 | 1.1 | 0.0 |
| −1 1 2 | 2.6762 | 33.46 | 2 | 9.2 | 0.1 | 25.1 | 14.7 |
| 0 1 2 | 2.5401 | 35.31 | 2 | 137.5 | 21.6 | 37.3 | 29.3 |
| 1 2 −1 | 2.5239 | 35.54 | 2 | 129.4 | 18.9 | 27.6 | 15.9 |
| 2 −1 1 | 2.5105 | 35.74 | 2 | 82.1 | 7.5 | 31.6 | 20.6 |
| 0 1 −3 | 2.5013 | 35.87 | 2 | 91.1 | 9.2 | 23.2 | 11.1 |
| −1 2 1 | 2.4944 | 35.98 | 2 | 122.5 | 16.5 | 21.4 | 9.3 |
| 2 0 −2 | 2.4923 | 36.01 | 2 | 46.5 | 2.4 | 53.6 | 58.4 |
| 1 2 −2 | 2.4615 | 36.47 | 2 | 0.7 | 0.0 | 25.3 | 12.7 |
| 1 1 −3 | 2.4397 | 36.81 | 2 | 143.1 | 21.4 | 53.3 | 55.6 |
| 2 1 −1 | 2.3867 | 37.66 | 2 | 3.1 | 0.0 | 15.0 | 4.2 |
| 2 −2 0 | 2.3712 | 37.91 | 2 | 131.6 | 17.0 | 34.8 | 22.4 |
| 1 0 −3 | 2.3585 | 38.13 | 2 | 121.2 | 14.2 | 1.7 | 0.1 |
| 2 0 1 | 2.3071 | 39.01 | 2 | 143.9 | 19.0 | 37.6 | 24.9 |
| 0 2 −3 | 2.3059 | 39.03 | 2 | 151.0 | 20.9 | 45.7 | 36.8 |
| 2 −2 1 | 2.3017 | 39.10 | 2 | 53.9 | 2.7 | 60.7 | 64.5 |
| 2 1 −2 | 2.3016 | 39.11 | 2 | 180.3 | 29.7 | 37.3 | 24.4 |
| 0 0 3 | 2.2887 | 39.34 | 2 | 53.5 | 2.6 | 61.4 | 65.2 |
| 1 2 0 | 2.2861 | 39.38 | 2 | 12.6 | 0.1 | 27.0 | 12.6 |
| −2 1 2 | 2.2792 | 39.51 | 2 | 272.1 | 66.1 | 64.6 | 71.7 |
| 2 1 0 | 2.2100 | 40.80 | 2 | 113.8 | 10.8 | 7.5 | 0.9 |
| −2 2 1 | 2.1854 | 41.28 | 2 | 5.3 | 0.0 | 20.2 | 6.5 |
| 1 2 −3 | 2.1539 | 41.91 | 2 | 113.3 | 10.0 | 1.5 | 0.0 |
| 1 −3 1 | 2.1387 | 42.22 | 2 | 110.2 | 9.4 | 2.5 | 0.1 |
| 1 −1 3 | 2.1324 | 42.35 | 2 | 134.9 | 13.9 | 58.6 | 52.1 |
| 1 −2 3 | 2.0905 | 43.24 | 2 | 119.7 | 10.5 | 4.6 | 0.3 |
| 0 3 −2 | 2.0840 | 43.39 | 2 | 123.6 | 11.1 | 36.2 | 19.1 |
| 2 −1 2 | 2.0751 | 43.58 | 2 | 122.8 | 10.8 | 7.1 | 0.7 |
| 2 −2 2 | 2.0324 | 44.54 | 2 | 126.1 | 10.9 | 45.0 | 28.2 |
| 1 −3 0 | 2.0284 | 44.64 | 2 | 1.8 | 0.0 | 25.8 | 9.3 |
| −1 2 2 | 2.0010 | 45.28 | 2 | 13.7 | 0.1 | 28.2 | 10.7 |
| −1 1 3 | 1.9966 | 45.39 | 2 | 120.1 | 9.4 | 43.5 | 25.5 |
| 0 3 0 | 1.9358 | 46.90 | 2 | 73.1 | 3.2 | 86.2 | 94.5 |
| 1 2 1 | 1.9312 | 47.01 | 2 | 124.2 | 9.3 | 50.0 | 31.7 |
| 1 0 3 | 1.9235 | 47.22 | 2 | 110.7 | 7.3 | 5.6 | 0.4 |
| −3 1 1 | 1.9069 | 47.65 | 2 | 135.1 | 10.7 | 57.5 | 41.0 |
| 0 3 −3 | 1.9049 | 47.71 | 2 | 157.7 | 14.6 | 71.3 | 62.7 |
| 2 2 −2 | 1.9040 | 47.73 | 2 | 38.7 | 0.9 | 46.3 | 26.5 |
| 2 1 1 | 1.9022 | 47.78 | 2 | 157.0 | 14.4 | 71.5 | 62.9 |
| 2 −3 1 | 1.8961 | 47.94 | 2 | 82.9 | 4.0 | 19.4 | 4.6 |
| 0 1 3 | 1.8855 | 48.23 | 2 | 76.9 | 3.4 | 28.0 | 9.5 |
| 2 0 2 | 1.8842 | 48.26 | 2 | 110.5 | 7.0 | 32.7 | 13.0 |
| 3 0 −1 | 1.8797 | 48.39 | 2 | 104.7 | 6.2 | 7.4 | 0.7 |
| −2 2 2 | 1.8787 | 48.41 | 2 | 36.5 | 0.8 | 47.2 | 26.9 |
| 0 2 2 | 1.8751 | 48.51 | 2 | 108.8 | 6.7 | 4.8 | 0.3 |
| 2 −3 0 | 1.8650 | 48.79 | 2 | 118.9 | 7.9 | 15.6 | 2.9 |
| 0 1 −4 | 1.8631 | 48.84 | 2 | 121.9 | 8.2 | 40.8 | 19.8 |
| 1 3 −2 | 1.8502 | 49.21 | 2 | 1.1 | 0.0 | 27.1 | 8.6 |
| 0 2 −4 | 1.8378 | 49.56 | 2 | 114.9 | 7.1 | 13.1 | 2.0 |
| 1 −3 3 | 1.8348 | 49.65 | 2 | 109.4 | 6.4 | 41.5 | 19.9 |
| 3 0 −2 | 1.8215 | 50.04 | 2 | 7.9 | 0.0 | 28.2 | 9.0 |
| 1 3 −1 | 1.8128 | 50.29 | 2 | 121.7 | 7.7 | 19.4 | 4.3 |
| −1 3 1 | 1.7963 | 50.79 | 2 | 128.7 | 8.4 | 30.1 | 10.1 |
| 2 −3 2 | 1.7925 | 50.90 | 2 | 110.7 | 6.2 | 4.3 | 0.2 |
| 1 3 −3 | 1.7612 | 51.87 | 2 | 125.9 | 7.7 | 44.1 | 20.9 |
| 3 −1 1 | 1.7540 | 52.10 | 2 | 111.8 | 6.0 | 0.8 | 0.0 |
| −3 2 1 | 1.7507 | 52.21 | 2 | 100.9 | 4.8 | 1.4 | 0.0 |
| 2 2 0 | 1.7347 | 52.73 | 2 | 130.3 | 7.9 | 41.2 | 17.7 |
| 3 −2 1 | 1.7256 | 53.03 | 2 | 119.8 | 6.6 | 57.7 | 34.4 |
| −2 3 1 | 1.7168 | 53.32 | 2 | 7.1 | 0.0 | 20.3 | 4.2 |
| 0 0 4 | 1.7165 | 53.33 | 2 | 108.1 | 5.3 | 4.1 | 0.2 |
| 2 1 −4 | 1.7087 | 53.59 | 2 | 107.8 | 5.2 | 1.7 | 0.0 |
| 3 1 −2 | 1.6939 | 54.10 | 2 | 14.3 | 0.1 | 32.5 | 10.6 |
| 3 1 −1 | 1.6894 | 54.25 | 2 | 114.8 | 5.7 | 43.7 | 19.0 |
| 1 −2 4 | 1.6857 | 54.38 | 2 | 9.9 | 0.0 | 24.1 | 5.8 |
| 2 0 −4 | 1.6779 | 54.66 | 2 | 116.2 | 5.8 | 45.3 | 20.2 |
| 1 3 0 | 1.6692 | 54.97 | 2 | 13.2 | 0.1 | 26.6 | 6.9 |
| 3 0 −3 | 1.6616 | 55.24 | 2 | 128.3 | 6.9 | 25.2 | 6.2 |
| 1 −1 4 | 1.6592 | 55.32 | 2 | 13.1 | 0.1 | 31.2 | 9.4 |
| 0 3 −4 | 1.6589 | 55.33 | 2 | 113.7 | 5.4 | 32.3 | 10.1 |
| 3 0 1 | 1.6361 | 56.17 | 2 | 107.3 | 4.6 | 35.9 | 12.2 |
| 1 1 3 | 1.6223 | 56.70 | 2 | 115.2 | 5.2 | 44.0 | 18.0 |
| −1 2 3 | 1.6196 | 56.80 | 2 | 117.2 | 5.4 | 8.7 | 0.7 |
| 1 −4 1 | 1.6082 | 57.24 | 2 | 130.5 | 6.6 | 54.2 | 26.9 |
| 3 1 −3 | 1.6032 | 57.43 | 2 | 92.9 | 3.3 | 24.0 | 5.2 |
| 2 2 −4 | 1.6032 | 57.43 | 2 | 107.9 | 4.5 | 38.7 | 13.6 |
| 2 1 2 | 1.6004 | 57.54 | 2 | 122.4 | 5.7 | 19.6 | 3.5 |
| −3 1 3 | 1.5918 | 57.88 | 2 | 89.8 | 3.0 | 21.9 | 4.3 |
| 0 4 −2 | 1.5864 | 58.10 | 2 | 117.0 | 5.1 | 15.5 | 2.2 |
| 3 −2 2 | 1.5728 | 58.65 | 2 | 14.3 | 0.1 | 27.2 | 6.5 |
| 3 −3 1 | 1.5696 | 58.78 | 2 | 102.5 | 3.8 | 10.6 | 1.0 |
| −1 3 2 | 1.5445 | 59.83 | 2 | 11.9 | 0.0 | 26.2 | 5.9 |
| 2 3 −2 | 1.5389 | 60.07 | 2 | 226.6 | 17.8 | 69.5 | 41.2 |
| 0 4 −3 | 1.5386 | 60.09 | 2 | 102.0 | 3.6 | 25.3 | 5.5 |
| 2 2 1 | 1.5354 | 60.22 | 2 | 108.2 | 4.0 | 33.9 | 9.7 |
| 1 −4 3 | 1.5347 | 60.25 | 2 | 120.1 | 5.0 | 11.0 | 1.0 |
| 2 −4 1 | 1.5306 | 60.43 | 2 | 117.9 | 4.8 | 47.0 | 18.6 |
| 0 2 3 | 1.5233 | 60.75 | 2 | 113.0 | 4.3 | 39.2 | 12.9 |
| 1 −4 0 | 1.5227 | 60.78 | 2 | 3.9 | 0.0 | 24.4 | 5.0 |
| −2 3 2 | 1.5189 | 60.95 | 2 | 212.7 | 15.2 | 54.3 | 24.6 |
| 1 0 4 | 1.5182 | 60.98 | 2 | 8.6 | 0.0 | 28.1 | 6.6 |
| −3 3 1 | 1.5130 | 61.21 | 2 | 111.6 | 4.1 | 37.4 | 11.6 |
| 2 −4 2 | 1.5081 | 61.43 | 2 | 110.4 | 4.0 | 39.8 | 13.1 |
| 1 2 −5 | 1.5011 | 61.75 | 2 | 100.9 | 3.3 | 40.3 | 13.3 |
| 0 1 4 | 1.4907 | 62.23 | 2 | 103.7 | 3.4 | 35.3 | 10.1 |
| 3 −3 2 | 1.4840 | 62.54 | 2 | 19.4 | 0.1 | 35.9 | 10.4 |
| 3 2 −2 | 1.4827 | 62.60 | 2 | 10.1 | 0.0 | 26.2 | 5.5 |
| 1 3 1 | 1.4810 | 62.68 | 2 | 112.7 | 4.0 | 3.3 | 0.1 |
| 2 −4 0 | 1.4802 | 62.72 | 2 | 102.4 | 3.3 | 28.2 | 6.3 |
| 3 0 −4 | 1.4658 | 63.41 | 2 | 6.2 | 0.0 | 22.5 | 4.0 |
| 3 1 −4 | 1.4555 | 63.91 | 2 | 7.4 | 0.0 | 30.9 | 7.4 |
| 0 3 2 | 1.4538 | 63.99 | 2 | 121.8 | 4.5 | 49.2 | 18.8 |
| 0 4 0 | 1.4518 | 64.09 | 2 | 179.2 | 9.6 | 5.4 | 0.2 |
| 3 2 −3 | 1.4506 | 64.15 | 2 | 115.5 | 4.0 | 17.4 | 2.3 |
| 2 −2 4 | 1.4494 | 64.21 | 2 | 24.5 | 0.2 | 44.3 | 15.1 |
| 1 4 −2 | 1.4456 | 64.40 | 2 | 5.1 | 0.0 | 22.9 | 4.0 |
| −4 1 1 | 1.4442 | 64.47 | 2 | 126.3 | 4.7 | 69.0 | 36.5 |
| 2 1 −5 | 1.4389 | 64.73 | 2 | 125.1 | 4.6 | 68.8 | 36.1 |
| −3 2 3 | 1.4338 | 64.99 | 2 | 116.6 | 4.0 | 22.6 | 3.9 |
| 1 0 −5 | 1.4300 | 65.18 | 2 | 110.6 | 3.5 | 54.8 | 22.7 |
| 4 −1 0 | 1.4166 | 65.88 | 2 | 93.8 | 2.5 | 35.9 | 9.6 |
| −4 1 2 | 1.4100 | 66.23 | 2 | 104.4 | 3.1 | 30.5 | 6.9 |
| 2 −3 4 | 1.4076 | 66.35 | 2 | 198.8 | 11.0 | 48.7 | 17.5 |
| 2 −1 4 | 1.4049 | 66.50 | 2 | 208.3 | 12.0 | 64.2 | 30.3 |
| 4 0 −1 | 1.4047 | 66.51 | 2 | 103.4 | 3.0 | 37.6 | 10.4 |
| 2 2 −5 | 1.4012 | 66.70 | 2 | 101.4 | 2.8 | 30.0 | 6.6 |
| 1 4 −1 | 1.3990 | 66.82 | 2 | 106.9 | 3.1 | 32.0 | 7.5 |
| −4 2 1 | 1.3983 | 66.85 | 2 | 98.9 | 2.7 | 31.7 | 7.3 |
| 3 −2 3 | 1.3934 | 67.12 | 2 | 106.5 | 3.1 | 23.4 | 4.0 |
| 2 0 −5 | 1.3922 | 67.19 | 2 | 105.9 | 3.0 | 40.1 | 11.6 |
| 0 0 5 | 1.3732 | 68.24 | 2 | 12.0 | 0.0 | 26.2 | 4.9 |
| 3 −4 1 | 1.3668 | 68.61 | 2 | 93.3 | 2.3 | 43.2 | 13.2 |
| 3 2 −4 | 1.3634 | 68.80 | 2 | 8.1 | 0.0 | 32.0 | 7.2 |
| 3 −1 3 | 1.3548 | 69.30 | 2 | 92.3 | 2.2 | 24.1 | 4.0 |
| 1 −1 5 | 1.3496 | 69.61 | 2 | 95.0 | 2.3 | 23.6 | 3.8 |

### Limits

Texture, absorption, anomalous scattering and diffuse scattering are left out. The neutron pattern is the nuclei's alone, with no magnetic lines. Neutrons are strongly absorbed by natural Hg, and that absorption is left out. No separate long-range electric term is added to the phonons, so the splitting of longitudinal from transverse optical modes is missing at Γ and rough near it. Fluorescence from Mn would raise the background at this wavelength (copper Kα₁).



Further known sources of error: the form of the fit or interpolation.

## Local structure and the atoms' vibrations of polymorph S5

The phonons here are calculated in the learned interatomic potential that was used for the structure search.

Total scattering and X-ray absorption fine structure see distances between atoms, blurred by vibration. Neighbours tend to move together, so the blur is less than their separate motions would give. For two atoms joined by the unit vector d, the mean square relative displacement is σ² = d·U₁·d + d·U₂·d − 2⟨(d·u₁)(d·u₂)⟩, where U is an atom's own mean square displacement and the last term is summed over all the phonons with their phases.

### Polymorph S5

The phonons are the learned potential's, from a supercell of 3540 atoms and a mesh of 10×10×8 wave vectors. Distances are those of its static structure, with no thermal expansion.

#### Near contacts

Each row is a set of contacts that symmetry makes equal, in the first shell of its two elements. Two elements are listed if their shortest distance is within 1.25 times the larger of their nearest-neighbour distances. A shell ends at the widest gap in their distances that begins within 1.35 times the shortest. σ² is in Å². The last column is the share of the two atoms' separate motion at 300 K that their moving together removes.

| Pair | Length (Å) | In the primitive cell | σ² at 20 K | σ² at 100 K | σ² at 200 K | σ² at 300 K | σ² at 450 K | σ² at 600 K | Correlation |
| --- | --- | --- | --- | --- | --- | --- | --- | --- | --- |
| Mn–O | 1.851 | 2 | 0.0024 | 0.0025 | 0.0026 | 0.0029 | 0.0035 | 0.0043 | 71% |
| Mn–O | 1.863 | 2 | 0.0025 | 0.0025 | 0.0026 | 0.0030 | 0.0037 | 0.0045 | 70% |
| Mn–O | 1.877 | 2 | 0.0026 | 0.0026 | 0.0028 | 0.0032 | 0.0040 | 0.0049 | 68% |
| Mn–O | 1.881 | 2 | 0.0026 | 0.0026 | 0.0028 | 0.0032 | 0.0040 | 0.0049 | 68% |
| Mn–O | 1.882 | 2 | 0.0026 | 0.0026 | 0.0027 | 0.0031 | 0.0039 | 0.0048 | 69% |
| Mn–O | 1.885 | 2 | 0.0027 | 0.0027 | 0.0029 | 0.0033 | 0.0041 | 0.0051 | 69% |
| Mn–O | 1.916 | 2 | 0.0025 | 0.0026 | 0.0028 | 0.0031 | 0.0039 | 0.0049 | 67% |
| Mn–O | 1.939 | 2 | 0.0028 | 0.0029 | 0.0031 | 0.0036 | 0.0046 | 0.0058 | 62% |
| Mn–O | 1.949 | 2 | 0.0030 | 0.0030 | 0.0033 | 0.0039 | 0.0050 | 0.0063 | 62% |
| Mn–O | 1.959 | 2 | 0.0030 | 0.0031 | 0.0034 | 0.0040 | 0.0052 | 0.0066 | 61% |
| Mn–O | 1.964 | 2 | 0.0029 | 0.0029 | 0.0032 | 0.0037 | 0.0048 | 0.0059 | 64% |
| Mn–O | 1.971 | 2 | 0.0028 | 0.0029 | 0.0031 | 0.0037 | 0.0047 | 0.0059 | 64% |
| Ni–O | 2.000 | 2 | 0.0031 | 0.0031 | 0.0035 | 0.0042 | 0.0055 | 0.0069 | 64% |
| Ni–O | 2.016 | 2 | 0.0029 | 0.0030 | 0.0035 | 0.0042 | 0.0055 | 0.0070 | 59% |
| Ni–O | 2.023 | 2 | 0.0032 | 0.0032 | 0.0037 | 0.0044 | 0.0059 | 0.0074 | 63% |
| Ni–O | 2.041 | 2 | 0.0030 | 0.0031 | 0.0037 | 0.0045 | 0.0060 | 0.0076 | 56% |
| Ni–O | 2.045 | 2 | 0.0035 | 0.0035 | 0.0041 | 0.0050 | 0.0067 | 0.0086 | 57% |
| Ni–O | 2.052 | 2 | 0.0035 | 0.0036 | 0.0042 | 0.0052 | 0.0069 | 0.0088 | 57% |
| Hg–O | 1.990 | 2 | 0.0018 | 0.0018 | 0.0019 | 0.0022 | 0.0026 | 0.0032 | 80% |
| Hg–O | 2.024 | 2 | 0.0019 | 0.0020 | 0.0022 | 0.0025 | 0.0031 | 0.0038 | 77% |

Where a shell is narrow, a measurement sees its thermal σ² and the static variance of its lengths added together. By kind, and split at any gap of over 0.2 Å, these are:

| Pair | Contacts in the primitive cell | Mean length (Å) | Static variance (Å²) | Thermal σ² at 20 K (Å²) | At 300 K | Range of lengths (Å) | Range of σ² at 300 K |
| --- | --- | --- | --- | --- | --- | --- | --- |
| Mn–O | 24 | 1.911 | 0.0017 | 0.0027 | 0.0034 | 1.851 to 1.971 | 0.0029 to 0.0040 |
| Ni–O | 12 | 2.030 | 0.0003 | 0.0032 | 0.0046 | 2.000 to 2.052 | 0.0042 to 0.0052 |
| Hg–O | 4 | 2.007 | 0.0003 | 0.0019 | 0.0023 | 1.990 to 2.024 | 0.0022 to 0.0025 |

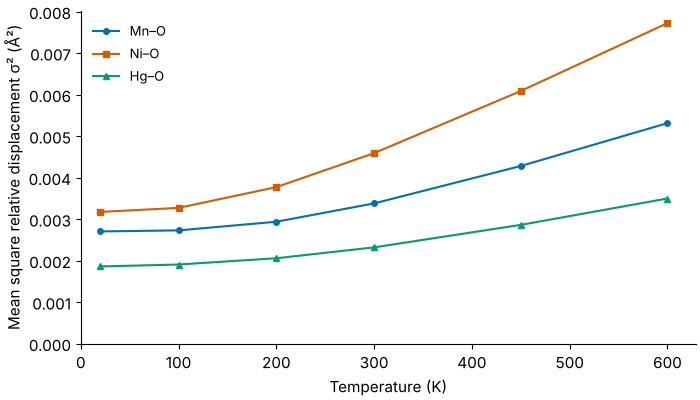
The mean σ² of each kind of near contact in S5. A stiff bond has a small value that rises slowly.

#### Pair distribution

Every pair within 13.5 Å adds a Gaussian of variance σ² at its distance. With ρᵢⱼ(r) the pairs of two elements per Å and per atom, each counted from both of its atoms, ρ the atoms per Å³ and w an element's weight, G(r) = Σ wᵢ·wⱼ·ρᵢⱼ(r)/(⟨w⟩²·r) − 4πr·ρ. Here ρ = 1/12.552. For X-rays w is taken as the atomic number, and for neutrons it is the natural element's scattering length in pymatgen's table. That length is negative for Mn, whose pairs with the other elements give negative peaks. At 300 K, in 1/Å²:

| r (Å) | X-rays | neutrons |
| --- | --- | --- |
| 1.20 | −1.20 | −1.20 |
| 1.30 | −1.30 | −1.30 |
| 1.40 | −1.40 | −1.40 |
| 1.50 | −1.50 | −1.50 |
| 1.60 | −1.60 | −1.60 |
| 1.70 | −1.68 | −1.74 |
| 1.80 | −0.71 | −3.73 |
| 1.90 | 1.95 | −5.76 |
| 2.00 | 3.46 | 7.31 |
| 2.10 | −0.54 | 3.09 |
| 2.20 | −2.11 | −1.79 |
| 2.30 | −2.30 | −2.25 |
| 2.40 | −2.32 | −1.74 |
| 2.50 | −2.20 | −0.20 |
| 2.60 | −1.95 | 1.50 |
| 2.70 | −1.24 | 2.80 |
| 2.80 | 1.57 | 3.41 |
| 2.90 | 2.57 | 2.53 |
| 3.00 | 0.54 | 0.35 |
| 3.10 | −1.70 | −0.53 |
| 3.20 | 0.88 | −2.09 |
| 3.30 | 3.09 | −2.53 |
| 3.40 | 0.21 | −1.64 |
| 3.50 | −0.55 | −1.00 |
| 3.60 | −0.57 | −0.99 |
| 3.70 | 0.10 | −0.86 |
| 3.80 | 0.36 | 0.24 |
| 3.90 | −0.95 | −0.47 |
| 4.00 | −2.12 | −0.04 |
| 4.10 | −2.32 | 0.36 |
| 4.20 | −2.01 | −0.46 |
| 4.30 | −1.24 | −0.88 |
| 4.40 | 0.59 | 0.13 |
| 4.50 | 1.67 | 1.40 |
| 4.60 | 0.50 | −0.88 |
| 4.70 | 0.96 | −2.51 |
| 4.80 | 1.76 | 0.07 |
| 4.90 | 2.53 | 3.67 |
| 5.00 | 3.79 | 3.79 |
| 5.10 | 2.30 | 1.60 |
| 5.20 | 0.63 | 0.76 |
| 5.30 | −0.93 | −0.25 |
| 5.40 | −2.75 | −1.93 |
| 5.50 | −3.87 | −2.84 |
| 5.60 | −3.24 | −1.68 |
| 5.70 | −0.15 | 0.67 |
| 5.80 | 3.13 | 2.24 |
| 5.90 | 3.58 | 1.71 |
| 6.00 | 3.93 | 0.49 |
| 6.10 | 1.28 | −0.92 |
| 6.20 | −1.16 | −1.07 |
| 6.30 | −0.81 | 0.97 |
| 6.40 | 0.40 | 3.01 |
| 6.50 | −0.52 | 1.70 |
| 6.60 | −1.86 | −0.61 |
| 6.70 | −2.31 | −2.19 |
| 6.80 | −1.96 | −2.56 |
| 6.90 | −1.07 | −1.96 |
| 7.00 | −1.03 | −2.09 |
| 7.10 | −1.71 | −2.55 |
| 7.20 | −1.70 | −2.68 |
| 7.30 | −1.29 | −2.75 |
| 7.40 | −1.11 | −1.84 |
| 7.50 | 0.51 | 2.29 |
| 7.60 | 4.43 | 6.39 |
| 7.70 | 5.38 | 6.13 |
| 7.80 | 1.43 | 2.25 |
| 7.90 | −1.04 | 0.13 |
| 8.00 | −0.84 | 0.22 |

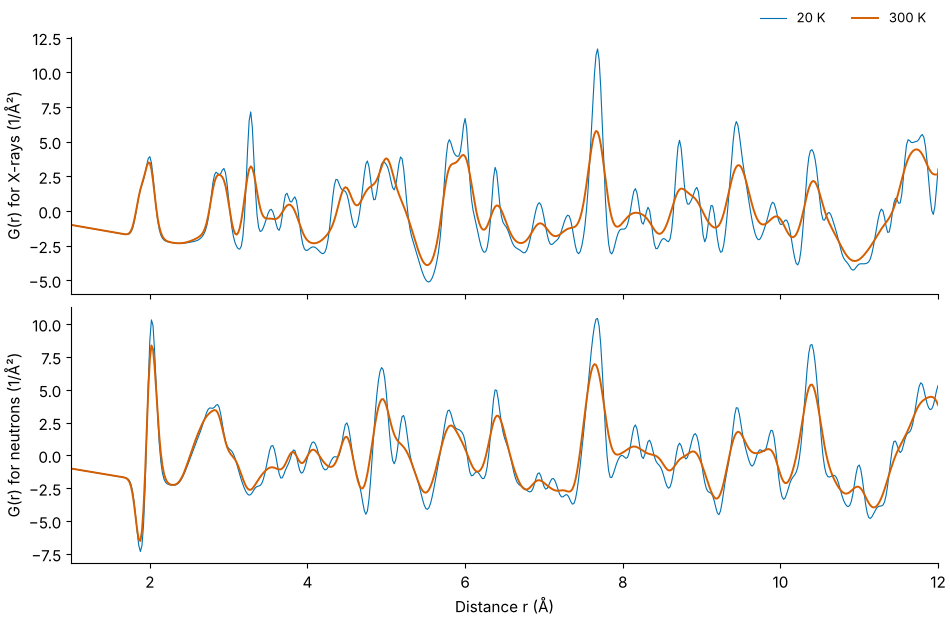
The reduced pair distribution function of S5 at 20 and 300 K, weighted for X-rays and for neutrons. The peaks' widths come from harmonic vibration alone, with no instrument's blur.

#### Kinetic energies and isotopes

An atom's kinetic energy K is half of its share of every mode's energy, and its mean force constant is its mass times its mean square angular frequency. K exceeds the classical 3kT/2 by an amount that, when hot, goes as the force constant over the mass, so among one element's sites the stiffest draws the heavy isotopes most. Modes too soft to count elsewhere are given their classical energy here. For a nominal isotope one unit heavier than the element's mean mass m, whether or not it has one, ln β = (K/kT − 3/2)/(m + 1), to first order in the mass. For the first site below at 300 K that is (57.590/25.852 − 1.5)/(16.00 + 1) = 42.81×10⁻³. Between two phases at equilibrium the difference of their 1000 ln β is the vibrational part of the fractionation, per thousand. In the heaviest elements the nucleus's size matters more.

| Element | Atoms | Nearest neighbour (Å) | K at 20 K (meV) | K at 300 K | K at 600 K | Force constant (N/m) | 1000 ln β at 300 K | At 600 K |
| --- | --- | --- | --- | --- | --- | --- | --- | --- |
| O | 2 | 1.916 | 47.624 | 57.590 | 87.815 | 269 | 42.81 | 11.67 |
| O | 2 | 1.851 | 43.262 | 54.605 | 86.068 | 222 | 36.02 | 9.69 |
| O | 2 | 1.877 | 42.502 | 54.060 | 85.750 | 213 | 34.77 | 9.32 |
| O | 2 | 1.939 | 42.563 | 53.903 | 85.636 | 210 | 34.42 | 9.19 |
| O | 2 | 1.863 | 44.506 | 55.335 | 86.465 | 232 | 37.68 | 10.14 |
| O | 2 | 1.964 | 47.066 | 57.019 | 87.448 | 259 | 41.51 | 11.25 |
| Mn | 2 | 1.851 | 31.085 | 48.233 | 82.587 | 448 | 6.54 | 1.74 |
| Mn | 2 | 1.863 | 30.297 | 47.779 | 82.331 | 425 | 6.22 | 1.65 |
| Ni | 2 | 2.000 | 22.175 | 43.629 | 80.068 | 237 | 3.14 | 0.81 |
| Hg | 1 | 1.990 | 9.242 | 40.174 | 78.297 | 241 | 0.27 | 0.07 |
| Hg | 1 | 2.024 | 8.836 | 40.026 | 78.213 | 213 | 0.24 | 0.06 |

### Limits

The motion is harmonic, so the peaks are symmetric. These values have no error bar of their own. The potential has no spins, so magnetic order, its heat capacity and its coupling to the lattice are left out. No separate long-range electric term is added to the phonons, so the splitting of longitudinal from transverse optical modes is missing at Γ and rough near it. Neutrons are strongly absorbed by natural Hg, and that absorption is left out.

## Optical properties of Mn2NiHgO6 in polymorph S5

It is one ordered structure, in space group P-1.

#### Set-up

The cell has 20 atoms, and these vectors in Å, which fix the axes x, y and z and all fractional coordinates: a₁ = (5.7624, -0.0657, -0.0294); a₂ = (-1.3474, 6.2809, 0.0539); a₃ = (-1.3711, -2.8064, 6.9362). The ground state is that of r²SCAN+rVV10 in VASP, at 600 eV on a 4×4×4 mesh, with 208 valence electrons. A Hubbard U − J of 1.8 eV on the d shell of Mn and 3.2 eV on the d shell of Ni is added, as calculated in VASP for polymorph S2, chosen within the range tried to match HSE06's moment there, and the structure is kept as it was relaxed, without a U and with the relaxation's own spins. The spins are in the lowest collinear order that was found for a cell of 20 atoms, with opposed sublattices.

```
       N       E                     dE             d eps       ncg     rms          rms(c)
DAV:   1     0.654702469515E+04    0.65470E+04   -0.10228E+05 27254   0.392E+03
DAV:   2     0.151452404133E+04   -0.50325E+04   -0.47218E+04 26280   0.156E+03
DAV:   3     0.267477780059E+02   -0.14878E+04   -0.14123E+04 34750   0.981E+02
DAV:   4    -0.270453928672E+03   -0.29720E+03   -0.26058E+03 36072   0.507E+02
DAV:   5    -0.363846894309E+03   -0.93393E+02   -0.84140E+02 36184   0.361E+02
DAV:   6    -0.392541899779E+03   -0.28695E+02   -0.26930E+02 36288   0.230E+02    0.713E+01
DAV:   7    -0.274670212112E+03    0.11787E+03   -0.19776E+02 32136   0.314E+02    0.354E+01
DAV:   8    -0.276999491988E+03   -0.23293E+01   -0.10337E+02 36080   0.176E+02    0.251E+01
DAV:   9    -0.278675058619E+03   -0.16756E+01   -0.14829E+01 35024   0.752E+01    0.209E+01
DAV:  10    -0.279300403087E+03   -0.62534E+00   -0.75088E+00 34104   0.687E+01    0.998E+00
DAV:  11    -0.279899978712E+03   -0.59958E+00   -0.30868E+00 35760   0.350E+01    0.726E+00
DAV:  12    -0.279857137968E+03    0.42841E-01   -0.69839E-01 33632   0.295E+01    0.254E+00
DAV:  13    -0.279818971058E+03    0.38167E-01   -0.26461E-01 35850   0.139E+01    0.229E+00
DAV:  14    -0.279822819731E+03   -0.38487E-02   -0.81460E-02 36000   0.603E+00    0.112E+00
DAV:  15    -0.279823517905E+03   -0.69817E-03   -0.12618E-02 35562   0.264E+00    0.889E-01
DAV:  16    -0.279822575746E+03    0.94216E-03   -0.64868E-03 35104   0.221E+00    0.287E-01
DAV:  17    -0.279822769724E+03   -0.19398E-03   -0.27463E-03 35434   0.860E-01    0.113E-01
DAV:  18    -0.279822763820E+03    0.59035E-05   -0.51432E-04 34424   0.591E-01    0.580E-02
DAV:  19    -0.279822796451E+03   -0.32630E-04   -0.11015E-04 27416   0.245E-01    0.529E-02
DAV:  20    -0.279822802023E+03   -0.55729E-05   -0.35165E-05 19752   0.191E-01
   1 F= -.27982280E+03 E0= -.27982280E+03  d E =-.701417E-85  mag=     8.0000
```

Its density was then held while many empty bands were found on other meshes. ε₂ is the sum of the squared dipoles of all the vertical transitions at each energy, integrated by tetrahedra, and ε₁ follows from it by the Kramers–Kronig relation. This treats electrons and holes as independent, so it has no excitons, no local fields and no transitions that need a phonon. These are the optical run's main settings.

```
ENCUT = 600
NBANDS = 193
ISMEAR = -5
SIGMA = 0.03
ISPIN = 2
LDAU = True
LDAUL = -1 2 2 -1
LDAUU = 0.0 1.8 3.2 0.0
METAGGA = R2SCAN
LUSE_VDW = True
BPARAM = 11.95
CPARAM = 0.0093
ICHARG = 11
LOPTICS = True
OMEGAMAX = 120
NEDOS = 12001
CSHIFT = 1e-06
```

#### Convergence

On the 3×3×2 mesh VASP's real part begins with the static tensor:

```
  frequency dependent      REAL DIELECTRIC FUNCTION (independent particle, no local field effects) density-density
     E(ev)        X           Y           Z          XY          YZ          ZX
    0.000000    5.684090    5.420226    5.723629    0.117171   -0.175676    0.102294
```

On the 4×4×3 mesh VASP's real part begins with the static tensor:

```
  frequency dependent      REAL DIELECTRIC FUNCTION (independent particle, no local field effects) density-density
     E(ev)        X           Y           Z          XY          YZ          ZX
    0.000000    5.713496    5.438316    5.736763    0.115908   -0.171294    0.103101
```

| Mesh | Distinct points | Bands | Complete to (eV) | Least direct gap (eV) | ε₁(0) along x | Along y | Along z | Mean |
| --- | --- | --- | --- | --- | --- | --- | --- | --- |
| 3×3×2 | 10 | 200 | 27.61 | 2.310 | 5.684 | 5.420 | 5.724 | 5.609 |
| 4×4×3 | 26 | 208 | 29.37 | 2.336 | 5.713 | 5.438 | 5.737 | 5.630 |

A run is complete up to its top band's lowest level, measured from the valence top. VASP rounds the number of bands up to suit its processors, so two meshes can have unlike numbers. The finer mesh is the one used from here on. As a check, the static limit was also summed directly from the dipoles at the mesh's points, as ε = 1 + (8π e²/V) Σ w r²/ΔE, where r² is the squared dipole as a mean over x, y and z, with e² = 14.400 eV Å, V = 250.94 Å³ and w each point's weight with its spins. That gives 5.637, against 5.630 from VASP. Up to 25 eV, where both runs are complete, this sum is 5.487 on the coarser mesh and 5.489 on the finer. The table shows how this sum and the oscillator strengths build up with the transitions' energy.

| Up to (eV) | ε₁(0) so far | Electrons' worth of strength |
| --- | --- | --- |
| 3 | 1.222 | 0.32 |
| 4 | 2.186 | 2.47 |
| 5 | 3.013 | 5.50 |
| 6 | 3.667 | 9.08 |
| 7 | 4.128 | 12.59 |
| 8 | 4.413 | 15.49 |
| 9 | 4.592 | 17.83 |
| 10 | 4.716 | 19.84 |
| 12 | 4.878 | 23.39 |
| 14 | 5.001 | 27.16 |
| 16 | 5.108 | 31.51 |
| 18 | 5.221 | 37.50 |
| 20 | 5.321 | 44.01 |
| 22 | 5.401 | 50.45 |
| 24 | 5.465 | 56.60 |
| 26 | 5.510 | 61.70 |
| 28 | 5.544 | 66.24 |
| 30 | 5.572 | 70.39 |
| all | 5.637 | 92.12 |

A complete set of bands would give about the cell's 208 electrons, so 116 are missing, all in transitions above 29.37 eV. One electron's strength at the energy ΔE adds (4π e² ħ²/mV)/ΔE² = 5.49 eV²/ΔE² to the static permittivity. So the permittivity here is too low, by at most 116 × 5.49/29.37² = 0.74, and by less as far as those transitions lie higher.

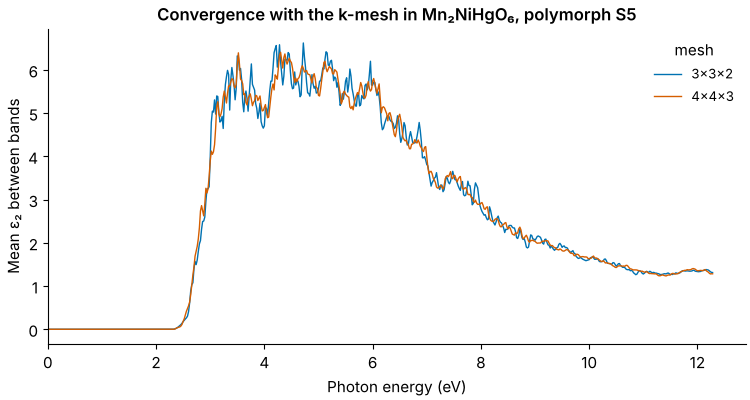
The mean ε₂ of transitions between bands on each k-mesh, as calculated, with no shift and no further smoothing.

#### The gap

The band edges were sought on the finer mesh and in a further run at the held density, at Γ and at the points where the band edges lay without a U. These are VASP's levels in eV round the gap, where the edges and the least direct gap lie.

```
 spin component 2
 k-point    23 :       0.0000   -0.2500    0.3333
  band No.  band energies     occupation
     99       3.2310      1.00000
    100       3.4288      1.00000
    101       5.7758      0.00000
    102       5.8580      0.00000
 spin component 1
 k-point     8 :       0.0000    0.5000    0.0000
  band No.  band energies     occupation
    107       2.5983      1.00000
    108       2.6506      1.00000
    109       5.2247      0.00000
    110       5.5959      0.00000
 spin component 2
 k-point     3 :       0.0000    0.2500    0.5000
  band No.  band energies     occupation
     99       3.2353      1.00000
    100       3.4262      1.00000
    101       5.7240      0.00000
    102       5.8464      0.00000
```

So r²SCAN+rVV10+U has the valence top at (0, -0.25, 0.333), spin 2 and the conduction bottom at (0, 0.5, 0), spin 1, and its gap is 5.2247 − 3.4288 = 1.796 eV. The least direct gap is 2.298 eV, at (0, 0.25, 0.5), spin 2.

A semilocal functional tends to make gaps too narrow, so the levels were calculated again in the hybrid HSE06, with no U. A gap needs fewer k-points than a spectrum does. It was run at 500 eV on a 3×3×2 mesh, with the points where the band edges lay without a U added at no weight where the mesh lacks them. r²SCAN+U was run first with the same settings and no rVV10, to give the starting orbitals and a gap to compare with.

```
 spin component 1
 k-point     1 :       0.0000    0.0000    0.0000
  band No.  band energies     occupation
    107       2.4956      1.00000
    108       2.5694      1.00000
    109       5.4701      0.00000
    110       5.6537      0.00000
 k-point     2 :       0.3333    0.0000    0.0000
  band No.  band energies     occupation
    107       2.6093      1.00000
    108       2.6904      1.00000
    109       5.4844      0.00000
    110       5.5574      0.00000
 k-point     3 :       0.0000    0.3333    0.0000
  band No.  band energies     occupation
    107       2.6004      1.00000
    108       2.6152      1.00000
    109       5.2909      0.00000
    110       5.6739      0.00000
 k-point     4 :       0.3333    0.3333    0.0000
  band No.  band energies     occupation
    107       2.7349      1.00000
    108       2.7925      1.00000
    109       5.4692      0.00000
    110       5.6216      0.00000
 k-point     5 :      -0.3333    0.3333    0.0000
  band No.  band energies     occupation
    107       2.7140      1.00000
    108       2.7215      1.00000
    109       5.4453      0.00000
    110       5.5373      0.00000
 k-point     6 :       0.0000    0.0000    0.5000
  band No.  band energies     occupation
    107       2.6341      1.00000
    108       2.6546      1.00000
    109       5.6534      0.00000
    110       5.7218      0.00000
 k-point     7 :       0.3333    0.0000    0.5000
  band No.  band energies     occupation
    107       2.6168      1.00000
    108       2.7503      1.00000
    109       5.3872      0.00000
    110       5.5273      0.00000
 k-point     8 :       0.0000    0.3333    0.5000
  band No.  band energies     occupation
    107       2.6341      1.00000
    108       2.7253      1.00000
    109       5.5809      0.00000
    110       5.6430      0.00000
 k-point     9 :       0.3333    0.3333    0.5000
  band No.  band energies     occupation
    107       2.6584      1.00000
    108       2.7670      1.00000
    109       5.3650      0.00000
    110       5.4764      0.00000
 k-point    10 :      -0.3333    0.3333    0.5000
  band No.  band energies     occupation
    107       2.6822      1.00000
    108       2.7644      1.00000
    109       5.3963      0.00000
    110       5.5780      0.00000
 k-point    11 :       0.0000    0.2500    0.5000
  band No.  band energies     occupation
    107       2.6091      1.00000
    108       2.7125      1.00000
    109       5.5963      0.00000
    110       5.6749      0.00000
 spin component 2
 k-point     1 :       0.0000    0.0000    0.0000
  band No.  band energies     occupation
     99       3.2025      1.00000
    100       3.4448      1.00000
    101       5.8479      0.00000
    102       5.9521      0.00000
 k-point     2 :       0.3333    0.0000    0.0000
  band No.  band energies     occupation
     99       3.0067      1.00000
    100       3.3520      1.00000
    101       5.9753      0.00000
    102       6.0622      0.00000
 k-point     3 :       0.0000    0.3333    0.0000
  band No.  band energies     occupation
     99       3.3184      1.00000
    100       3.3511      1.00000
    101       5.8567      0.00000
    102       6.0260      0.00000
 k-point     4 :       0.3333    0.3333    0.0000
  band No.  band energies     occupation
     99       2.9486      1.00000
    100       3.2720      1.00000
    101       6.0093      0.00000
    102       6.1217      0.00000
 k-point     5 :      -0.3333    0.3333    0.0000
  band No.  band energies     occupation
     99       2.9803      1.00000
    100       3.2529      1.00000
    101       6.1382      0.00000
    102       6.1739      0.00000
 k-point     6 :       0.0000    0.0000    0.5000
  band No.  band energies     occupation
     99       3.3084      1.00000
    100       3.3595      1.00000
    101       5.7709      0.00000
    102       5.8656      0.00000
 k-point     7 :       0.3333    0.0000    0.5000
  band No.  band energies     occupation
     99       2.9923      1.00000
    100       3.3288      1.00000
    101       5.8694      0.00000
    102       5.9733      0.00000
 k-point     8 :       0.0000    0.3333    0.5000
  band No.  band energies     occupation
     99       3.2784      1.00000
    100       3.4465      1.00000
    101       5.7678      0.00000
    102       5.8692      0.00000
 k-point     9 :       0.3333    0.3333    0.5000
  band No.  band energies     occupation
     99       3.0217      1.00000
    100       3.2396      1.00000
    101       5.9370      0.00000
    102       6.0295      0.00000
 k-point    10 :      -0.3333    0.3333    0.5000
  band No.  band energies     occupation
     99       3.0062      1.00000
    100       3.2535      1.00000
    101       5.9871      0.00000
    102       6.0411      0.00000
 k-point    11 :       0.0000    0.2500    0.5000
  band No.  band energies     occupation
     99       3.2554      1.00000
    100       3.4452      1.00000
    101       5.7551      0.00000
    102       5.8753      0.00000
```

Its gap is 5.2909 − 3.4465 = 1.844 eV, and its least direct gap among these few points 2.310 eV. The hybrid then took these settings and cycles.

```
ENCUT = 500
NBANDS = 124
ISPIN = 2
GGA = PE
LHFCALC = True
HFSCREEN = 0.20787
PRECFOCK = Fast
```

```
       N       E                     dE             d eps       ncg     rms          rms(c)
DAV:   1    -0.179231369220E+03   -0.17923E+03   -0.28480E+00  9672   0.288E+01    0.236E+00
DAV:   2    -0.179233248510E+03   -0.18793E-02   -0.40731E-01 10328   0.114E+01    0.156E+00
DAV:   3    -0.179234861205E+03   -0.16127E-02   -0.96874E-02  9064   0.624E+00    0.126E+00
DAV:   4    -0.179233400662E+03    0.14605E-02   -0.50350E-02  9476   0.280E+00    0.945E-01
DAV:   5    -0.179231145491E+03    0.22552E-02   -0.11144E-02  7488   0.177E+00    0.685E-01
DAV:   6    -0.179231119345E+03    0.26146E-04   -0.96070E-03  7808   0.122E+00    0.511E-01
DAV:   7    -0.179230670112E+03    0.44923E-03   -0.11126E-03  4248   0.100E+00    0.375E-01
DAV:   8    -0.179230441427E+03    0.22869E-03   -0.79306E-04  3768   0.535E-01    0.278E-01
DAV:   9    -0.179230298553E+03    0.14287E-03   -0.53383E-04  3592   0.577E-01    0.204E-01
DAV:  10    -0.179230231041E+03    0.67512E-04   -0.52006E-04  3388   0.467E-01    0.150E-01
DAV:  11    -0.179230209447E+03    0.21593E-04   -0.44047E-04  3248   0.569E-01    0.110E-01
DAV:  12    -0.179230215557E+03   -0.61097E-05   -0.43169E-04  3160   0.441E-01    0.817E-02
DAV:  13    -0.179230235354E+03   -0.19798E-04   -0.38802E-04  3112   0.535E-01    0.607E-02
DAV:  14    -0.179230261654E+03   -0.26300E-04   -0.35610E-04  3016   0.419E-01    0.460E-02
DAV:  15    -0.179230291195E+03   -0.29540E-04   -0.33468E-04  3008   0.484E-01    0.353E-02
DAV:  16    -0.179230319439E+03   -0.28245E-04   -0.29364E-04  2932   0.400E-01
   1 F= -.17923032E+03 E0= -.17923032E+03  d E =-.540680E-18  mag=     8.0000
```

These are its levels at every point that was run.

```
 spin component 1
 k-point     1 :       0.0000    0.0000    0.0000
  band No.  band energies     occupation
    107       2.0477      1.00000
    108       2.0630      1.00000
    109       5.8614      0.00000
    110       6.0750      0.00000
 k-point     2 :       0.3333    0.0000    0.0000
  band No.  band energies     occupation
    107       2.1427      1.00000
    108       2.1777      1.00000
    109       5.8538      0.00000
    110       5.9513      0.00000
 k-point     3 :       0.0000    0.3333    0.0000
  band No.  band energies     occupation
    107       2.0411      1.00000
    108       2.1407      1.00000
    109       5.6545      0.00000
    110       6.0814      0.00000
 k-point     4 :       0.3333    0.3333    0.0000
  band No.  band energies     occupation
    107       2.2297      1.00000
    108       2.2750      1.00000
    109       5.8578      0.00000
    110       6.0246      0.00000
 k-point     5 :      -0.3333    0.3333    0.0000
  band No.  band energies     occupation
    107       2.2051      1.00000
    108       2.2198      1.00000
    109       5.8291      0.00000
    110       5.9100      0.00000
 k-point     6 :       0.0000    0.0000    0.5000
  band No.  band energies     occupation
    107       2.0963      1.00000
    108       2.1679      1.00000
    109       6.0625      0.00000
    110       6.1213      0.00000
 k-point     7 :       0.3333    0.0000    0.5000
  band No.  band energies     occupation
    107       2.1221      1.00000
    108       2.2622      1.00000
    109       5.7663      0.00000
    110       5.9060      0.00000
 k-point     8 :       0.0000    0.3333    0.5000
  band No.  band energies     occupation
    107       2.1277      1.00000
    108       2.2053      1.00000
    109       5.9623      0.00000
    110       6.0232      0.00000
 k-point     9 :       0.3333    0.3333    0.5000
  band No.  band energies     occupation
    107       2.1806      1.00000
    108       2.2365      1.00000
    109       5.7228      0.00000
    110       5.8591      0.00000
 k-point    10 :      -0.3333    0.3333    0.5000
  band No.  band energies     occupation
    107       2.1644      1.00000
    108       2.2620      1.00000
    109       5.7543      0.00000
    110       5.9714      0.00000
 k-point    11 :       0.0000    0.2500    0.5000
  band No.  band energies     occupation
    107       2.0902      1.00000
    108       2.1958      1.00000
    109       5.9837      0.00000
    110       6.0630      0.00000
 spin component 2
 k-point     1 :       0.0000    0.0000    0.0000
  band No.  band energies     occupation
     99       2.6321      1.00000
    100       2.8631      1.00000
    101       6.1432      0.00000
    102       6.3552      0.00000
 k-point     2 :       0.3333    0.0000    0.0000
  band No.  band energies     occupation
     99       2.4498      1.00000
    100       2.7587      1.00000
    101       6.3086      0.00000
    102       6.3810      0.00000
 k-point     3 :       0.0000    0.3333    0.0000
  band No.  band energies     occupation
     99       2.7405      1.00000
    100       2.7759      1.00000
    101       6.1494      0.00000
    102       6.3642      0.00000
 k-point     4 :       0.3333    0.3333    0.0000
  band No.  band energies     occupation
     99       2.3556      1.00000
    100       2.6831      1.00000
    101       6.3424      0.00000
    102       6.4256      0.00000
 k-point     5 :      -0.3333    0.3333    0.0000
  band No.  band energies     occupation
     99       2.4008      1.00000
    100       2.6689      1.00000
    101       6.4582      0.00000
    102       6.5117      0.00000
 k-point     6 :       0.0000    0.0000    0.5000
  band No.  band energies     occupation
     99       2.7321      1.00000
    100       2.7860      1.00000
    101       6.0577      0.00000
    102       6.1483      0.00000
 k-point     7 :       0.3333    0.0000    0.5000
  band No.  band energies     occupation
     99       2.4380      1.00000
    100       2.7424      1.00000
    101       6.1935      0.00000
    102       6.2816      0.00000
 k-point     8 :       0.0000    0.3333    0.5000
  band No.  band energies     occupation
     99       2.7019      1.00000
    100       2.8730      1.00000
    101       6.0612      0.00000
    102       6.1587      0.00000
 k-point     9 :       0.3333    0.3333    0.5000
  band No.  band energies     occupation
     99       2.4588      1.00000
    100       2.6499      1.00000
    101       6.2425      0.00000
    102       6.3379      0.00000
 k-point    10 :      -0.3333    0.3333    0.5000
  band No.  band energies     occupation
     99       2.4377      1.00000
    100       2.6712      1.00000
    101       6.2878      0.00000
    102       6.3485      0.00000
 k-point    11 :       0.0000    0.2500    0.5000
  band No.  band energies     occupation
     99       2.6817      1.00000
    100       2.8708      1.00000
    101       6.0483      0.00000
    102       6.1631      0.00000
```

The valence top lies at (0, 0.333, 0.5) in spin 2 and the conduction bottom at (0, 0.333, 0) in spin 1, so the gap is 5.6545 − 2.8730 = 2.781 eV. Among these points the least direct gap is 3.178 eV, at (0, 0.25, 0.5). At the same settings the hybrid thus changes the gap by +0.937 eV. Those settings, with no rVV10, a lower cutoff and fewer points, take the gap from r²SCAN+rVV10+U's 1.796 to 1.844 eV, which no error bar here covers. Against the gap of the spectrum's own bands, HSE06's lies 2.7815 − 1.7959 = 0.9856 eV higher. Moving all their empty levels up by that puts their least direct gap at 2.298 + 0.986 = 3.28 eV.

These are the gaps within each spin, from the levels of those two runs.

| Spin | r²SCAN+U (eV) | HSE06 (eV) | Change |
| --- | --- | --- | --- |
| 1 | 2.498 | 3.379 | +0.881 |
| 2 | 2.309 | 3.175 | +0.867 |

For an error bar both were run again on a 2×2×2 mesh. First r²SCAN+U, then HSE06:

```
 spin component 2
 k-point     9 :       0.0000    0.2500    0.5000
  band No.  band energies     occupation
     99       3.2557      1.00000
    100       3.4454      1.00000
    101       5.7555      0.00000
    102       5.8730      0.00000
 spin component 1
 k-point     6 :       0.5000    0.0000    0.5000
  band No.  band energies     occupation
    107       2.6000      1.00000
    108       2.7920      1.00000
    109       5.2438      0.00000
    110       5.4436      0.00000
```

```
 spin component 2
 k-point     9 :       0.0000    0.2500    0.5000
  band No.  band energies     occupation
     99       2.6793      1.00000
    100       2.8686      1.00000
    101       6.0523      0.00000
    102       6.1626      0.00000
 spin component 1
 k-point     6 :       0.5000    0.0000    0.5000
  band No.  band energies     occupation
    107       2.1307      1.00000
    108       2.3160      1.00000
    109       5.6033      0.00000
    110       5.8130      0.00000
```

Here the gaps are 5.2438 − 3.4454 = 1.798 eV and 5.6033 − 2.8686 = 2.735 eV, so the hybrid's change is +0.936 eV. HSE06's gaps on the two meshes differ by |2.7815 − 2.7347| = 0.0468 eV. Only this mesh has the point (0.5, 0, 0.5), where the conduction band is lower, so its 2.735 eV is the likelier gap.

Spin–orbit coupling was left out, since without a U no p, d or f shell of arsenic or a heavier element makes up 5% of either band edge.

#### Which transitions are allowed

A transition's oscillator strength along an axis is f = ΔE |r|² / (ħ²/2m), with r the dipole between its two states, read from VASP's file WAVEDER. It is added up over degenerate levels, for one spin. ħ²/2m is 3.810 eV Å². Here and below, physical constants are CODATA's. V1 is the highest filled band and C1 the lowest empty one. Here a transition counts as allowed if f reaches 0.05 along some axis, as forbidden if it stays under 0.001, and as weak in between. These are the lowest at the points of the further run, among those from at most the 11 highest filled bands to at most the 7 lowest empty ones, with r²SCAN+rVV10+U's own energies.

At (0, 0.25, 0.333):

| ΔE (eV) | Spin | From | To | r² along x, y, z (Å²) | f along x | f along y | f along z | Kind |
| --- | --- | --- | --- | --- | --- | --- | --- | --- |
| 2.336 | 2 | V1 (O p 58% and Ni d 31%) | C1 (Mn d 87%) | 0.0469, 0.0041, 0.0040 | 0.0288 | 0.0025 | 0.0025 | weak |
| 2.476 | 2 | V2 (O p 59% and Ni d 33%) | C1 (Mn d 87%) | 0.0051, 0.0589, 0.0634 | 0.0033 | 0.0383 | 0.0412 | weak |
| 2.499 | 2 | V1 (O p 58% and Ni d 31%) | C2 (Mn d 87%) | 0.0073, 0.0233, 0.0328 | 0.0048 | 0.0153 | 0.0215 | weak |
| 2.640 | 2 | V2 (O p 59% and Ni d 33%) | C2 (Mn d 87%) | 0.0065, 0.0333, 0.1006 | 0.0045 | 0.0231 | 0.0697 | allowed |
| 2.697 | 2 | V1 (O p 58% and Ni d 31%) | C3 (Mn d 83%) | 0.0023, 0.0408, 0.0611 | 0.0016 | 0.0289 | 0.0433 | weak |
| 2.789 | 1 | V1 (O p 42%, Ni d 42% and Mn d 12%) | C1 (Mn d 62% and O p 29%) | 0.0007, 0.0953, 0.0258 | 0.0005 | 0.0698 | 0.0189 | allowed |
| 2.837 | 2 | V2 (O p 59% and Ni d 33%) | C3 (Mn d 83%) | 0.0044, 0.0145, 0.0048 | 0.0032 | 0.0108 | 0.0036 | weak |
| 2.861 | 2 | V3 (O p 54% and Ni d 33%) | C1 (Mn d 87%) | 0.0099, 0.0473, 0.0016 | 0.0074 | 0.0355 | 0.0012 | weak |
| 2.870 | 1 | V2 (O p 46% and Ni d 40%) | C1 (Mn d 62% and O p 29%) | 0.0029, 0.0001, 0.1625 | 0.0022 | 0.0000 | 0.1224 | allowed |
| 2.923 | 1 | V3 (Ni d 47% and O p 39%) | C1 (Mn d 62% and O p 29%) | 0.0805, 0.0718, 0.0051 | 0.0618 | 0.0551 | 0.0039 | allowed |
| 2.944 | 2 | V1 (O p 58% and Ni d 31%) | C4 (Mn d 80% and O p 11%) | 0.0074, 0.0232, 0.0480 | 0.0057 | 0.0179 | 0.0371 | weak |
| 2.962 | 1 | V4 (O p 66% and Mn d 20%) | C1 (Mn d 62% and O p 29%) | 0.0636, 0.0005, 0.0199 | 0.0494 | 0.0004 | 0.0154 | weak |

At Γ:

| ΔE (eV) | Spin | From | To | r² along x, y, z (Å²) | f along x | f along y | f along z | Kind |
| --- | --- | --- | --- | --- | --- | --- | --- | --- |
| 2.389 | 2 | V1 (O p 58% and Ni d 31%) | C1 (Mn d 78%) | 0.0000, 0.0000, 0.0000 | 0.0000 | 0.0000 | 0.0000 | forbidden |
| 2.479 | 2 | V1 (O p 58% and Ni d 31%) | C2 (Mn d 53%, Hg s 13%, O p 12% and Hg d 10%) | 0.0000, 0.0000, 0.0000 | 0.0000 | 0.0000 | 0.0000 | forbidden |
| 2.618 | 2 | V1 (O p 58% and Ni d 31%) | C3 (Mn d 86% and O p 11%) | 0.0546, 0.0489, 0.0220 | 0.0375 | 0.0336 | 0.0151 | weak |
| 2.633 | 2 | V2 (O p 58% and Ni d 35%) | C1 (Mn d 78%) | 0.1563, 0.0002, 0.0610 | 0.1080 | 0.0001 | 0.0422 | allowed |
| 2.722 | 2 | V2 (O p 58% and Ni d 35%) | C2 (Mn d 53%, Hg s 13%, O p 12% and Hg d 10%) | 0.0145, 0.0399, 0.0092 | 0.0104 | 0.0285 | 0.0066 | weak |
| 2.750 | 2 | V1 (O p 58% and Ni d 31%) | C4 (Mn d 89%) | 0.0000, 0.0000, 0.0000 | 0.0000 | 0.0000 | 0.0000 | forbidden |
| 2.851 | 2 | V1 (O p 58% and Ni d 31%) | C5 (Mn d 89%) | 0.0019, 0.0225, 0.0863 | 0.0014 | 0.0168 | 0.0645 | allowed |
| 2.862 | 2 | V2 (O p 58% and Ni d 35%) | C3 (Mn d 86% and O p 11%) | 0.0000, 0.0000, 0.0000 | 0.0000 | 0.0000 | 0.0000 | forbidden |
| 2.892 | 1 | V1 (Ni d 50% and O p 37%) | C1 (Mn d 59% and O p 28%) | 0.0000, 0.0000, 0.0000 | 0.0000 | 0.0000 | 0.0000 | forbidden |
| 2.906 | 2 | V1 (O p 58% and Ni d 31%) | C6 (Mn d 78% and O p 11%) | 0.0000, 0.0000, 0.0000 | 0.0000 | 0.0000 | 0.0000 | forbidden |
| 2.964 | 1 | V2 (Ni d 74% and O p 20%) | C1 (Mn d 59% and O p 28%) | 0.0456, 0.0324, 0.0050 | 0.0355 | 0.0252 | 0.0039 | weak |
| 2.971 | 1 | V3 (O p 65%, Mn d 18% and Ni d 14%) | C1 (Mn d 59% and O p 28%) | 0.1400, 0.0595, 0.0581 | 0.1092 | 0.0464 | 0.0453 | allowed |

At (0, 0.25, 0.5):

| ΔE (eV) | Spin | From | To | r² along x, y, z (Å²) | f along x | f along y | f along z | Kind |
| --- | --- | --- | --- | --- | --- | --- | --- | --- |
| 2.298 | 2 | V1 (O p 59% and Ni d 31%) | C1 (Mn d 85%) | 0.0246, 0.0000, 0.0033 | 0.0148 | 0.0000 | 0.0020 | weak |
| 2.420 | 2 | V1 (O p 59% and Ni d 31%) | C2 (Mn d 89%) | 0.0080, 0.0598, 0.1156 | 0.0051 | 0.0380 | 0.0734 | allowed |
| 2.489 | 2 | V2 (O p 59% and Ni d 34%) | C1 (Mn d 85%) | 0.0194, 0.0486, 0.0524 | 0.0127 | 0.0318 | 0.0342 | weak |
| 2.611 | 2 | V2 (O p 59% and Ni d 34%) | C2 (Mn d 89%) | 0.0035, 0.0264, 0.0810 | 0.0024 | 0.0181 | 0.0556 | allowed |
| 2.683 | 2 | V1 (O p 59% and Ni d 31%) | C3 (Mn d 76%) | 0.0015, 0.0211, 0.0201 | 0.0010 | 0.0149 | 0.0142 | weak |
| 2.873 | 2 | V3 (O p 56% and Ni d 33%) | C1 (Mn d 85%) | 0.0024, 0.0305, 0.0001 | 0.0018 | 0.0230 | 0.0000 | weak |
| 2.874 | 2 | V2 (O p 59% and Ni d 34%) | C3 (Mn d 76%) | 0.0083, 0.0169, 0.0222 | 0.0063 | 0.0127 | 0.0167 | weak |
| 2.878 | 1 | V1 (Ni d 44%, O p 39% and Mn d 12%) | C1 (Mn d 59% and O p 32%) | 0.0105, 0.0453, 0.0011 | 0.0079 | 0.0342 | 0.0008 | weak |
| 2.887 | 2 | V1 (O p 59% and Ni d 31%) | C4 (Mn d 76% and O p 13%) | 0.0003, 0.0160, 0.0085 | 0.0003 | 0.0121 | 0.0065 | weak |
| 2.956 | 1 | V1 (Ni d 44%, O p 39% and Mn d 12%) | C2 (Mn d 59% and O p 33%) | 0.0001, 0.0507, 0.0032 | 0.0001 | 0.0393 | 0.0025 | weak |
| 2.970 | 2 | V1 (O p 59% and Ni d 31%) | C5 (Mn d 85%) | 0.0025, 0.0195, 0.0395 | 0.0020 | 0.0152 | 0.0308 | weak |
| 2.983 | 1 | V2 (O p 48% and Ni d 42%) | C1 (Mn d 59% and O p 32%) | 0.0488, 0.0139, 0.0034 | 0.0382 | 0.0109 | 0.0027 | weak |

The lowest transition, at (0, 0.25, 0.5), goes from O p 59% and Ni d 31% to Mn d 85%. It is weak, with f = 0.015 along x. The lowest allowed one at the points listed lies 0.122 eV higher, at (0, 0.25, 0.5).

#### The spectrum

These are rows of VASP's imaginary part, every 0.1 eV and then every 0.5, on the 4×4×3 mesh, from just under the gap, before any shift.

```
  frequency dependent IMAGINARY DIELECTRIC FUNCTION (independent particle, no local field effects) density-density
     E(ev)      X         Y         Z        XY        YZ        ZX
    2.000000    0.000000    0.000000    0.000000    0.000000    0.000000    0.000000
    2.100000    0.000000    0.000000    0.000000    0.000000    0.000000    0.000000
    2.200000    0.000000    0.000000    0.000000    0.000000    0.000000    0.000000
    2.300000    0.000000    0.000000    0.000000    0.000000    0.000000    0.000000
    2.400000    0.046918    0.045747    0.026787    0.009769   -0.010841   -0.015860
    2.500000    0.132521    0.204236    0.236513   -0.037156   -0.130584    0.058603
    2.600000    0.386908    0.646845    0.591725    0.023051   -0.028553    0.142753
    2.700000    1.002366    1.657725    1.650163    0.035546   -0.093228    0.244698
    2.800000    1.870682    2.458992    2.626772    0.129048   -0.400728    0.418935
    2.900000    2.853597    2.791934    3.065981    0.346789   -0.965597    0.278480
    3.000000    4.473696    2.930049    4.151476    0.302345   -0.573567    0.626599
    3.100000    5.784319    2.997660    5.108807    0.636481   -0.690469    0.715325
    3.200000    5.573157    3.084322    6.194522    0.486755   -0.547725    0.141174
    3.300000    6.285715    3.133780    6.163675    0.435566   -0.701310   -0.406576
    3.400000    7.324231    3.718107    6.271717    0.480094   -0.658949    0.461650
    3.500000    7.396633    4.317488    6.786566    0.389470   -0.620671    0.509398
    3.600000    6.713741    3.879091    6.433680   -0.274814   -0.521071    0.632948
    3.700000    6.123223    3.912023    6.014260   -0.503282   -0.919949    0.287845
    3.800000    5.668919    4.036293    6.144444   -0.302685   -1.034861   -0.049947
    3.900000    5.584493    4.931373    5.519737   -0.009312   -1.129623   -0.514211
    4.000000    5.474803    4.985076    4.940514    0.045047   -0.743334   -0.382416
    4.100000    5.801549    4.728829    4.974873   -0.330929   -0.430612   -0.560021
    4.200000    6.259121    5.349265    6.157216   -0.497813   -0.838181   -0.603168
    4.300000    6.369858    5.805254    7.066717   -0.114703   -1.123173   -0.438471
    4.400000    6.287988    5.858347    6.411394    0.836087   -0.493514   -0.026788
    4.500000    6.561100    5.584508    6.338537    0.781228   -0.296966    0.107177
    4.600000    5.909872    4.978379    6.250398    0.295795   -0.366728    0.067858
    4.700000    6.136434    5.756922    6.426403    0.231147   -0.067998    0.378830
    4.800000    5.194945    6.047997    6.407270    0.085723   -0.444398    0.366368
    4.900000    5.569127    5.697163    6.240703    0.537464    0.195779    0.528995
    5.000000    4.838409    5.400439    5.892893    0.487762    0.064267    0.128721
    5.100000    5.998640    6.248497    6.385548    0.610234   -0.091954    0.194024
    5.200000    6.361135    6.025752    5.933212    0.816500    0.192897    0.399107
    5.300000    6.441527    6.109843    5.447307    0.987578    0.277996    0.465327
    5.400000    5.336218    5.853884    5.188449    0.480526   -0.064889    0.299255
    5.500000    5.147265    5.795168    5.420294    0.381037   -0.214482    0.350548
    5.600000    5.053518    5.271622    4.882005    0.113385   -0.184708    0.252128
    5.700000    5.469456    5.512000    5.205281   -0.065730   -0.178799    0.391322
    5.800000    5.773816    5.494122    5.607510    0.108444   -0.217494    0.198662
    5.900000    5.441310    6.042045    5.439497    0.253323   -0.209953    0.305813
    6.000000    5.483017    6.218470    5.555861    0.080085   -0.109861    0.370029
    6.100000    5.083563    6.152234    5.374197    0.222183    0.363408    0.053271
    6.200000    4.684961    5.664620    4.924430    0.311277    0.429524    0.220460
    6.300000    4.777666    5.559064    4.897479    0.150638    0.498812    0.164819
    6.400000    4.269675    4.960510    4.252726    0.066033    0.295093    0.267691
    6.500000    4.464263    5.635166    4.995196    0.508072    0.391087    0.186861
    6.600000    4.105569    4.875123    4.039322    0.375563    0.355451    0.068815
    6.700000    3.881016    4.665877    3.932449    0.203099    0.334249    0.009228
    6.800000    3.961706    5.099319    3.920915   -0.135497    0.263543   -0.060365
    6.900000    3.666273    5.089853    3.839184    0.066171    0.248557   -0.100430
    7.000000    3.894384    4.398322    3.672809   -0.027250    0.391844   -0.005504
    7.100000    3.318641    4.100557    3.398297   -0.096127    0.513036    0.189934
    7.200000    2.610413    3.966822    3.208083    0.052194    0.376894    0.093511
    7.300000    2.633083    4.105670    2.974042    0.049440    0.520184   -0.006666
    7.400000    3.024185    4.471799    3.080099    0.039098    0.820470   -0.106320
    7.500000    2.968980    4.524818    3.214983   -0.089920    0.858777   -0.092528
    7.600000    2.708270    4.577713    3.235030   -0.186077    0.911231   -0.160731
    7.700000    2.688918    4.236924    2.881676   -0.040128    0.523294   -0.141908
    7.800000    2.717268    3.755464    2.914508   -0.070589    0.606871   -0.095310
    7.900000    2.487794    3.846714    2.672431   -0.031095    0.349090   -0.191599
    8.000000    2.508882    3.658680    2.600978   -0.066851    0.339555   -0.137798
    8.100000    2.487760    3.366730    2.636006    0.163752    0.277614   -0.069989
    8.200000    2.330083    2.955615    2.221957    0.091712    0.276938   -0.021312
    8.300000    2.325393    3.165926    2.214421    0.033972    0.315400    0.006372
    8.400000    2.334710    2.921750    2.036571    0.086130    0.216986   -0.055941
    8.500000    2.132575    2.789086    2.016334    0.078570    0.253739    0.015914
    8.600000    2.010591    2.536855    2.014832   -0.071469    0.207964    0.051606
    8.700000    2.085186    2.719970    2.214328   -0.077192    0.099315    0.003336
    8.800000    2.013445    2.322434    2.002215   -0.095277    0.074710   -0.066784
    8.900000    1.866082    2.197754    1.971694   -0.028809    0.120020   -0.028192
    9.000000    1.878190    2.255240    1.985392   -0.030383    0.083249    0.000248
    9.100000    1.945012    2.170356    1.869965   -0.030465    0.039099   -0.049031
    9.200000    2.000795    2.173654    1.951250    0.008612    0.011049    0.034386
    9.300000    1.843810    2.087777    1.858801   -0.020118   -0.015138    0.069772
    9.400000    1.724599    2.034852    1.777737   -0.054513    0.041401    0.072129
    9.500000    1.694826    2.005296    1.738953   -0.127478   -0.021029    0.058658
    9.600000    1.715907    2.024150    1.776693   -0.149114   -0.064918    0.061766
    9.700000    1.731147    1.872424    1.673275   -0.037064   -0.031414    0.003809
    9.800000    1.721760    1.797685    1.660349    0.057172    0.049793    0.009666
    9.900000    1.672122    1.780735    1.572870    0.087658    0.090335   -0.046650
   10.000000    1.588077    1.741465    1.537338    0.070920    0.100217   -0.006527
   10.100000    1.531370    1.826870    1.592379    0.085252    0.117280   -0.032084
   10.200000    1.490816    1.706849    1.575292    0.082592    0.120462    0.030007
   10.300000    1.455583    1.632194    1.503167    0.046790    0.141428   -0.025318
   10.400000    1.425359    1.643769    1.482632    0.033702    0.074222   -0.050321
   10.500000    1.369436    1.489819    1.420048    0.073288    0.011563   -0.031666
   10.600000    1.363331    1.558753    1.462446    0.018677   -0.009570    0.015272
   10.700000    1.337009    1.561825    1.542218   -0.058988    0.048037   -0.034901
   10.800000    1.310736    1.377457    1.450311   -0.006219    0.023544   -0.028953
   10.900000    1.358269    1.325272    1.405278   -0.048719   -0.037917   -0.032002
   11.000000    1.368579    1.232595    1.393912   -0.033479   -0.011431    0.004960
   11.100000    1.380903    1.122855    1.381095   -0.073423   -0.048476    0.048048
   11.200000    1.326771    1.117287    1.385099   -0.085210   -0.071447    0.056814
   11.300000    1.304072    1.096232    1.317149   -0.095838   -0.071637    0.061853
   11.400000    1.334079    1.086070    1.306527   -0.076566   -0.052974    0.059633
   11.500000    1.266530    1.144675    1.365018   -0.106011   -0.056014    0.076474
   11.600000    1.294606    1.142316    1.394975   -0.112574   -0.090286    0.059879
   11.700000    1.445756    1.114942    1.445053   -0.109214   -0.114856    0.086076
   11.800000    1.555817    1.100177    1.467808   -0.090692   -0.137533    0.048996
   11.900000    1.603193    1.124889    1.462757   -0.081358   -0.174548    0.061038
   12.000000    1.568793    1.078638    1.411579   -0.072991   -0.174806    0.052355
   12.100000    1.538752    1.077583    1.444158   -0.105813   -0.189133    0.102202
   12.200000    1.487077    1.116033    1.381209   -0.091327   -0.164492    0.074812
   12.500000    1.368738    1.085304    1.344065   -0.016312   -0.139767    0.062985
   13.000000    1.399301    1.178640    1.471642   -0.045915   -0.146836    0.107512
   13.500000    1.278227    1.135456    1.141441    0.009046    0.000543   -0.019417
   14.000000    1.262598    1.078740    1.368275    0.003114   -0.039622   -0.028752
   14.500000    1.314141    1.164726    1.189879   -0.017093    0.024394   -0.041261
   15.000000    1.351478    1.139646    1.215485    0.038481   -0.008830   -0.056199
   15.500000    1.392841    1.105289    1.339135    0.029720   -0.100349   -0.056556
   16.000000    1.557551    1.134637    1.475084    0.017367   -0.173093   -0.041185
   16.500000    1.486919    1.123729    1.503504   -0.016139   -0.164967   -0.051340
   17.000000    1.730515    1.286278    1.616351    0.030165   -0.185233   -0.011437
   17.500000    1.845345    1.361196    1.716816   -0.005509   -0.166402   -0.022831
   18.000000    1.764628    1.407635    1.752298   -0.009688   -0.098813   -0.043197
   18.500000    1.681978    1.407509    1.627407    0.014021   -0.080691   -0.078882
   19.000000    1.536757    1.377906    1.505789   -0.014785   -0.106891   -0.050911
   19.500000    1.409771    1.293086    1.469321   -0.019540   -0.093635   -0.028895
   20.000000    1.405537    1.171360    1.278264    0.010930   -0.043223   -0.020069
   20.500000    1.247079    1.229011    1.275383    0.008159   -0.066145   -0.002843
   21.000000    1.275176    1.292407    1.378314   -0.020859    0.064246   -0.021766
   21.500000    1.267322    1.395788    1.297516    0.010060    0.065252   -0.039729
   22.000000    1.279602    1.435697    1.377065   -0.006420    0.067076   -0.006329
   22.500000    1.254335    1.377667    1.232095   -0.050613    0.045603   -0.007369
   23.000000    1.077462    1.226596    1.147046   -0.040064    0.101860   -0.000384
   23.500000    0.970456    1.119635    1.061216   -0.019402    0.100189    0.017385
   24.000000    0.883898    1.016691    0.966958   -0.023251    0.054048    0.024418
```

Every transition under 30 eV was moved up by the 0.986 eV that brings the gap to HSE06's, with its dipole kept, and ε₁ was found again. That takes the mean static permittivity from 5.63 to 4.94, with principal values from 4.69 to 5.10.

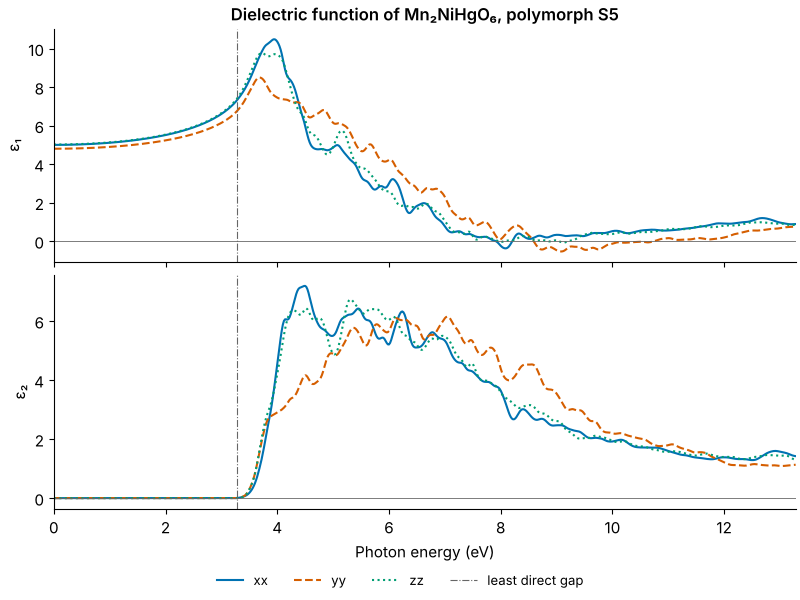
The real (top) and imaginary (bottom) diagonal parts of the dielectric tensor from independent transitions in r²SCAN+rVV10+U, moved up by 0.99 eV to HSE06's gap, smoothed by 0.05 eV.

The table gives the tensor that results, in the axes above, each value as a mean over 0.02 eV. The complex index is n + ik = √ε, the absorption coefficient is α = 4πk/λ, and the reflectance face on is |(√ε − 1)/(√ε + 1)|². In the table n, k and α are those of the mean of the tensor's diagonal, and R is the mean over its three principal polarisations.

| Energy (eV) | ε₁ xx | ε₁ yy | ε₁ zz | ε₁ xy | ε₁ xz | ε₁ yz | ε₂ xx | ε₂ yy | ε₂ zz | ε₂ xy | ε₂ xz | ε₂ yz | n | k | α (1/µm) | R (%) |
| --- | --- | --- | --- | --- | --- | --- | --- | --- | --- | --- | --- | --- | --- | --- | --- | --- |
| 0.0 | 5.00 | 4.80 | 5.02 | 0.09 | 0.08 | -0.13 | 0.00 | 0.00 | 0.00 | 0.00 | 0.00 | 0.00 | 2.222 | 0.000 | 0.00 | 14.4 |
| 0.5 | 5.02 | 4.82 | 5.04 | 0.09 | 0.08 | -0.13 | 0.00 | 0.00 | 0.00 | 0.00 | 0.00 | 0.00 | 2.228 | 0.000 | 0.00 | 14.5 |
| 1.0 | 5.11 | 4.89 | 5.13 | 0.10 | 0.08 | -0.14 | 0.00 | 0.00 | 0.00 | 0.00 | 0.00 | 0.00 | 2.246 | 0.000 | 0.00 | 14.7 |
| 1.5 | 5.26 | 5.02 | 5.28 | 0.10 | 0.09 | -0.15 | 0.00 | 0.00 | 0.00 | 0.00 | 0.00 | 0.00 | 2.278 | 0.000 | 0.00 | 15.2 |
| 2.0 | 5.51 | 5.23 | 5.53 | 0.11 | 0.10 | -0.17 | 0.00 | 0.00 | 0.00 | 0.00 | 0.00 | 0.00 | 2.329 | 0.000 | 0.00 | 15.9 |
| 2.3 | 5.72 | 5.41 | 5.75 | 0.12 | 0.11 | -0.19 | 0.00 | 0.00 | 0.00 | 0.00 | 0.00 | 0.00 | 2.372 | 0.000 | 0.00 | 16.5 |
| 2.4 | 5.81 | 5.48 | 5.83 | 0.12 | 0.11 | -0.20 | 0.00 | 0.00 | 0.00 | 0.00 | 0.00 | 0.00 | 2.389 | 0.000 | 0.00 | 16.8 |
| 2.5 | 5.90 | 5.56 | 5.93 | 0.13 | 0.12 | -0.21 | 0.00 | 0.00 | 0.00 | 0.00 | 0.00 | 0.00 | 2.408 | 0.000 | 0.00 | 17.1 |
| 2.6 | 6.01 | 5.65 | 6.04 | 0.13 | 0.13 | -0.22 | 0.00 | 0.00 | 0.00 | 0.00 | 0.00 | 0.00 | 2.429 | 0.000 | 0.00 | 17.4 |
| 2.7 | 6.13 | 5.75 | 6.16 | 0.14 | 0.13 | -0.23 | 0.00 | 0.00 | 0.00 | 0.00 | 0.00 | 0.00 | 2.452 | 0.000 | 0.00 | 17.7 |
| 2.8 | 6.27 | 5.86 | 6.30 | 0.14 | 0.14 | -0.24 | 0.00 | 0.00 | 0.00 | 0.00 | 0.00 | 0.00 | 2.479 | 0.000 | 0.00 | 18.0 |
| 2.9 | 6.42 | 5.99 | 6.46 | 0.15 | 0.15 | -0.26 | 0.00 | 0.00 | 0.00 | 0.00 | 0.00 | 0.00 | 2.508 | 0.000 | 0.00 | 18.5 |
| 3.0 | 6.60 | 6.14 | 6.64 | 0.15 | 0.16 | -0.28 | 0.00 | 0.00 | 0.00 | 0.00 | 0.00 | 0.00 | 2.542 | 0.000 | 0.00 | 18.9 |
| 3.1 | 6.81 | 6.31 | 6.86 | 0.16 | 0.17 | -0.30 | 0.00 | 0.00 | 0.00 | 0.00 | 0.00 | 0.00 | 2.581 | 0.000 | 0.00 | 19.5 |
| 3.2 | 7.06 | 6.53 | 7.13 | 0.17 | 0.19 | -0.33 | 0.00 | 0.00 | 0.00 | 0.00 | 0.00 | 0.00 | 2.627 | 0.000 | 0.00 | 20.1 |
| 3.3 | 7.38 | 6.81 | 7.46 | 0.19 | 0.22 | -0.38 | 0.00 | 0.00 | 0.00 | 0.00 | 0.00 | 0.00 | 2.686 | 0.000 | 0.00 | 20.9 |
| 3.4 | 7.78 | 7.19 | 7.93 | 0.20 | 0.27 | -0.44 | 0.05 | 0.05 | 0.03 | 0.01 | -0.02 | -0.01 | 2.763 | 0.008 | 0.28 | 21.9 |
| 3.5 | 8.34 | 7.77 | 8.61 | 0.24 | 0.36 | -0.46 | 0.15 | 0.25 | 0.27 | -0.03 | 0.06 | -0.12 | 2.871 | 0.039 | 1.39 | 23.3 |
| 3.6 | 9.01 | 8.29 | 9.33 | 0.28 | 0.38 | -0.53 | 0.43 | 0.71 | 0.67 | 0.04 | 0.15 | -0.02 | 2.981 | 0.101 | 3.70 | 24.8 |
| 3.7 | 9.71 | 8.51 | 9.83 | 0.29 | 0.38 | -0.80 | 1.19 | 1.79 | 1.88 | 0.00 | 0.25 | -0.14 | 3.070 | 0.264 | 9.90 | 26.1 |
| 3.8 | 10.37 | 8.28 | 9.71 | 0.33 | 0.31 | -1.00 | 2.23 | 2.77 | 2.88 | 0.13 | 0.40 | -0.61 | 3.104 | 0.423 | 16.30 | 26.9 |
| 3.9 | 10.47 | 7.68 | 9.71 | 0.42 | 0.17 | -0.31 | 3.11 | 3.00 | 3.37 | 0.35 | 0.27 | -0.96 | 3.090 | 0.511 | 20.21 | 27.1 |
| 4.0 | 10.37 | 7.45 | 9.68 | 0.34 | 0.17 | -0.39 | 4.80 | 3.02 | 4.35 | 0.32 | 0.59 | -0.63 | 3.098 | 0.655 | 26.55 | 27.8 |
| 4.1 | 9.86 | 7.43 | 9.56 | 0.11 | -0.21 | -0.30 | 6.48 | 3.09 | 5.45 | 0.55 | 0.72 | -0.67 | 3.099 | 0.808 | 33.57 | 28.8 |
| 4.2 | 8.56 | 7.49 | 8.41 | 0.01 | -0.49 | -0.34 | 5.68 | 3.32 | 6.22 | 0.50 | 0.08 | -0.59 | 2.980 | 0.851 | 36.23 | 28.0 |
| 4.3 | 8.17 | 7.21 | 7.42 | 0.00 | 0.09 | -0.04 | 6.60 | 3.26 | 6.33 | 0.45 | -0.45 | -0.66 | 2.909 | 0.928 | 40.45 | 27.9 |
| 4.4 | 6.81 | 7.22 | 6.55 | -0.25 | 0.41 | 0.02 | 7.37 | 3.82 | 6.15 | 0.48 | 0.62 | -0.57 | 2.813 | 1.027 | 45.82 | 28.0 |
| 4.5 | 6.17 | 6.77 | 6.41 | -0.60 | -0.18 | -0.19 | 7.59 | 4.47 | 6.89 | 0.32 | 0.51 | -0.64 | 2.782 | 1.136 | 51.79 | 28.8 |
| 4.6 | 4.91 | 6.37 | 5.41 | -0.45 | -0.43 | -0.31 | 6.54 | 3.77 | 6.18 | -0.36 | 0.55 | -0.58 | 2.587 | 1.062 | 49.53 | 26.3 |
| 4.7 | 4.78 | 6.67 | 5.60 | -0.03 | -0.64 | -0.31 | 6.04 | 4.01 | 6.09 | -0.51 | 0.28 | -1.09 | 2.599 | 1.035 | 49.31 | 26.2 |
| 4.8 | 4.90 | 6.85 | 4.94 | 0.29 | -0.82 | 0.08 | 5.67 | 4.05 | 6.11 | -0.29 | -0.16 | -1.04 | 2.572 | 1.026 | 49.91 | 26.0 |
| 4.9 | 4.66 | 6.63 | 4.38 | 0.17 | -0.34 | 0.40 | 5.61 | 5.05 | 5.49 | -0.05 | -0.55 | -1.11 | 2.523 | 1.067 | 52.98 | 25.8 |
| 5.0 | 4.84 | 6.09 | 4.83 | 0.09 | -0.21 | 0.50 | 5.54 | 5.06 | 4.94 | 0.01 | -0.42 | -0.72 | 2.513 | 1.031 | 52.23 | 25.2 |
| 5.1 | 5.17 | 6.30 | 5.76 | -0.10 | -0.06 | 0.39 | 5.94 | 4.87 | 5.12 | -0.47 | -0.57 | -0.38 | 2.604 | 1.020 | 52.70 | 25.9 |
| 5.2 | 4.46 | 5.95 | 5.73 | 0.81 | 0.25 | -0.02 | 6.05 | 5.24 | 6.28 | -0.47 | -0.55 | -1.03 | 2.582 | 1.134 | 59.79 | 27.2 |
| 5.3 | 4.07 | 5.57 | 4.62 | 1.07 | 0.39 | 0.90 | 6.24 | 5.70 | 6.89 | -0.02 | -0.52 | -0.87 | 2.513 | 1.249 | 67.11 | 28.2 |
| 5.4 | 4.03 | 4.93 | 4.09 | 0.66 | 0.74 | 0.78 | 6.35 | 5.69 | 6.42 | 0.86 | 0.06 | -0.48 | 2.438 | 1.262 | 69.09 | 27.4 |
| 5.5 | 3.19 | 4.56 | 3.68 | -0.02 | 0.34 | 0.62 | 6.48 | 5.49 | 6.26 | 0.73 | 0.07 | -0.41 | 2.343 | 1.297 | 72.29 | 27.3 |
| 5.6 | 3.20 | 4.83 | 3.79 | 0.01 | 0.50 | 0.80 | 5.97 | 5.00 | 6.36 | 0.29 | 0.07 | -0.34 | 2.338 | 1.235 | 70.11 | 26.6 |
| 5.7 | 2.63 | 5.04 | 3.29 | 0.16 | 0.58 | 0.65 | 5.95 | 5.82 | 6.39 | 0.19 | 0.44 | -0.10 | 2.316 | 1.307 | 75.50 | 27.5 |
| 5.8 | 2.78 | 4.32 | 3.01 | 0.37 | 0.40 | 0.89 | 5.24 | 5.96 | 6.49 | 0.12 | 0.53 | -0.36 | 2.255 | 1.308 | 76.89 | 27.0 |
| 5.9 | 2.89 | 4.14 | 2.64 | 0.44 | -0.18 | 0.62 | 5.69 | 5.74 | 6.25 | 0.62 | 0.42 | 0.13 | 2.230 | 1.321 | 79.02 | 26.9 |
| 6.0 | 3.01 | 4.23 | 2.62 | 0.29 | 0.08 | 0.54 | 4.90 | 5.38 | 5.92 | 0.52 | 0.09 | 0.11 | 2.192 | 1.232 | 74.93 | 25.3 |
| 6.1 | 3.16 | 3.96 | 2.16 | 0.08 | 0.14 | 0.48 | 6.00 | 6.25 | 6.33 | 0.53 | 0.20 | -0.09 | 2.238 | 1.384 | 85.54 | 28.0 |
| 6.2 | 2.79 | 3.52 | 1.70 | 0.04 | 0.19 | 0.59 | 6.47 | 5.96 | 5.75 | 0.77 | 0.41 | 0.26 | 2.155 | 1.406 | 88.33 | 27.9 |
| 6.3 | 1.59 | 3.27 | 2.05 | -0.36 | -0.06 | 0.02 | 6.30 | 6.09 | 5.57 | 0.86 | 0.42 | 0.21 | 2.088 | 1.434 | 91.55 | 28.0 |
| 6.4 | 1.38 | 2.88 | 1.78 | -0.42 | -0.07 | 0.19 | 5.03 | 5.71 | 5.10 | 0.47 | 0.23 | -0.11 | 1.957 | 1.349 | 87.51 | 26.1 |
| 6.5 | 1.82 | 2.83 | 1.54 | -0.43 | 0.17 | 0.29 | 5.10 | 5.86 | 5.29 | 0.41 | 0.42 | -0.20 | 1.983 | 1.366 | 90.00 | 26.4 |
| 6.6 | 1.99 | 2.40 | 1.95 | -0.44 | 0.01 | 0.36 | 5.15 | 5.20 | 5.08 | 0.10 | 0.31 | -0.20 | 1.959 | 1.313 | 87.82 | 25.3 |
| 6.7 | 1.85 | 2.78 | 1.98 | -0.22 | -0.11 | 0.44 | 5.47 | 5.57 | 5.32 | -0.06 | 0.45 | -0.23 | 2.011 | 1.356 | 92.11 | 26.4 |
| 6.8 | 1.31 | 2.54 | 1.40 | -0.03 | -0.23 | 0.44 | 5.73 | 5.38 | 5.43 | 0.16 | 0.15 | -0.20 | 1.941 | 1.421 | 97.90 | 27.5 |
| 6.9 | 1.13 | 2.55 | 1.58 | -0.19 | -0.01 | 0.62 | 5.48 | 6.04 | 5.60 | 0.25 | 0.35 | -0.22 | 1.965 | 1.451 | 101.51 | 28.1 |
| 7.0 | 0.78 | 2.39 | 1.04 | -0.11 | -0.29 | 0.80 | 5.51 | 6.32 | 5.52 | 0.16 | 0.32 | -0.15 | 1.918 | 1.508 | 106.98 | 29.3 |
| 7.1 | 0.38 | 1.69 | 0.63 | -0.16 | -0.16 | 0.77 | 5.05 | 6.36 | 5.53 | 0.19 | 0.03 | 0.48 | 1.819 | 1.552 | 111.70 | 30.2 |
| 7.2 | 0.46 | 1.46 | 0.43 | -0.23 | -0.07 | 0.45 | 4.70 | 5.83 | 4.86 | 0.24 | 0.31 | 0.26 | 1.728 | 1.483 | 108.25 | 28.5 |
| 7.3 | 0.57 | 1.11 | 0.45 | -0.14 | -0.20 | 0.53 | 4.74 | 5.43 | 4.84 | 0.17 | 0.22 | 0.50 | 1.698 | 1.474 | 109.06 | 28.4 |
| 7.4 | 0.34 | 1.37 | 0.46 | 0.04 | -0.33 | 0.43 | 4.17 | 5.08 | 4.16 | 0.13 | 0.25 | 0.31 | 1.620 | 1.379 | 103.41 | 26.4 |
| 7.5 | 0.26 | 0.79 | 0.16 | -0.14 | -0.30 | 0.31 | 4.31 | 5.48 | 4.84 | 0.48 | 0.13 | 0.35 | 1.627 | 1.499 | 113.91 | 28.9 |
| 7.6 | 0.20 | 0.88 | 0.12 | -0.38 | -0.30 | 0.33 | 4.13 | 4.93 | 4.06 | 0.36 | 0.07 | 0.35 | 1.548 | 1.412 | 108.79 | 27.2 |
| 7.7 | 0.26 | 1.10 | 0.31 | -0.58 | -0.36 | 0.24 | 3.94 | 4.81 | 4.00 | 0.12 | -0.06 | 0.29 | 1.556 | 1.365 | 106.57 | 26.3 |
| 7.8 | 0.18 | 0.84 | 0.16 | -0.24 | -0.16 | 0.29 | 3.96 | 5.11 | 3.88 | -0.11 | -0.05 | 0.27 | 1.537 | 1.404 | 110.97 | 27.2 |
| 7.9 | 0.07 | 0.29 | 0.08 | -0.22 | -0.08 | 0.30 | 3.70 | 5.00 | 3.76 | 0.07 | -0.05 | 0.22 | 1.467 | 1.416 | 113.39 | 27.5 |
| 8.0 | -0.37 | -0.10 | -0.19 | -0.32 | 0.02 | 0.43 | 3.73 | 4.21 | 3.53 | -0.09 | -0.01 | 0.39 | 1.343 | 1.423 | 115.37 | 28.9 |
| 8.1 | -0.45 | 0.36 | 0.06 | -0.07 | -0.12 | 0.30 | 3.21 | 3.97 | 3.39 | -0.04 | 0.21 | 0.48 | 1.325 | 1.329 | 109.13 | 26.6 |
| 8.2 | -0.03 | 0.74 | 0.07 | -0.07 | -0.32 | 0.40 | 2.61 | 3.99 | 3.23 | 0.09 | 0.07 | 0.39 | 1.331 | 1.230 | 102.20 | 24.0 |
| 8.3 | 0.52 | 0.93 | 0.12 | -0.22 | -0.25 | 0.37 | 2.72 | 4.22 | 2.94 | 0.06 | -0.01 | 0.51 | 1.388 | 1.185 | 99.70 | 22.3 |
| 8.4 | 0.28 | 0.65 | 0.28 | -0.23 | -0.18 | 0.32 | 3.06 | 4.53 | 3.11 | 0.03 | -0.06 | 0.86 | 1.413 | 1.262 | 107.44 | 23.9 |
| 8.5 | 0.08 | 0.33 | 0.21 | -0.30 | -0.22 | 0.00 | 2.93 | 4.55 | 3.19 | -0.12 | -0.09 | 0.81 | 1.373 | 1.295 | 111.59 | 24.8 |
| 8.6 | 0.17 | -0.04 | -0.02 | -0.09 | -0.08 | -0.30 | 2.72 | 4.66 | 3.21 | -0.14 | -0.13 | 0.86 | 1.335 | 1.321 | 115.16 | 25.2 |
| 8.7 | 0.34 | -0.44 | 0.08 | -0.07 | -0.10 | -0.16 | 2.72 | 4.21 | 2.89 | -0.03 | -0.17 | 0.55 | 1.279 | 1.281 | 112.92 | 24.6 |
| 8.8 | 0.16 | -0.38 | 0.04 | -0.04 | -0.12 | -0.33 | 2.68 | 3.66 | 2.89 | -0.04 | -0.11 | 0.57 | 1.229 | 1.252 | 111.65 | 24.4 |
| 8.9 | 0.24 | -0.32 | -0.02 | -0.08 | -0.04 | -0.35 | 2.45 | 3.74 | 2.64 | -0.04 | -0.20 | 0.29 | 1.206 | 1.220 | 110.05 | 23.7 |
| 9.0 | 0.33 | -0.50 | 0.08 | 0.04 | 0.09 | -0.28 | 2.53 | 3.60 | 2.64 | -0.07 | -0.12 | 0.34 | 1.204 | 1.216 | 110.88 | 23.6 |
| 9.1 | 0.34 | -0.57 | -0.14 | -0.03 | 0.03 | -0.30 | 2.55 | 3.33 | 2.61 | 0.17 | -0.07 | 0.27 | 1.164 | 1.215 | 112.06 | 24.1 |
| 9.2 | 0.26 | -0.33 | 0.05 | -0.16 | 0.05 | -0.24 | 2.33 | 2.91 | 2.24 | 0.07 | -0.03 | 0.28 | 1.115 | 1.119 | 104.31 | 21.9 |
| 9.3 | 0.27 | -0.33 | -0.01 | -0.12 | -0.01 | -0.30 | 2.29 | 3.13 | 2.17 | 0.01 | -0.01 | 0.26 | 1.119 | 1.130 | 106.50 | 22.1 |
| 9.4 | 0.29 | -0.18 | 0.22 | -0.08 | 0.06 | -0.20 | 2.29 | 2.98 | 1.99 | 0.11 | -0.01 | 0.25 | 1.126 | 1.076 | 102.49 | 20.4 |
| 9.5 | 0.26 | -0.42 | 0.36 | -0.27 | 0.00 | -0.28 | 2.14 | 2.84 | 2.08 | 0.04 | 0.01 | 0.26 | 1.100 | 1.070 | 103.01 | 20.6 |
| 9.6 | 0.38 | -0.36 | 0.43 | -0.18 | -0.07 | -0.41 | 2.01 | 2.51 | 2.02 | -0.08 | 0.03 | 0.15 | 1.082 | 1.008 | 98.09 | 19.4 |
| 9.7 | 0.43 | -0.35 | 0.41 | -0.12 | -0.04 | -0.25 | 2.10 | 2.76 | 2.20 | -0.05 | 0.00 | 0.13 | 1.123 | 1.048 | 103.03 | 19.9 |
| 9.8 | 0.46 | -0.37 | 0.46 | -0.09 | -0.01 | -0.21 | 2.04 | 2.31 | 2.06 | -0.08 | -0.05 | 0.09 | 1.079 | 0.991 | 98.41 | 19.0 |
| 9.9 | 0.46 | -0.18 | 0.38 | -0.06 | 0.03 | -0.24 | 1.89 | 2.22 | 2.03 | -0.03 | -0.01 | 0.15 | 1.067 | 0.958 | 96.15 | 17.9 |
| 10.0 | 0.54 | -0.18 | 0.35 | -0.10 | -0.04 | -0.31 | 1.89 | 2.21 | 1.95 | -0.03 | 0.00 | 0.07 | 1.064 | 0.947 | 96.03 | 17.8 |
| 10.1 | 0.54 | -0.01 | 0.44 | -0.07 | 0.03 | -0.23 | 1.95 | 2.23 | 1.87 | -0.02 | -0.04 | 0.04 | 1.088 | 0.926 | 94.84 | 16.8 |
| 10.2 | 0.44 | -0.08 | 0.46 | -0.09 | 0.05 | -0.21 | 1.98 | 2.19 | 1.97 | 0.01 | 0.04 | 0.02 | 1.082 | 0.947 | 97.88 | 17.5 |
| 10.3 | 0.40 | -0.04 | 0.38 | -0.11 | 0.03 | -0.19 | 1.84 | 2.10 | 1.86 | -0.02 | 0.09 | -0.01 | 1.048 | 0.924 | 96.43 | 17.1 |
| 10.4 | 0.48 | -0.06 | 0.43 | -0.13 | -0.05 | -0.21 | 1.73 | 2.03 | 1.77 | -0.06 | 0.07 | 0.03 | 1.037 | 0.889 | 93.72 | 16.3 |
| 10.5 | 0.55 | -0.04 | 0.47 | -0.08 | -0.02 | -0.20 | 1.70 | 2.01 | 1.73 | -0.13 | 0.07 | -0.03 | 1.041 | 0.870 | 92.62 | 15.7 |
| 10.6 | 0.56 | -0.07 | 0.44 | 0.06 | -0.08 | -0.12 | 1.71 | 2.02 | 1.76 | -0.12 | 0.05 | -0.05 | 1.041 | 0.879 | 94.41 | 15.9 |
| 10.7 | 0.59 | -0.05 | 0.47 | 0.08 | -0.05 | -0.06 | 1.70 | 1.82 | 1.63 | -0.02 | 0.01 | -0.02 | 1.021 | 0.841 | 91.25 | 15.1 |
| 10.8 | 0.58 | 0.01 | 0.50 | 0.06 | -0.08 | -0.05 | 1.72 | 1.75 | 1.65 | 0.07 | -0.01 | 0.06 | 1.026 | 0.830 | 90.89 | 14.7 |
| 10.9 | 0.54 | 0.14 | 0.56 | -0.03 | -0.03 | -0.10 | 1.65 | 1.79 | 1.58 | 0.08 | -0.04 | 0.09 | 1.034 | 0.809 | 89.35 | 13.8 |
| 11.0 | 0.55 | 0.18 | 0.64 | -0.04 | -0.03 | -0.11 | 1.58 | 1.78 | 1.55 | 0.08 | 0.00 | 0.12 | 1.038 | 0.789 | 87.93 | 13.2 |
| 11.1 | 0.58 | 0.08 | 0.62 | -0.06 | -0.01 | -0.16 | 1.53 | 1.82 | 1.59 | 0.09 | -0.03 | 0.11 | 1.032 | 0.799 | 89.88 | 13.6 |
| 11.2 | 0.58 | 0.07 | 0.63 | -0.10 | -0.03 | -0.14 | 1.47 | 1.70 | 1.56 | 0.09 | 0.03 | 0.13 | 1.014 | 0.777 | 88.19 | 13.2 |
| 11.3 | 0.66 | 0.09 | 0.62 | -0.09 | -0.05 | -0.23 | 1.47 | 1.64 | 1.50 | 0.06 | -0.03 | 0.13 | 1.014 | 0.758 | 86.82 | 12.9 |
| 11.4 | 0.66 | 0.07 | 0.65 | -0.09 | -0.01 | -0.25 | 1.41 | 1.61 | 1.46 | 0.05 | -0.06 | 0.08 | 1.006 | 0.743 | 85.83 | 12.6 |
| 11.5 | 0.73 | 0.19 | 0.74 | -0.13 | 0.03 | -0.26 | 1.37 | 1.52 | 1.43 | 0.08 | -0.03 | -0.01 | 1.024 | 0.704 | 82.01 | 11.5 |
| 11.6 | 0.75 | 0.14 | 0.79 | -0.19 | 0.00 | -0.18 | 1.36 | 1.54 | 1.48 | 0.01 | 0.01 | 0.00 | 1.031 | 0.708 | 83.28 | 11.7 |
| 11.7 | 0.80 | 0.06 | 0.73 | -0.13 | 0.01 | -0.21 | 1.33 | 1.53 | 1.53 | -0.06 | -0.03 | 0.04 | 1.021 | 0.716 | 84.90 | 12.0 |
| 11.8 | 0.87 | 0.12 | 0.73 | -0.13 | 0.02 | -0.24 | 1.31 | 1.37 | 1.44 | -0.01 | -0.03 | 0.02 | 1.015 | 0.677 | 80.95 | 11.3 |
| 11.9 | 0.94 | 0.12 | 0.74 | -0.14 | 0.07 | -0.22 | 1.38 | 1.30 | 1.39 | -0.06 | -0.01 | -0.04 | 1.021 | 0.664 | 80.09 | 11.1 |
| 12.0 | 0.91 | 0.18 | 0.81 | -0.13 | 0.06 | -0.22 | 1.36 | 1.21 | 1.39 | -0.03 | 0.01 | -0.02 | 1.025 | 0.645 | 78.48 | 10.5 |
| 12.1 | 0.89 | 0.27 | 0.83 | -0.13 | 0.06 | -0.22 | 1.36 | 1.12 | 1.39 | -0.08 | 0.05 | -0.05 | 1.028 | 0.628 | 76.96 | 9.9 |
| 12.2 | 0.93 | 0.39 | 0.79 | -0.12 | 0.06 | -0.22 | 1.33 | 1.14 | 1.38 | -0.10 | 0.07 | -0.09 | 1.041 | 0.616 | 76.16 | 9.2 |
| 12.3 | 0.99 | 0.44 | 0.86 | -0.08 | 0.02 | -0.17 | 1.31 | 1.10 | 1.32 | -0.09 | 0.06 | -0.06 | 1.053 | 0.589 | 73.39 | 8.3 |
| 12.4 | 0.98 | 0.51 | 0.94 | -0.09 | 0.04 | -0.20 | 1.31 | 1.08 | 1.31 | -0.08 | 0.08 | -0.06 | 1.069 | 0.578 | 72.59 | 7.9 |
| 12.5 | 1.06 | 0.57 | 0.99 | -0.08 | 0.00 | -0.21 | 1.28 | 1.16 | 1.39 | -0.11 | 0.08 | -0.07 | 1.099 | 0.580 | 73.44 | 7.8 |
| 12.6 | 1.17 | 0.54 | 0.96 | -0.05 | 0.00 | -0.20 | 1.31 | 1.14 | 1.39 | -0.11 | 0.06 | -0.09 | 1.108 | 0.579 | 73.92 | 7.8 |
| 12.7 | 1.20 | 0.58 | 0.98 | -0.03 | -0.02 | -0.20 | 1.46 | 1.12 | 1.45 | -0.11 | 0.08 | -0.12 | 1.129 | 0.594 | 76.50 | 8.1 |
| 12.8 | 1.15 | 0.62 | 0.93 | -0.01 | -0.02 | -0.20 | 1.57 | 1.10 | 1.46 | -0.09 | 0.05 | -0.14 | 1.127 | 0.611 | 79.24 | 8.3 |
| 12.9 | 1.06 | 0.64 | 0.92 | -0.02 | -0.01 | -0.17 | 1.62 | 1.12 | 1.47 | -0.08 | 0.06 | -0.18 | 1.124 | 0.624 | 81.57 | 8.5 |
| 13.0 | 0.96 | 0.67 | 0.91 | -0.03 | 0.01 | -0.14 | 1.57 | 1.08 | 1.41 | -0.07 | 0.06 | -0.18 | 1.106 | 0.613 | 80.70 | 8.2 |
| 13.1 | 0.91 | 0.73 | 0.90 | -0.02 | -0.01 | -0.10 | 1.54 | 1.09 | 1.47 | -0.11 | 0.11 | -0.20 | 1.108 | 0.616 | 81.76 | 8.1 |
| 13.2 | 0.86 | 0.74 | 0.80 | 0.04 | -0.06 | -0.05 | 1.45 | 1.11 | 1.35 | -0.09 | 0.07 | -0.15 | 1.079 | 0.604 | 80.83 | 7.9 |
| 13.5 | 0.88 | 0.76 | 0.97 | 0.02 | -0.04 | -0.07 | 1.35 | 1.08 | 1.33 | -0.01 | 0.06 | -0.14 | 1.094 | 0.573 | 78.40 | 7.2 |
| 14.0 | 1.10 | 0.84 | 0.87 | -0.01 | -0.10 | 0.02 | 1.41 | 1.18 | 1.48 | -0.05 | 0.10 | -0.15 | 1.136 | 0.597 | 84.75 | 7.7 |
| 14.5 | 1.07 | 0.86 | 1.02 | 0.01 | -0.12 | -0.01 | 1.26 | 1.13 | 1.15 | 0.00 | -0.01 | 0.00 | 1.122 | 0.524 | 77.04 | 6.1 |
| 15.0 | 1.09 | 0.92 | 1.05 | 0.00 | -0.08 | 0.00 | 1.25 | 1.07 | 1.35 | 0.00 | -0.02 | -0.03 | 1.144 | 0.535 | 81.36 | 6.3 |
| 15.5 | 1.17 | 1.00 | 1.03 | 0.00 | -0.08 | -0.04 | 1.31 | 1.17 | 1.18 | -0.01 | -0.04 | 0.03 | 1.160 | 0.526 | 82.67 | 6.2 |
| 16.0 | 1.20 | 0.91 | 1.18 | 0.00 | -0.06 | -0.16 | 1.34 | 1.13 | 1.21 | 0.03 | -0.05 | -0.02 | 1.172 | 0.525 | 85.15 | 6.3 |
| 16.5 | 1.26 | 1.04 | 1.22 | 0.00 | -0.01 | -0.11 | 1.40 | 1.12 | 1.35 | 0.04 | -0.05 | -0.10 | 1.207 | 0.534 | 89.36 | 6.4 |
| 17.0 | 1.20 | 1.09 | 1.22 | -0.01 | -0.01 | -0.11 | 1.55 | 1.13 | 1.48 | 0.01 | -0.03 | -0.18 | 1.221 | 0.569 | 98.01 | 7.1 |
| 17.5 | 1.28 | 1.19 | 1.21 | 0.00 | -0.07 | 0.01 | 1.50 | 1.15 | 1.52 | -0.02 | -0.05 | -0.17 | 1.241 | 0.559 | 99.09 | 6.9 |
| 18.0 | 1.24 | 1.14 | 1.08 | -0.08 | -0.01 | 0.02 | 1.76 | 1.29 | 1.62 | 0.02 | -0.02 | -0.19 | 1.242 | 0.626 | 114.23 | 8.3 |
| 18.5 | 0.96 | 1.03 | 1.03 | -0.01 | -0.02 | 0.07 | 1.85 | 1.34 | 1.71 | -0.01 | -0.02 | -0.16 | 1.209 | 0.676 | 126.68 | 9.4 |
| 19.0 | 0.66 | 0.94 | 0.77 | 0.01 | 0.02 | 0.11 | 1.75 | 1.39 | 1.73 | -0.01 | -0.03 | -0.09 | 1.139 | 0.713 | 137.31 | 10.5 |
| 19.5 | 0.64 | 0.85 | 0.69 | -0.01 | 0.00 | 0.09 | 1.69 | 1.42 | 1.65 | 0.02 | -0.08 | -0.08 | 1.112 | 0.713 | 140.86 | 10.5 |
| 20.0 | 0.50 | 0.74 | 0.54 | -0.01 | 0.04 | 0.09 | 1.53 | 1.38 | 1.51 | -0.02 | -0.05 | -0.11 | 1.045 | 0.705 | 142.86 | 10.7 |
| 20.5 | 0.47 | 0.74 | 0.64 | 0.02 | 0.04 | 0.10 | 1.41 | 1.31 | 1.49 | -0.02 | -0.03 | -0.10 | 1.036 | 0.677 | 140.68 | 10.1 |
| 21.0 | 0.46 | 0.79 | 0.47 | 0.00 | 0.04 | 0.18 | 1.40 | 1.18 | 1.27 | 0.01 | -0.01 | -0.04 | 0.994 | 0.645 | 137.28 | 9.8 |
| 21.5 | 0.50 | 0.83 | 0.54 | -0.05 | -0.02 | 0.15 | 1.27 | 1.25 | 1.28 | 0.01 | -0.01 | -0.07 | 1.008 | 0.628 | 136.88 | 9.2 |
| 22.0 | 0.48 | 0.85 | 0.57 | -0.02 | 0.00 | 0.20 | 1.28 | 1.30 | 1.37 | -0.02 | -0.02 | 0.07 | 1.025 | 0.643 | 143.29 | 9.5 |
| 22.5 | 0.46 | 0.74 | 0.48 | -0.02 | 0.01 | 0.09 | 1.28 | 1.41 | 1.30 | 0.01 | -0.04 | 0.06 | 1.001 | 0.664 | 151.48 | 10.1 |
| 23.0 | 0.32 | 0.51 | 0.29 | -0.05 | 0.02 | 0.10 | 1.29 | 1.43 | 1.36 | 0.00 | -0.01 | 0.07 | 0.945 | 0.720 | 167.85 | 12.3 |
| 23.5 | 0.22 | 0.33 | 0.26 | 0.00 | 0.01 | 0.06 | 1.23 | 1.35 | 1.23 | -0.04 | -0.01 | 0.04 | 0.885 | 0.716 | 170.56 | 13.0 |
| 24.0 | 0.16 | 0.26 | 0.23 | 0.00 | 0.03 | 0.06 | 1.07 | 1.23 | 1.15 | -0.04 | 0.00 | 0.10 | 0.833 | 0.690 | 167.83 | 13.3 |
| 24.5 | 0.21 | 0.21 | 0.20 | 0.02 | 0.02 | 0.01 | 0.98 | 1.11 | 1.06 | -0.02 | 0.02 | 0.09 | 0.799 | 0.656 | 163.02 | 12.9 |
| 25.0 | 0.22 | 0.26 | 0.24 | -0.02 | -0.01 | -0.03 | 0.88 | 1.02 | 0.97 | -0.03 | 0.02 | 0.05 | 0.784 | 0.612 | 155.12 | 11.9 |

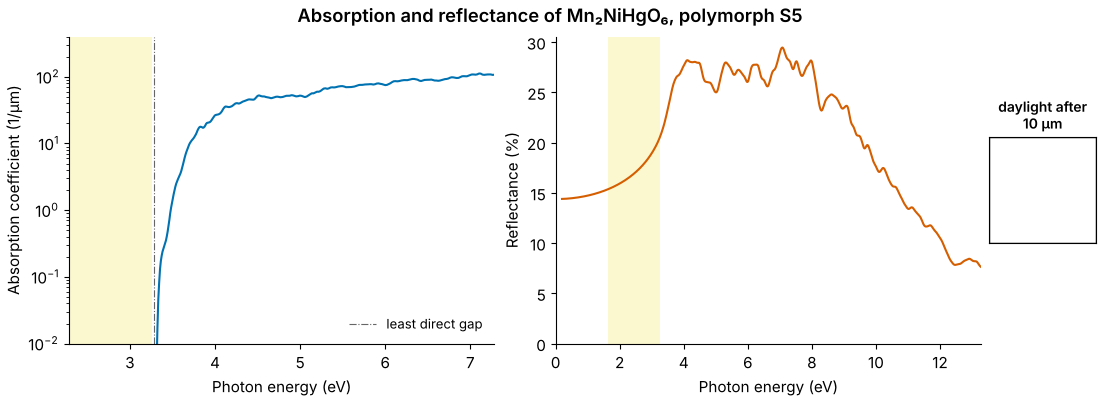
The absorption coefficient of the mean permittivity (left), and the reflectance face on as a mean over polarisations, smoothed by 0.05 eV (middle), moved up by 0.99 eV to HSE06's gap. Yellow marks the visible range. The square is the colour of daylight after 10 µm of the crystal, with no loss to reflection.

Daylight that has passed 10 µm of the crystal has the CIELAB coordinates L* 100, a* 0, b* 0, which is colourless. With no shift it has L* 92, a* 1, b* 142, which is yellow. Daylight and the eye are the CIE's standards, D65 and the observer of 1931. Excitons, which are left out, absorb below the gap, and so could colour it.

These are the most prominent peaks of the mean ε₂ between bands below 13 eV, after smoothing by 0.1 eV. The shares are those of the transitions within 0.25 eV of each, by the shells on which they start and end.

| Energy (eV) | ε₂ | Largest shares |
| --- | --- | --- |
| 4.48 | 5.76 | O p → Mn d 33%, Ni d → Mn d 20% and O p → O p 14% |
| 5.38 | 6.15 | O p → Mn d 35%, O p → O p 14% and Ni d → Mn d 14% |

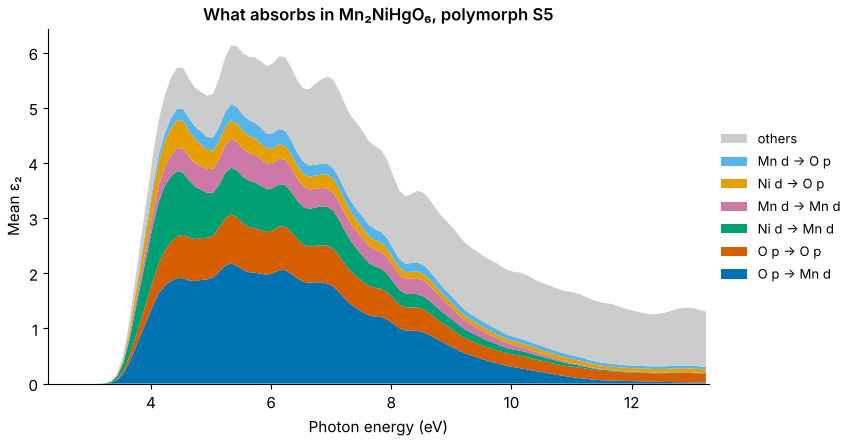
The mean ε₂, moved up by 0.99 eV to HSE06's gap, smoothed by 0.1 eV and split by the shells on which its transitions start and end. The shares are those at the coarser mesh's points, by the states' weights in the atoms' spheres.

#### Energy loss and films

A fast electron loses energy in proportion to −Im(1/ε), which peaks at a plasmon, where ε₁ passes through zero. A peak at which ε₁ stays far from zero comes from transitions between bands, and the main plasmon can lie above the range shown. Local fields, which are left out, move such peaks, and transitions above 30 eV count here only by their static part. The curve is highest near the end of its range, and isn't reliable there, since local fields can damp such a rise strongly and the calculated bands are running out.

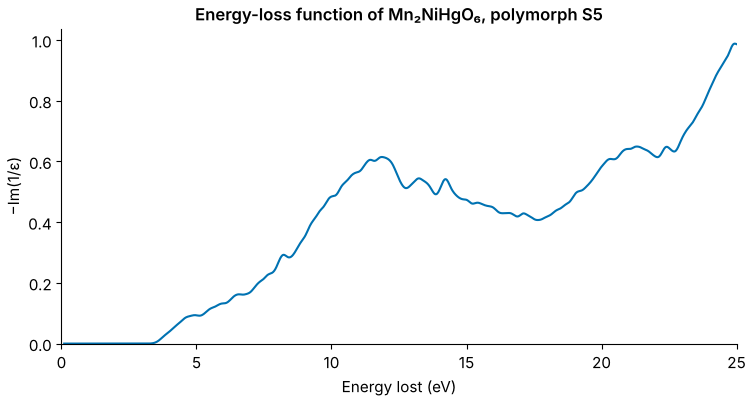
The loss function of the mean permittivity, as fast electrons would see it at small angles, moved up by 0.99 eV to HSE06's gap, smoothed by 0.1 eV.

| Peak (eV) | −Im(1/ε) | ε₁ there | ε₂ there |
| --- | --- | --- | --- |
| 11.86 | 0.61 | 0.59 | 1.37 |

A free-standing film of thickness d passes the share |(1 − r²) e^(iδ) / (1 − r² e^(2iδ))|² of the light, with r = (√ε − 1)/(√ε + 1) and δ = 2π √ε d/λ. The table gives it in %, for the mean permittivity.

| Wavelength (nm) | 50 nm | 200 nm | 1000 nm |
| --- | --- | --- | --- |
| 193 | 1.1 | 0.0 | 0.0 |
| 248 | 5.0 | 0.0 | 0.0 |
| 355 | 62.3 | 46.6 | 18.4 |
| 405 | 50.3 | 46.1 | 53.0 |
| 486 | 49.9 | 99.9 | 97.9 |
| 589 | 54.8 | 54.2 | 98.2 |
| 656 | 58.4 | 54.9 | 97.0 |
| 1064 | 76.2 | 85.2 | 72.5 |
| 1550 | 86.7 | 57.0 | 91.1 |
| 2500 | 94.3 | 61.0 | 76.0 |

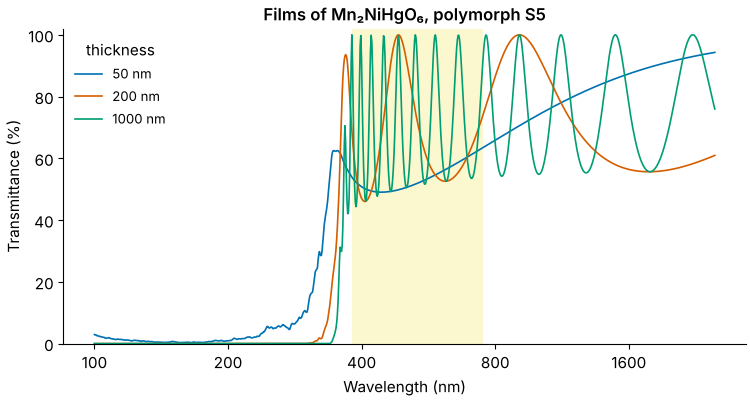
The transmittance of free-standing films of fine grains, with their interference fringes, moved up by 0.99 eV to HSE06's gap. Yellow marks the visible range.

#### Refractive index

Under the gap the principal indices are the roots of the tensor's eigenvalues, and the birefringence is the greatest less the least. The lattice's part, which lowers the index in the infrared, is left out.

| Wavelength (nm) | Least | Middle | Greatest | Mean | Birefringence |
| --- | --- | --- | --- | --- | --- |
| 405 | 2.458 | 2.597 | 2.636 | 2.564 | 0.178 |
| 486 | 2.336 | 2.446 | 2.472 | 2.418 | 0.137 |
| 589 | 2.271 | 2.367 | 2.389 | 2.342 | 0.118 |
| 656 | 2.247 | 2.338 | 2.359 | 2.315 | 0.112 |
| 1064 | 2.195 | 2.275 | 2.293 | 2.254 | 0.098 |
| 1550 | 2.179 | 2.257 | 2.274 | 2.237 | 0.094 |
| 2500 | 2.171 | 2.247 | 2.263 | 2.227 | 0.092 |
| 5000 | 2.167 | 2.243 | 2.259 | 2.223 | 0.092 |

The Abbe number is (n₅₈₉ − 1)/(n₄₈₆ − n₆₅₆) = 1.3420/0.10288 = 13. Infrared phonons and excitons, which are missing, would both lower it.

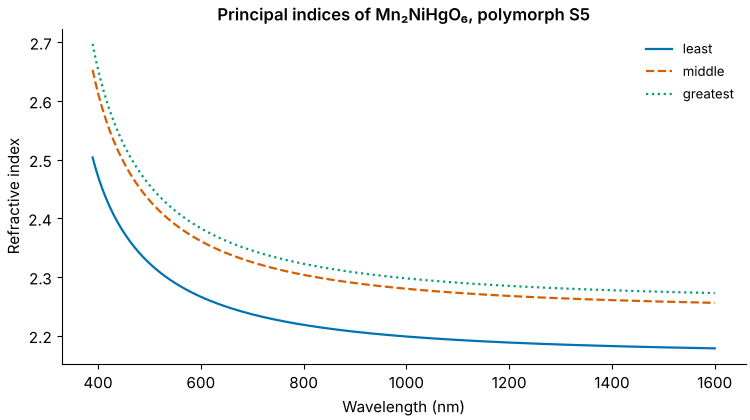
The three principal refractive indices where the crystal doesn't absorb by direct transitions, moved up by 0.99 eV to HSE06's gap. The lattice's part is left out.

Up to 2.46 eV the mean permittivity fits Sellmeier's form n² = 2.6093 + 2.3282 λ²/(λ² − 0.06634), with λ in µm, and misses by 3.5e-04 as a root mean square. From it come the group index, n − λ dn/dλ, and the dispersion of the group velocity, λ³/(2πc²) d²n/dλ². The lattice's part, which turns the dispersion negative in the infrared, is left out.

| Wavelength (nm) | Index | Group index | Dispersion (fs²/mm) |
| --- | --- | --- | --- |
| 589 | 2.343 | 2.633 | 1158 |
| 656 | 2.316 | 2.532 | 915 |
| 1064 | 2.254 | 2.323 | 414 |
| 1550 | 2.237 | 2.267 | 259 |
| 2500 | 2.228 | 2.239 | 152 |

#### As a solar absorber

A film of thickness d with a mirror behind it absorbs the share 1 − exp(−2αd) of each energy in the standard spectrum AM1.5G (ASTM G173, 1000 W/m²), which gives its short-circuit current J. Its dark current is taken as the emission of a perfect absorber with its gap of 2.7815 eV, without spin–orbit coupling, at 300 K: J₀ = 2πq (kT)³ (x² + 2x + 2) exp(−x)/(h³c²) = 6.05e-41 mA/cm², with q the electron's charge and x the gap over kT. So a weak edge lowers the current, and isn't allowed to raise the open-circuit voltage, V = kT ln(J/J₀ + 1)/q. The efficiency is the greatest power on the diode's curve, J × V × the fill factor, over the sunlight's. All the sunlight above the gap would give 3.2 mA/cm² and 7.4%, which is Shockley and Queisser's limit. Defects, reflection and transport are left out.

| Thickness (nm) | J (mA/cm²) | Share of the light above the gap (%) | V (V) | Fill factor | Efficiency (%) |
| --- | --- | --- | --- | --- | --- |
| 50 | 0.24 | 7 | 2.357 | 0.940 | 0.5 |
| 100 | 0.33 | 10 | 2.366 | 0.940 | 0.7 |
| 200 | 0.42 | 13 | 2.372 | 0.940 | 0.9 |
| 500 | 0.52 | 16 | 2.377 | 0.940 | 1.2 |
| 1000 | 0.59 | 18 | 2.380 | 0.941 | 1.3 |
| 2000 | 0.65 | 20 | 2.383 | 0.941 | 1.5 |
| 5000 | 0.72 | 22 | 2.386 | 0.941 | 1.6 |

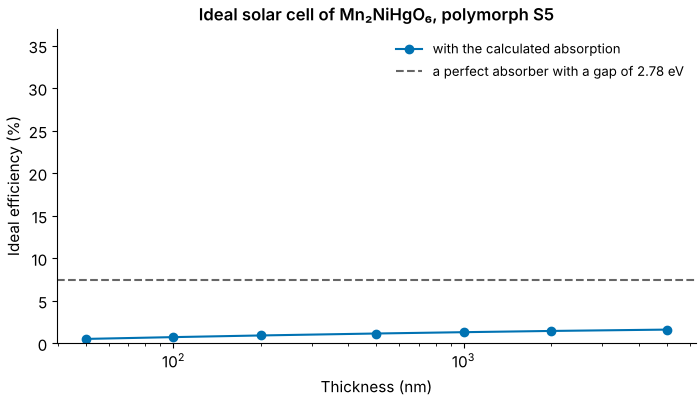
An ideal solar cell's efficiency against the film's thickness, with two passes of the light and a perfect absorber's dark current.

#### Error bars

Each value was found again from the coarser mesh's spectrum, and with the gap raised by its own error bar. Its error bar is the root of the sum of the two changes' squares. That covers the sampling of the Brillouin zone alone. The last column has each value with r²SCAN+rVV10+U's own gap, and so shows how much it hangs on the functional. Neither covers excitons, local fields or the lattice's motion.

|  | Finer mesh | Coarser mesh | Gap raised by its error bar | ± | With no shift |
| --- | --- | --- | --- | --- | --- |
| Mean electronic permittivity after the shift | 4.937 | 4.937 | 4.910 | 0.027 | 5.630 |
| Least principal permittivity | 4.692 | 4.690 | 4.668 | 0.024 | 5.306 |
| Greatest principal permittivity | 5.096 | 5.098 | 5.067 | 0.029 | 5.841 |
| Mean index at 589 nm | 2.3420 | 2.3415 | 2.3325 | 0.0095 | 2.6362 |
| Birefringence at 589 nm without local fields | 0.1179 | 0.1190 | 0.1161 | 0.0021 | 0.1853 |
| Abbe number | 13.0 | 13.1 | 13.4 | 0.4 | – |
| Energy at which absorption first reaches 1 per µm (eV) | 3.479 | 3.476 | 3.526 | 0.047 | 2.516 |
| Absorption 0.5 eV above the least direct gap (1/µm) | 14.42 | 12.07 | 14.67 | 2.36 | 10.44 |
| Absorption 1 eV above the least direct gap (1/µm) | 39.68 | 42.64 | 40.32 | 3.03 | 29.91 |
| Ideal solar efficiency of a 500 nm film (%) | 1.16 | 1.17 | 1.01 | 0.15 | 8.56 |
| Ideal solar efficiency of a 2 µm film (%) | 1.46 | 1.51 | 1.28 | 0.19 | 9.95 |
| Solar limit of a perfect absorber with the same gap (%) | 7.41 | 7.41 | 6.71 | 0.70 | 27.23 |
| Reflectance at 589 nm (%) | 16.12 | 16.12 | 15.99 | 0.14 | 20.24 |

The error bar of HSE06's gaps is the 0.0468 eV between its two meshes, and covers the mesh alone.

#### Limits

The least gap is 0.50 eV under the least direct one, and absorption between the two, which needs a phonon, a turned spin or both, is left out.

HSE06's own direct gap is as low as 3.18 eV at its few points, so the single shift's 3.28 eV is too high.

The shift rests on HSE06. Another hybrid can give another gap, which the error bars don't cover.

Local fields differ between the axes, so they can change the birefringence by far more than its error bar here. A self-consistent response to a field includes them, and this spectrum doesn't.

Transitions within an open shell (d–d or f–f), which are weak but can set a crystal's colour, aren't described by independent electrons. Nor are the multiplets and the pull of a hole left in such a shell, so an edge that starts on one is rough.

The shift is matched to the least gap, whose edges have opposite spins in HSE06, but light keeps an electron's spin. HSE06's own least direct gap within one spin is 3.18 eV at its few points, against 3.28 eV after that shift. The spectrum therefore probably starts too high, and the values with the shift matched to 3.18 eV are the likelier for the onset, colour and any solar efficiency. These are HSE06's levels at that gap.

```
 spin component 2
 k-point    11 :       0.0000    0.2500    0.5000
  band No.  band energies     occupation
     99       2.6817      1.00000
    100       2.8708      1.00000
    101       6.0483      0.00000
    102       6.1631      0.00000
```

That gap is 6.0483 − 2.8708 = 3.178 eV, so the shift that matches it is 3.178 − 2.298 = 0.88 eV. The same spectrum was read again with that shift. The other tables and the pictures keep the first one.

| Quantity | Matched to the least gap | Matched to the least direct gap |
| --- | --- | --- |
| Shift (eV) | 0.99 | 0.88 |
| Least direct gap (eV) | 3.28 | 3.18 |
| Energy at which absorption first reaches 1 per µm (eV) | 3.48 | 3.37 |
| Mean permittivity | 4.94 | 5.00 |
| Mean index at 589 nm | 2.342 | 2.364 |
| Ideal solar efficiency of a 500 nm film (%) | 1.2 | 1.6 |
| Ideal solar efficiency of a 2 µm film (%) | 1.5 | 2.0 |
| Colour of daylight after 10 µm (CIELAB) | L* 100, a* 0, b* 0 | L* 100, a* 0, b* 0 |

```

mean index at 589 nm: 2.374, not 2.342 (1% more)
local fields are still left out, and the other values, tables and pictures keep the first bands
```

Further known sources of error: the limited number of empty bands; the mesh of k-points or wave vectors.

## Carrier masses and polarons of Mn2NiHgO6 (S5)

The bands are VASP's, in r²SCAN, with a Hubbard U where the polymorph has one.

The values are those of state S5, which stands for the polymorph.

### The bands

The cell, in Å, is the one relaxed in r²SCAN+rVV10, with 20 atoms. Tensors below are in its Cartesian frame, directions in square brackets are the nearest short multiples of its vectors, within 8°, and k-points are fractions of its reciprocal vectors.

```
    5.7624    -0.0657    -0.0294
   -1.3474     6.2809     0.0539
   -1.3711    -2.8064     6.9362
```

The density was found in r²SCAN+U without spin–orbit coupling, in VASP 6.6.1 (patched build r9), with plane waves to 500 eV on a 5×5×4 mesh. rVV10, which serves the forces, is left out. U − J is 1.8 eV on Mn d, as fixed by matching HSE06's moment in polymorph S2; 3.2 eV on Ni d, as fixed by matching HSE06's moment in polymorph S2. The moments were started opposed, as in the lowest of the calculated orders that fit this cell, and the cell ended with 8.0 μB. That state is kept at every temperature. That parts the two spins' edges by 629 meV for holes and 506 meV for electrons. Once heat disorders the moments both spins would count alike, which can double a band's effective density of states and add up to (k/e) ln 2 to the size of its Seebeck coefficient.

VASP printed these iterations, with the energy, its change and the residuals:

```
       N       E                     dE             d eps       ncg     rms          rms(c)
DAV:   1     0.592283776058E+04    0.59228E+04   -0.95698E+04 38374   0.320E+03
DAV:   2     0.120239957220E+04   -0.47204E+04   -0.44593E+04 37040   0.136E+03
DAV:   3    -0.556479654711E+02   -0.12580E+04   -0.11809E+04 49844   0.843E+02
DAV:   4    -0.307997987392E+03   -0.25235E+03   -0.22002E+03 51330   0.452E+02
DAV:   5    -0.383031994124E+03   -0.75034E+02   -0.68537E+02 51408   0.300E+02
DAV:   6    -0.403151458829E+03   -0.20119E+02   -0.18898E+02 51376   0.183E+02    0.718E+01
DAV:   7    -0.282055843054E+03    0.12110E+03   -0.18935E+02 43512   0.286E+02    0.352E+01
DAV:   8    -0.283254732352E+03   -0.11989E+01   -0.88135E+01 50896   0.167E+02    0.246E+01
DAV:   9    -0.284798019290E+03   -0.15433E+01   -0.11322E+01 48544   0.622E+01    0.204E+01
DAV:  10    -0.285377127578E+03   -0.57911E+00   -0.70854E+00 47264   0.612E+01    0.100E+01
DAV:  11    -0.285979535556E+03   -0.60241E+00   -0.28639E+00 50464   0.346E+01    0.683E+00
DAV:  12    -0.285949471266E+03    0.30064E-01   -0.58014E-01 48064   0.249E+01    0.255E+00
DAV:  13    -0.285918480906E+03    0.30990E-01   -0.21873E-01 50578   0.144E+01    0.211E+00
DAV:  14    -0.285922378436E+03   -0.38975E-02   -0.79101E-02 50312   0.645E+00    0.876E-01
DAV:  15    -0.285922552846E+03   -0.17441E-03   -0.12028E-02 49658   0.286E+00    0.742E-01
DAV:  16    -0.285922333186E+03    0.21966E-03   -0.49000E-03 47312   0.219E+00    0.281E-01
DAV:  17    -0.285922545239E+03   -0.21205E-03   -0.21209E-03 43960   0.577E-01    0.972E-02
DAV:  18    -0.285922487007E+03    0.58232E-04   -0.22496E-04 26056   0.611E-01    0.567E-02
DAV:  19    -0.285922513628E+03   -0.26621E-04   -0.96638E-05 22496   0.435E-01    0.284E-02
DAV:  20    -0.285922519991E+03   -0.63630E-05   -0.83436E-05 20514   0.177E-01    0.150E-02
DAV:  21    -0.285922532654E+03   -0.12664E-04   -0.44371E-05 18536   0.145E-01    0.751E-03
DAV:  22    -0.285922538901E+03   -0.62470E-05   -0.30390E-05 17724   0.128E-01    0.470E-03
DAV:  23    -0.285922543130E+03   -0.42287E-05   -0.26639E-05 16752   0.110E-01    0.402E-03
DAV:  24    -0.285922547095E+03   -0.39653E-05   -0.20729E-05 16272   0.109E-01
   1 F= -.28592255E+03 E0= -.28592255E+03  d E =-.481703E-15  mag=     8.0000
```

Transport needs the bands' slopes within a few kT of each edge, which a uniform mesh smooths over where a valley is narrow. So the levels were found on an 8×8×6 mesh, and its spacing was then halved, up to three times, wherever a band bends sharply near an edge. That gave 442 distinct k-points, 196 of them on the uniform mesh. 13 valence and 14 conduction levels come within 1.2 eV of the edges, and BoltzTraP2 fitted each by a Fourier series that reaches 86 Å in real space.

These are the levels in eV that VASP returned at the 160 k-points that come nearest to either edge, with the nearest first. V1 is the highest valence level and C1 the lowest conduction level.

| k | V3 | V2 | V1 | C1 | C2 | C3 |
| --- | --- | --- | --- | --- | --- | --- |
| (0.5, 0, 0.5) | 2.7937 | 3.0463 | 3.3637 | 5.2417 | 5.4413 | 5.5041 |
| (0, 0.25, −0.417) | 2.8636 | 3.2517 | 3.4512 | 5.5223 | 5.7464 | 5.7754 |
| (0, 0.188, −0.333) | 2.8724 | 3.2326 | 3.4510 | 5.4785 | 5.7665 | 5.7935 |
| (0, 0.125, −0.25) | 2.8698 | 3.2174 | 3.4492 | 5.4616 | 5.7293 | 5.8134 |
| (0, 0.25, −0.333) | 2.8682 | 3.2513 | 3.4481 | 5.4503 | 5.7697 | 5.7860 |
| (0, 0.312, 0.5) | 2.8590 | 3.2709 | 3.4480 | 5.5840 | 5.6512 | 5.7639 |
| (0, 0.188, −0.25) | 2.8716 | 3.2303 | 3.4473 | 5.4263 | 5.7406 | 5.8045 |
| (0, 0.312, −0.417) | 2.8541 | 3.2744 | 3.4465 | 5.5050 | 5.7240 | 5.7879 |
| (0, 0.062, −0.167) | 2.8558 | 3.2085 | 3.4464 | 5.4668 | 5.6903 | 5.8264 |
| (0, 0.125, −0.167) | 2.8614 | 3.2147 | 3.4460 | 5.4331 | 5.7037 | 5.8150 |
| (0, 0.188, −0.417) | 2.8743 | 3.2408 | 3.4454 | 5.5441 | 5.7626 | 5.7677 |
| (0, 0.25, 0.5) | 2.8715 | 3.2554 | 3.4453 | 5.5966 | 5.6751 | 5.7551 |
| (0, 0.062, −0.083) | 2.8447 | 3.2055 | 3.4452 | 5.4565 | 5.6698 | 5.8192 |
| (0, 0, 0) | 2.8359 | 3.2025 | 3.4449 | 5.4703 | 5.6541 | 5.8203 |
| (0, 0.125, −0.333) | 2.8766 | 3.2280 | 3.4436 | 5.5074 | 5.7611 | 5.7879 |
| (0, 0, 0.083) | 2.8410 | 3.2065 | 3.4429 | 5.4740 | 5.6621 | 5.8237 |
| (0.062, 0.25, −0.417) | 2.8721 | 3.2218 | 3.4429 | 5.5155 | 5.7281 | 5.7607 |
| (0.438, 0, −0.417) | 2.7815 | 3.0423 | 3.3478 | 5.2513 | 5.4540 | 5.5586 |
| (0.062, 0.188, −0.333) | 2.8766 | 3.2014 | 3.4421 | 5.4707 | 5.7220 | 5.7781 |
| (0.062, 0.25, −0.333) | 2.8756 | 3.2193 | 3.4419 | 5.4381 | 5.7317 | 5.7603 |
| (0.062, 0.188, −0.25) | 2.8759 | 3.1978 | 3.4415 | 5.4158 | 5.7051 | 5.7832 |
| (0, 0.312, 0.417) | 2.8753 | 3.2686 | 3.4413 | 5.5567 | 5.6515 | 5.7539 |
| (0.5, 0, 0.417) | 2.7895 | 3.0487 | 3.3650 | 5.2529 | 5.4368 | 5.5243 |
| (0.5, 0.062, 0.417) | 2.7923 | 3.0454 | 3.3637 | 5.2533 | 5.4523 | 5.5142 |
| (0, 0.062, −0.25) | 2.8686 | 3.2201 | 3.4407 | 5.4913 | 5.7213 | 5.8099 |
| (0, 0.375, 0.5) | 2.8475 | 3.2955 | 3.4404 | 5.5774 | 5.6282 | 5.7763 |
| (0.062, 0.125, −0.167) | 2.8641 | 3.1842 | 3.4398 | 5.4267 | 5.6761 | 5.7980 |
| (0.5, 0.062, 0.5) | 2.7900 | 3.0480 | 3.3599 | 5.2544 | 5.4157 | 5.5224 |
| (0.062, 0.312, 0.5) | 2.8734 | 3.2438 | 3.4394 | 5.5793 | 5.6508 | 5.7703 |
| (0.062, 0.312, −0.417) | 2.8650 | 3.2446 | 3.4394 | 5.4943 | 5.7034 | 5.7711 |
| (0.062, 0, 0.083) | 2.8543 | 3.1876 | 3.4393 | 5.4802 | 5.6729 | 5.8151 |
| (0, 0.375, 0.417) | 2.8661 | 3.2872 | 3.4392 | 5.5305 | 5.6463 | 5.7639 |
| (0, 0.062, 0) | 2.8393 | 3.2103 | 3.4390 | 5.4577 | 5.6624 | 5.8167 |
| (0.062, 0.125, −0.25) | 2.8710 | 3.1874 | 3.4384 | 5.4553 | 5.6878 | 5.8024 |
| (0.062, 0.062, 0) | 2.8480 | 3.1860 | 3.4381 | 5.4603 | 5.6618 | 5.8026 |
| (0, 0.5, 0) | 2.8477 | 3.2746 | 3.3972 | 5.2560 | 5.6187 | 5.8649 |
| (0.062, 0.062, −0.083) | 2.8482 | 3.1796 | 3.4379 | 5.4559 | 5.6524 | 5.8058 |
| (0.062, −0.062, 0.167) | 2.8725 | 3.1942 | 3.4379 | 5.4742 | 5.7118 | 5.8242 |
| (0, 0, 0.167) | 2.8535 | 3.2183 | 3.4360 | 5.4860 | 5.6847 | 5.8283 |
| (0, 0.125, −0.083) | 2.8524 | 3.2197 | 3.4360 | 5.4215 | 5.6883 | 5.8085 |
| (0, 0.438, −0.083) | 2.8565 | 3.2973 | 3.3821 | 5.2581 | 5.6534 | 5.8522 |
| (0.062, 0, 0) | 2.8440 | 3.1823 | 3.4359 | 5.4752 | 5.6477 | 5.8112 |
| (0, 0.312, −0.333) | 2.8655 | 3.2795 | 3.4357 | 5.4256 | 5.7543 | 5.7864 |
| (0.062, 0.125, −0.083) | 2.8581 | 3.1906 | 3.4357 | 5.4181 | 5.6770 | 5.7907 |
| (0, 0.25, −0.25) | 2.8727 | 3.2556 | 3.4353 | 5.3902 | 5.7539 | 5.7851 |
| (0.062, 0.25, 0.5) | 2.8871 | 3.2297 | 3.4351 | 5.5967 | 5.6715 | 5.7549 |
| (0.062, 0, 0.167) | 2.8713 | 3.2004 | 3.4350 | 5.4909 | 5.7106 | 5.8274 |
| (0, 0.188, −0.167) | 2.8671 | 3.2349 | 3.4347 | 5.3918 | 5.7219 | 5.7989 |
| (0.062, −0.125, 0.25) | 2.8890 | 3.2057 | 3.4345 | 5.4688 | 5.7561 | 5.8271 |
| (0.062, 0.188, −0.417) | 2.8817 | 3.2128 | 3.4343 | 5.5418 | 5.7495 | 5.7512 |
| (0, 0.5, 0.083) | 2.8536 | 3.2796 | 3.3974 | 5.2605 | 5.6322 | 5.8556 |
| (0, 0.438, 0) | 2.8498 | 3.2815 | 3.3902 | 5.2606 | 5.6282 | 5.8631 |
| (0, 0.375, −0.417) | 2.8485 | 3.3028 | 3.4334 | 5.4940 | 5.6998 | 5.7987 |
| (0.062, −0.062, 0.25) | 2.8882 | 3.2054 | 3.4333 | 5.4953 | 5.7544 | 5.8353 |
| (0.062, 0.062, −0.167) | 2.8558 | 3.1822 | 3.4332 | 5.4644 | 5.6569 | 5.8131 |
| (0.062, −0.062, 0.083) | 2.8579 | 3.1905 | 3.4329 | 5.4649 | 5.6749 | 5.8154 |
| (0.062, 0.062, 0.083) | 2.8579 | 3.2004 | 3.4326 | 5.4719 | 5.6839 | 5.8091 |
| (0.438, 0, −0.333) | 2.7671 | 3.0500 | 3.3423 | 5.2619 | 5.4531 | 5.6116 |
| (0.062, 0.375, 0.5) | 2.8612 | 3.2683 | 3.4319 | 5.5689 | 5.6290 | 5.7887 |
| (0, 0.25, 0.417) | 2.8841 | 3.2621 | 3.4318 | 5.5821 | 5.6664 | 5.7496 |
| (0.438, −0.062, −0.417) | 2.7820 | 3.0370 | 3.3507 | 5.2623 | 5.4711 | 5.5396 |
| (0, 0.375, 0.333) | 2.8773 | 3.2787 | 3.4315 | 5.4397 | 5.6842 | 5.7669 |
| (0, 0.188, 0.5) | 2.8829 | 3.2537 | 3.4315 | 5.6135 | 5.6961 | 5.7533 |
| (0.062, −0.188, 0.333) | 2.8937 | 3.2215 | 3.4313 | 5.4833 | 5.7806 | 5.8242 |
| (0.438, −0.062, −0.333) | 2.7743 | 3.0387 | 3.3469 | 5.2628 | 5.4939 | 5.5784 |
| (0.062, 0.312, 0.417) | 2.8969 | 3.2458 | 3.4311 | 5.5634 | 5.6558 | 5.7592 |
| (0.062, 0.125, −0.333) | 2.8783 | 3.1998 | 3.4301 | 5.5043 | 5.7121 | 5.7782 |
| (0.062, 0.312, −0.333) | 2.8765 | 3.2483 | 3.4301 | 5.4108 | 5.7245 | 5.7604 |
| (0.062, 0.375, 0.417) | 2.8851 | 3.2625 | 3.4299 | 5.5392 | 5.6513 | 5.7747 |
| (0.062, −0.125, 0.333) | 2.8977 | 3.2150 | 3.4299 | 5.5089 | 5.7881 | 5.8196 |
| (0.438, 0.062, −0.417) | 2.7743 | 3.0506 | 3.3383 | 5.2644 | 5.4101 | 5.5897 |
| (0, 0.125, −0.417) | 2.8837 | 3.2451 | 3.4292 | 5.5679 | 5.7683 | 5.7700 |
| (0.062, −0.125, 0.167) | 2.8783 | 3.2034 | 3.4292 | 5.4438 | 5.7180 | 5.8174 |
| (0, 0.062, 0.083) | 2.8433 | 3.2224 | 3.4291 | 5.4674 | 5.6693 | 5.8207 |
| (0.438, 0, 0.5) | 2.7876 | 3.0386 | 3.3588 | 5.2650 | 5.4550 | 5.5302 |
| (0.062, −0.25, 0.417) | 2.8865 | 3.2397 | 3.4287 | 5.5221 | 5.7479 | 5.8023 |
| (0, 0.438, 0.417) | 2.8580 | 3.3116 | 3.4281 | 5.5092 | 5.6497 | 5.7772 |
| (0, 0.312, 0.333) | 2.8834 | 3.2684 | 3.4278 | 5.4702 | 5.6899 | 5.7598 |
| (0.062, 0, −0.083) | 2.8433 | 3.1852 | 3.4273 | 5.4768 | 5.6388 | 5.8155 |
| (0.438, 0.062, 0.5) | 2.7865 | 3.0425 | 3.3510 | 5.2668 | 5.4302 | 5.5537 |
| (0.062, −0.188, 0.417) | 2.8954 | 3.2275 | 3.4269 | 5.5410 | 5.7677 | 5.7988 |
| (0.062, 0.125, 0) | 2.8574 | 3.2055 | 3.4268 | 5.4257 | 5.6873 | 5.7888 |
| (0, 0.438, 0.5) | 2.8389 | 3.3213 | 3.4266 | 5.5765 | 5.6099 | 5.7876 |
| (0.062, 0.5, 0) | 2.8726 | 3.2589 | 3.3796 | 5.2676 | 5.6209 | 5.8718 |
| (0, 0.062, −0.333) | 2.8804 | 3.2391 | 3.4264 | 5.5327 | 5.7566 | 5.7894 |
| (0.062, −0.188, 0.25) | 2.8912 | 3.2204 | 3.4259 | 5.4375 | 5.7563 | 5.8178 |
| (0.062, 0.375, −0.417) | 2.8636 | 3.2743 | 3.4254 | 5.4808 | 5.6794 | 5.7808 |
| (0, 0.375, −0.083) | 2.8610 | 3.3236 | 3.3558 | 5.2692 | 5.6837 | 5.8294 |
| (0.062, −0.312, 0.5) | 2.8815 | 3.2571 | 3.4243 | 5.5766 | 5.6513 | 5.7868 |
| (0.062, −0.25, 0.5) | 2.8907 | 3.2405 | 3.4241 | 5.5869 | 5.6802 | 5.7829 |
| (0.062, −0.25, 0.333) | 2.8897 | 3.2409 | 3.4240 | 5.4593 | 5.7670 | 5.8221 |
| (0, 0.438, 0.333) | 2.8719 | 3.2992 | 3.4239 | 5.4156 | 5.6871 | 5.7789 |
| (0.062, 0.062, −0.25) | 2.8669 | 3.1943 | 3.4235 | 5.4901 | 5.6752 | 5.8032 |
| (0.062, 0.5, −0.083) | 2.8750 | 3.2655 | 3.3758 | 5.2709 | 5.6261 | 5.8594 |
| (0.062, 0.438, 0) | 2.8735 | 3.2716 | 3.3710 | 5.2713 | 5.6242 | 5.8669 |
| (0, 0, 0.25) | 2.8692 | 3.2376 | 3.4222 | 5.5097 | 5.7179 | 5.8088 |
| (0, 0.125, 0) | 2.8470 | 3.2320 | 3.4218 | 5.4247 | 5.6830 | 5.8069 |
| (0.062, −0.312, 0.417) | 2.8769 | 3.2623 | 3.4217 | 5.5083 | 5.7238 | 5.8098 |
| (0.062, 0.375, 0.333) | 2.9012 | 3.2581 | 3.4212 | 5.4535 | 5.6906 | 5.7761 |
| (0.062, −0.062, 0) | 2.8478 | 3.1944 | 3.4210 | 5.4651 | 5.6504 | 5.8143 |
| (0.062, −0.438, 0.083) | 2.8816 | 3.2734 | 3.3697 | 5.2734 | 5.6633 | 5.8480 |
| (0.062, 0.5, 0.083) | 2.8798 | 3.2614 | 3.3835 | 5.2736 | 5.6409 | 5.8618 |
| (0.062, 0.188, −0.083) | 2.8678 | 3.2166 | 3.4202 | 5.3729 | 5.7072 | 5.7718 |
| (0, 0.438, 0.083) | 2.8539 | 3.2744 | 3.3992 | 5.2740 | 5.6270 | 5.8462 |
| (0.062, 0.25, 0.417) | 2.9075 | 3.2423 | 3.4199 | 5.5882 | 5.6678 | 5.7494 |
| (0, 0.375, 0.25) | 2.8767 | 3.2731 | 3.4192 | 5.3709 | 5.6750 | 5.7845 |
| (0, 0.375, 0) | 2.8544 | 3.3007 | 3.3701 | 5.2752 | 5.6532 | 5.8505 |
| (0.062, 0.188, 0.5) | 2.8986 | 3.2311 | 3.4188 | 5.6187 | 5.6880 | 5.7476 |
| (0.062, −0.312, −0.417) | 2.8923 | 3.2520 | 3.4185 | 5.5576 | 5.6409 | 5.7766 |
| (0, 0.438, −0.417) | 2.8481 | 3.3273 | 3.4183 | 5.4905 | 5.6778 | 5.8000 |
| (0.062, 0.438, 0.417) | 2.8747 | 3.2861 | 3.4183 | 5.5197 | 5.6535 | 5.7925 |
| (0, 0.5, 0.5) | 2.8356 | 3.3342 | 3.4182 | 5.5779 | 5.6017 | 5.7924 |
| (0.5, 0.062, 0.333) | 2.7870 | 3.0476 | 3.3694 | 5.2761 | 5.4775 | 5.5421 |
| (0, 0.438, −0.167) | 2.8665 | 3.3158 | 3.3790 | 5.2764 | 5.6881 | 5.8260 |
| (0.5, 0.062, −0.417) | 2.7797 | 3.0551 | 3.3582 | 5.2766 | 5.3925 | 5.5501 |
| (0, 0.375, −0.333) | 2.8646 | 3.3098 | 3.4174 | 5.4076 | 5.7321 | 5.7949 |
| (0.5, 0.125, 0.417) | 2.7890 | 3.0455 | 3.3546 | 5.2767 | 5.4232 | 5.5345 |
| (0, 0.438, 0.25) | 2.8732 | 3.2863 | 3.4166 | 5.3433 | 5.6800 | 5.7947 |
| (0.062, 0.438, −0.167) | 2.8840 | 3.3068 | 3.3536 | 5.2775 | 5.6732 | 5.8146 |
| (0, 0.188, −0.083) | 2.8601 | 3.2465 | 3.4163 | 5.3773 | 5.7114 | 5.7943 |
| (0.062, 0.312, 0.333) | 2.9095 | 3.2512 | 3.4162 | 5.4803 | 5.6949 | 5.7644 |
| (0.062, 0.438, 0.5) | 2.8545 | 3.2952 | 3.4162 | 5.5666 | 5.6098 | 5.7986 |
| (0, 0.5, 0.417) | 2.8517 | 3.3309 | 3.4157 | 5.4955 | 5.6605 | 5.7908 |
| (0.062, −0.375, 0.5) | 2.8716 | 3.2816 | 3.4157 | 5.5725 | 5.6231 | 5.7947 |
| (0.125, 0, 0.167) | 2.8985 | 3.1462 | 3.4156 | 5.5037 | 5.7191 | 5.8154 |
| (0, 0.312, −0.25) | 2.8727 | 3.2876 | 3.4155 | 5.3582 | 5.7553 | 5.7787 |
| (0.062, −0.125, 0.083) | 2.8669 | 3.2081 | 3.4152 | 5.4328 | 5.6863 | 5.8117 |
| (0, 0.062, 0.167) | 2.8559 | 3.2414 | 3.4150 | 5.4843 | 5.6894 | 5.8244 |
| (0.062, 0, −0.167) | 2.8516 | 3.1966 | 3.4150 | 5.4885 | 5.6466 | 5.8214 |
| (0.062, −0.375, −0.417) | 2.8866 | 3.2720 | 3.4148 | 5.5278 | 5.6329 | 5.7800 |
| (0, 0.25, −0.167) | 2.8709 | 3.2656 | 3.4145 | 5.3498 | 5.7406 | 5.7830 |
| (0.062, 0.125, −0.417) | 2.8898 | 3.2207 | 3.4143 | 5.5698 | 5.7438 | 5.7588 |
| (0.062, 0.438, 0.333) | 2.8929 | 3.2754 | 3.4141 | 5.4329 | 5.6937 | 5.7925 |
| (0, 0.5, 0.167) | 2.8646 | 3.2925 | 3.3988 | 5.2805 | 5.6640 | 5.8328 |
| (0, 0.25, 0.333) | 2.8884 | 3.2719 | 3.4122 | 5.5016 | 5.7047 | 5.7586 |
| (0.125, 0.125, 0) | 2.8819 | 3.1435 | 3.4116 | 5.4386 | 5.6782 | 5.7608 |
| (0.125, 0.125, −0.167) | 2.8791 | 3.1168 | 3.4116 | 5.4227 | 5.6401 | 5.7651 |
| (0.062, −0.25, −0.417) | 2.8970 | 3.2435 | 3.4115 | 5.5841 | 5.6598 | 5.7731 |
| (0.438, 0.062, −0.333) | 2.7542 | 3.0613 | 3.3316 | 5.2828 | 5.4053 | 5.6369 |
| (0, 0.188, 0.417) | 2.8912 | 3.2700 | 3.4112 | 5.6015 | 5.6905 | 5.7522 |
| (0.125, 0, 0) | 2.8595 | 3.1275 | 3.4109 | 5.4884 | 5.6273 | 5.7863 |
| (0.062, −0.188, 0.167) | 2.8852 | 3.2254 | 3.4109 | 5.4065 | 5.7263 | 5.8090 |
| (0.062, 0.375, −0.167) | 2.8838 | 3.3069 | 3.3557 | 5.2836 | 5.7009 | 5.7928 |
| (0.062, −0.312, 0.333) | 2.8859 | 3.2678 | 3.4099 | 5.4393 | 5.7502 | 5.8178 |
| (0, 0.5, 0.333) | 2.8678 | 3.3219 | 3.4095 | 5.4014 | 5.6969 | 5.7940 |
| (0.062, 0.375, −0.333) | 2.8793 | 3.2815 | 3.4095 | 5.3924 | 5.7061 | 5.7729 |
| (0.062, −0.25, 0.25) | 2.8929 | 3.2457 | 3.4095 | 5.4061 | 5.7540 | 5.8097 |
| (0, 0.312, 0.25) | 2.8805 | 3.2728 | 3.4094 | 5.4047 | 5.6815 | 5.7790 |
| (0.375, 0, −0.333) | 2.8274 | 3.0273 | 3.3089 | 5.2848 | 5.4975 | 5.6862 |
| (0.062, −0.375, 0.417) | 2.8692 | 3.2891 | 3.4089 | 5.5009 | 5.6994 | 5.8171 |
| (0.438, −0.125, −0.333) | 2.7761 | 3.0306 | 3.3445 | 5.2852 | 5.5070 | 5.5574 |
| (0.5, 0, 0.333) | 2.7777 | 3.0566 | 3.3683 | 5.2854 | 5.4354 | 5.5673 |
| (0.062, −0.438, −0.083) | 2.8750 | 3.2549 | 3.3792 | 5.2854 | 5.6268 | 5.8595 |
| (0.062, 0.438, 0.083) | 2.8806 | 3.2619 | 3.3839 | 5.2855 | 5.6312 | 5.8626 |
| (0, 0.438, 0.167) | 2.8650 | 3.2768 | 3.4080 | 5.2982 | 5.6499 | 5.8203 |
| (0, 0.125, 0.5) | 2.8916 | 3.2668 | 3.4079 | 5.6321 | 5.7114 | 5.7587 |
| (0.438, −0.062, 0.5) | 2.7815 | 3.0385 | 3.3589 | 5.2862 | 5.4352 | 5.5389 |
| (0.062, 0.062, −0.333) | 2.8798 | 3.2152 | 3.4077 | 5.5346 | 5.7053 | 5.7821 |
| (0.062, 0.375, 0.25) | 2.9032 | 3.2572 | 3.4075 | 5.3836 | 5.6839 | 5.7932 |
| (0.062, −0.375, −0.333) | 2.8946 | 3.2615 | 3.4075 | 5.4426 | 5.6705 | 5.7676 |

BoltzTraP2 returned 3.4523 eV for the valence band's top and 5.2418 eV for the conduction band's bottom. Their difference is a gap of 1.789 eV, against 1.173 eV in the run that relaxed the cell, which had rVV10 and other settings, and no Hubbard term. The gap is left as it is, with no hybrid's correction.

A series can swing between its points, so 40 further k-points beside the edges were calculated and kept out of the fit:

| k | V1 calculated | V1 fitted | C1 calculated | C1 fitted |
| --- | --- | --- | --- | --- |
| (−0.009, −0.005, 0.005) | 3.4447 | 3.4448 | 5.4703 | 5.4702 |
| (−0.007, 0.014, −0.026) | 3.4449 | 3.4449 | 5.4697 | 5.4697 |
| (0.024, −0.035, −0.016) | 3.4383 | 3.4383 | 5.4681 | 5.4681 |
| (0.044, 0.028, −0.068) | 3.4399 | 3.4399 | 5.4683 | 5.4681 |
| (−0.009, 0.12, −0.329) | 3.4428 | 3.4428 | 5.5069 | 5.5072 |
| (−0.007, 0.139, −0.359) | 3.4429 | 3.4429 | 5.5191 | 5.5179 |
| (0.024, 0.09, −0.35) | 3.4289 | 3.4289 | 5.5332 | 5.5320 |
| (0.044, 0.153, −0.401) | 3.4344 | 3.4347 | 5.5448 | 5.5423 |
| (−0.009, 0.12, −0.162) | 3.4451 | 3.4451 | 5.4365 | 5.4366 |
| (−0.007, 0.139, −0.193) | 3.4461 | 3.4461 | 5.4326 | 5.4324 |
| (0.024, 0.09, −0.183) | 3.4464 | 3.4463 | 5.4553 | 5.4549 |
| (0.044, 0.153, −0.235) | 3.4463 | 3.4462 | 5.4329 | 5.4327 |
| (−0.009, 0.245, −0.495) | 3.4440 | 3.4440 | 5.5929 | 5.5944 |
| (−0.007, 0.264, 0.474) | 3.4431 | 3.4432 | 5.6133 | 5.5991 |
| (0.024, 0.215, 0.484) | 3.4352 | 3.4352 | 5.6216 | 5.6143 |
| (0.044, 0.278, 0.432) | 3.4358 | 3.4359 | 5.5914 | 5.5859 |
| (−0.009, 0.245, −0.329) | 3.4466 | 3.4466 | 5.4502 | 5.4506 |
| (−0.007, 0.264, −0.359) | 3.4474 | 3.4475 | 5.4676 | 5.4658 |
| (0.024, 0.215, −0.35) | 3.4519 | 3.4520 | 5.4756 | 5.4745 |
| (0.044, 0.278, −0.401) | 3.4481 | 3.4480 | 5.4935 | 5.4915 |
| (−0.009, 0.37, 0.005) | 3.3689 | 3.3686 | 5.2785 | 5.2783 |
| (−0.007, 0.389, −0.026) | 3.3712 | 3.3700 | 5.2677 | 5.2677 |
| (0.024, 0.34, −0.016) | 3.3461 | 3.3560 | 5.2855 | 5.2853 |
| (0.044, 0.403, −0.068) | 3.3574 | 3.3590 | 5.2642 | 5.2642 |
| (−0.009, 0.495, 0.005) | 3.3968 | 3.3968 | 5.2564 | 5.2563 |
| (−0.007, −0.486, −0.026) | 3.3974 | 3.3974 | 5.2575 | 5.2574 |
| (0.024, 0.465, −0.016) | 3.3907 | 3.3915 | 5.2581 | 5.2580 |
| (0.044, −0.472, −0.068) | 3.3886 | 3.3886 | 5.2688 | 5.2690 |
| (−0.009, 0.495, 0.171) | 3.3989 | 3.3990 | 5.2828 | 5.2829 |
| (−0.007, −0.486, 0.14) | 3.3938 | 3.3939 | 5.2692 | 5.2694 |
| (0.024, 0.465, 0.15) | 3.4040 | 3.4037 | 5.2859 | 5.2859 |
| (0.044, −0.472, 0.099) | 3.3863 | 3.3863 | 5.2677 | 5.2676 |
| (0.366, −0.005, −0.329) | 3.3043 | 3.3042 | 5.2918 | 5.2918 |
| (0.369, 0.014, −0.359) | 3.3063 | 3.3063 | 5.2899 | 5.2898 |
| (0.399, −0.035, −0.35) | 3.3276 | 3.3278 | 5.2718 | 5.2719 |
| (0.419, 0.028, −0.401) | 3.3350 | 3.3351 | 5.2608 | 5.2607 |
| (0.491, −0.005, −0.495) | 3.3635 | 3.3635 | 5.2422 | 5.2422 |
| (0.494, 0.014, 0.474) | 3.3641 | 3.3641 | 5.2435 | 5.2435 |
| (−0.476, −0.035, 0.484) | 3.3596 | 3.3596 | 5.2468 | 5.2469 |
| (−0.456, 0.028, 0.432) | 3.3563 | 3.3563 | 5.2478 | 5.2480 |

Over all the bands, weighted by how near each level is to its edge, the root mean square miss is 1.2 meV, or 5% of kT at 300 K. The series overshoots the calculated edges by 1 meV at most.

### Valleys and band edges

A valley is a minimum of a band's distance from the gap. Minima with a barrier of under 15 meV between them count as one valley, which is placed at a point of symmetry if it holds one, and its depth is that of its lowest point. These lie within 0.3 eV of their edge. Copies are those that symmetry makes, less any that are joined in that way, and more copies or bands hold more carriers at the same energy. Each band here holds one electron to a cell, since the two spins are counted apart.

| Carriers | k | Depth (eV) | Copies | Bands |
| --- | --- | --- | --- | --- |
| holes | (0, 0, 0) | 0.000 | 1 | 1 |
| holes | (0.5, 0, 0) | 0.060 | 1 | 1 |
| holes | (0, 0.5, 0.5) | 0.118 | 1 | 1 |
| electrons | (0.5, 0, 0.5) | 0.000 | 1 | 1 |
| electrons | (0, 0.5, 0) | 0.014 | 1 | 1 |
| electrons | (0.472, 0.317, −0.433) | 0.034 | 2 | 1 |
| electrons | (−0.472, −0.15, 0.417) | 0.103 | 2 | 1 |
| electrons | (0.5, 0.5, 0.5) | 0.221 | 1 | 1 |
| electrons | (0.5, 0, 0.5) | 0.262 | 1 | 1 |
| electrons | (0.5, 0.367, 0.317) | 0.280 | 2 | 1 |

The highest valence band is 0.30 eV wide among the calculated points, and the lowest conduction band 0.41 eV.

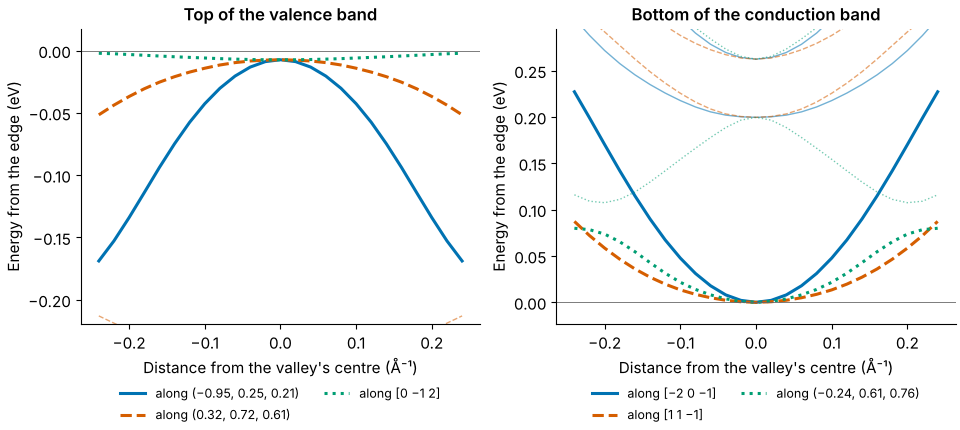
The interpolated bands of Mn2NiHgO6 (S5) near each edge, in r²SCAN+U, along the three principal axes of that side's conductivity. Thick lines are the band at the edge, and thin ones any of the next three that come into view. The two panels have their own scales.

The band at the holes' edge, in eV from that edge, through k = (0, 0, 0):

| Distance (Å⁻¹) | Along (−0.95, 0.25, 0.21) | Along (0.32, 0.72, 0.61) | Along [0 −1 2] |
| --- | --- | --- | --- |
| −0.24 | −0.1689 | −0.0516 | −0.0022 |
| −0.22 | −0.1528 | −0.0438 | −0.0026 |
| −0.20 | −0.1341 | −0.0369 | −0.0032 |
| −0.18 | −0.1141 | −0.0307 | −0.0038 |
| −0.16 | −0.0939 | −0.0254 | −0.0044 |
| −0.14 | −0.0749 | −0.0210 | −0.0050 |
| −0.12 | −0.0576 | −0.0173 | −0.0055 |
| −0.10 | −0.0427 | −0.0142 | −0.0060 |
| −0.08 | −0.0303 | −0.0116 | −0.0065 |
| −0.06 | −0.0205 | −0.0097 | −0.0069 |
| −0.04 | −0.0133 | −0.0084 | −0.0072 |
| −0.02 | −0.0089 | −0.0077 | −0.0074 |
| 0.00 | −0.0074 | −0.0074 | −0.0074 |
| 0.02 | −0.0089 | −0.0077 | −0.0074 |
| 0.04 | −0.0133 | −0.0084 | −0.0072 |
| 0.06 | −0.0205 | −0.0097 | −0.0069 |
| 0.08 | −0.0303 | −0.0116 | −0.0065 |
| 0.10 | −0.0427 | −0.0142 | −0.0060 |
| 0.12 | −0.0576 | −0.0173 | −0.0055 |
| 0.14 | −0.0749 | −0.0210 | −0.0050 |
| 0.16 | −0.0939 | −0.0254 | −0.0044 |
| 0.18 | −0.1141 | −0.0307 | −0.0038 |
| 0.20 | −0.1341 | −0.0369 | −0.0032 |
| 0.22 | −0.1528 | −0.0438 | −0.0026 |
| 0.24 | −0.1689 | −0.0516 | −0.0022 |

Its rise is its mean move away from the gap at ±0.04 Å⁻¹, and a parabola has m/mₑ = 3.81 eV Å² × k² over that rise. These masses are the fitted series' at this one point, and the next section's average over all the warm carriers. A rise that is smaller than the fit's miss of 1.2 meV gives only a rough one.

| Along | Rise (meV) | Mass (mₑ) |
| --- | --- | --- |
| (−0.95, 0.25, 0.21) | 5.90 | 1.0 |
| (0.32, 0.72, 0.61) | 1.00 | 6.1 |
| [0 −1 2] | −0.20 | flat |

The band at the electrons' edge, in eV from that edge, through k = (0.5, 0, 0.5):

| Distance (Å⁻¹) | Along [−2 0 −1] | Along [1 1 −1] | Along (−0.24, 0.61, 0.76) |
| --- | --- | --- | --- |
| −0.24 | 0.2271 | 0.0872 | 0.0798 |
| −0.22 | 0.1989 | 0.0719 | 0.0783 |
| −0.20 | 0.1701 | 0.0584 | 0.0735 |
| −0.18 | 0.1418 | 0.0464 | 0.0652 |
| −0.16 | 0.1148 | 0.0359 | 0.0545 |
| −0.14 | 0.0898 | 0.0270 | 0.0427 |
| −0.12 | 0.0672 | 0.0195 | 0.0313 |
| −0.10 | 0.0476 | 0.0133 | 0.0215 |
| −0.08 | 0.0310 | 0.0085 | 0.0138 |
| −0.06 | 0.0177 | 0.0048 | 0.0079 |
| −0.04 | 0.0079 | 0.0021 | 0.0036 |
| −0.02 | 0.0020 | 0.0005 | 0.0009 |
| 0.00 | −0.0001 | −0.0001 | −0.0001 |
| 0.02 | 0.0020 | 0.0005 | 0.0009 |
| 0.04 | 0.0079 | 0.0021 | 0.0036 |
| 0.06 | 0.0177 | 0.0048 | 0.0079 |
| 0.08 | 0.0310 | 0.0085 | 0.0138 |
| 0.10 | 0.0476 | 0.0133 | 0.0215 |
| 0.12 | 0.0672 | 0.0195 | 0.0313 |
| 0.14 | 0.0898 | 0.0270 | 0.0427 |
| 0.16 | 0.1148 | 0.0359 | 0.0545 |
| 0.18 | 0.1418 | 0.0464 | 0.0652 |
| 0.20 | 0.1701 | 0.0584 | 0.0735 |
| 0.22 | 0.1989 | 0.0719 | 0.0783 |
| 0.24 | 0.2271 | 0.0872 | 0.0798 |

Its rises and masses are found in the same way.

| Along | Rise (meV) | Mass (mₑ) |
| --- | --- | --- |
| [−2 0 −1] | 8.00 | 0.76 |
| [1 1 −1] | 2.20 | 2.8 |
| (−0.24, 0.61, 0.76) | 3.70 | 1.6 |

### Effective masses

The mass that counts for conduction averages over every valley and band that the carriers occupy. With one time τ between collisions, σ = ne²τ/m, so the calculated σ/τ and n give the tensor 1/m without any knowledge of τ.

For holes at 300 K, BoltzTraP2 returned these densities and conductivities, with σ/τ in 10¹⁶ S/(m s):

| Fermi level into the band (eV) | Holes per cm³ | xx | xy | xz | yy | yz | zz |
| --- | --- | --- | --- | --- | --- | --- | --- |
| −0.250 | 1.38×10¹⁶ | 0.0288 | −0.0054 | −0.0045 | 0.0069 | 0.0044 | 0.0055 |
| −0.230 | 3.00×10¹⁶ | 0.0624 | −0.0117 | −0.0098 | 0.0150 | 0.0095 | 0.0119 |
| −0.210 | 6.50×10¹⁶ | 0.1353 | −0.0254 | −0.0213 | 0.0325 | 0.0205 | 0.0258 |
| −0.190 | 1.41×10¹⁷ | 0.2931 | −0.0550 | −0.0462 | 0.0705 | 0.0445 | 0.0558 |
| −0.170 | 3.05×10¹⁷ | 0.6352 | −0.1191 | −0.1001 | 0.1528 | 0.0963 | 0.1210 |
| −0.150 | 6.61×10¹⁷ | 1.3760 | −0.2581 | −0.2169 | 0.3310 | 0.2086 | 0.2620 |
| −0.130 | 1.43×10¹⁸ | 2.9783 | −0.5585 | −0.4693 | 0.7164 | 0.4515 | 0.5670 |
| −0.110 | 3.10×10¹⁸ | 6.4352 | −1.2062 | −1.0137 | 1.5480 | 0.9751 | 1.2250 |
| −0.090 | 6.67×10¹⁸ | 13.8543 | −2.5943 | −2.1808 | 3.3333 | 2.0976 | 2.6362 |
| −0.070 | 1.43×10¹⁹ | 29.5976 | −5.5314 | −4.6522 | 7.1242 | 4.4730 | 5.6269 |
| −0.050 | 3.02×10¹⁹ | 62.2420 | −11.5838 | −9.7530 | 14.9953 | 9.3707 | 11.8115 |
| −0.030 | 6.20×10¹⁹ | 126.9690 | −23.4313 | −19.7702 | 30.6465 | 18.9663 | 24.0048 |

Between those rows, the 1.0×10¹⁷ holes per cm³ of a net doping of 10¹⁷ have this σ/τ, in the same unit:

```
    0.2080    -0.0390    -0.0328
   -0.0390     0.0500     0.0315
   -0.0328     0.0315     0.0396
```

Dividing by ne²/mₑ = 0.2818, also in that unit, gives 1/m in 1/mₑ:

```
    0.738    -0.138    -0.116
   -0.138     0.178     0.112
   -0.116     0.112     0.141
```

Its principal masses are 1.2 along (0.95, −0.25, −0.21), 4.7 along (0.32, 0.72, 0.61) and 22 along [0 −1 2]. The conductivity mass of grains side by side is their harmonic mean, 2.84 mₑ. The Fermi level lies 0.199 eV from the edge, inside the gap, where one parabolic band of free electrons would hold 1.14×10¹⁶ per cm³. The density-of-states mass is therefore (1.00×10¹⁷/1.14×10¹⁶)^(2/3) = 4.24 mₑ.

With four different tenths of the k-points left out of the fit, though never the two at the edges, the conductivity mass is 2.846, 2.829, 2.821 and 2.833. Its largest change, 0.018 mₑ, is taken as the error from the sampling.

For electrons at 300 K, BoltzTraP2 returned these densities and conductivities, with σ/τ in 10¹⁶ S/(m s):

| Fermi level into the band (eV) | Electrons per cm³ | xx | xy | xz | yy | yz | zz |
| --- | --- | --- | --- | --- | --- | --- | --- |
| −0.229 | 1.12×10¹⁶ | 0.0211 | −0.0012 | 0.0046 | 0.0141 | −0.0040 | 0.0142 |
| −0.209 | 2.43×10¹⁶ | 0.0458 | −0.0026 | 0.0099 | 0.0305 | −0.0086 | 0.0308 |
| −0.189 | 5.26×10¹⁶ | 0.0992 | −0.0056 | 0.0216 | 0.0662 | −0.0186 | 0.0667 |
| −0.169 | 1.14×10¹⁷ | 0.2149 | −0.0121 | 0.0467 | 0.1434 | −0.0403 | 0.1445 |
| −0.149 | 2.47×10¹⁷ | 0.4656 | −0.0262 | 0.1012 | 0.3107 | −0.0873 | 0.3130 |
| −0.129 | 5.35×10¹⁷ | 1.0082 | −0.0568 | 0.2191 | 0.6728 | −0.1892 | 0.6778 |
| −0.109 | 1.16×10¹⁸ | 2.1804 | −0.1228 | 0.4735 | 1.4550 | −0.4097 | 1.4664 |
| −0.089 | 2.50×10¹⁸ | 4.7036 | −0.2647 | 1.0198 | 3.1381 | −0.8859 | 3.1653 |
| −0.069 | 5.37×10¹⁸ | 10.0911 | −0.5667 | 2.1801 | 6.7292 | −1.9100 | 6.8000 |
| −0.049 | 1.14×10¹⁹ | 21.4077 | −1.1969 | 4.5912 | 14.2607 | −4.0930 | 14.4659 |
| −0.029 | 2.39×10¹⁹ | 44.4300 | −2.4637 | 9.3936 | 29.5310 | −8.6606 | 30.1890 |
| −0.009 | 4.84×10¹⁹ | 88.6878 | −4.8528 | 18.2778 | 58.6737 | −17.8769 | 60.8738 |
| +0.011 | 9.30×10¹⁹ | 166.6910 | −8.9653 | 33.0107 | 109.2960 | −35.3391 | 116.3210 |

Between those rows, the 1.0×10¹⁷ electrons per cm³ of a net doping of 10¹⁷ have this σ/τ, in the same unit:

```
    0.1884    -0.0106     0.0410
   -0.0106     0.1257    -0.0353
    0.0410    -0.0353     0.1266
```

Dividing by ne²/mₑ = 0.2818, also in that unit, gives 1/m in 1/mₑ:

```
    0.668    -0.038     0.145
   -0.038     0.446    -0.125
    0.145    -0.125     0.449
```

Its principal masses are 1.3 along [2 0 1], 2.0 along [1 1 −1] and 3.3 along (−0.24, 0.60, 0.76). The conductivity mass of grains side by side is their harmonic mean, 1.92 mₑ. The Fermi level lies 0.173 eV from the edge, inside the gap, where one parabolic band of free electrons would hold 3.13×10¹⁶ per cm³. The density-of-states mass is therefore (1.00×10¹⁷/3.13×10¹⁶)^(2/3) = 2.17 mₑ.

With four different tenths of the k-points left out of the fit, though never the two at the edges, the conductivity mass is 1.913, 1.919, 1.916 and 1.915. Its largest change, 0.0049 mₑ, is taken as the error from the sampling. BoltzTraP2's four fits and sums, for both carriers, took 31 s on 4 CPUs (AMD EPYC).

Hotter carriers reach further from the edge, where a band is no longer a parabola and other valleys begin:

| Carriers | T (K) | Lightest | Middle | Heaviest | Conductivity mass | Density-of-states mass |
| --- | --- | --- | --- | --- | --- | --- |
| holes | 300 | 1.25 | 4.75 | 21.9 | 2.84 | 4.24 |
| holes | 600 | 1.75 | 6.65 | 23.4 | 3.92 | 4.25 |
| holes | 900 | 2.22 | 8.80 | 28.9 | 5.01 | 4.12 |
| electrons | 300 | 1.30 | 2.03 | 3.29 | 1.92 | 2.17 |
| electrons | 600 | 1.80 | 2.50 | 4.82 | 2.58 | 2.69 |
| electrons | 900 | 2.43 | 3.15 | 6.63 | 3.41 | 2.97 |

### Polarons

A carrier in a polar crystal polarises the ions round it, and drags that cloud along. The coupling comes from the gap between the electronic permittivity ε∞ and the static one ε₀, which were calculated with the infrared response:

```
    5.791     0.170     0.019
    0.170     4.276    -0.677
    0.019    -0.677     5.609
```

```
   12.005     0.094    -0.428
    0.094     6.685    -2.265
   -0.428    -2.265    11.536
```

For long waves along x, y and z the longitudinal modes are the zeros of ε(ω), and each contributes a part of 1/ε∞ − 1/ε₀, here divided by three for the mean over the directions. The strongest are:

| Wave along | Energy (meV) | Frequency (THz) | Part of 1/ε∞ − 1/ε₀ |
| --- | --- | --- | --- |
| z | 84.9 | 20.53 | 0.0207 |
| x | 85.5 | 20.68 | 0.0193 |
| y | 87.8 | 21.24 | 0.0130 |
| x | 81.6 | 19.72 | 0.0051 |
| z | 78.4 | 18.96 | 0.0047 |
| y | 70.8 | 17.11 | 0.0025 |
| y | 9.6 | 2.32 | 0.0025 |
| x | 79.3 | 19.17 | 0.0024 |
| y | 65.5 | 15.83 | 0.0024 |
| z | 82.4 | 19.93 | 0.0012 |
| y | 25.6 | 6.20 | 0.0011 |
| y | 21.5 | 5.20 | 0.0011 |
| z | 9.0 | 2.18 | 0.0009 |
| x | 64.9 | 15.69 | 0.0009 |
| y | 81.0 | 19.60 | 0.0007 |
| z | 57.8 | 13.98 | 0.0007 |
| y | 7.2 | 1.73 | 0.0007 |
| x | 9.5 | 2.30 | 0.0006 |
| y | 72.6 | 17.55 | 0.0006 |
| y | 56.7 | 13.70 | 0.0006 |
| y | 6.7 | 1.62 | 0.0006 |
| x | 39.5 | 9.54 | 0.0004 |
| z | 21.4 | 5.18 | 0.0004 |
| y | 14.5 | 3.50 | 0.0004 |

All of them add up to 0.0884. They are replaced by the one phonon that a slow carrier would absorb as often, which is 54.4 meV at 300 K.

For holes, with their conductivity mass at 300 K, Fröhlich's coupling is α = (1/ε∞ − 1/ε₀) √(m Ry/ħω) = 0.0884 × √(2.84 × 13.606/0.0544) = 2.36. Feynman's model ties the carrier by a spring to a second particle that stands for the cloud, and chooses its two frequencies v and w, in units of ω, to make the energy least. At 0 K they are 3.30 and 2.67, which binds the polaron by 132 meV. At 300 K the free energy is least for 4.48 and 3.20. The length √(ħ/mω) is 7.0 Å, so the radius is 7.0 × √(3v/(2(v² − w²))) = 5.8 Å. That is only a few atoms, so the continuum is marginal. The mass rises by a factor of about (v/w)² = 1.96, and Hellwarth and Biaggio's formula gives a mobility of 3.7 cm²/(V s).

For electrons, with their conductivity mass at 300 K, Fröhlich's coupling is α = (1/ε∞ − 1/ε₀) √(m Ry/ħω) = 0.0884 × √(1.92 × 13.606/0.0544) = 1.94. Feynman's model ties the carrier by a spring to a second particle that stands for the cloud, and chooses its two frequencies v and w, in units of ω, to make the energy least. At 0 K they are 3.24 and 2.74, which binds the polaron by 108 meV. At 300 K the free energy is least for 4.31 and 3.29. The length √(ħ/mω) is 8.5 Å, so the radius is 8.5 × √(3v/(2(v² − w²))) = 7.8 Å. That is only a few atoms, so the continuum is marginal. The mass rises by a factor of about (v/w)² = 1.71, and Hellwarth and Biaggio's formula gives a mobility of 7.5 cm²/(V s).

| Carriers | T (K) | Phonon (meV) | α | v | w | Radius (Å) | Mobility (cm²/(V s)) |
| --- | --- | --- | --- | --- | --- | --- | --- |
| holes | 300 | 54.4 | 2.36 | 4.48 | 3.20 | 5.8 | 3.7 |
| holes | 600 | 59.2 | 2.26 | 6.99 | 5.38 | 4.9 | none |
| holes | 900 | 59.8 | 2.25 | 9.80 | 7.89 | 4.4 | none |
| electrons | 300 | 54.4 | 1.94 | 4.31 | 3.29 | 7.8 | 7.5 |
| electrons | 600 | 59.2 | 1.86 | 6.79 | 5.50 | 6.6 | 3.7 |
| electrons | 900 | 59.8 | 1.85 | 9.57 | 8.03 | 5.9 | 2.7 |

The model takes one round, parabolic band, with its mass at 300 K in every row, and one phonon, and leaves out the short-range pull of the lattice, which can trap a carrier even where the radius is large.

### The undoped crystal, and its dopants

A band holds carriers as N = 2(m kT/2πħ²)^(3/2) levels at its edge would, with m the density-of-states mass above. Heat then excites nᵢ = √(N_c N_v) exp(−E_g/2kT) of each kind. The gap is 1.789 eV, as these bands have it, and is kept at its value for atoms at rest.

| T (K) | N_c (per cm³) | N_v (per cm³) | E_g/2kT | nᵢ (per cm³) | Fermi level above the valence top (eV) |
| --- | --- | --- | --- | --- | --- |
| 300 | 8.01×10¹⁹ | 2.19×10²⁰ | 34.61 | 1.24×10⁵ | 0.908 |
| 600 | 3.13×10²⁰ | 6.22×10²⁰ | 17.30 | 1.35×10¹³ | 0.912 |
| 900 | 6.66×10²⁰ | 1.09×10²¹ | 11.54 | 8.33×10¹⁵ | 0.914 |

A singly charged acceptor that kept the band's shape would hold one of its holes as a hydrogen atom does. With the mean static permittivity of 10.08, it is bound by 13.606 eV × 2.84/10.08² = 381 meV, at a radius of 0.529 Å × 10.08/2.84 = 1.9 Å. That is under 5 Å, too small for this picture, so the real level depends on the dopant and is likely to be deep.

A singly charged donor that kept the band's shape would hold one of its electrons as a hydrogen atom does. With the mean static permittivity of 10.08, it is bound by 13.606 eV × 1.92/10.08² = 257 meV, at a radius of 0.529 Å × 10.08/1.92 = 2.8 Å. That is under 5 Å, too small for this picture, so the real level depends on the dopant and is likely to be deep.

Doping fills the band, which moves the absorption edge up once the Fermi level is inside it, and the free carriers reflect light below their plasma energy ħ√((σ/τ)/(ε_vac ε∞)), where ε_vac is the vacuum's permittivity. Carriers with a mass over 3 are left out. With a mean ε∞ of 5.23, at 300 K:

| Carriers | Per cm³ | Fermi level into the band (eV) | Mean σ/τ (10¹⁶ S/(m s)) | Plasma energy (eV) |
| --- | --- | --- | --- | --- |
| holes | 10¹⁸ | −0.139 | 0.992 | 0.00964 |
| holes | 10¹⁹ | −0.079 | 9.90 | 0.0304 |
| holes | 10²⁰ | −0.016 | 96.6 | 0.0951 |
| holes | 10²¹ | +0.077 | 739 | 0.263 |
| electrons | 10¹⁸ | −0.113 | 1.47 | 0.0117 |
| electrons | 10¹⁹ | −0.053 | 14.6 | 0.0370 |
| electrons | 10²⁰ | +0.013 | 140 | 0.115 |
| electrons | 10²¹ | +0.121 | 1060 | 0.315 |

### The Hall effect

With one kind of carrier alone, a Hall measurement gives n/r in place of the carriers' density n. With one time between collisions, the factor r is 1 for a single parabolic band, and departs from it where bands are warped or where light and heavy carriers conduct together. The sums were taken on a mesh of 99×99×75. For each carrier, S is the sum of v²(−∂f/∂E) along an axis, in 1/mₑ, and A is that of the slopes times the band's curvature in the plane of two axes, in 1/mₑ². For a field along axis 3, r₃ = A₁₂/(S₁S₂), and likewise for the others. None is given where the carriers would have to move along an axis with a mass over 3, since they would hop. A time that changes with energy would raise r.

For electrons, axes 1, 2 and 3 lie along [−2 0 −1], [1 1 −1] and (−0.24, 0.60, 0.76).

| T (K) | Per cm³ | S₁ | S₂ | S₃ | A₂₃ | A₁₃ | A₁₂ | r₃ |
| --- | --- | --- | --- | --- | --- | --- | --- | --- |
| 300 | 10¹⁷ | 0.7678 | 0.4925 | 0.3035 | 0.1222 | 0.2525 | 0.3446 | 0.91 |
| 300 | 10¹⁹ | 0.7628 | 0.4919 | 0.3013 | 0.1213 | 0.2484 | 0.3420 | 0.91 |
| 300 | 10²⁰ | 0.7252 | 0.4835 | 0.2842 | 0.1137 | 0.2179 | 0.3197 | 0.91 |
| 600 | 10¹⁷ | 0.5519 | 0.3932 | 0.2174 | 0.07413 | 0.1271 | 0.2040 | 0.94 |
| 600 | 10¹⁹ | 0.5502 | 0.3924 | 0.2168 | 0.07374 | 0.1261 | 0.2028 | 0.94 |
| 600 | 10²⁰ | 0.5350 | 0.3851 | 0.2108 | 0.07034 | 0.1175 | 0.1929 | 0.94 |
| 900 | 10¹⁷ | 0.4099 | 0.3035 | 0.1663 | 0.04681 | 0.07255 | 0.1240 | 1.00 |
| 900 | 10¹⁹ | 0.4089 | 0.3029 | 0.1659 | 0.04662 | 0.07214 | 0.1234 | 1.00 |
| 900 | 10²⁰ | 0.4004 | 0.2978 | 0.1628 | 0.04491 | 0.06853 | 0.1184 | 0.99 |

### Limits

A mass's error bar is its largest change when a tenth of the k-points is left out of the fit. That covers the sampling alone, and not the functional or the model. Along (0.32, 0.72, 0.61) and [0 −1 2] the holes' mass is over 3, so their motion that way would be by hopping, and band transport's values along it aren't to be believed. Along (−0.24, 0.60, 0.76) the electrons' mass is over 3, so their motion that way would be by hopping, and band transport's values along it aren't to be believed. Any open shell's filling is the one in which the run settled, and wasn't compared with others. No Boltzmann mobility is given. Moments that heat has disordered would scatter the carriers and change their bands, which this calculation leaves out. Whether the crystal can be doped is a question for its defects.

## Thermoelectric transport in Mn2NiHgO6 (S5)

The bands are VASP's, in r²SCAN, with a Hubbard U where the polymorph has one.

The values are those of state S5, which stands for the polymorph. The bands, and any rates of scattering, are those of the calculation of the carriers.

### From the bands alone

The Seebeck coefficient S is the mean entropy that a carrier takes with it, over its charge. It depends on how the time between collisions changes with energy, and not on its size, so with few carriers, all of one kind, the bands nearly settle it. Rigid bands are filled to each doping. Two simple models show how much it hangs on the scattering: one time for all carriers, and a rate in proportion to the density of states, as sound waves give. σ/τ is the conductivity for each second of that one time. A mean S is tr(σS)/tr σ, in which each direction counts by its conductivity, so off-diagonal terms can put it outside the three entries shown. The second model's rate can turn the sign of S, which is that model's doing and no prediction. Where heat excites about as many carriers as the doping gives, electrons and holes cancel in S, which then hangs on the gap and on the ratio of their times.

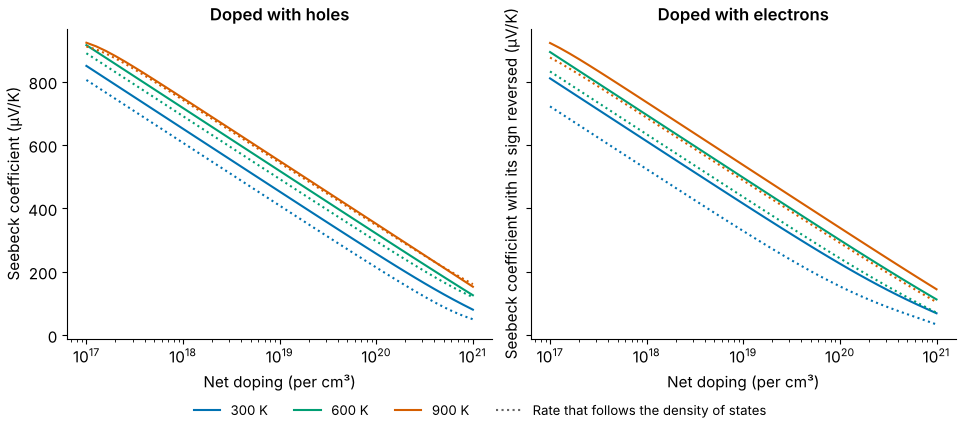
The Seebeck coefficient of Mn2NiHgO6 (S5) from its bands alone, for grains side by side. Solid lines give every carrier the same time between collisions, and dotted ones a rate of scattering in proportion to the density of states.

With holes, BoltzTraP2's sums give the following, with S in μV/K:

| T (K) | Net doping per cm³ | Fermi level into the band (eV) | S xx | S yy | S zz | Mean S | Mean S in the second model | σ/τ (S/(m s)) |
| --- | --- | --- | --- | --- | --- | --- | --- | --- |
| 300 | 10¹⁷ | −0.199 | +854 | +889 | +849 | +850 | +806 | 9.92×10¹⁴ |
| 300 | 3×10¹⁷ | −0.170 | +759 | +794 | +754 | +755 | +711 | 2.98×10¹⁵ |
| 300 | 10¹⁸ | −0.139 | +655 | +690 | +650 | +652 | +607 | 9.92×10¹⁵ |
| 300 | 3×10¹⁸ | −0.111 | +561 | +596 | +556 | +557 | +513 | 2.97×10¹⁶ |
| 300 | 10¹⁹ | −0.079 | +457 | +492 | +452 | +453 | +409 | 9.90×10¹⁶ |
| 300 | 3×10¹⁹ | −0.050 | +363 | +398 | +358 | +359 | +315 | 2.95×10¹⁷ |
| 300 | 10²⁰ | −0.016 | +261 | +296 | +255 | +257 | +214 | 9.66×10¹⁷ |
| 300 | 3×10²⁰ | +0.021 | +171 | +207 | +162 | +168 | +126 | 2.74×10¹⁸ |
| 300 | 10²¹ | +0.077 | +84 | +110 | +64 | +81 | +50 | 7.39×10¹⁸ |
| 600 | 10¹⁷ | −0.452 | +922 | +936 | +899 | +915 | +890 | 7.19×10¹⁴ |
| 600 | 3×10¹⁷ | −0.395 | +827 | +841 | +804 | +821 | +795 | 2.16×10¹⁵ |
| 600 | 10¹⁸ | −0.333 | +723 | +737 | +701 | +717 | +691 | 7.18×10¹⁵ |
| 600 | 3×10¹⁸ | −0.276 | +629 | +643 | +606 | +622 | +597 | 2.15×10¹⁶ |
| 600 | 10¹⁹ | −0.213 | +525 | +539 | +502 | +519 | +493 | 7.17×10¹⁶ |
| 600 | 3×10¹⁹ | −0.156 | +431 | +444 | +408 | +424 | +399 | 2.14×10¹⁷ |
| 600 | 10²⁰ | −0.092 | +327 | +340 | +304 | +321 | +297 | 7.03×10¹⁷ |
| 600 | 3×10²⁰ | −0.029 | +234 | +244 | +208 | +227 | +206 | 2.02×10¹⁸ |
| 600 | 10²¹ | +0.053 | +135 | +133 | +102 | +126 | +120 | 5.81×10¹⁸ |
| 900 | 10¹⁷ | −0.721 | +939 | +889 | +814 | +923 | +911 | 5.73×10¹⁴ |
| 900 | 3×10¹⁷ | −0.636 | +859 | +847 | +820 | +849 | +843 | 1.69×10¹⁵ |
| 900 | 10¹⁸ | −0.543 | +757 | +750 | +729 | +748 | +742 | 5.63×10¹⁵ |
| 900 | 3×10¹⁸ | −0.457 | +663 | +656 | +636 | +654 | +648 | 1.69×10¹⁶ |
| 900 | 10¹⁹ | −0.364 | +559 | +552 | +532 | +550 | +544 | 5.62×10¹⁶ |
| 900 | 3×10¹⁹ | −0.278 | +464 | +457 | +437 | +455 | +450 | 1.68×10¹⁷ |
| 900 | 10²⁰ | −0.183 | +361 | +353 | +333 | +351 | +347 | 5.54×10¹⁷ |
| 900 | 3×10²⁰ | −0.092 | +266 | +256 | +238 | +257 | +255 | 1.61×10¹⁸ |
| 900 | 10²¹ | +0.020 | +164 | +145 | +133 | +153 | +161 | 4.78×10¹⁸ |

With four different tenths of the k-points left out of the fit, the mean S at 300 K and 10¹⁹ holes per cm³ is +452.9, +453.0, +452.4 and +453.0.

With electrons, BoltzTraP2's sums give the following, with S in μV/K:

| T (K) | Net doping per cm³ | Fermi level into the band (eV) | S xx | S yy | S zz | Mean S | Mean S in the second model | σ/τ (S/(m s)) |
| --- | --- | --- | --- | --- | --- | --- | --- | --- |
| 300 | 10¹⁷ | −0.173 | −810 | −795 | −826 | −811 | −722 | 1.47×10¹⁵ |
| 300 | 3×10¹⁷ | −0.144 | −715 | −700 | −732 | −716 | −628 | 4.41×10¹⁵ |
| 300 | 10¹⁸ | −0.113 | −611 | −597 | −628 | −612 | −524 | 1.47×10¹⁶ |
| 300 | 3×10¹⁸ | −0.085 | −517 | −502 | −534 | −518 | −430 | 4.40×10¹⁶ |
| 300 | 10¹⁹ | −0.053 | −414 | −399 | −430 | −415 | −329 | 1.46×10¹⁷ |
| 300 | 3×10¹⁹ | −0.023 | −322 | −307 | −338 | −323 | −241 | 4.34×10¹⁷ |
| 300 | 10²⁰ | +0.013 | −224 | −211 | −239 | −226 | −154 | 1.40×10¹⁸ |
| 300 | 3×10²⁰ | +0.054 | −142 | −133 | −156 | −145 | −91 | 3.90×10¹⁸ |
| 300 | 10²¹ | +0.121 | −64 | −70 | −74 | −69 | −34 | 1.06×10¹⁹ |
| 600 | 10¹⁷ | −0.416 | −894 | −881 | −903 | −894 | −832 | 1.09×10¹⁵ |
| 600 | 3×10¹⁷ | −0.359 | −799 | −786 | −809 | −799 | −738 | 3.28×10¹⁵ |
| 600 | 10¹⁸ | −0.297 | −695 | −682 | −705 | −695 | −634 | 1.09×10¹⁶ |
| 600 | 3×10¹⁸ | −0.240 | −601 | −588 | −610 | −601 | −540 | 3.27×10¹⁶ |
| 600 | 10¹⁹ | −0.178 | −497 | −484 | −507 | −497 | −436 | 1.09×10¹⁷ |
| 600 | 3×10¹⁹ | −0.120 | −403 | −390 | −412 | −403 | −343 | 3.25×10¹⁷ |
| 600 | 10²⁰ | −0.055 | −301 | −288 | −309 | −300 | −243 | 1.06×10¹⁸ |
| 600 | 3×10²⁰ | +0.010 | −210 | −197 | −217 | −209 | −157 | 3.02×10¹⁸ |
| 600 | 10²¹ | +0.098 | −118 | −101 | −119 | −113 | −71 | 8.48×10¹⁸ |
| 900 | 10¹⁷ | −0.682 | −921 | −907 | −933 | −922 | −876 | 8.36×10¹⁴ |
| 900 | 3×10¹⁷ | −0.598 | −844 | −822 | −844 | −838 | −789 | 2.48×10¹⁵ |
| 900 | 10¹⁸ | −0.504 | −742 | −719 | −740 | −735 | −686 | 8.26×10¹⁵ |
| 900 | 3×10¹⁸ | −0.419 | −648 | −625 | −646 | −641 | −592 | 2.48×10¹⁶ |
| 900 | 10¹⁹ | −0.325 | −544 | −521 | −542 | −537 | −488 | 8.24×10¹⁶ |
| 900 | 3×10¹⁹ | −0.240 | −450 | −427 | −448 | −442 | −394 | 2.46×10¹⁷ |
| 900 | 10²⁰ | −0.144 | −347 | −323 | −344 | −339 | −291 | 8.09×10¹⁷ |
| 900 | 3×10²⁰ | −0.053 | −254 | −229 | −250 | −245 | −200 | 2.33×10¹⁸ |
| 900 | 10²¹ | +0.061 | −158 | −126 | −148 | −145 | −104 | 6.72×10¹⁸ |

With four different tenths of the k-points left out of the fit, the mean S at 300 K and 10¹⁹ electrons per cm³ is −414.7, −414.8, −414.4 and −414.5.

### Limits

The error bar on a Seebeck coefficient from the bands alone is its largest change when a tenth of the k-points is left out of the fit. That covers the sampling alone, and not the functional or the model. Along (0.32, 0.72, 0.61) and [0 −1 2] the holes' mass is over 3, so their motion that way would be by hopping, and band transport's values along it aren't to be believed. Along (−0.24, 0.60, 0.76) the electrons' mass is over 3, so their motion that way would be by hopping, and band transport's values along it aren't to be believed. U − J is 1.8 eV on Mn d, as fixed by matching HSE06's moment in polymorph S2; 3.2 eV on Ni d, as fixed by matching HSE06's moment in polymorph S2. The moments were started opposed, as in the lowest of the calculated orders that fit this cell, and the cell ended with 8.0 μB. That state is kept at every temperature. That parts the two spins' edges by 629 meV for holes and 506 meV for electrons. Once heat disorders the moments both spins would count alike, which can double a band's effective density of states and add up to (k/e) ln 2 to the size of its Seebeck coefficient. Any open shell's filling is the one in which the run settled, and wasn't compared with others. No power factor is given. Moments that heat has disordered would scatter the carriers and change their bands, which this calculation leaves out. The bands are taken as rigid, and as they are at 0 K. Whether the crystal can be doped so far, or survives these temperatures, isn't decided here.

## The gap against temperature of Mn2NiHgO6 in polymorph S5

Structure: S5 (P-1), 20 atoms
Spins: collinear, with opposed sublattices (Mn↑, Mn↑, Mn↑, Mn↑, Ni↓, Ni↓), held fully ordered at every temperature; U − J: Mn 1.8 eV, Ni 3.2 eV, from the calculation of the Hubbard U in polymorph S2

Atoms move even at 0 K, and that moves the band edges. The shift is found here by freezing the motion. In a supercell every phonon is given its root mean square amplitude at a temperature, with a random sign, and DFT gives the levels of that one arrangement. Each pattern of signs is calculated forward and reversed, which cancels every term that is odd in the displacements, and several patterns show how much is left of the cross terms between modes. The same signs serve at every temperature. Freezing the atoms is sound between levels that lie far more than a phonon's energy apart, and is rough for closer ones.

The levels are from VASP with r²SCAN+rVV10+U at a cutoff of 500 eV. The density is summed at the one wave vector (¼, ¼, ¼) of the supercell, which can split degenerate levels a little, and the wave vectors of the band edges are added with no weight. The weighted point alone sets the Fermi level, so the occupations that VASP prints at the others mean nothing, and the edges are found by counting bands. Only differences from the same supercell at rest are used. A single edge's shift is measured from the cell's mean electrostatic potential, and only the gap's is free of that reference.

### The magnetic state

The crystal's own cell was first run in r²SCAN+rVV10+U with its moment free, at 600 eV and on a 4×4×4 mesh. VASP's last line, and its levels at the edges, were:

```
   1 F= -.27982431E+03 E0= -.27982431E+03  d E =-.104092E-12  mag=     8.0001
 spin component 2
 k-point    30 :       0.0000    0.2500    0.5000
  band No.  band energies     occupation
     99       3.2355      1.00000
    100       3.4265      1.00000
    101       5.7239      0.00000
    102       5.8466      0.00000
 spin component 1
 k-point    29 :       0.5000    0.0000    0.5000
  band No.  band energies     occupation
    107       2.5862      1.00000
    108       2.7768      1.00000
    109       5.2045      0.00000
    110       5.4161      0.00000
```

The moments within the atoms' spheres, in μB, are +2.60 on Mn, +2.62 on Mn, +2.60 on Mn, +2.62 on Mn, −1.68 on Ni and −1.68 on Ni, and the gap is 1.778 eV. Every supercell is held at this cell's net moment, 8 μB for each cell in it, and takes these edges' wave vectors. The supercells' energies can't be compared with this one, as their cutoff and wave vectors differ.

### The supercells and their phonons

A displaced supercell samples only the phonons whose waves fit it, so it should be wide in every direction. Among the multiples of the cell of its size, the roundest was taken, and a smaller one to show how much the size matters.

| Supercell | Atoms | Rows, in the cell's vectors | Lengths (Å) | Volume (Å³) |
| --- | --- | --- | --- | --- |
| Main | 100 | 0 −1 1; 1 −1 −1; 2 1 0 | 11.40, 11.56, 11.89 | 1255 |
| Small | 40 | −1 −1 0; 0 1 1; −1 0 −1 | 7.62, 8.27, 8.67 | 502 |

The phonons come from PET-MAD, a potential learned from r²SCAN, which is the one meant here unless another is named, by displacements of 0.02 Å at DFT's lattice. Its atoms were first relaxed, and moved by at most 0.191 Å. The modes are then laid on DFT's own positions. The main supercell has 297 modes besides the translations, of which 4 lie under 0.25 THz or are imaginary and are given no amplitude. Their frequencies in THz are:

```
1.11i 1.11i 0.63i 0.63i 1.49 1.49 1.49 1.52 1.52 1.58 1.58 1.69 1.69 1.73 1.73 1.73
1.73 1.91 1.91 2.00 2.04 2.04 2.05 2.23 2.23 2.30 2.44 2.44 2.59 2.71 2.71 2.94
2.94 3.09 3.28 3.28 3.37 3.37 3.46 3.69 3.69 4.01 4.01 4.26 4.26 4.28 4.28 4.49
4.49 4.53 4.53 4.59 4.59 4.79 4.79 5.07 5.07 5.11 5.48 5.57 5.57 5.70 5.79 5.79
5.91 5.94 5.94 6.04 6.04 6.09 6.21 6.21 6.22 6.25 6.25 6.42 6.42 6.68 6.68 6.70
6.71 6.71 6.75 6.76 6.76 6.93 6.93 6.94 6.94 7.34 7.34 7.36 7.45 7.45 7.60 7.79
7.79 8.01 8.01 8.05 8.05 8.21 8.28 8.38 8.38 8.63 8.63 8.74 8.77 8.77 8.91 8.91
9.16 9.16 9.28 9.28 9.35 9.35 9.37 9.62 9.70 9.70 9.81 9.81 9.89 9.89 9.98 10.14
10.25 10.25 10.30 10.30 10.38 10.55 10.55 10.58 10.83 10.83 10.93 10.95 10.95 11.12 11.12 11.19
11.19 11.25 11.28 11.28 11.29 11.29 11.39 11.39 11.47 11.60 11.60 11.69 11.72 11.72 11.85 11.85
11.91 11.91 11.95 12.01 12.01 12.02 12.02 12.14 12.17 12.25 12.25 12.32 12.32 12.47 12.47 12.51
12.51 12.57 12.57 12.62 12.76 12.76 12.81 12.81 12.94 12.94 12.99 13.02 13.02 13.13 13.13 13.15
13.32 13.32 13.41 13.41 13.53 13.53 13.56 13.56 13.58 13.73 13.73 13.81 13.81 13.86 13.91 13.91
13.96 13.96 13.96 14.22 14.27 14.27 14.36 14.38 14.38 14.44 14.44 14.59 14.61 14.61 14.64 14.64
14.76 14.84 14.84 14.94 14.94 14.97 14.99 14.99 15.08 15.08 15.12 15.19 15.19 15.40 15.47 15.47
15.52 15.52 15.54 15.69 15.69 15.80 15.80 15.81 15.81 15.87 15.91 15.91 16.03 16.03 16.06 16.06
16.14 16.20 16.35 16.35 16.43 16.43 16.60 16.60 16.78 16.78 16.84 16.85 16.85 16.96 16.96 17.02
17.02 17.10 17.10 17.10 17.29 17.93 18.16 18.16 18.46 18.46 18.64 18.64 18.81 18.81 18.97 19.20
19.20 19.23 19.37 19.37 20.07 20.07 20.11 20.23 20.23
```

A mode of angular frequency ω has the mean square amplitude σ² = (ħ/2ω) coth(ħω/2kT), in coordinates weighted by the square root of the mass. Summed over the modes, that gives each element's root mean square displacement along one axis, in pm:

| T (K) | O | Mn | Ni | Hg |
| --- | --- | --- | --- | --- |
| 0 | 5.3 | 3.8 | 3.4 | 3.4 |
| 75 | 5.5 | 4.1 | 3.6 | 4.6 |
| 150 | 5.9 | 4.9 | 4.2 | 6.2 |
| 300 | 7.2 | 6.4 | 5.4 | 8.7 |
| 600 | 9.6 | 8.9 | 7.4 | 12.2 |

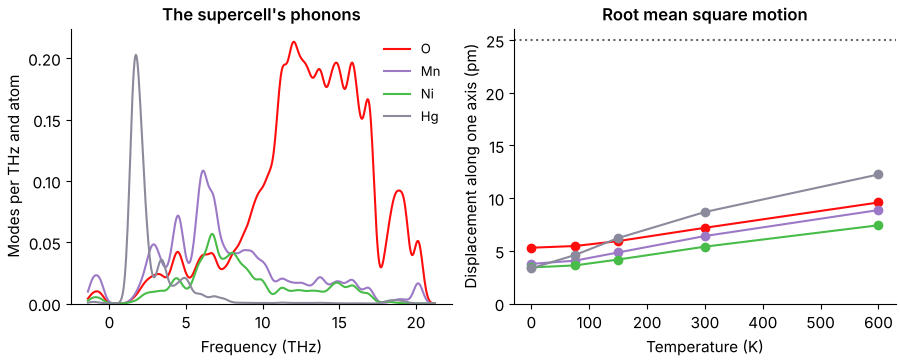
The phonons from which the supercell of 100 atoms is displaced, divided among the elements by their shares of each mode's kinetic energy (left), and each element's harmonic motion (right). Temperatures at which any element passes the dotted line aren't used.

Harmonic motion is taken as a guide only up to 25 pm, and the supercells are displaced as at 0, 300 and 600 K.

### The main supercell, of 100 atoms

At rest its 1040 electrons fill 540 and 500 bands in the two spins. VASP's settings, its cycles and its levels round the gap were:

```
ENCUT = 500
EDIFF = 2.9999999999999997e-05
NBANDS = 630
ISMEAR = 0
SIGMA = 0.02
ISPIN = 2
NUPDOWN = 40
LDAU = True
LDAUL = -1 2 2 -1
LDAUU = 0.0 1.8 3.2 0.0
METAGGA = R2SCAN
LUSE_VDW = True
BPARAM = 11.95
CPARAM = 0.0093
ISYM = -1
```

```
       N       E                     dE             d eps       ncg     rms          rms(c)
DAV:   1     0.353859394032E+05    0.35386E+05   -0.40818E+05  7125   0.321E+03
DAV:   2     0.984875550240E+04   -0.25537E+05   -0.23831E+05  6165   0.145E+03
DAV:   3     0.134644266945E+04   -0.85023E+04   -0.79487E+04  8355   0.912E+02
DAV:   4    -0.840926956481E+03   -0.21874E+04   -0.19079E+04  9975   0.619E+02
DAV:   5    -0.154733858038E+04   -0.70641E+03   -0.61605E+03  9930   0.424E+02
DAV:   6    -0.183770945730E+04   -0.29037E+03   -0.26660E+03 10080   0.260E+02    0.141E+02
DAV:   7    -0.134308674775E+04    0.49462E+03   -0.11310E+03  8520   0.296E+02    0.820E+01
DAV:   8    -0.137598821467E+04   -0.32901E+02   -0.77815E+02  9780   0.159E+02    0.587E+01
DAV:   9    -0.138283904535E+04   -0.68508E+01   -0.18340E+02  8760   0.126E+02    0.438E+01
DAV:  10    -0.139240441451E+04   -0.95654E+01   -0.11127E+02  9735   0.578E+01    0.213E+01
DAV:  11    -0.139775894154E+04   -0.53545E+01   -0.41175E+01 10050   0.405E+01    0.148E+01
DAV:  12    -0.139871865915E+04   -0.95972E+00   -0.11878E+01  9990   0.215E+01    0.800E+00
DAV:  13    -0.139810888998E+04    0.60977E+00   -0.48299E+00  9810   0.186E+01    0.288E+00
DAV:  14    -0.139842394803E+04   -0.31506E+00   -0.31199E+00 10080   0.933E+00    0.184E+00
DAV:  15    -0.139850751549E+04   -0.83567E-01   -0.86210E-01 10065   0.571E+00    0.157E+00
DAV:  16    -0.139851483083E+04   -0.73153E-02   -0.30768E-01  9915   0.314E+00    0.680E-01
DAV:  17    -0.139852874269E+04   -0.13912E-01   -0.14788E-01  9930   0.193E+00    0.354E-01
DAV:  18    -0.139853523319E+04   -0.64905E-02   -0.58840E-02  9960   0.118E+00    0.187E-01
DAV:  19    -0.139853826021E+04   -0.30270E-02   -0.26049E-02  9720   0.832E-01    0.154E-01
DAV:  20    -0.139853939625E+04   -0.11360E-02   -0.12285E-02  7860   0.486E-01    0.795E-02
DAV:  21    -0.139854020154E+04   -0.80529E-03   -0.65430E-03  8400   0.354E-01    0.572E-02
DAV:  22    -0.139854053179E+04   -0.33025E-03   -0.28106E-03  6885   0.230E-01    0.371E-02
DAV:  23    -0.139854072271E+04   -0.19092E-03   -0.13500E-03  5835   0.166E-01    0.264E-02
DAV:  24    -0.139854078215E+04   -0.59434E-04   -0.65999E-04  5175   0.130E-01    0.183E-02
DAV:  25    -0.139854083975E+04   -0.57600E-04   -0.33406E-04  4950   0.934E-02    0.149E-02
DAV:  26    -0.139854087128E+04   -0.31538E-04   -0.17590E-04  4680   0.862E-02    0.124E-02
DAV:  27    -0.139854089631E+04   -0.25029E-04   -0.86821E-05  4410   0.723E-02
   1 F= -.13985409E+04 E0= -.13985409E+04  d E =-.417140E-36  mag=    39.9999
```

```
 spin component 2
 k-point     1 :       0.2500    0.2500    0.2500
  band No.  band energies     occupation
    495       3.2087      1.00000
    496       3.2147      1.00000
    497       3.2377      1.00000
    498       3.2967      1.00000
    499       3.3092      1.00000
    500       3.4285      1.00000
    501       5.7279      0.00000
    502       5.8504      0.00000
    503       5.8759      0.00000
    504       5.8980      0.00000
    505       5.9487      0.00000
    506       6.0401      0.00000
 spin component 1
 k-point     2 :      -0.5000    0.0000    0.0000
  band No.  band energies     occupation
    535       2.6354      1.00000
    536       2.7215      1.00000
    537       2.7216      1.00000
    538       2.7585      1.00000
    539       2.7587      1.00000
    540       2.7768      1.00000
    541       5.2077      0.00000
    542       5.3845      0.00000
    543       5.3845      0.00000
    544       5.4192      0.00000
    545       5.4398      0.00000
    546       5.4398      0.00000
```
The first 7 valence levels, from the gap outwards: 3.4285 3.3092 3.2967 3.2377 3.2147 3.2087 3.1721

In the supercell's zone the valence edge lies at (0.25, 0.25, 0.25) in spin 2, and the conduction edge at (−0.5, 0, 0) in spin 1. The gap at rest is 5.2077 − 3.4285 = 1.7792 eV, the energy is −1398.5409 eV, and the root mean square force 0.080 eV/Å.

Vibrations mix levels that are closer than a phonon's energy, which here reaches 84 meV. So each edge is followed as the mean of a group of levels, cut off at the widest spacing that starts within 84 meV of the edge and ends beyond 35 meV. That is one level for the valence edge, at 3.4285 eV, and one level for the conduction edge, at 5.2077 eV. Their separation at rest is 1.7792 eV, and its change is taken as the gap's shift.

#### Main supercell at 0 K

Pattern 1, forward: 26 cycles, last rms(c) 0.0015, energy −1394.1196 eV, root mean square force 0.848 eV/Å.

```
 spin component 2
 k-point     1 :       0.2500    0.2500    0.2500
  band No.  band energies     occupation
    495       3.2645      1.00000
    496       3.2932      1.00000
    497       3.3438      1.00000
    498       3.4161      1.00000
    499       3.4559      1.00000
    500       3.5664      1.00000
    501       5.6104      0.00000
    502       5.6737      0.00000
    503       5.7805      0.00000
    504       5.8437      0.00000
    505       5.8724      0.00000
    506       5.9238      0.00000
 spin component 1
 k-point     2 :      -0.5000    0.0000    0.0000
  band No.  band energies     occupation
    535       2.8111      1.00000
    536       2.8392      1.00000
    537       2.8495      1.00000
    538       2.8837      1.00000
    539       2.9085      1.00000
    540       2.9542      1.00000
    541       5.0335      0.00000
    542       5.0987      0.00000
    543       5.1820      0.00000
    544       5.2172      0.00000
    545       5.2705      0.00000
    546       5.3452      0.00000
```
The first 7 valence levels, from the gap outwards: 3.5664 3.4559 3.4161 3.3438 3.2932 3.2645 3.2430

Pattern 1, reversed: 28 cycles, last rms(c) 0.0012, energy −1394.0165 eV, root mean square force 0.901 eV/Å.

```
 spin component 2
 k-point     1 :       0.2500    0.2500    0.2500
  band No.  band energies     occupation
    495       3.1865      1.00000
    496       3.2010      1.00000
    497       3.2938      1.00000
    498       3.3851      1.00000
    499       3.4440      1.00000
    500       3.5662      1.00000
    501       5.6912      0.00000
    502       5.7599      0.00000
    503       5.7861      0.00000
    504       5.8494      0.00000
    505       5.8934      0.00000
    506       5.9286      0.00000
 spin component 1
 k-point     2 :      -0.5000    0.0000    0.0000
  band No.  band energies     occupation
    535       2.7900      1.00000
    536       2.8061      1.00000
    537       2.8618      1.00000
    538       2.9075      1.00000
    539       2.9571      1.00000
    540       2.9968      1.00000
    541       5.0014      0.00000
    542       5.0819      0.00000
    543       5.1552      0.00000
    544       5.1874      0.00000
    545       5.2100      0.00000
    546       5.2956      0.00000
```
The first 7 valence levels, from the gap outwards: 3.5662 3.4440 3.3851 3.2938 3.2010 3.1865 3.1067

Pattern 2, forward: 27 cycles, last rms(c) 0.0012, energy −1394.2250 eV, root mean square force 0.820 eV/Å.

```
 spin component 2
 k-point     1 :       0.2500    0.2500    0.2500
  band No.  band energies     occupation
    495       3.1747      1.00000
    496       3.2538      1.00000
    497       3.3238      1.00000
    498       3.3682      1.00000
    499       3.4922      1.00000
    500       3.5358      1.00000
    501       5.6764      0.00000
    502       5.7816      0.00000
    503       5.8479      0.00000
    504       5.8569      0.00000
    505       5.9095      0.00000
    506       5.9135      0.00000
 spin component 1
 k-point     2 :      -0.5000    0.0000    0.0000
  band No.  band energies     occupation
    535       2.7728      1.00000
    536       2.7838      1.00000
    537       2.8339      1.00000
    538       2.8516      1.00000
    539       2.8893      1.00000
    540       2.9125      1.00000
    541       4.9868      0.00000
    542       5.0100      0.00000
    543       5.1448      0.00000
    544       5.2654      0.00000
    545       5.3013      0.00000
    546       5.3768      0.00000
```
The first 7 valence levels, from the gap outwards: 3.5358 3.4922 3.3682 3.3238 3.2538 3.1747 3.1612

Pattern 2, reversed: 28 cycles, last rms(c) 0.0011, energy −1394.0222 eV, root mean square force 0.894 eV/Å.

```
 spin component 2
 k-point     1 :       0.2500    0.2500    0.2500
  band No.  band energies     occupation
    495       3.1849      1.00000
    496       3.2558      1.00000
    497       3.3114      1.00000
    498       3.4062      1.00000
    499       3.4592      1.00000
    500       3.5687      1.00000
    501       5.6539      0.00000
    502       5.7394      0.00000
    503       5.7948      0.00000
    504       5.8477      0.00000
    505       5.9011      0.00000
    506       5.9175      0.00000
 spin component 1
 k-point     2 :      -0.5000    0.0000    0.0000
  band No.  band energies     occupation
    535       2.7801      1.00000
    536       2.8160      1.00000
    537       2.8263      1.00000
    538       2.8713      1.00000
    539       2.9112      1.00000
    540       2.9895      1.00000
    541       4.9839      0.00000
    542       5.0765      0.00000
    543       5.1027      0.00000
    544       5.2852      0.00000
    545       5.3267      0.00000
    546       5.3639      0.00000
```
The first 7 valence levels, from the gap outwards: 3.5687 3.4592 3.4062 3.3114 3.2558 3.1849 3.1725

Pattern 3, forward: 27 cycles, last rms(c) 0.0013, energy −1393.8280 eV, root mean square force 0.870 eV/Å.

```
 spin component 2
 k-point     1 :       0.2500    0.2500    0.2500
  band No.  band energies     occupation
    495       3.1949      1.00000
    496       3.2562      1.00000
    497       3.3265      1.00000
    498       3.3510      1.00000
    499       3.4518      1.00000
    500       3.5159      1.00000
    501       5.6688      0.00000
    502       5.7778      0.00000
    503       5.8405      0.00000
    504       5.8850      0.00000
    505       5.9389      0.00000
    506       5.9693      0.00000
 spin component 1
 k-point     2 :      -0.5000    0.0000    0.0000
  band No.  band energies     occupation
    535       2.7932      1.00000
    536       2.8080      1.00000
    537       2.8299      1.00000
    538       2.8846      1.00000
    539       2.8959      1.00000
    540       2.9159      1.00000
    541       5.1394      0.00000
    542       5.2025      0.00000
    543       5.2178      0.00000
    544       5.3018      0.00000
    545       5.3487      0.00000
    546       5.4252      0.00000
```
The first 7 valence levels, from the gap outwards: 3.5159 3.4518 3.3510 3.3265 3.2562 3.1949 3.1503

Pattern 3, reversed: 28 cycles, last rms(c) 0.0010, energy −1393.8627 eV, root mean square force 0.874 eV/Å.

```
 spin component 2
 k-point     1 :       0.2500    0.2500    0.2500
  band No.  band energies     occupation
    495       3.1955      1.00000
    496       3.2680      1.00000
    497       3.2978      1.00000
    498       3.3634      1.00000
    499       3.4601      1.00000
    500       3.6326      1.00000
    501       5.4752      0.00000
    502       5.6758      0.00000
    503       5.7631      0.00000
    504       5.8105      0.00000
    505       5.8488      0.00000
    506       5.9183      0.00000
 spin component 1
 k-point     2 :      -0.5000    0.0000    0.0000
  band No.  band energies     occupation
    535       2.7560      1.00000
    536       2.8047      1.00000
    537       2.8199      1.00000
    538       2.8474      1.00000
    539       2.8738      1.00000
    540       2.9625      1.00000
    541       5.0441      0.00000
    542       5.1014      0.00000
    543       5.1635      0.00000
    544       5.2376      0.00000
    545       5.3453      0.00000
    546       5.3694      0.00000
```
The first 7 valence levels, from the gap outwards: 3.6326 3.4601 3.3634 3.2978 3.2680 3.1955 3.1719

| Pattern | Separation, forward (eV) | Reversed (eV) | Their mean (eV) | Less that at rest (meV) | Valence edge's shift (meV) | Conduction edge's shift (meV) |
| --- | --- | --- | --- | --- | --- | --- |
| 1 | 1.4671 | 1.4352 | 1.4512 | −328.0 | +137.8 | −190.2 |
| 2 | 1.4510 | 1.4152 | 1.4331 | −346.1 | +123.7 | −222.3 |
| 3 | 1.6235 | 1.4115 | 1.5175 | −261.7 | +145.8 | −115.9 |

The mean shift of the gap is −311.9 meV, with a standard error of 25.7 meV over the 3 patterns.

#### Main supercell at 300 K

Pattern 1, forward: 27 cycles, last rms(c) 0.0013, energy −1391.2501 eV, root mean square force 1.054 eV/Å.

```
 spin component 2
 k-point     1 :       0.2500    0.2500    0.2500
  band No.  band energies     occupation
    495       3.3033      1.00000
    496       3.3505      1.00000
    497       3.3916      1.00000
    498       3.4496      1.00000
    499       3.5095      1.00000
    500       3.6205      1.00000
    501       5.4732      0.00000
    502       5.5514      0.00000
    503       5.6571      0.00000
    504       5.7680      0.00000
    505       5.8221      0.00000
    506       5.8725      0.00000
 spin component 1
 k-point     2 :      -0.5000    0.0000    0.0000
  band No.  band energies     occupation
    535       2.8684      1.00000
    536       2.8854      1.00000
    537       2.9181      1.00000
    538       2.9340      1.00000
    539       2.9899      1.00000
    540       3.0606      1.00000
    541       4.8493      0.00000
    542       4.9778      0.00000
    543       5.0767      0.00000
    544       5.0896      0.00000
    545       5.1980      0.00000
    546       5.2748      0.00000
```
The first 7 valence levels, from the gap outwards: 3.6205 3.5095 3.4496 3.3916 3.3505 3.3033 3.2704

Pattern 1, reversed: 28 cycles, last rms(c) 0.0015, energy −1391.0358 eV, root mean square force 1.154 eV/Å.

```
 spin component 2
 k-point     1 :       0.2500    0.2500    0.2500
  band No.  band energies     occupation
    495       3.1773      1.00000
    496       3.1927      1.00000
    497       3.2929      1.00000
    498       3.4031      1.00000
    499       3.5104      1.00000
    500       3.5841      1.00000
    501       5.6484      0.00000
    502       5.6852      0.00000
    503       5.7489      0.00000
    504       5.8021      0.00000
    505       5.8460      0.00000
    506       5.8979      0.00000
 spin component 1
 k-point     2 :      -0.5000    0.0000    0.0000
  band No.  band energies     occupation
    535       2.8594      1.00000
    536       2.8690      1.00000
    537       2.9154      1.00000
    538       3.0274      1.00000
    539       3.0698      1.00000
    540       3.1324      1.00000
    541       4.9310      0.00000
    542       4.9831      0.00000
    543       5.0249      0.00000
    544       5.1093      0.00000
    545       5.1210      0.00000
    546       5.2430      0.00000
```
The first 7 valence levels, from the gap outwards: 3.5841 3.5104 3.4031 3.2929 3.1927 3.1773 3.1041

Pattern 2, forward: 28 cycles, last rms(c) 0.0013, energy −1391.6876 eV, root mean square force 0.999 eV/Å.

```
 spin component 2
 k-point     1 :       0.2500    0.2500    0.2500
  band No.  band energies     occupation
    495       3.2026      1.00000
    496       3.2526      1.00000
    497       3.3307      1.00000
    498       3.3724      1.00000
    499       3.5160      1.00000
    500       3.5661      1.00000
    501       5.6703      0.00000
    502       5.7623      0.00000
    503       5.8268      0.00000
    504       5.8460      0.00000
    505       5.8670      0.00000
    506       5.8916      0.00000
 spin component 1
 k-point     2 :      -0.5000    0.0000    0.0000
  band No.  band energies     occupation
    535       2.8266      1.00000
    536       2.8420      1.00000
    537       2.8810      1.00000
    538       2.8957      1.00000
    539       2.9246      1.00000
    540       2.9643      1.00000
    541       4.9306      0.00000
    542       4.9533      0.00000
    543       5.1127      0.00000
    544       5.2022      0.00000
    545       5.2821      0.00000
    546       5.3443      0.00000
```
The first 7 valence levels, from the gap outwards: 3.5661 3.5160 3.3724 3.3307 3.2526 3.2026 3.1682

Pattern 2, reversed: 27 cycles, last rms(c) 0.0014, energy −1391.3554 eV, root mean square force 1.090 eV/Å.

```
 spin component 2
 k-point     1 :       0.2500    0.2500    0.2500
  band No.  band energies     occupation
    495       3.2215      1.00000
    496       3.2987      1.00000
    497       3.3548      1.00000
    498       3.4573      1.00000
    499       3.5279      1.00000
    500       3.6478      1.00000
    501       5.5906      0.00000
    502       5.6667      0.00000
    503       5.7533      0.00000
    504       5.8070      0.00000
    505       5.8503      0.00000
    506       5.8704      0.00000
 spin component 1
 k-point     2 :      -0.5000    0.0000    0.0000
  band No.  band energies     occupation
    535       2.8133      1.00000
    536       2.8752      1.00000
    537       2.9189      1.00000
    538       2.9369      1.00000
    539       2.9903      1.00000
    540       3.0555      1.00000
    541       4.9109      0.00000
    542       4.9490      0.00000
    543       5.0071      0.00000
    544       5.2095      0.00000
    545       5.2752      0.00000
    546       5.3017      0.00000
```
The first 7 valence levels, from the gap outwards: 3.6478 3.5279 3.4573 3.3548 3.2987 3.2215 3.2031

Pattern 3, forward: 28 cycles, last rms(c) 0.0014, energy −1390.8340 eV, root mean square force 1.093 eV/Å.

```
 spin component 2
 k-point     1 :       0.2500    0.2500    0.2500
  band No.  band energies     occupation
    495       3.1996      1.00000
    496       3.2664      1.00000
    497       3.3313      1.00000
    498       3.4084      1.00000
    499       3.5066      1.00000
    500       3.5863      1.00000
    501       5.6298      0.00000
    502       5.7233      0.00000
    503       5.8025      0.00000
    504       5.8409      0.00000
    505       5.8812      0.00000
    506       5.9205      0.00000
 spin component 1
 k-point     2 :      -0.5000    0.0000    0.0000
  band No.  band energies     occupation
    535       2.8526      1.00000
    536       2.8928      1.00000
    537       2.9276      1.00000
    538       2.9476      1.00000
    539       2.9666      1.00000
    540       3.1048      1.00000
    541       5.0828      0.00000
    542       5.1278      0.00000
    543       5.1738      0.00000
    544       5.2450      0.00000
    545       5.3266      0.00000
    546       5.3689      0.00000
```
The first 7 valence levels, from the gap outwards: 3.5863 3.5066 3.4084 3.3313 3.2664 3.1996 3.1673

Pattern 3, reversed: 28 cycles, last rms(c) 0.0011, energy −1390.7697 eV, root mean square force 1.158 eV/Å.

```
 spin component 2
 k-point     1 :       0.2500    0.2500    0.2500
  band No.  band energies     occupation
    495       3.2222      1.00000
    496       3.2754      1.00000
    497       3.3144      1.00000
    498       3.3809      1.00000
    499       3.5224      1.00000
    500       3.7412      1.00000
    501       5.3184      0.00000
    502       5.5907      0.00000
    503       5.6906      0.00000
    504       5.7107      0.00000
    505       5.7741      0.00000
    506       5.8530      0.00000
 spin component 1
 k-point     2 :      -0.5000    0.0000    0.0000
  band No.  band energies     occupation
    535       2.8147      1.00000
    536       2.8555      1.00000
    537       2.8953      1.00000
    538       2.9434      1.00000
    539       2.9669      1.00000
    540       3.0360      1.00000
    541       4.9416      0.00000
    542       4.9972      0.00000
    543       5.1088      0.00000
    544       5.1484      0.00000
    545       5.2499      0.00000
    546       5.2853      0.00000
```
The first 7 valence levels, from the gap outwards: 3.7412 3.5224 3.3809 3.3144 3.2754 3.2222 3.1893

| Pattern | Separation, forward (eV) | Reversed (eV) | Their mean (eV) | Less that at rest (meV) | Valence edge's shift (meV) | Conduction edge's shift (meV) |
| --- | --- | --- | --- | --- | --- | --- |
| 1 | 1.2288 | 1.3469 | 1.2879 | −491.3 | +173.8 | −317.5 |
| 2 | 1.3645 | 1.2631 | 1.3138 | −465.4 | +178.5 | −287.0 |
| 3 | 1.4965 | 1.2004 | 1.3484 | −430.7 | +235.3 | −195.5 |

The mean shift of the gap is −462.5 meV, with a standard error of 17.6 meV over the 3 patterns.

#### Main supercell at 600 K

Pattern 1, forward: 27 cycles, last rms(c) 0.0014, energy −1385.9268 eV, root mean square force 1.386 eV/Å.

```
 spin component 2
 k-point     1 :       0.2500    0.2500    0.2500
  band No.  band energies     occupation
    495       3.3700      1.00000
    496       3.4680      1.00000
    497       3.4790      1.00000
    498       3.5277      1.00000
    499       3.6182      1.00000
    500       3.7115      1.00000
    501       5.2597      0.00000
    502       5.4348      0.00000
    503       5.5179      0.00000
    504       5.6784      0.00000
    505       5.7516      0.00000
    506       5.7747      0.00000
 spin component 1
 k-point     2 :      -0.5000    0.0000    0.0000
  band No.  band energies     occupation
    535       2.9610      1.00000
    536       2.9870      1.00000
    537       3.0270      1.00000
    538       3.0397      1.00000
    539       3.1079      1.00000
    540       3.2521      1.00000
    541       4.5871      0.00000
    542       4.8024      0.00000
    543       4.9040      0.00000
    544       4.9180      0.00000
    545       5.1027      0.00000
    546       5.1626      0.00000
```
The first 7 valence levels, from the gap outwards: 3.7115 3.6182 3.5277 3.4790 3.4680 3.3700 3.2924

Pattern 1, reversed: 28 cycles, last rms(c) 0.0015, energy −1385.4683 eV, root mean square force 1.563 eV/Å.

```
 spin component 2
 k-point     1 :       0.2500    0.2500    0.2500
  band No.  band energies     occupation
    495       3.2031      1.00000
    496       3.2485      1.00000
    497       3.3180      1.00000
    498       3.4354      1.00000
    499       3.6103      1.00000
    500       3.6935      1.00000
    501       5.5377      0.00000
    502       5.5732      0.00000
    503       5.6992      0.00000
    504       5.7535      0.00000
    505       5.7820      0.00000
    506       5.8388      0.00000
 spin component 1
 k-point     2 :      -0.5000    0.0000    0.0000
  band No.  band energies     occupation
    535       2.9714      1.00000
    536       2.9883      1.00000
    537       3.0674      1.00000
    538       3.1658      1.00000
    539       3.2257      1.00000
    540       3.4373      1.00000
    541       4.7725      0.00000
    542       4.8097      0.00000
    543       4.8298      0.00000
    544       4.9553      0.00000
    545       4.9946      0.00000
    546       5.1389      0.00000
```
The first 7 valence levels, from the gap outwards: 3.6935 3.6103 3.4354 3.3180 3.2485 3.2031 3.1681

Pattern 2, forward: 28 cycles, last rms(c) 0.0013, energy −1386.8274 eV, root mean square force 1.297 eV/Å.

```
 spin component 2
 k-point     1 :       0.2500    0.2500    0.2500
  band No.  band energies     occupation
    495       3.2439      1.00000
    496       3.2743      1.00000
    497       3.3600      1.00000
    498       3.4242      1.00000
    499       3.5707      1.00000
    500       3.6585      1.00000
    501       5.6276      0.00000
    502       5.7143      0.00000
    503       5.7759      0.00000
    504       5.8034      0.00000
    505       5.8190      0.00000
    506       5.8500      0.00000
 spin component 1
 k-point     2 :      -0.5000    0.0000    0.0000
  band No.  band energies     occupation
    535       2.9257      1.00000
    536       2.9438      1.00000
    537       2.9902      1.00000
    538       3.0269      1.00000
    539       3.0583      1.00000
    540       3.0779      1.00000
    541       4.7848      0.00000
    542       4.8317      0.00000
    543       5.0072      0.00000
    544       5.0828      0.00000
    545       5.1862      0.00000
    546       5.2654      0.00000
```
The first 7 valence levels, from the gap outwards: 3.6585 3.5707 3.4242 3.3600 3.2743 3.2439 3.1787

Pattern 2, reversed: 28 cycles, last rms(c) 0.0011, energy −1386.1389 eV, root mean square force 1.443 eV/Å.

```
 spin component 2
 k-point     1 :       0.2500    0.2500    0.2500
  band No.  band energies     occupation
    495       3.2620      1.00000
    496       3.3557      1.00000
    497       3.4160      1.00000
    498       3.5185      1.00000
    499       3.6253      1.00000
    500       3.7880      1.00000
    501       5.4955      0.00000
    502       5.5666      0.00000
    503       5.6690      0.00000
    504       5.7270      0.00000
    505       5.7873      0.00000
    506       5.8037      0.00000
 spin component 1
 k-point     2 :      -0.5000    0.0000    0.0000
  band No.  band energies     occupation
    535       2.9226      1.00000
    536       2.9829      1.00000
    537       3.0514      1.00000
    538       3.0663      1.00000
    539       3.1363      1.00000
    540       3.1878      1.00000
    541       4.7205      0.00000
    542       4.7456      0.00000
    543       4.8198      0.00000
    544       5.1017      0.00000
    545       5.1599      0.00000
    546       5.1954      0.00000
```
The first 7 valence levels, from the gap outwards: 3.7880 3.6253 3.5185 3.4160 3.3557 3.2620 3.2351

Pattern 3, forward: 28 cycles, last rms(c) 0.0015, energy −1385.1237 eV, root mean square force 1.470 eV/Å.

```
 spin component 2
 k-point     1 :       0.2500    0.2500    0.2500
  band No.  band energies     occupation
    495       3.2386      1.00000
    496       3.3036      1.00000
    497       3.3723      1.00000
    498       3.4854      1.00000
    499       3.5882      1.00000
    500       3.6947      1.00000
    501       5.5470      0.00000
    502       5.6401      0.00000
    503       5.7157      0.00000
    504       5.7821      0.00000
    505       5.8178      0.00000
    506       5.8626      0.00000
 spin component 1
 k-point     2 :      -0.5000    0.0000    0.0000
  band No.  band energies     occupation
    535       2.9758      1.00000
    536       3.0070      1.00000
    537       3.0381      1.00000
    538       3.0920      1.00000
    539       3.1321      1.00000
    540       3.4166      1.00000
    541       4.9936      0.00000
    542       5.0486      0.00000
    543       5.0692      0.00000
    544       5.1449      0.00000
    545       5.2343      0.00000
    546       5.2793      0.00000
```
The first 7 valence levels, from the gap outwards: 3.6947 3.5882 3.4854 3.3723 3.3036 3.2386 3.2188

Pattern 3, reversed: 28 cycles, last rms(c) 0.0012, energy −1384.9613 eV, root mean square force 1.642 eV/Å.

```
 spin component 2
 k-point     1 :       0.2500    0.2500    0.2500
  band No.  band energies     occupation
    495       3.2607      1.00000
    496       3.2896      1.00000
    497       3.3496      1.00000
    498       3.4001      1.00000
    499       3.6092      1.00000
    500       3.8785      1.00000
    501       5.0842      0.00000
    502       5.4954      0.00000
    503       5.5714      0.00000
    504       5.6259      0.00000
    505       5.7027      0.00000
    506       5.7491      0.00000
 spin component 1
 k-point     2 :      -0.5000    0.0000    0.0000
  band No.  band energies     occupation
    535       2.9063      1.00000
    536       2.9466      1.00000
    537       2.9831      1.00000
    538       3.0465      1.00000
    539       3.1450      1.00000
    540       3.1850      1.00000
    541       4.7387      0.00000
    542       4.8384      0.00000
    543       4.9528      0.00000
    544       4.9805      0.00000
    545       5.0980      0.00000
    546       5.1592      0.00000
```
The first 7 valence levels, from the gap outwards: 3.8785 3.6092 3.4001 3.3496 3.2896 3.2607 3.2008

| Pattern | Separation, forward (eV) | Reversed (eV) | Their mean (eV) | Less that at rest (meV) | Valence edge's shift (meV) | Conduction edge's shift (meV) |
| --- | --- | --- | --- | --- | --- | --- |
| 1 | 0.8756 | 1.0790 | 0.9773 | −801.9 | +274.0 | −527.9 |
| 2 | 1.1263 | 0.9325 | 1.0294 | −749.8 | +294.8 | −455.0 |
| 3 | 1.2989 | 0.8602 | 1.0795 | −699.7 | +358.1 | −341.6 |

The mean shift of the gap is −750.4 meV, with a standard error of 29.5 meV over the 3 patterns.

### The small supercell, of 40 atoms

At rest its 416 electrons fill 216 and 200 bands in the two spins. VASP's settings, its cycles and its levels round the gap were:

```
ENCUT = 500
EDIFF = 1.2e-05
NBANDS = 252
ISMEAR = 0
SIGMA = 0.02
ISPIN = 2
NUPDOWN = 16
LDAU = True
LDAUL = -1 2 2 -1
LDAUU = 0.0 1.8 3.2 0.0
METAGGA = R2SCAN
LUSE_VDW = True
BPARAM = 11.95
CPARAM = 0.0093
ISYM = -1
```

```
       N       E                     dE             d eps       ncg     rms          rms(c)
DAV:   1     0.128475557063E+05    0.12848E+05   -0.17629E+05  4630   0.315E+03
DAV:   2     0.325612927764E+04   -0.95914E+04   -0.89427E+04  4020   0.140E+03
DAV:   3     0.237940704466E+03   -0.30182E+04   -0.28260E+04  5550   0.870E+02
DAV:   4    -0.468969621567E+03   -0.70691E+03   -0.61242E+03  6060   0.529E+02
DAV:   5    -0.686368667151E+03   -0.21740E+03   -0.19161E+03  6020   0.353E+02
DAV:   6    -0.766649615350E+03   -0.80281E+02   -0.73944E+02  6120   0.228E+02    0.918E+01
DAV:   7    -0.543842908454E+03    0.22281E+03   -0.35873E+02  5150   0.279E+02    0.507E+01
DAV:   8    -0.554443758653E+03   -0.10601E+02   -0.26241E+02  5930   0.138E+02    0.373E+01
DAV:   9    -0.555296972881E+03   -0.85321E+00   -0.47483E+01  5110   0.109E+02    0.288E+01
DAV:  10    -0.557855006036E+03   -0.25580E+01   -0.28929E+01  5810   0.536E+01    0.139E+01
DAV:  11    -0.559469370683E+03   -0.16144E+01   -0.10217E+01  6100   0.324E+01    0.101E+01
DAV:  12    -0.559548150759E+03   -0.78780E-01   -0.20744E+00  5800   0.235E+01    0.391E+00
DAV:  13    -0.559385409393E+03    0.16274E+00   -0.10161E+00  6080   0.927E+00    0.205E+00
DAV:  14    -0.559419401333E+03   -0.33992E-01   -0.35978E-01  6120   0.614E+00    0.937E-01
DAV:  15    -0.559423879936E+03   -0.44786E-02   -0.71982E-02  5940   0.278E+00    0.732E-01
DAV:  16    -0.559426777880E+03   -0.28979E-02   -0.24589E-02  6090   0.147E+00    0.411E-01
DAV:  17    -0.559428602377E+03   -0.18245E-02   -0.80601E-03  6080   0.949E-01    0.151E-01
DAV:  18    -0.559428945988E+03   -0.34361E-03   -0.28435E-03  5900   0.574E-01    0.723E-02
DAV:  19    -0.559429241534E+03   -0.29555E-03   -0.10515E-03  5490   0.332E-01    0.565E-02
DAV:  20    -0.559429483190E+03   -0.24166E-03   -0.33941E-04  4180   0.257E-01    0.405E-02
DAV:  21    -0.559429628649E+03   -0.14546E-03   -0.14756E-04  3650   0.199E-01    0.298E-02
DAV:  22    -0.559429696523E+03   -0.67874E-04   -0.56569E-05  2880   0.177E-01    0.226E-02
DAV:  23    -0.559429754415E+03   -0.57892E-04   -0.38409E-05  2760   0.177E-01    0.180E-02
DAV:  24    -0.559429801159E+03   -0.46744E-04   -0.37252E-05  2690   0.166E-01    0.125E-02
DAV:  25    -0.559429813629E+03   -0.12470E-04   -0.26293E-05  2680   0.149E-01    0.803E-03
DAV:  26    -0.559429817948E+03   -0.43187E-05   -0.88561E-05  3340   0.600E-02
   1 F= -.55942982E+03 E0= -.55942982E+03  d E =-.972122E-23  mag=    16.0000
```

```
 spin component 2
 k-point     2 :      -0.2500   -0.2500   -0.5000
  band No.  band energies     occupation
    195       2.7296      1.00000
    196       2.8546      1.00000
    197       3.0080      1.00000
    198       3.2369      1.00000
    199       3.3281      1.00000
    200       3.4279      0.99984
    201       5.7326      0.00000
    202       5.8510      0.00000
    203       6.0076      0.00000
    204       6.1068      0.00000
    205       6.1169      0.00000
    206       6.2007      0.00000
 spin component 1
 k-point     3 :      -0.5000   -0.5000    0.0000
  band No.  band energies     occupation
    211       2.5387      1.00000
    212       2.5460      1.00000
    213       2.5883      1.00000
    214       2.6017      1.00000
    215       2.6540      1.00000
    216       2.7782      1.00000
    217       5.2073      0.00000
    218       5.2265      0.00000
    219       5.4181      0.00000
    220       5.4819      0.00000
    221       5.5964      0.00000
    222       5.7642      0.00000
```

In the supercell's zone the valence edge lies at (−0.25, −0.25, −0.5) in spin 2, and the conduction edge at (−0.5, −0.5, 0) in spin 1. The gap at rest is 5.2073 − 3.4279 = 1.7794 eV, the energy is −559.4298 eV, and the root mean square force 0.077 eV/Å.

Vibrations mix levels that are closer than a phonon's energy, which here reaches 84 meV. So each edge is followed as the mean of a group of levels, cut off at the widest spacing that starts within 84 meV of the edge and ends beyond 35 meV. That is one level for the valence edge, at 3.4279 eV, and the mean of 2 levels within 0.019 eV for the conduction edge, at 5.2169 eV. Their separation at rest is 1.7890 eV, and its change is taken as the gap's shift.

#### Small supercell at 300 K

Pattern 1, forward: 26 cycles, last rms(c) 0.0007, energy −556.3851 eV, root mean square force 1.077 eV/Å.

```
 spin component 2
 k-point     2 :      -0.2500   -0.2500   -0.5000
  band No.  band energies     occupation
    195       2.8281      1.00000
    196       2.9303      1.00000
    197       2.9993      1.00000
    198       3.2198      1.00000
    199       3.3919      1.00000
    200       3.6000      1.00000
    201       5.7366      0.00000
    202       5.8467      0.00000
    203       5.9097      0.00000
    204       6.0157      0.00000
    205       6.1033      0.00000
    206       6.1119      0.00000
 spin component 1
 k-point     3 :      -0.5000   -0.5000    0.0000
  band No.  band energies     occupation
    211       2.6723      1.00000
    212       2.7363      1.00000
    213       2.8146      1.00000
    214       2.8340      1.00000
    215       2.8874      1.00000
    216       2.9760      1.00000
    217       4.8899      0.00000
    218       5.1293      0.00000
    219       5.1786      0.00000
    220       5.2950      0.00000
    221       5.5040      0.00000
    222       5.5940      0.00000
```

Pattern 1, reversed: 26 cycles, last rms(c) 0.0010, energy −555.9891 eV, root mean square force 1.218 eV/Å.

```
 spin component 2
 k-point     2 :      -0.2500   -0.2500   -0.5000
  band No.  band energies     occupation
    195       2.6291      1.00000
    196       2.8457      1.00000
    197       2.9936      1.00000
    198       3.2155      1.00000
    199       3.3898      1.00000
    200       3.5186      1.00000
    201       5.4874      0.00000
    202       5.6507      0.00000
    203       5.9188      0.00000
    204       5.9756      0.00000
    205       6.0495      0.00000
    206       6.1377      0.00000
 spin component 1
 k-point     3 :      -0.5000   -0.5000    0.0000
  band No.  band energies     occupation
    211       2.6265      1.00000
    212       2.6465      1.00000
    213       2.6988      1.00000
    214       2.7267      1.00000
    215       2.8250      1.00000
    216       2.9330      1.00000
    217       4.9621      0.00000
    218       5.0885      0.00000
    219       5.2705      0.00000
    220       5.3646      0.00000
    221       5.4288      0.00000
    222       5.5793      0.00000
```

Pattern 2, forward: 25 cycles, last rms(c) 0.0011, energy −555.6563 eV, root mean square force 1.283 eV/Å.

```
 spin component 2
 k-point     2 :      -0.2500   -0.2500   -0.5000
  band No.  band energies     occupation
    195       2.6910      1.00000
    196       2.8402      1.00000
    197       2.9752      1.00000
    198       3.2665      1.00000
    199       3.4040      1.00000
    200       3.7017      1.00000
    201       5.3712      0.00000
    202       5.8104      0.00000
    203       5.9035      0.00000
    204       5.9875      0.00000
    205       6.0688      0.00000
    206       6.1734      0.00000
 spin component 1
 k-point     3 :      -0.5000   -0.5000    0.0000
  band No.  band energies     occupation
    211       2.6415      1.00000
    212       2.6841      1.00000
    213       2.7541      1.00000
    214       2.7996      1.00000
    215       2.8728      1.00000
    216       2.9903      1.00000
    217       4.8553      0.00000
    218       4.9083      0.00000
    219       5.1799      0.00000
    220       5.3474      0.00000
    221       5.4974      0.00000
    222       5.6547      0.00000
```

Pattern 2, reversed: 25 cycles, last rms(c) 0.0008, energy −555.9546 eV, root mean square force 1.139 eV/Å.

```
 spin component 2
 k-point     2 :      -0.2500   -0.2500   -0.5000
  band No.  band energies     occupation
    195       2.8720      1.00000
    196       2.9916      1.00000
    197       3.0362      1.00000
    198       3.2599      1.00000
    199       3.4802      1.00000
    200       3.5565      1.00000
    201       5.6852      0.00000
    202       5.7964      0.00000
    203       5.9320      0.00000
    204       5.9908      0.00000
    205       6.1056      0.00000
    206       6.1381      0.00000
 spin component 1
 k-point     3 :      -0.5000   -0.5000    0.0000
  band No.  band energies     occupation
    211       2.6454      1.00000
    212       2.6852      1.00000
    213       2.7141      1.00000
    214       2.8164      1.00000
    215       2.9160      1.00000
    216       3.1032      1.00000
    217       4.8521      0.00000
    218       5.0317      0.00000
    219       5.0875      0.00000
    220       5.3034      0.00000
    221       5.3332      0.00000
    222       5.4769      0.00000
```

| Pattern | Separation, forward (eV) | Reversed (eV) | Their mean (eV) | Less that at rest (meV) | Valence edge's shift (meV) | Conduction edge's shift (meV) |
| --- | --- | --- | --- | --- | --- | --- |
| 1 | 1.4096 | 1.5067 | 1.4581 | −330.9 | +131.4 | −199.4 |
| 2 | 1.1801 | 1.3854 | 1.2828 | −506.2 | +201.2 | −305.0 |

The mean shift of the gap is −418.5 meV, with a standard error of 87.7 meV over the 2 patterns.

### Wider groups of levels

Displacements also make the edge's levels repel those a little further out. That narrows the gap in the real crystal too, but a supercell holds only a few of those levels, and one that happens to lie close can push far too hard. In a flat band the outermost level is also just that of the site which the displacements favour most. The mean of a wider group, cut off at the widest spacing between 0.15 and 0.35 eV from the edge, has none of these effects among its own levels, real or not, though it keeps those with deeper ones, and may take in other bands that move differently. Its difference from the edge's own shift is counted as an error. In the main supercell the wide groups have 7 and 1 of the valence and conduction levels, whose means lie 1.9409 eV apart at rest. In the small supercell the wide groups have 3 and 2 of the valence and conduction levels, whose means lie 1.8859 eV apart at rest.

| Supercell | T (K) | Pattern | Separation, forward (eV) | Reversed (eV) | Their mean less that at rest (meV) |
| --- | --- | --- | --- | --- | --- |
| Main | 0 | 1 | 1.6645 | 1.6895 | −263.9 |
| Main | 0 | 2 | 1.6568 | 1.6469 | −289.0 |
| Main | 0 | 3 | 1.8185 | 1.7028 | −180.3 |
| Main | 300 | 1 | 1.4357 | 1.6075 | −419.3 |
| Main | 300 | 2 | 1.5865 | 1.5236 | −385.8 |
| Main | 300 | 3 | 1.7305 | 1.5636 | −293.8 |
| Main | 600 | 1 | 1.0918 | 1.3901 | −699.9 |
| Main | 600 | 2 | 1.3976 | 1.2633 | −610.5 |
| Main | 600 | 3 | 1.5791 | 1.3118 | −495.5 |
| Small | 300 | 1 | 1.6057 | 1.6507 | −257.8 |
| Small | 300 | 2 | 1.4244 | 1.5097 | −418.9 |

### The amplitudes against DFT's forces

The displaced supercells also test the amplitudes. DFT's forces F do the work W = −F·u against the displacements u, which for harmonic motion is twice the energy E above rest. So 2E − W/2 is the quadratic part of DFT's energy, which should equal the potential's harmonic energy, and W/2 − E is the quartic part.

| T (K) | Pattern | Potential's harmonic energy (eV) | E, mean of the pair (eV) | W, mean of the pair (eV) | Quadratic part (eV) | Quartic part (eV) |
| --- | --- | --- | --- | --- | --- | --- |
| 0 | 1 | 3.236 | 4.473 | 8.984 | 4.454 | 0.019 |
| 0 | 2 | 3.236 | 4.417 | 8.849 | 4.410 | 0.007 |
| 0 | 3 | 3.236 | 4.696 | 9.451 | 4.665 | 0.030 |
| 300 | 1 | 4.823 | 7.398 | 14.830 | 7.381 | 0.017 |
| 300 | 2 | 4.823 | 7.019 | 14.013 | 7.032 | −0.013 |
| 300 | 3 | 4.823 | 7.739 | 15.625 | 7.666 | 0.073 |
| 600 | 1 | 8.125 | 12.843 | 25.782 | 12.796 | 0.048 |
| 600 | 2 | 8.125 | 12.058 | 24.000 | 12.115 | −0.058 |
| 600 | 3 | 8.125 | 13.498 | 27.434 | 13.280 | 0.219 |

The mean work over twice the potential's mean harmonic energy is r = 1.405 at 0 K, r = 1.537 at 300 K and r = 1.584 at 600 K. A ratio above 1, from either part, means that DFT's own amplitudes would be smaller. Their squares, and with them the shift, go as 1/√r at 0 K and nearer to 1/r when warm.

### Along molecular dynamics at 300 K

Harmonic displacements can strain bonds that real motion would keep, both because they run in straight lines and because the potential's modes are laid on DFT's positions, which aren't quite its own. As a check, the main supercell was also run by classical Langevin dynamics in PET-MAD at the static lattice, in steps of 3 fs. Every atom was given a mass of 30 u, which leaves classical averages over positions unchanged. This has the potential's full anharmonicity, and no zero-point motion. The shifts are measured from the potential's own structure at rest, which cancels part of its error in the structure. In DFT that structure lies +11.532 eV from the one used above, with a root mean square force of 1.363 eV/Å, and its levels were:

```
 spin component 2
 k-point     2 :      -0.5000    0.0000    0.0000
  band No.  band energies     occupation
    495       3.8124      1.00000
    496       4.0308      1.00000
    497       4.0308      1.00000
    498       4.0498      1.00000
    499       4.0499      1.00000
    500       4.0775      1.00000
    501       5.4737      0.00000
    502       5.4834      0.00000
    503       5.4834      0.00000
    504       5.5062      0.00000
    505       5.5062      0.00000
    506       5.7418      0.00000
 spin component 1
 k-point     1 :       0.2500    0.2500    0.2500
  band No.  band energies     occupation
    535       3.1682      1.00000
    536       3.1690      1.00000
    537       3.1965      1.00000
    538       3.2124      1.00000
    539       3.2489      1.00000
    540       3.2890      1.00000
    541       4.8253      0.00000
    542       4.8360      0.00000
    543       4.9101      0.00000
    544       4.9189      0.00000
    545       4.9763      0.00000
    546       5.0265      0.00000
```
The first 7 valence levels, from the gap outwards: 4.0775 4.0499 4.0498 4.0308 4.0308 3.8124 3.7052

Its gap is 0.7478 eV, −1031.4 meV from that of DFT's structure. As above, the valence edge is the mean of 1 and the conduction edge of 1 of its levels, and their separation is 4.8253 − 4.0775 = 0.7478 eV.

Snapshot 1, at 3 ps:

```
 spin component 2
 k-point     2 :      -0.5000    0.0000    0.0000
  band No.  band energies     occupation
    495       3.8110      1.00000
    496       3.8773      1.00000
    497       3.8915      1.00000
    498       4.0555      1.00000
    499       4.1134      1.00000
    500       4.5454      1.00000
    501       5.1135      0.00000
    502       5.2545      0.00000
    503       5.5519      0.00000
    504       5.5555      0.00000
    505       5.5911      0.00000
    506       5.6257      0.00000
 spin component 1
 k-point     1 :       0.2500    0.2500    0.2500
  band No.  band energies     occupation
    535       3.2277      1.00000
    536       3.2857      1.00000
    537       3.3049      1.00000
    538       3.4221      1.00000
    539       3.4392      1.00000
    540       3.5346      1.00000
    541       4.4359      0.00000
    542       4.5585      0.00000
    543       4.6934      0.00000
    544       4.8579      0.00000
    545       4.8865      0.00000
    546       4.9257      0.00000
```
The first 7 valence levels, from the gap outwards: 4.5454 4.1134 4.0555 3.8915 3.8773 3.8110 3.7209

Snapshot 2, at 4.2 ps:

```
 spin component 2
 k-point     2 :      -0.5000    0.0000    0.0000
  band No.  band energies     occupation
    495       3.6993      1.00000
    496       3.7819      1.00000
    497       3.8319      1.00000
    498       3.9445      1.00000
    499       4.0145      1.00000
    500       4.0749      1.00000
    501       5.0933      0.00000
    502       5.2711      0.00000
    503       5.3220      0.00000
    504       5.5671      0.00000
    505       5.5853      0.00000
    506       5.6512      0.00000
 spin component 1
 k-point     1 :       0.2500    0.2500    0.2500
  band No.  band energies     occupation
    535       3.1388      1.00000
    536       3.1599      1.00000
    537       3.1791      1.00000
    538       3.2397      1.00000
    539       3.2846      1.00000
    540       3.4141      1.00000
    541       4.5439      0.00000
    542       4.6363      0.00000
    543       4.7202      0.00000
    544       4.8060      0.00000
    545       4.8859      0.00000
    546       4.9159      0.00000
```
The first 7 valence levels, from the gap outwards: 4.0749 4.0145 3.9445 3.8319 3.7819 3.6993 3.6562

Snapshot 3, at 5.4 ps:

```
 spin component 2
 k-point     2 :      -0.5000    0.0000    0.0000
  band No.  band energies     occupation
    495       3.8033      1.00000
    496       3.8499      1.00000
    497       3.9911      1.00000
    498       4.0054      1.00000
    499       4.1070      1.00000
    500       4.1162      1.00000
    501       5.3155      0.00000
    502       5.3544      0.00000
    503       5.3946      0.00000
    504       5.4728      0.00000
    505       5.5345      0.00000
    506       5.5971      0.00000
 spin component 1
 k-point     1 :       0.2500    0.2500    0.2500
  band No.  band energies     occupation
    535       3.2040      1.00000
    536       3.2266      1.00000
    537       3.2541      1.00000
    538       3.2675      1.00000
    539       3.2831      1.00000
    540       3.3128      1.00000
    541       4.6338      0.00000
    542       4.6768      0.00000
    543       4.7434      0.00000
    544       4.8708      0.00000
    545       4.9143      0.00000
    546       4.9593      0.00000
```
The first 7 valence levels, from the gap outwards: 4.1162 4.1070 4.0054 3.9911 3.8499 3.8033 3.7262

Snapshot 4, at 6.6 ps:

```
 spin component 2
 k-point     2 :      -0.5000    0.0000    0.0000
  band No.  band energies     occupation
    495       3.7958      1.00000
    496       3.9225      1.00000
    497       3.9620      1.00000
    498       4.0381      1.00000
    499       4.2568      1.00000
    500       4.3064      1.00000
    501       5.2860      0.00000
    502       5.3059      0.00000
    503       5.3292      0.00000
    504       5.3638      0.00000
    505       5.5155      0.00000
    506       5.5642      0.00000
 spin component 1
 k-point     1 :       0.2500    0.2500    0.2500
  band No.  band energies     occupation
    535       3.1965      1.00000
    536       3.2176      1.00000
    537       3.2639      1.00000
    538       3.2788      1.00000
    539       3.3021      1.00000
    540       3.3517      1.00000
    541       4.5323      0.00000
    542       4.6195      0.00000
    543       4.6995      0.00000
    544       4.7454      0.00000
    545       4.8910      0.00000
    546       4.9735      0.00000
```
The first 7 valence levels, from the gap outwards: 4.3064 4.2568 4.0381 3.9620 3.9225 3.7958 3.6288

Snapshot 5, at 7.8 ps:

```
 spin component 2
 k-point     2 :      -0.5000    0.0000    0.0000
  band No.  band energies     occupation
    495       3.7744      1.00000
    496       3.8419      1.00000
    497       4.0120      1.00000
    498       4.0657      1.00000
    499       4.1148      1.00000
    500       4.1457      1.00000
    501       5.1387      0.00000
    502       5.2868      0.00000
    503       5.3289      0.00000
    504       5.3439      0.00000
    505       5.3774      0.00000
    506       5.4058      0.00000
 spin component 1
 k-point     1 :       0.2500    0.2500    0.2500
  band No.  band energies     occupation
    535       3.2754      1.00000
    536       3.2903      1.00000
    537       3.3271      1.00000
    538       3.3686      1.00000
    539       3.4303      1.00000
    540       3.4873      1.00000
    541       4.4755      0.00000
    542       4.6472      0.00000
    543       4.6733      0.00000
    544       4.8287      0.00000
    545       4.8594      0.00000
    546       4.8745      0.00000
```
The first 7 valence levels, from the gap outwards: 4.1457 4.1148 4.0657 4.0120 3.8419 3.7744 3.6628

Snapshot 6, at 9 ps:

```
 spin component 2
 k-point     2 :      -0.5000    0.0000    0.0000
  band No.  band energies     occupation
    495       3.7846      1.00000
    496       3.8717      1.00000
    497       3.8837      1.00000
    498       3.9379      1.00000
    499       4.0289      1.00000
    500       4.1031      1.00000
    501       5.3785      0.00000
    502       5.4331      0.00000
    503       5.4457      0.00000
    504       5.4583      0.00000
    505       5.5542      0.00000
    506       5.5835      0.00000
 spin component 1
 k-point     1 :       0.2500    0.2500    0.2500
  band No.  band energies     occupation
    535       3.1654      1.00000
    536       3.1762      1.00000
    537       3.2089      1.00000
    538       3.2576      1.00000
    539       3.3109      1.00000
    540       3.4146      1.00000
    541       4.6756      0.00000
    542       4.7024      0.00000
    543       4.8161      0.00000
    544       4.8366      0.00000
    545       4.9014      0.00000
    546       4.9736      0.00000
```
The first 7 valence levels, from the gap outwards: 4.1031 4.0289 3.9379 3.8837 3.8717 3.7846 3.6974

Snapshot 7, at 10.2 ps:

```
 spin component 2
 k-point     2 :      -0.5000    0.0000    0.0000
  band No.  band energies     occupation
    495       3.6847      1.00000
    496       3.7719      1.00000
    497       3.8209      1.00000
    498       3.9244      1.00000
    499       4.0267      1.00000
    500       4.1439      1.00000
    501       5.2828      0.00000
    502       5.3536      0.00000
    503       5.3685      0.00000
    504       5.4040      0.00000
    505       5.5371      0.00000
    506       5.5714      0.00000
 spin component 1
 k-point     1 :       0.2500    0.2500    0.2500
  band No.  band energies     occupation
    535       3.1642      1.00000
    536       3.1769      1.00000
    537       3.1950      1.00000
    538       3.2454      1.00000
    539       3.2818      1.00000
    540       3.3204      1.00000
    541       4.5098      0.00000
    542       4.6914      0.00000
    543       4.8075      0.00000
    544       4.9065      0.00000
    545       4.9592      0.00000
    546       5.0053      0.00000
```
The first 7 valence levels, from the gap outwards: 4.1439 4.0267 3.9244 3.8209 3.7719 3.6847 3.6254

Snapshot 8, at 11.4 ps:

```
 spin component 2
 k-point     2 :      -0.5000    0.0000    0.0000
  band No.  band energies     occupation
    495       3.7609      1.00000
    496       3.7786      1.00000
    497       3.9333      1.00000
    498       4.0284      1.00000
    499       4.0927      1.00000
    500       4.1657      1.00000
    501       4.9444      0.00000
    502       5.2591      0.00000
    503       5.3322      0.00000
    504       5.4221      0.00000
    505       5.5010      0.00000
    506       5.5763      0.00000
 spin component 1
 k-point     1 :       0.2500    0.2500    0.2500
  band No.  band energies     occupation
    535       3.1766      1.00000
    536       3.1813      1.00000
    537       3.2069      1.00000
    538       3.2484      1.00000
    539       3.2979      1.00000
    540       3.3827      1.00000
    541       4.3286      0.00000
    542       4.6349      0.00000
    543       4.6829      0.00000
    544       4.7415      0.00000
    545       4.8459      0.00000
    546       4.8956      0.00000
```
The first 7 valence levels, from the gap outwards: 4.1657 4.0927 4.0284 3.9333 3.7786 3.7609 3.7027

| Snapshot | Potential's energy above rest (eV) | DFT's (eV) | Valence edge (eV) | Conduction edge (eV) | Shift of their separation (meV) | The same by the wide groups (meV) |
| --- | --- | --- | --- | --- | --- | --- |
| 1 | 4.440 | 5.624 | 4.5454 | 4.4359 | −857.3 | −426.3 |
| 2 | 3.514 | 4.628 | 4.0749 | 4.5439 | −278.8 | −173.8 |
| 3 | 3.724 | 5.404 | 4.1162 | 4.6338 | −230.2 | −169.0 |
| 4 | 4.094 | 6.499 | 4.3064 | 4.5323 | −521.9 | −315.0 |
| 5 | 4.168 | 8.997 | 4.1457 | 4.4755 | −418.0 | −329.9 |
| 6 | 3.208 | 3.617 | 4.1031 | 4.6756 | −175.3 | −85.5 |
| 7 | 3.832 | 4.343 | 4.1439 | 4.5098 | −381.9 | −207.1 |
| 8 | 4.146 | 5.695 | 4.1657 | 4.3286 | −584.9 | −454.7 |

The mean shift is −431.0 meV, with a standard error of 78.5 meV over the 8 snapshots. The wide groups, of 7 and 1 levels, give −270.2 meV, and that difference, the standard error and the difference between the two gaps at rest make an error bar of 1046.8 meV in quadrature. DFT's mean energy above rest is 1.44 times the potential's. In the snapshots the root mean square displacements along one axis are 7.5 pm for O, 7.6 pm for Mn, 6.3 pm for Ni and 10.6 pm for Hg, and the farthest that any atom lies from its site is 0.47 Å.

### Polar waves longer than the supercell

A periodic supercell holds no wave longer than itself, and so misses the long-range field of those longitudinal optical phonons, which binds a free electron and a free hole. That part is added by Fröhlich's model, to lowest order, over a sphere of wave vectors with the volume of the supercell's zone. Its radius is q = (6π²/1255)^(1/3) = 0.3614 Å⁻¹. A phonon of energy ħω and strength s moves an edge of mass m into the gap by s (e²k/π) [(n + 1) arctan(q/k) + (n/2) ln|(q − k)/(q + k)|], where k = √(2mω/ħ), n is its Bose occupation and e² = 14.400 eV Å. The second term, for absorption, works against the first, so this part need not grow on warming. Its singularity at q = k is rounded off over a tenth of k.

The phonons and strengths are the poles of the inverse of the direction-averaged permittivity, from this polymorph's Born charges, modes at Γ and electronic permittivity, ε∞ = 5.225. Those three are taken from the calculation of the permittivity and Born charges, by perturbation theory and finite displacements. Poles with strengths under 0.0001 are left out. The rest add up to 0.0918, and all together would give 1/ε∞ less the inverse of the static permittivity. The bands' curvatures are second differences of VASP's r²SCAN levels in the relaxed structure, at each edge and 0.05 Å⁻¹ to either side of it:

| Inverse mass (1/mₑ) | Along x | Along y | Along z |
| --- | --- | --- | --- |
| Holes | 0.861 | 0.367 | 0.220 |
| Electrons | 0.856 | 0.105 | 0.226 |

The masses are the inverses of these. The formula is averaged over 400 directions d, along each of which the inverse mass is the sum of d²/m over x, y and z. Those masses are from a run without a U that started from parallel spins, and the permittivity has its own calculation's spin order and U, so they need not be of the supercell's electronic state.

| Phonon (meV) | Strength s | Hole at 0 K (meV) | Electron at 0 K (meV) | Hole at 300 K (meV) | Electron at 300 K (meV) | Hole at 600 K (meV) | Electron at 600 K (meV) |
| --- | --- | --- | --- | --- | --- | --- | --- |
| 6.67 | 0.0004 | 0.2 | 0.2 | 0.7 | 0.8 | 1.3 | 1.4 |
| 7.13 | 0.0004 | 0.2 | 0.2 | 0.7 | 0.8 | 1.2 | 1.4 |
| 8.93 | 0.0010 | 0.5 | 0.5 | 1.4 | 1.5 | 2.5 | 2.7 |
| 9.50 | 0.0027 | 1.3 | 1.4 | 3.6 | 4.0 | 6.5 | 7.1 |
| 14.42 | 0.0002 | 0.1 | 0.1 | 0.2 | 0.2 | 0.3 | 0.4 |
| 21.37 | 0.0009 | 0.6 | 0.7 | 0.9 | 1.0 | 1.5 | 1.5 |
| 23.04 | 0.0003 | 0.2 | 0.2 | 0.3 | 0.3 | 0.4 | 0.4 |
| 25.45 | 0.0004 | 0.2 | 0.3 | 0.3 | 0.4 | 0.5 | 0.5 |
| 30.22 | 0.0002 | 0.2 | 0.2 | 0.2 | 0.2 | 0.3 | 0.3 |
| 37.47 | 0.0002 | 0.2 | 0.2 | 0.2 | 0.2 | 0.3 | 0.3 |
| 39.35 | 0.0012 | 0.9 | 1.0 | 1.1 | 1.2 | 1.4 | 1.4 |
| 47.44 | 0.0002 | 0.2 | 0.2 | 0.2 | 0.2 | 0.2 | 0.2 |
| 52.06 | 0.0004 | 0.4 | 0.4 | 0.4 | 0.4 | 0.5 | 0.5 |
| 55.74 | 0.0002 | 0.2 | 0.2 | 0.2 | 0.2 | 0.2 | 0.2 |
| 57.46 | 0.0014 | 1.3 | 1.4 | 1.4 | 1.4 | 1.6 | 1.5 |
| 59.73 | 0.0010 | 0.9 | 1.0 | 1.0 | 1.0 | 1.1 | 1.1 |
| 61.64 | 0.0009 | 0.8 | 0.9 | 0.8 | 0.9 | 1.0 | 0.9 |
| 62.22 | 0.0002 | 0.2 | 0.2 | 0.2 | 0.2 | 0.2 | 0.2 |
| 66.01 | 0.0017 | 1.7 | 1.8 | 1.7 | 1.8 | 1.9 | 1.9 |
| 69.02 | 0.0007 | 0.7 | 0.7 | 0.7 | 0.7 | 0.7 | 0.7 |
| 72.28 | 0.0005 | 0.5 | 0.6 | 0.5 | 0.6 | 0.6 | 0.6 |
| 75.89 | 0.0257 | 25.8 | 27.8 | 26.2 | 27.7 | 28.1 | 27.7 |
| 81.27 | 0.0055 | 5.6 | 6.0 | 5.7 | 6.0 | 6.0 | 5.9 |
| 86.57 | 0.0457 | 47.6 | 51.1 | 48.0 | 50.9 | 49.9 | 49.8 |
| Sum | 0.0918 | 90.2 | 97.1 | 96.5 | 102.5 | 108.2 | 108.4 |

Both edges move into the gap, so its shift is minus their sum. A band isn't parabolic over the whole sphere, so the sum is repeated with every mass halved and doubled, and the larger change is its error bar.

| T (K) | Shift of the gap (meV) | With the masses halved | Doubled | Error bar |
| --- | --- | --- | --- | --- |
| 0 | −187.3 | −152.0 | −220.9 | 35.3 |
| 300 | −199.0 | −164.3 | −229.0 | 34.7 |
| 600 | −216.6 | −191.3 | −225.8 | 25.3 |

Fröhlich's coupling constant, the sum of s e²k/2ħω averaged over directions, is 2.03 for holes and 2.39 for electrons with these masses. Thermally averaged masses and one effective phonon would give other constants.

### Thermal expansion

The expansion hasn't been calculated up to these temperatures, so the shifts are at a fixed lattice.

### Error bars and the sum

The sampling error is the standard error over the patterns. The error from the choice of levels is the difference from the wide groups' mean shifts, of −244.4 meV at 0 K, −366.3 meV at 300 K and −602.0 meV at 600 K. The error from the size is the difference between the two supercells' wide groups at 300 K, |−366.3 − (−338.3)| = 28.0 meV, or that difference's standard error of 88.9 meV if it is more. It includes the smaller supercell's sampling noise and its coarser sum over the electrons' wave vectors, and tests no direction in which the two are equally long. At another temperature it is multiplied by the ratio of the wide groups' shifts, capped at 2. The error from the amplitudes is the shift times |1/√r − 1| at 0 K, and times |1/r − 1| above.

| T (K) | Sampling (meV) | Choice of levels (meV) | Supercell's size, by the wider groups (meV) | Amplitudes (meV) | In quadrature (meV) | DFT's restoring work over the harmonic one |
| --- | --- | --- | --- | --- | --- | --- |
| 0 | 25.7 | 67.6 | 59.3 | 48.8 | 105.4 | 1.41 |
| 300 | 17.6 | 96.2 | 88.9 | 161.5 | 208.7 | 1.54 |
| 600 | 29.5 | 148.5 | 146.0 | 276.6 | 347.5 | 1.58 |

The parts add up as follows, and their bars in quadrature.

| T (K) | In the supercell (meV) | By longer polar waves (meV) | In all (meV) | In all, as a share of the gap at rest (%) |
| --- | --- | --- | --- | --- |
| 0 | −312 ± 105 | −187 ± 35 | −499 ± 111 | −28.0 ± 6.2 |
| 300, with strained bonds | −462 ± 209 | −199 ± 35 | −661 ± 212 | −37.2 ± 11.9 |
| 600, with strained bonds | −750 ± 348 | −217 ± 25 | −967 ± 348 | −54.4 ± 19.6 |
| 300, by classical dynamics | −431 ± 1047 | −199 ± 35 | −630 ± 1047 | −35.4 ± 58.8 |

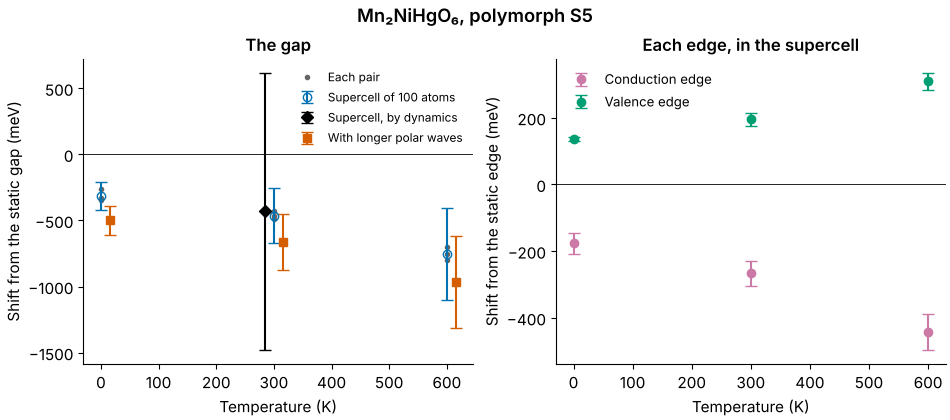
The gap's shift from its value with the atoms at rest, with its error bars (left), and each edge's shift in the main supercell, with its standard error (right). Points of one temperature are set a little apart. The diamond is measured from the potential's own structure at rest. The harmonic points at 300 and 600 K have strained bonds.

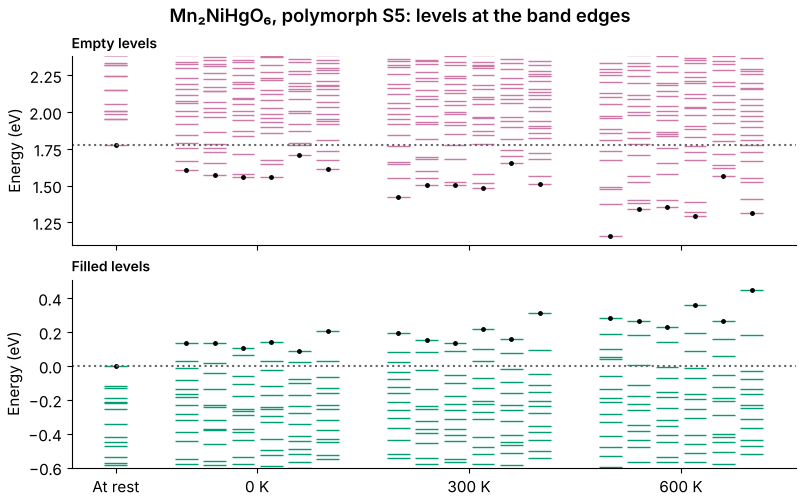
The levels at each band edge's wave vector in the main supercell, at rest and in each displaced arrangement that is used, measured from the highest filled level at rest. Black dots are the means that stand for the edges, and the dotted lines are those at rest.

### Limits

No bar covers the functional's error in the coupling. Self-trapping, spin disorder and spin–orbit coupling are left out. Each edge is followed at one wave vector and in one spin, and another may pass it.

4 of the supercell's 297 modes are imaginary or under 0.25 THz in the potential. They are given no amplitude, so their part of the harmonic shift is missing and no bar covers it.

The phonons are those of the potential's own structure, whose atoms lie up to 0.19 Å from DFT's.

At 0, 300 and 600 K DFT's restoring work is over 1.25 times the harmonic one. The amplitudes' error is then one-sided, towards a smaller shift. Rows where it is over 1.5 times are marked as strained. At 600 K the most shortened contact, Mn–O, closes from 1.94 to 1.57 Å.

The row by dynamics has 8 snapshots of the potential's anharmonic motion, in which DFT's energy above rest is 1.44 times the potential's and atoms lie up to 0.47 Å from their sites. It is measured from the potential's own structure, whose gap is 0.748 eV and on which DFT's root mean square force is 1.36 eV/Å, so its edges need not be the same states. Its bar covers that gap's difference from DFT's structure's, sampling and the choice of levels. It lacks the supercell's zero-point motion, so it can't be set against the row at 0 K.

The longer polar waves' part is for a free electron and a free hole, and would be smaller for a bound pair. Its bar is from halving and doubling the masses. They come from a run without a U that started from parallel spins, so this state's own may lie outside that range.

Thermal expansion is left out.

The harmonic row at 300 K has strained bonds and the one by dynamics has its limits above, so neither is preferred, and their difference is a further measure of the error.

### Wall time and hardware

Phonons by finite displacements in PET-MAD, supercells of 100 and 40 atoms: 86 s of wall time on 16 virtual x86-64 CPUs (AMD EPYC), loading included
Molecular dynamics in PET-MAD, 100 atoms, 3800 steps: 882 s of wall time on 16 virtual x86-64 CPUs (AMD EPYC), loading included
The supercells ran on VASP 6.6.1 with local patches, in revision r9 of those patches

## Absorption with the atoms in motion, of Mn2NiHgO6 in polymorph S5

Structure: S5 (P-1), 20 atoms
Spins: collinear, with opposed sublattices (Mn↑, Mn↑, Mn↑, Mn↑, Ni↓, Ni↓), held fully ordered at every temperature; U − J: Mn 1.8 eV, Ni 3.2 eV, from the calculation of the Hubbard U in polymorph S2

Displacing a supercell's atoms lets light drive transitions that the static crystal forbids, by momentum or by symmetry, and it shifts and smears the allowed ones. So the independent-particle spectrum of the main supercell of 100 atoms, from the calculation of the gap against temperature, is compared at rest and as displaced for 300 K. Each is VASP's, in r²SCAN+rVV10+U at the held density, on a 2×3×3 mesh of 9 distinct wave vectors, with Gaussians of 0.1 eV. It is used up to 4.62 eV, within which the empty bands cover every transition. The density comes from one wave vector and the mesh need not have the crystal's symmetry, so directions that should be alike can differ a little.

### At rest

The least gap on the mesh is 0.6225 eV. VASP printed these diagonal components:

```
  frequency dependent IMAGINARY DIELECTRIC FUNCTION (independent particle, no local field effects) density-density
     E(ev)      X         Y         Z
    0.500000    0.000000    0.000000    0.000000
    0.600000    0.000000    0.000000    0.000000
    0.700000    0.000000    0.000000    0.000000
    0.800000    0.000000    0.000000    0.000000
    0.900000    0.000000    0.000000    0.000000
    1.000000    0.000000    0.000000    0.000000
    1.100000    0.000007    0.000015    0.000047
    1.200000    0.000993    0.001306    0.004102
    1.300000    0.026891    0.023970    0.068284
    1.400000    0.169889    0.123500    0.304905
    1.500000    0.456231    0.225147    0.584753
    1.600000    0.874329    0.326990    0.791017
    1.700000    1.329528    0.498017    1.107052
    1.800000    1.663566    0.756889    1.580861
    1.900000    2.202814    1.479241    2.242208
    2.000000    2.839475    1.962826    2.658018
    2.100000    3.660505    1.664102    2.721278
    2.200000    4.225906    1.908898    3.169375
    2.300000    4.605805    2.665640    3.819172
    2.400000    4.758600    2.960107    4.126510
    2.500000    4.864681    3.020311    4.882217
    2.600000    4.910533    3.247821    5.547958
    2.700000    5.616712    3.454428    5.480807
    2.800000    6.690935    3.297491    5.346282
    2.900000    6.454828    3.324332    5.300183
    3.000000    5.545135    3.393516    4.383361
    3.100000    5.150537    3.327047    4.455141
    3.200000    5.156666    3.366623    5.087934
    3.300000    4.987719    3.546338    5.436371
    3.400000    5.314357    3.406054    5.204631
    3.500000    5.283617    3.327707    4.629390
    3.600000    5.200515    3.294057    4.475127
    3.700000    5.132037    3.229753    4.538434
    3.800000    5.325822    3.435252    4.651284
    3.900000    5.316067    3.774537    5.047410
    4.000000    5.118213    4.136409    5.291007
    4.100000    5.423566    4.766206    5.519710
    4.200000    5.553690    4.880472    5.854671
    4.300000    5.446953    4.710501    6.118519
    4.400000    5.467668    4.892782    6.171151
    4.500000    5.601704    5.370124    6.446837
    4.600000    5.703739    5.789828    6.084515
```

### At 300 K, snapshot 2

The least gap on the mesh is 0.4407 eV. VASP printed these diagonal components:

```
  frequency dependent IMAGINARY DIELECTRIC FUNCTION (independent particle, no local field effects) density-density
     E(ev)      X         Y         Z
    0.500000    0.000000    0.000000    0.000000
    0.600000    0.000000    0.000000    0.000000
    0.700000    0.000001    0.000000    0.000001
    0.800000    0.000103    0.000043    0.000132
    0.900000    0.004214    0.001537    0.004582
    1.000000    0.060833    0.015798    0.056835
    1.100000    0.254783    0.075848    0.235680
    1.200000    0.363064    0.194121    0.421973
    1.300000    0.497771    0.251508    0.657853
    1.400000    0.756914    0.302539    0.830439
    1.500000    1.117448    0.583023    1.019911
    1.600000    1.341344    0.888364    1.248187
    1.700000    1.644550    1.183187    1.658807
    1.800000    2.146700    1.467545    2.061982
    1.900000    2.564897    1.800832    2.507883
    2.000000    2.886649    2.164296    2.893608
    2.100000    3.324525    2.359056    3.334141
    2.200000    3.928258    2.619925    3.899252
    2.300000    4.347152    3.010918    4.311600
    2.400000    4.501571    3.223737    4.575071
    2.500000    4.736245    3.353520    4.974613
    2.600000    5.167398    3.430857    5.250223
    2.700000    5.437645    3.380804    5.288067
    2.800000    5.673941    3.512437    5.200282
    2.900000    6.015770    3.640078    5.205039
    3.000000    6.079521    3.645064    5.127302
    3.100000    5.732562    3.624718    5.059961
    3.200000    5.407889    3.499235    5.024741
    3.300000    5.445516    3.358479    5.041098
    3.400000    5.472210    3.307748    5.119057
    3.500000    5.412574    3.432925    5.178140
    3.600000    5.401206    3.689085    5.035113
    3.700000    5.460892    3.839028    5.069867
    3.800000    5.562843    4.038828    5.275730
    3.900000    5.431933    4.236451    5.419113
    4.000000    5.194735    4.364810    5.468620
    4.100000    5.069287    4.564963    5.488502
    4.200000    5.242303    4.933440    5.430859
    4.300000    5.400306    5.360128    5.520981
    4.400000    5.434357    5.722998    5.608949
    4.500000    5.462755    5.966027    5.618677
    4.600000    5.469445    5.784439    5.599071
```

### At 300 K, snapshot 4

The least gap on the mesh is 0.1870 eV. VASP printed these diagonal components:

```
  frequency dependent IMAGINARY DIELECTRIC FUNCTION (independent particle, no local field effects) density-density
     E(ev)      X         Y         Z
    0.500000    0.000000    0.000000    0.000000
    0.600000    0.000000    0.000000    0.000000
    0.700000    0.000017    0.000025    0.000059
    0.800000    0.001649    0.002438    0.005393
    0.900000    0.026493    0.042706    0.081512
    1.000000    0.088739    0.168553    0.239778
    1.100000    0.203563    0.244750    0.283615
    1.200000    0.733510    0.476476    0.587390
    1.300000    1.359701    0.815349    1.036618
    1.400000    1.593513    0.953330    1.249228
    1.500000    1.893637    1.042004    1.406391
    1.600000    2.030781    1.282486    1.728279
    1.700000    2.202606    1.602786    2.193496
    1.800000    2.605856    1.854506    2.612969
    1.900000    3.185975    2.066592    2.808431
    2.000000    3.645772    2.272048    3.001487
    2.100000    3.966225    2.494354    3.296935
    2.200000    4.390156    2.816363    3.723418
    2.300000    4.515077    3.098070    4.022512
    2.400000    4.322561    3.229236    4.303031
    2.500000    4.457729    3.308868    4.637175
    2.600000    5.056522    3.503353    4.996661
    2.700000    5.665472    3.770289    5.029430
    2.800000    5.706497    3.881255    4.807078
    2.900000    5.686633    3.752622    4.854118
    3.000000    5.726771    3.559418    5.010229
    3.100000    5.559068    3.559472    5.194725
    3.200000    5.171107    3.651049    5.371810
    3.300000    4.970537    3.787288    5.541397
    3.400000    4.970520    3.872224    5.437773
    3.500000    5.002000    3.930173    5.360789
    3.600000    4.912871    3.942655    5.327544
    3.700000    4.760719    3.992255    5.229808
    3.800000    4.708490    4.223875    5.196879
    3.900000    4.698250    4.546569    5.208674
    4.000000    4.822838    5.006626    5.251644
    4.100000    4.951626    5.238620    5.284723
    4.200000    5.067298    5.215177    5.288625
    4.300000    5.200957    5.294559    5.460343
    4.400000    5.454943    5.416782    5.640964
    4.500000    5.613380    5.541987    5.640518
    4.600000    5.576366    5.579731    5.587111
```

### At 300 K, snapshot 6

The least gap on the mesh is 0.5204 eV. VASP printed these diagonal components:

```
  frequency dependent IMAGINARY DIELECTRIC FUNCTION (independent particle, no local field effects) density-density
     E(ev)      X         Y         Z
    0.500000    0.000000    0.000000    0.000000
    0.600000    0.000000    0.000000    0.000000
    0.700000    0.000000    0.000000    0.000000
    0.800000    0.000000    0.000000    0.000000
    0.900000    0.000000    0.000000    0.000001
    1.000000    0.000179    0.000046    0.000222
    1.100000    0.015298    0.002882    0.014041
    1.200000    0.208707    0.034403    0.150503
    1.300000    0.553123    0.122425    0.370980
    1.400000    0.783345    0.261048    0.523088
    1.500000    1.195435    0.471642    0.874773
    1.600000    1.576809    0.727803    1.408362
    1.700000    1.894553    0.968711    1.752083
    1.800000    2.219158    1.274417    2.089301
    1.900000    2.480720    1.612280    2.448992
    2.000000    2.905759    1.957039    2.800213
    2.100000    3.354069    2.177351    3.225071
    2.200000    4.034105    2.430680    3.636888
    2.300000    4.609323    2.807195    3.971677
    2.400000    4.775384    3.184250    4.350219
    2.500000    4.812499    3.353172    4.725607
    2.600000    5.146447    3.471333    4.970232
    2.700000    5.429527    3.516833    5.023750
    2.800000    5.423470    3.529615    4.966823
    2.900000    5.358471    3.572416    4.808287
    3.000000    5.357847    3.625245    4.656395
    3.100000    5.418514    3.667301    4.609884
    3.200000    5.665232    3.629469    4.854377
    3.300000    5.734542    3.566061    4.997839
    3.400000    5.486439    3.603516    5.102714
    3.500000    5.446489    3.700605    5.230971
    3.600000    5.274649    3.837791    5.177322
    3.700000    5.032701    4.023575    5.001874
    3.800000    5.009686    4.186647    4.932042
    3.900000    5.120743    4.303801    5.152393
    4.000000    5.310352    4.448705    5.446642
    4.100000    5.375988    4.610492    5.672408
    4.200000    5.384267    4.759452    5.738976
    4.300000    5.472981    4.918191    5.768810
    4.400000    5.498100    5.153586    5.794605
    4.500000    5.455518    5.445320    5.689546
    4.600000    5.448508    5.602915    5.510929
```

### At 300 K, snapshot 8

The least gap on the mesh is 0.1150 eV. VASP printed these diagonal components:

```
  frequency dependent IMAGINARY DIELECTRIC FUNCTION (independent particle, no local field effects) density-density
     E(ev)      X         Y         Z
    0.500000    0.000066    0.000016    0.000036
    0.600000    0.003269    0.000889    0.002295
    0.700000    0.024573    0.008609    0.023688
    0.800000    0.039713    0.023031    0.058453
    0.900000    0.064305    0.035809    0.083610
    1.000000    0.169216    0.056686    0.148671
    1.100000    0.343612    0.124797    0.324485
    1.200000    0.453526    0.174524    0.403437
    1.300000    0.715417    0.304031    0.548460
    1.400000    1.223645    0.585237    0.937905
    1.500000    1.815846    0.851786    1.311608
    1.600000    1.978198    0.963963    1.557718
    1.700000    2.039519    1.074743    1.955309
    1.800000    2.399711    1.341980    2.665648
    1.900000    2.934034    1.658582    3.152650
    2.000000    3.391382    1.903732    3.337474
    2.100000    3.867495    2.239122    3.669665
    2.200000    4.370988    2.599213    3.985823
    2.300000    4.744538    2.802854    4.324334
    2.400000    5.007076    3.039171    4.686365
    2.500000    5.253148    3.175544    4.785886
    2.600000    5.233310    3.216462    4.921450
    2.700000    5.229641    3.382426    4.860000
    2.800000    5.239882    3.474439    4.810986
    2.900000    5.358148    3.445757    4.764933
    3.000000    5.737249    3.490902    4.620413
    3.100000    6.119016    3.494490    4.535994
    3.200000    6.234544    3.479560    4.572353
    3.300000    5.986198    3.583749    4.845545
    3.400000    5.690997    3.727271    5.002654
    3.500000    5.436139    3.742783    4.988340
    3.600000    5.279402    3.740699    5.203572
    3.700000    5.106445    3.824384    5.451880
    3.800000    5.047560    3.952056    5.364443
    3.900000    5.071315    4.201321    5.263274
    4.000000    5.120192    4.423437    5.331339
    4.100000    5.160532    4.634883    5.451995
    4.200000    5.201719    4.930505    5.546989
    4.300000    5.349949    5.220302    5.612400
    4.400000    5.375665    5.307619    5.605796
    4.500000    5.388195    5.417572    5.624508
    4.600000    5.469746    5.589207    5.568314
```

### The onset and the weight

VASP's data file has the same curves more finely. Averaged over the three directions, over steps of 0.02 eV, and over each pair of arrangements, they are:

```
E (eV), at rest, snapshots 2 and 4, snapshots 6 and 8
0.52 0.0000 0.0000 0.0001
0.54 0.0000 0.0000 0.0001
0.56 0.0000 0.0000 0.0003
0.58 0.0000 0.0000 0.0006
0.60 0.0000 0.0000 0.0011
0.62 0.0000 0.0000 0.0019
0.64 0.0000 0.0000 0.0032
0.66 0.0000 0.0000 0.0049
0.68 0.0000 0.0000 0.0071
0.70 0.0000 0.0000 0.0095
0.72 0.0000 0.0000 0.0120
0.74 0.0000 0.0001 0.0145
0.76 0.0000 0.0003 0.0166
0.78 0.0000 0.0008 0.0185
0.80 0.0000 0.0017 0.0202
0.82 0.0000 0.0033 0.0218
0.84 0.0000 0.0062 0.0236
0.86 0.0000 0.0108 0.0255
0.88 0.0000 0.0176 0.0279
0.90 0.0000 0.0270 0.0307
0.92 0.0000 0.0390 0.0341
0.94 0.0000 0.0534 0.0386
0.96 0.0000 0.0697 0.0445
0.98 0.0000 0.0871 0.0524
1.00 0.0000 0.1051 0.0627
1.02 0.0000 0.1237 0.0752
1.04 0.0000 0.1432 0.0897
1.06 0.0000 0.1644 0.1054
1.08 0.0000 0.1885 0.1215
1.10 0.0000 0.2167 0.1375
1.12 0.0001 0.2507 0.1534
1.14 0.0002 0.2919 0.1699
1.16 0.0005 0.3412 0.1884
1.18 0.0010 0.3987 0.2107
1.20 0.0022 0.4630 0.2379
1.22 0.0044 0.5315 0.2703
1.24 0.0084 0.6001 0.3075
1.26 0.0149 0.6645 0.3482
1.28 0.0251 0.7214 0.3911
1.30 0.0401 0.7693 0.4359
1.32 0.0607 0.8089 0.4830
1.34 0.0875 0.8431 0.5338
1.36 0.1202 0.8757 0.5897
1.38 0.1581 0.9099 0.6516
1.40 0.1996 0.9479 0.7193
1.42 0.2432 0.9903 0.7918
1.44 0.2877 1.0359 0.8669
1.46 0.3323 1.0831 0.9425
1.48 0.3770 1.1304 1.0163
1.50 0.4221 1.1770 1.0865
1.52 0.4677 1.2229 1.1522
1.54 0.5143 1.2690 1.2129
1.56 0.5620 1.3164 1.2688
1.58 0.6117 1.3665 1.3204
1.60 0.6644 1.4202 1.3687
1.62 0.7211 1.4779 1.4146
1.64 0.7822 1.5398 1.4600
1.66 0.8467 1.6058 1.5069
1.68 0.9128 1.6753 1.5577
1.70 0.9781 1.7477 1.6146
1.72 1.0414 1.8223 1.6791
1.74 1.1042 1.8981 1.7512
1.76 1.1703 1.9743 1.8300
1.78 1.2454 2.0500 1.9133
1.80 1.3349 2.1249 1.9983
1.82 1.4414 2.1988 2.0824
1.84 1.5640 2.2721 2.1634
1.86 1.6981 2.3448 2.2401
1.88 1.8370 2.4173 2.3124
1.90 1.9743 2.4890 2.3811
1.92 2.1045 2.5593 2.4476
1.94 2.2234 2.6272 2.5133
1.96 2.3280 2.6916 2.5795
1.98 2.4157 2.7525 2.6470
2.00 2.4857 2.8106 2.7160
2.02 2.5391 2.8675 2.7867
2.04 2.5796 2.9257 2.8591
2.06 2.6127 2.9876 2.9334
2.08 2.6449 3.0553 3.0099
2.10 2.6827 3.1296 3.0890
2.12 2.7317 3.2104 3.1707
2.14 2.7967 3.2964 3.2547
2.16 2.8804 3.3855 3.3402
2.18 2.9831 3.4751 3.4256
2.20 3.1021 3.5626 3.5094
2.22 3.2315 3.6450 3.5902
2.24 3.3635 3.7199 3.6671
2.26 3.4895 3.7851 3.7399
2.28 3.6019 3.8396 3.8095
2.30 3.6956 3.8837 3.8765
2.32 3.7692 3.9187 3.9418
2.34 3.8251 3.9475 4.0051
2.36 3.8690 3.9730 4.0657
2.38 3.9079 3.9984 4.1222
2.40 3.9488 4.0261 4.1734
2.42 3.9966 4.0581 4.2184
2.44 4.0531 4.0954 4.2576
2.46 4.1173 4.1390 4.2916
2.48 4.1861 4.1889 4.3222
2.50 4.2556 4.2450 4.3510
2.52 4.3225 4.3064 4.3793
2.54 4.3859 4.3716 4.4081
2.56 4.4467 4.4384 4.4373
2.58 4.5071 4.5045 4.4660
2.60 4.5689 4.5671 4.4930
2.62 4.6317 4.6240 4.5170
2.64 4.6932 4.6728 4.5372
2.66 4.7507 4.7122 4.5531
2.68 4.8027 4.7416 4.5651
2.70 4.8506 4.7614 4.5735
2.72 4.8980 4.7735 4.5788
2.74 4.9485 4.7802 4.5812
2.76 5.0034 4.7845 4.5809
2.78 5.0596 4.7895 4.5784
2.80 5.1107 4.7971 4.5741
2.82 5.1477 4.8081 4.5688
2.84 5.1621 4.8216 4.5631
2.86 5.1477 4.8359 4.5579
2.88 5.1016 4.8489 4.5538
2.90 5.0248 4.8588 4.5515
2.92 4.9221 4.8649 4.5518
2.94 4.8014 4.8672 4.5550
2.96 4.6735 4.8664 4.5613
2.98 4.5500 4.8632 4.5704
3.00 4.4423 4.8579 4.5814
3.02 4.3593 4.8504 4.5934
3.04 4.3062 4.8401 4.6054
3.06 4.2834 4.8264 4.6171
3.08 4.2873 4.8091 4.6286
3.10 4.3117 4.7883 4.6410
3.12 4.3499 4.7651 4.6555
3.14 4.3958 4.7414 4.6731
3.16 4.4445 4.7193 4.6939
3.18 4.4925 4.7010 4.7166
3.20 4.5367 4.6880 4.7391
3.22 4.5746 4.6809 4.7588
3.24 4.6048 4.6793 4.7736
3.26 4.6274 4.6816 4.7825
3.28 4.6440 4.6860 4.7860
3.30 4.6566 4.6906 4.7855
3.32 4.6665 4.6942 4.7827
3.34 4.6728 4.6960 4.7790
3.36 4.6729 4.6964 4.7754
3.38 4.6632 4.6963 4.7720
3.40 4.6409 4.6967 4.7689
3.42 4.6056 4.6984 4.7661
3.44 4.5599 4.7021 4.7635
3.46 4.5088 4.7074 4.7612
3.48 4.4584 4.7135 4.7592
3.50 4.4142 4.7193 4.7576
3.52 4.3798 4.7236 4.7563
3.54 4.3558 4.7255 4.7553
3.56 4.3406 4.7248 4.7544
3.58 4.3308 4.7220 4.7534
3.60 4.3232 4.7181 4.7522
3.62 4.3156 4.7144 4.7506
3.64 4.3077 4.7123 4.7485
3.66 4.3010 4.7127 4.7459
3.68 4.2977 4.7169 4.7431
3.70 4.3006 4.7258 4.7402
3.72 4.3120 4.7399 4.7378
3.74 4.3341 4.7592 4.7366
3.76 4.3683 4.7827 4.7375
3.78 4.4147 4.8085 4.7414
3.80 4.4711 4.8343 4.7490
3.82 4.5329 4.8581 4.7610
3.84 4.5933 4.8786 4.7776
3.86 4.6457 4.8955 4.7987
3.88 4.6854 4.9100 4.8238
3.90 4.7121 4.9236 4.8523
3.92 4.7294 4.9381 4.8831
3.94 4.7446 4.9549 4.9154
3.96 4.7657 4.9744 4.9483
3.98 4.7994 4.9959 4.9811
4.00 4.8496 5.0181 5.0134
4.02 4.9158 5.0394 5.0445
4.04 4.9941 5.0583 5.0741
4.06 5.0782 5.0742 5.1018
4.08 5.1608 5.0876 5.1274
4.10 5.2357 5.0996 5.1510
4.12 5.2990 5.1122 5.1729
4.14 5.3493 5.1269 5.1940
4.16 5.3867 5.1455 5.2150
4.18 5.4129 5.1687 5.2370
4.20 5.4291 5.1965 5.2604
4.22 5.4369 5.2284 5.2858
4.24 5.4380 5.2632 5.3126
4.26 5.4346 5.2995 5.3399
4.28 5.4295 5.3362 5.3663
4.30 5.4256 5.3729 5.3902
4.32 5.4256 5.4090 5.4105
4.34 5.4322 5.4447 5.4267
4.36 5.4475 5.4798 5.4390
4.38 5.4735 5.5139 5.4483
4.40 5.5113 5.5463 5.4559
4.42 5.5606 5.5759 5.4631
4.44 5.6192 5.6011 5.4712
4.46 5.6832 5.6208 5.4807
4.48 5.7473 5.6340 5.4917
4.50 5.8055 5.6401 5.5034
4.52 5.8521 5.6395 5.5146
4.54 5.8824 5.6333 5.5237
4.56 5.8934 5.6230 5.5299
4.58 5.8847 5.6111 5.5325
4.60 5.8586 5.5995 5.5314
```

Each is summed from zero, a row standing for 0.01 eV on either side, and the table gives the photon energy by which the area reaches each value. Areas are used since the mesh leaves spikes in the curve itself.

| Area under ε₂ from zero (eV) | Reached at rest by (eV) | At 300 K, snapshots 2 and 4 (eV) | At 300 K, snapshots 6 and 8 (eV) | Shift (meV) |
| --- | --- | --- | --- | --- |
| 0.01 | 1.387 | 1.023 | 1.017 | −367 ± 3 |
| 0.03 | 1.465 | 1.129 | 1.169 | −316 ± 20 |
| 0.1 | 1.604 | 1.276 | 1.359 | −287 ± 41 |
| 0.3 | 1.805 | 1.491 | 1.570 | −274 ± 39 |
| 1 | 2.121 | 1.891 | 1.945 | −203 ± 27 |
| 3 | 2.642 | 2.476 | 2.508 | −150 ± 16 |

The area in each window, in eV, shows how the motion changes the absorption there.

| Window (eV) | At rest | At 300 K |
| --- | --- | --- |
| 0.5 to 1.0 | 0.0000 | 0.0081 ± 0.0007 |
| 1.0 to 1.5 | 0.0435 | 0.2555 ± 0.0472 |
| 1.5 to 2.0 | 0.6400 | 0.9517 ± 0.0254 |
| 2.0 to 2.5 | 1.6796 | 1.8164 ± 0.0035 |
| 2.5 to 3.0 | 2.3972 | 2.3113 ± 0.0449 |
| 3.0 to 3.5 | 2.2550 | 2.3628 ± 0.0019 |
| 3.5 to 4.0 | 2.2399 | 2.4015 ± 0.0049 |
| 4.0 to 4.5 | 2.6931 | 2.6538 ± 0.0015 |

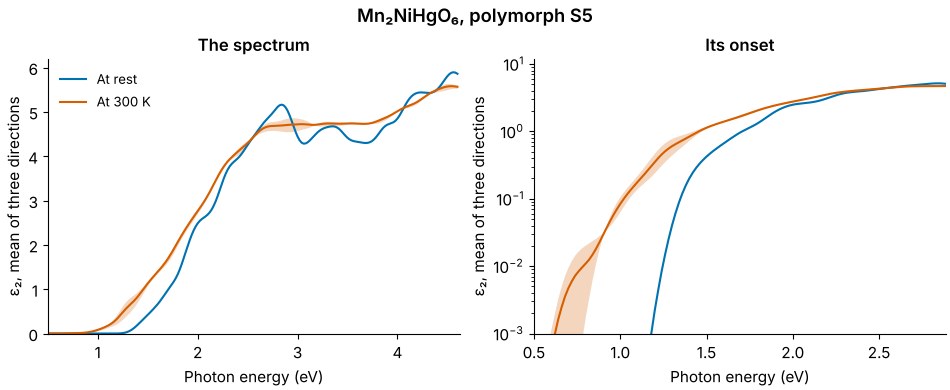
The imaginary part of the permittivity in a supercell of 100 atoms of PET-MAD's structure, at rest and displaced as at 300 K, on a linear and a logarithmic scale. The shading spans the two pairs of arrangements. Both curves have the same Gaussian smearing of 0.1 eV.

### Limits

Both curves are for PET-MAD's version of the structure, and not DFT's. At rest its gap is 0.75 eV where DFT's structure has 1.78 eV, and DFT's root mean square force on it is 1.36 eV/Å. So its band edges and its spectrum at rest differ from the polymorph's own, which no bar covers.

The mesh's least gap at rest is 0.62 eV, against 0.75 eV at the wave vectors that the calculation of the gap against temperature follows, and 1.78 eV in the cell of DFT's structure, whose run has its own cutoff and wave vectors. A mesh this coarse can leave false peaks in either curve, and no finer one was tried.

The smallest areas can follow the smearing's tail and each arrangement's outermost levels, whose least gaps on the mesh are 0.44, 0.19, 0.52 and 0.12 eV. Those depend on the supercell's size, so these shifts aren't the gap's.

Electrons and holes don't interact, the gap is that of r²SCAN+rVV10+U, and spin–orbit coupling, thermal expansion and polar waves longer than the supercell are left out.

The bars are half the difference between two pairs of arrangements, and at least one in the last digit. They cover sampling alone, and two pairs can agree by chance.

The arrangements are snapshots of classical dynamics in PET-MAD, with no zero-point motion. The farthest that an atom lies from its site in each is 0.33, 0.44, 0.25 and 0.23 Å.

These arrangements are among those used for the gap against temperature, so agreement with its shifts is no independent check.

### Wall time and hardware

The supercells ran on VASP 6.6.1 with local patches, in revisions r9 and r10 of those patches

## Molecular dynamics of Mn2NiHgO6, polymorph S5

Classical molecular dynamics in a learned interatomic potential, by velocity Verlet with stochastic rescaling of the velocities and of the cell, which sample the constant-temperature, constant-pressure ensemble. It asks whether the structure survives heat, where it melts, and how its atoms move. The nuclei are classical, which overstates the heat capacity and the expansion of light or stiffly bound atoms near room temperature, and understates their motion. The potential has no explicit electrons or spins. The runs last tens of picoseconds in small boxes, so surviving them shows that nothing happens quickly, and says nothing of slow decomposition.

### The box

Relaxed again in the learned potential, the cell has 20 atoms, with a = 5.788, b = 6.381 and c = 7.635 Å, α = 109.4°, β = 100.4° and γ = 101.6°. Its volume is 12.552 Å³ per atom, the same as in r²SCAN+rVV10. This is the smallest cell with its shortest edges, and all directions below refer to it.

| Atom | Element | x | y | z |
| --- | --- | --- | --- | --- |
| 1 | O | 0.3979 | 0.1767 | 0.4865 |
| 2 | O | 0.9231 | 0.1689 | 0.5067 |
| 3 | O | 0.4267 | 0.8317 | 0.8472 |
| 4 | O | 0.0769 | 0.8311 | 0.4933 |
| 5 | O | 0.9243 | 0.8292 | 0.8349 |
| 6 | O | 0.6021 | 0.8233 | 0.5135 |
| 7 | O | 0.5733 | 0.1683 | 0.1528 |
| 8 | O | 0.2327 | 0.1779 | 0.8433 |
| 9 | O | 0.0757 | 0.1708 | 0.1651 |
| 10 | O | 0.7691 | 0.1797 | 0.8427 |
| 11 | O | 0.2309 | 0.8203 | 0.1573 |
| 12 | O | 0.7673 | 0.8221 | 0.1567 |
| 13 | Mn | 0.9292 | 0.9977 | 0.6653 |
| 14 | Mn | 0.2540 | 0.0053 | 0.9972 |
| 15 | Mn | 0.0708 | 0.0023 | 0.3347 |
| 16 | Mn | 0.7460 | 0.9947 | 0.0028 |
| 17 | Ni | 0.5803 | 0.9845 | 0.3270 |
| 18 | Ni | 0.4197 | 0.0155 | 0.6730 |
| 19 | Hg | 0.5000 | 0.5000 | 0.5000 |
| 20 | Hg | 0.0000 | 0.5000 | 0.0000 |

It was repeated 3×3×2 times, which gives 360 atoms and a box 13.9 Å wide at its narrowest. The time step was 2 fs, set by the lightest atom.

### Heating until it flows

Three independent runs began at 100 K and were heated at 20 K/ps at zero pressure, with the cell free to change size and shape. The first run's table has every element. Each row is a mean over 2 ps. An element's order is the projection of its 20 strongest Bragg amplitudes on those of the crystal at rest, Re Σ F(hkl) F₀(hkl)* / Σ |F₀(hkl)|². Vibration lowers it gently, and melting takes it to 0. Its move is the mean squared shift, in Å², of its atoms' mean positions since two rows before. The order counts as lost from where its mean over the atoms stays under 0.25, which sliding layers or turning groups can bring about too. The box flows from where every element's move stays over 1.5 Å².

| T (K) | Enthalpy (meV/atom) | V (Å³/atom) | O order | Mn order | Ni order | Hg order | Mean order | O move | Mn move | Ni move | Hg move |
| --- | --- | --- | --- | --- | --- | --- | --- | --- | --- | --- | --- |
| 120 | 0.0 | 12.574 | 0.98 | 0.99 | 0.99 | 0.99 | 0.99 | 0.00 | 0.00 | 0.00 | 0.00 |
| 160 | 9.4 | 12.597 | 0.98 | 0.99 | 0.99 | 0.99 | 0.98 | 0.00 | 0.00 | 0.00 | 0.00 |
| 200 | 19.8 | 12.608 | 0.97 | 0.98 | 0.99 | 0.98 | 0.98 | 0.00 | 0.00 | 0.00 | 0.00 |
| 240 | 29.5 | 12.585 | 0.97 | 0.98 | 0.99 | 0.98 | 0.98 | 0.00 | 0.00 | 0.00 | 0.00 |
| 280 | 42.6 | 12.625 | 0.96 | 0.98 | 0.98 | 0.98 | 0.97 | 0.00 | 0.00 | 0.00 | 0.00 |
| 320 | 51.7 | 12.681 | 0.96 | 0.98 | 0.98 | 0.98 | 0.97 | 0.00 | 0.00 | 0.00 | 0.00 |
| 360 | 62.4 | 12.637 | 0.95 | 0.97 | 0.98 | 0.97 | 0.96 | 0.00 | 0.00 | 0.00 | 0.00 |
| 400 | 70.5 | 12.653 | 0.94 | 0.97 | 0.98 | 0.97 | 0.95 | 0.00 | 0.00 | 0.00 | 0.00 |
| 440 | 84.5 | 12.635 | 0.94 | 0.96 | 0.97 | 0.96 | 0.95 | 0.00 | 0.00 | 0.00 | 0.00 |
| 480 | 96.3 | 12.628 | 0.93 | 0.96 | 0.97 | 0.96 | 0.95 | 0.00 | 0.00 | 0.00 | 0.00 |
| 520 | 104.1 | 12.638 | 0.93 | 0.96 | 0.97 | 0.96 | 0.94 | 0.00 | 0.00 | 0.00 | 0.00 |
| 560 | 119.0 | 12.656 | 0.92 | 0.95 | 0.96 | 0.95 | 0.93 | 0.00 | 0.00 | 0.00 | 0.00 |
| 600 | 127.1 | 12.698 | 0.92 | 0.95 | 0.97 | 0.94 | 0.93 | 0.00 | 0.00 | 0.00 | 0.01 |
| 640 | 143.2 | 12.776 | 0.92 | 0.95 | 0.96 | 0.92 | 0.93 | 0.01 | 0.00 | 0.00 | 0.01 |
| 680 | 148.2 | 12.734 | 0.92 | 0.95 | 0.96 | 0.92 | 0.93 | 0.00 | 0.00 | 0.00 | 0.02 |
| 720 | 159.7 | 12.745 | 0.91 | 0.95 | 0.95 | 0.92 | 0.92 | 0.00 | 0.00 | 0.00 | 0.01 |
| 760 | 173.5 | 12.861 | 0.90 | 0.94 | 0.96 | 0.92 | 0.92 | 0.00 | 0.00 | 0.00 | 0.01 |
| 800 | 182.9 | 12.798 | 0.88 | 0.93 | 0.95 | 0.92 | 0.90 | 0.00 | 0.00 | 0.00 | 0.00 |
| 840 | 190.6 | 12.847 | 0.90 | 0.94 | 0.95 | 0.91 | 0.91 | 0.00 | 0.00 | 0.00 | 0.03 |
| 880 | 208.2 | 12.838 | 0.89 | 0.94 | 0.95 | 0.89 | 0.91 | 0.01 | 0.00 | 0.00 | 0.01 |
| 920 | 217.6 | 12.809 | 0.89 | 0.93 | 0.95 | 0.89 | 0.90 | 0.00 | 0.00 | 0.00 | 0.03 |
| 960 | 225.9 | 12.779 | 0.90 | 0.94 | 0.96 | 0.89 | 0.91 | 0.01 | 0.00 | 0.00 | 0.01 |
| 1000 | 234.7 | 12.755 | 0.90 | 0.95 | 0.95 | 0.88 | 0.91 | 0.01 | 0.01 | 0.01 | 0.01 |
| 1040 | 247.1 | 12.773 | 0.89 | 0.94 | 0.95 | 0.89 | 0.91 | 0.00 | 0.00 | 0.00 | 0.02 |
| 1080 | 267.6 | 12.880 | 0.89 | 0.94 | 0.95 | 0.86 | 0.91 | 0.01 | 0.01 | 0.01 | 0.03 |
| 1120 | 278.6 | 12.900 | 0.87 | 0.93 | 0.94 | 0.85 | 0.89 | 0.01 | 0.00 | 0.00 | 0.05 |
| 1160 | 286.6 | 12.881 | 0.87 | 0.93 | 0.94 | 0.87 | 0.89 | 0.00 | 0.00 | 0.00 | 0.04 |
| 1200 | 298.3 | 12.893 | 0.90 | 0.94 | 0.96 | 0.83 | 0.90 | 0.00 | 0.00 | 0.00 | 0.08 |
| 1240 | 312.9 | 12.947 | 0.86 | 0.92 | 0.94 | 0.80 | 0.88 | 0.01 | 0.00 | 0.01 | 0.11 |
| 1280 | 319.5 | 12.965 | 0.87 | 0.93 | 0.94 | 0.76 | 0.88 | 0.01 | 0.01 | 0.01 | 0.08 |
| 1320 | 317.7 | 12.876 | 0.82 | 0.89 | 0.92 | 0.75 | 0.84 | 0.01 | 0.01 | 0.01 | 0.18 |
| 1360 | 342.7 | 12.896 | 0.84 | 0.90 | 0.92 | 0.66 | 0.84 | 0.01 | 0.01 | 0.02 | 0.50 |
| 1400 | 359.2 | 12.939 | 0.81 | 0.88 | 0.91 | 0.68 | 0.82 | 0.02 | 0.02 | 0.02 | 0.19 |
| 1440 | 369.8 | 12.944 | 0.84 | 0.91 | 0.92 | 0.70 | 0.85 | 0.01 | 0.01 | 0.01 | 0.48 |
| 1480 | 390.5 | 12.934 | 0.79 | 0.87 | 0.90 | 0.57 | 0.79 | 0.04 | 0.04 | 0.04 | 1.22 |
| 1520 | 393.8 | 12.896 | 0.67 | 0.77 | 0.82 | 0.59 | 0.69 | 0.12 | 0.12 | 0.12 | 0.57 |
| 1560 | 418.5 | 12.950 | 0.65 | 0.75 | 0.81 | 0.61 | 0.68 | 0.05 | 0.05 | 0.05 | 0.85 |
| 1600 | 435.5 | 12.991 | 0.73 | 0.82 | 0.87 | 0.48 | 0.74 | 0.27 | 0.28 | 0.27 | 1.86 |
| 1640 | 453.8 | 13.011 | 0.75 | 0.84 | 0.87 | 0.56 | 0.76 | 0.10 | 0.10 | 0.10 | 1.03 |
| 1680 | 462.6 | 13.033 | 0.60 | 0.69 | 0.74 | 0.44 | 0.62 | 0.16 | 0.16 | 0.17 | 3.28 |
| 1720 | 478.2 | 13.156 | 0.53 | 0.63 | 0.69 | 0.36 | 0.55 | 0.18 | 0.18 | 0.18 | 4.39 |
| 1760 | 493.6 | 13.065 | 0.47 | 0.59 | 0.68 | 0.33 | 0.50 | 0.79 | 0.79 | 0.80 | 7.59 |
| 1800 | 510.2 | 13.111 | 0.68 | 0.80 | 0.84 | 0.29 | 0.68 | 0.10 | 0.09 | 0.10 | 12.41 |
| 1840 | 522.9 | 13.165 | 0.70 | 0.82 | 0.87 | 0.23 | 0.69 | 0.22 | 0.22 | 0.22 | 14.55 |
| 1880 | 541.6 | 12.951 | 0.67 | 0.81 | 0.83 | 0.18 | 0.67 | 0.07 | 0.07 | 0.13 | 12.11 |
| 1920 | 577.3 | 12.964 | 0.43 | 0.55 | 0.59 | 0.22 | 0.45 | 0.43 | 0.43 | 0.76 | 15.38 |
| 1960 | 565.7 | 12.936 | 0.37 | 0.50 | 0.54 | 0.16 | 0.39 | 0.57 | 0.58 | 1.24 | 8.76 |
| 2000 | 570.0 | 13.040 | 0.58 | 0.71 | 0.73 | 0.22 | 0.58 | 0.12 | 0.13 | 0.66 | 7.96 |
| 2040 | 605.4 | 13.118 | 0.39 | 0.52 | 0.58 | 0.14 | 0.41 | 0.30 | 0.31 | 0.60 | 11.46 |
| 2080 | 625.0 | 13.126 | 0.35 | 0.44 | 0.51 | 0.09 | 0.36 | 0.46 | 0.46 | 1.00 | 20.65 |
| 2120 | 597.4 | 13.073 | 0.33 | 0.41 | 0.48 | 0.14 | 0.35 | 0.15 | 0.14 | 0.51 | 23.65 |
| 2160 | 623.5 | 12.996 | 0.39 | 0.48 | 0.55 | 0.17 | 0.40 | 0.97 | 0.98 | 1.73 | 19.68 |
| 2200 | 665.3 | 13.274 | 0.34 | 0.46 | 0.53 | 0.13 | 0.36 | 0.37 | 0.41 | 1.08 | 22.55 |
| 2240 | 707.8 | 13.287 | 0.51 | 0.61 | 0.66 | 0.16 | 0.51 | 0.87 | 0.86 | 1.43 | 17.86 |
| 2280 | 679.8 | 13.175 | 0.18 | 0.28 | 0.35 | 0.14 | 0.21 | 2.05 | 2.10 | 2.17 | 25.71 |
| 2320 | 676.5 | 13.126 | 0.27 | 0.38 | 0.45 | 0.11 | 0.29 | 0.29 | 0.33 | 1.77 | 20.38 |
| 2360 | 721.0 | 13.258 | -0.03 | 0.02 | 0.11 | 0.07 | 0.01 | 0.66 | 0.66 | 1.77 | 26.81 |
| 2400 | 756.4 | 13.307 | 0.05 | 0.11 | 0.19 | 0.07 | 0.08 | 0.36 | 0.34 | 1.62 | 22.26 |
| 2440 | 855.6 | 13.508 | 0.03 | 0.07 | 0.10 | 0.09 | 0.05 | 1.06 | 0.90 | 1.91 | 14.53 |
| 2480 | 969.0 | 14.471 | 0.00 | 0.05 | 0.05 | 0.05 | 0.02 | 8.57 | 6.58 | 7.41 | 23.32 |
| 2520 | 1086.3 | 15.976 | -0.01 | 0.01 | -0.03 | -0.03 | -0.01 | 20.69 | 13.56 | 17.14 | 26.69 |
| 2560 | 1118.5 | 16.446 | 0.00 | 0.00 | -0.01 | -0.02 | 0.00 | 26.04 | 18.75 | 21.46 | 29.79 |
| 2600 | 1118.0 | 16.399 | 0.00 | 0.00 | 0.01 | 0.03 | 0.00 | 28.83 | 18.47 | 18.84 | 36.88 |
| 2640 | 1163.7 | 16.979 | 0.00 | -0.01 | -0.01 | 0.01 | 0.00 | 29.49 | 19.73 | 21.17 | 35.23 |

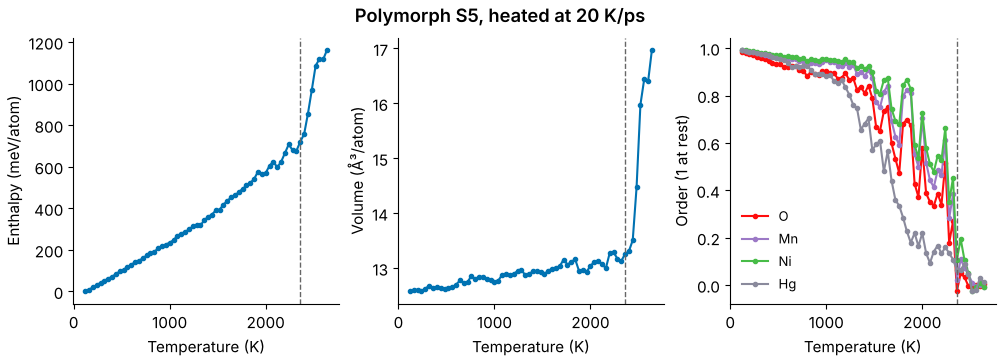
The enthalpy (from the first point), volume and each element's order as polymorph S5 is heated at 20 K/ps in the learned potential. The dashed line, at 2360 K, is where the order's mean over the atoms falls under 0.25 for good.

Heated at 20 K/ps, the crystal lost its order at about 2360 K, and all its atoms flowed from about 2480 K. A perfect crystal with no surface superheats at this rate, so it would melt below where it flowed.

Another run, with the order's mean over the atoms, and the least move among the elements:

| T (K) | Enthalpy (meV/atom) | V (Å³/atom) | Mean order | Move |
| --- | --- | --- | --- | --- |
| 120 | 0.0 | 12.583 | 0.99 | 0.00 |
| 160 | 9.6 | 12.594 | 0.99 | 0.00 |
| 200 | 19.4 | 12.585 | 0.98 | 0.00 |
| 240 | 30.7 | 12.626 | 0.98 | 0.00 |
| 280 | 40.3 | 12.631 | 0.98 | 0.00 |
| 320 | 54.4 | 12.657 | 0.97 | 0.00 |
| 360 | 59.8 | 12.668 | 0.97 | 0.00 |
| 400 | 72.9 | 12.618 | 0.97 | 0.00 |
| 440 | 82.7 | 12.667 | 0.97 | 0.00 |
| 480 | 93.5 | 12.645 | 0.96 | 0.00 |
| 520 | 102.1 | 12.700 | 0.96 | 0.00 |
| 560 | 111.7 | 12.707 | 0.96 | 0.00 |
| 600 | 128.3 | 12.737 | 0.95 | 0.00 |
| 640 | 135.5 | 12.715 | 0.95 | 0.00 |
| 680 | 153.8 | 12.766 | 0.94 | 0.00 |
| 720 | 161.3 | 12.764 | 0.94 | 0.00 |
| 760 | 164.3 | 12.723 | 0.94 | 0.00 |
| 800 | 183.3 | 12.740 | 0.93 | 0.00 |
| 840 | 189.3 | 12.792 | 0.92 | 0.00 |
| 880 | 202.0 | 12.792 | 0.93 | 0.00 |
| 920 | 210.6 | 12.788 | 0.92 | 0.00 |
| 960 | 224.2 | 12.796 | 0.92 | 0.00 |
| 1000 | 237.6 | 12.745 | 0.92 | 0.00 |
| 1040 | 250.8 | 12.856 | 0.92 | 0.00 |
| 1080 | 267.7 | 12.881 | 0.90 | 0.00 |
| 1120 | 274.8 | 12.897 | 0.91 | 0.00 |
| 1160 | 277.9 | 12.825 | 0.89 | 0.00 |
| 1200 | 299.7 | 12.835 | 0.89 | 0.00 |
| 1240 | 320.1 | 12.769 | 0.82 | 0.01 |
| 1280 | 319.7 | 12.747 | 0.81 | 0.00 |
| 1320 | 332.5 | 12.852 | 0.81 | 0.03 |
| 1360 | 342.5 | 12.963 | 0.81 | 0.01 |
| 1400 | 368.7 | 12.886 | 0.71 | 0.14 |
| 1440 | 369.8 | 12.912 | 0.75 | 0.05 |
| 1480 | 398.1 | 12.929 | 0.63 | 0.03 |
| 1520 | 417.1 | 13.000 | 0.70 | 0.23 |
| 1560 | 419.9 | 12.917 | 0.71 | 0.03 |
| 1600 | 435.6 | 13.063 | 0.63 | 0.14 |
| 1640 | 443.8 | 12.928 | 0.59 | 0.35 |
| 1680 | 463.2 | 13.032 | 0.62 | 0.04 |
| 1720 | 482.3 | 12.991 | 0.66 | 0.19 |
| 1760 | 490.2 | 12.977 | 0.40 | 0.81 |
| 1800 | 498.4 | 12.968 | 0.58 | 0.19 |
| 1840 | 496.0 | 13.039 | 0.58 | 0.15 |
| 1880 | 537.8 | 13.125 | 0.45 | 0.39 |
| 1920 | 545.1 | 13.058 | 0.35 | 0.78 |
| 1960 | 555.9 | 13.061 | 0.47 | 0.93 |
| 2000 | 578.5 | 13.107 | 0.26 | 2.36 |
| 2040 | 611.8 | 13.220 | 0.36 | 4.37 |
| 2080 | 624.6 | 13.212 | 0.39 | 3.20 |
| 2120 | 611.3 | 13.240 | 0.41 | 0.85 |
| 2160 | 643.0 | 13.275 | 0.34 | 0.51 |
| 2200 | 659.1 | 13.374 | 0.28 | 0.32 |
| 2240 | 674.7 | 13.189 | 0.25 | 0.06 |
| 2280 | 704.6 | 13.275 | 0.33 | 0.44 |
| 2320 | 725.0 | 13.219 | 0.10 | 0.91 |
| 2360 | 735.3 | 13.293 | 0.01 | 0.97 |
| 2400 | 815.3 | 13.267 | 0.12 | 1.34 |
| 2440 | 957.1 | 14.085 | 0.06 | 3.80 |
| 2480 | 1048.9 | 15.235 | 0.01 | 9.76 |
| 2520 | 1053.8 | 15.512 | 0.00 | 15.79 |
| 2560 | 1077.8 | 15.801 | -0.01 | 14.22 |
| 2600 | 1093.9 | 15.777 | 0.00 | 15.47 |

Another run, with the order's mean over the atoms, and the least move among the elements:

| T (K) | Enthalpy (meV/atom) | V (Å³/atom) | Mean order | Move |
| --- | --- | --- | --- | --- |
| 120 | 0.0 | 12.573 | 0.99 | 0.00 |
| 160 | 9.5 | 12.582 | 0.99 | 0.00 |
| 200 | 20.8 | 12.588 | 0.98 | 0.00 |
| 240 | 31.6 | 12.634 | 0.98 | 0.00 |
| 280 | 40.6 | 12.619 | 0.97 | 0.00 |
| 320 | 50.6 | 12.618 | 0.97 | 0.00 |
| 360 | 60.5 | 12.680 | 0.96 | 0.00 |
| 400 | 70.3 | 12.652 | 0.96 | 0.00 |
| 440 | 82.6 | 12.697 | 0.96 | 0.00 |
| 480 | 94.7 | 12.690 | 0.95 | 0.00 |
| 520 | 102.7 | 12.728 | 0.95 | 0.00 |
| 560 | 117.2 | 12.705 | 0.95 | 0.00 |
| 600 | 125.0 | 12.636 | 0.94 | 0.00 |
| 640 | 137.5 | 12.674 | 0.94 | 0.00 |
| 680 | 147.5 | 12.717 | 0.94 | 0.00 |
| 720 | 159.4 | 12.692 | 0.94 | 0.00 |
| 760 | 169.3 | 12.770 | 0.93 | 0.00 |
| 800 | 181.2 | 12.808 | 0.93 | 0.00 |
| 840 | 190.3 | 12.796 | 0.93 | 0.00 |
| 880 | 202.1 | 12.820 | 0.93 | 0.00 |
| 920 | 214.9 | 12.846 | 0.91 | 0.00 |
| 960 | 220.5 | 12.829 | 0.91 | 0.00 |
| 1000 | 243.6 | 12.818 | 0.90 | 0.01 |
| 1040 | 239.8 | 12.835 | 0.88 | 0.01 |
| 1080 | 263.1 | 12.919 | 0.89 | 0.01 |
| 1120 | 282.6 | 12.864 | 0.85 | 0.00 |
| 1160 | 289.4 | 12.827 | 0.69 | 0.18 |
| 1200 | 305.6 | 12.945 | 0.88 | 0.00 |
| 1240 | 317.8 | 12.883 | 0.87 | 0.20 |
| 1280 | 315.1 | 13.011 | 0.89 | 0.00 |
| 1320 | 338.8 | 12.980 | 0.88 | 0.00 |
| 1360 | 346.2 | 12.986 | 0.85 | 0.01 |
| 1400 | 368.5 | 12.948 | 0.80 | 0.02 |
| 1440 | 383.9 | 12.977 | 0.82 | 0.01 |
| 1480 | 389.1 | 12.978 | 0.84 | 0.02 |
| 1520 | 412.0 | 13.072 | 0.72 | 0.08 |
| 1560 | 433.9 | 13.004 | 0.81 | 0.01 |
| 1600 | 436.5 | 12.993 | 0.74 | 0.17 |
| 1640 | 447.1 | 13.017 | 0.62 | 0.23 |
| 1680 | 456.4 | 13.025 | 0.72 | 0.06 |
| 1720 | 468.5 | 13.047 | 0.73 | 0.10 |
| 1760 | 497.0 | 12.982 | 0.54 | 0.28 |
| 1800 | 507.5 | 13.106 | 0.47 | 0.74 |
| 1840 | 521.7 | 13.095 | 0.55 | 2.35 |
| 1880 | 534.4 | 13.063 | 0.41 | 2.49 |
| 1920 | 551.9 | 13.043 | 0.16 | 0.57 |
| 1960 | 585.7 | 13.183 | 0.35 | 2.86 |
| 2000 | 595.5 | 13.194 | 0.30 | 1.26 |
| 2040 | 605.7 | 13.181 | 0.30 | 1.33 |
| 2080 | 602.8 | 13.100 | 0.32 | 2.87 |
| 2120 | 619.3 | 13.181 | 0.26 | 2.09 |
| 2160 | 631.4 | 13.249 | 0.17 | 0.43 |
| 2200 | 648.6 | 13.204 | 0.17 | 0.15 |
| 2240 | 670.1 | 13.224 | 0.18 | 0.14 |
| 2280 | 688.8 | 13.203 | 0.20 | 1.80 |
| 2320 | 741.5 | 13.483 | 0.20 | 3.68 |
| 2360 | 810.8 | 13.527 | 0.11 | 0.64 |
| 2400 | 919.3 | 14.346 | 0.02 | 2.31 |
| 2440 | 1006.1 | 14.434 | 0.00 | 6.55 |
| 2480 | 1031.7 | 14.904 | 0.00 | 11.87 |
| 2520 | 1055.8 | 15.214 | 0.00 | 13.96 |
| 2560 | 1072.6 | 15.872 | 0.00 | 16.76 |

Read in the same way, the runs give:

| Run | Order lost (K) | Flows (K) |
| --- | --- | --- |
| 1 | 2360 | 2480 |
| 2 | 2320 | 2440 |
| 3 | 2160 | 2400 |

Over 3 independent heating runs the order was lost at 2280 ± 61 K. That error is the runs' scatter, and leaves out the potential's own. It is the standard error of the mean, or half the step between rows if that is larger.

### The crystal beside its own melt

A second copy of the box was melted, and cooled to 1640 K. That melt and the crystal were each followed there for 8 ps at zero pressure. The enthalpy is from the crystal at rest. Errors are from five blocks, and are doubled, since blocks so short are correlated.

|  | Enthalpy (meV/atom) | V (Å³/atom) |
| --- | --- | --- |
| Crystal | 484.1 ± 11.3 | 12.991 ± 0.060 |
| Melt | 745.0 ± 8.0 | 13.638 ± 0.068 |

So the heat of melting at that temperature is 745.0 − 484.1 = 261 ± 14 meV per atom, and the volume changes by 13.638/12.991 − 1 = 5%. A melt that is thick at that temperature may not have had time to settle, which those errors leave out.

A surface takes away the barrier to melting, so such a melt was stacked on a slab of the crystal 34.6 Å thick, cut across the b axis where that leaves the least dipole. That gave 1080 atoms, 53.8 Å long, with two interfaces of 271 Å². Copies settled for 4 ps at each temperature and then ran for 40 ps at zero pressure. Melting takes up heat and freezing gives it out, so the enthalpy shows which side grows. The table has it in meV per atom, from the mean of each run's first three values.

| Time (ps) | 1320 K | 1490 K | 1650 K | 1820 K | 1980 K | 2150 K |
| --- | --- | --- | --- | --- | --- | --- |
| 1 | 2.9 | -7.0 | -1.6 | -6.5 | -0.3 | 10.1 |
| 3 | -4.7 | 7.4 | -4.6 | -3.7 | 0.0 | 3.5 |
| 5 | 1.8 | -0.4 | 6.2 | 10.2 | 0.3 | -13.6 |
| 7 | -9.8 | -2.4 | 1.0 | 2.0 | 6.1 | -0.9 |
| 9 | -8.3 | -11.1 | 4.5 | -0.3 | 1.9 | -7.4 |
| 11 | -23.0 | 3.0 | -1.9 | -2.2 | -7.3 | 17.8 |
| 13 | -22.5 | -5.9 | -8.5 | -0.2 | 1.7 | 8.5 |
| 15 | -27.0 | -2.1 | -5.8 | -7.4 | 17.9 | 44.1 |
| 17 | -25.5 | -6.9 | -3.3 | -1.8 | -2.8 | 64.3 |
| 19 | -21.8 | -5.5 | -3.5 | -2.0 | 8.8 | 77.5 |
| 21 | -14.0 | -4.3 | -5.2 | 7.0 | 17.1 | 91.7 |
| 23 | -19.9 | -5.0 | -3.4 | -0.7 | 29.5 | 99.6 |
| 25 | -28.9 | -10.6 | 0.8 | 9.7 | 28.7 | 125.0 |
| 27 | -30.4 | -12.2 | 1.4 | 0.0 | 24.8 | 128.0 |
| 29 | -27.9 | -21.6 | 3.1 | 3.5 | 23.9 | 145.5 |
| 31 | -30.1 | -15.6 | 4.3 | 4.1 | 30.3 | 152.3 |
| 33 | -29.4 | -25.7 | -6.1 | -3.5 | 36.0 | 134.3 |
| 35 | -33.8 | -20.7 | -6.8 | 6.7 | 14.5 | 156.9 |
| 37 | -32.8 | -22.3 | -3.8 | 6.9 | 24.8 | 150.0 |
| 39 | -29.2 | -19.4 | -5.6 | 6.0 | 38.8 | 148.6 |

The mean of the last three values, over the heat of melting of 261 meV per atom, is the run's rise, which is about the share of the box that melted between those times. It misses what melted sooner, so it can be small in a hot run whose slab has gone. Its error is from the scatter between successive values, taken 1.6 times since they are correlated. The table also gives the share of each element's atoms in the slab that ended within 1.5 Å of where they began, and the share of the melt's atoms within 0.7 Å of the crystal's lattice, carried on beyond its faces, at the start and at the end. A run melts if its rise is over 6% and over twice its error. If instead no element kept 30% of its places, its slab counts as gone, by melting while it settled, provided that a colder run melted. Otherwise it has only left its places, as sliding would do too. It grows if half the melt ends on the lattice, or if the enthalpy fell by 6% and the share on the lattice rose by 10 points, since a cold melt also gives out heat by relaxing.

| T (K) | Rise (%) | O kept (%) | Mn kept (%) | Ni kept (%) | Hg kept (%) | Melt on the lattice (%) | Verdict |
| --- | --- | --- | --- | --- | --- | --- | --- |
| 1320 | -12 ± 2 | 67 | 68 | 67 | 65 | 4 to 3 | steady |
| 1490 | -8 ± 3 | 50 | 50 | 50 | 3 | 4 to 6 | steady |
| 1650 | -2 ± 2 | 50 | 50 | 50 | 6 | 3 to 7 | steady |
| 1820 | 3 ± 2 | 34 | 33 | 28 | 3 | 4 to 2 | steady |
| 1980 | 10 ± 4 | 0 | 0 | 1 | 1 | 4 to 4 | melts |
| 2150 | 58 ± 5 | 0 | 1 | 3 | 0 | 3 to 5 | melts |

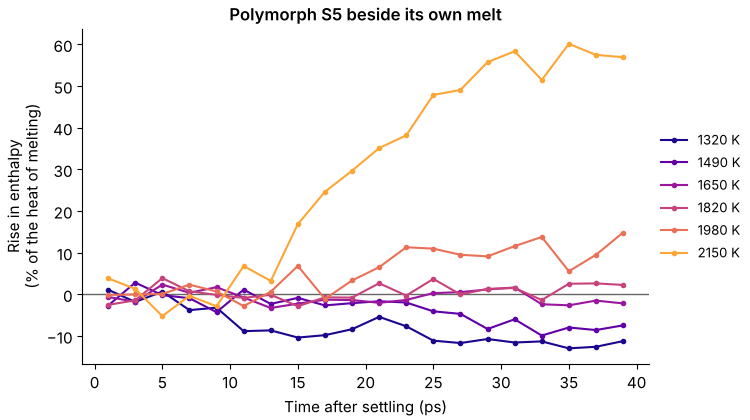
The enthalpy of a box of polymorph S5 and its melt against time, at 6 temperatures, from each run's start and as a share of the heat of melting. A rising line is melting, and a falling one is growth or a relaxing melt. A level line is a slab that neither melts nor grows, or one that has already gone.

Beside its own melt it melted from 1980 K, and at 1820 K did not clearly melt in 40 ps. It was never seen to grow, so the melting point may be well below 1980 K, and below runs in which the slab stood. A complex crystal grows far more slowly than it melts, and a slab this thin can melt a little below the bulk. This is melting to a liquid of the same composition, and a real sample may first split into other compounds, which takes longer than any of these runs.

### Runs at fixed temperatures

Independent runs began from the crystal at rest. Each settled for 10 ps and was measured for 20 ps at zero pressure, and then ran for 20 ps in its mean cell with a weak thermostat, so that the vibrations are undisturbed. The temperatures were chosen from the runs above. The enthalpy is measured from the crystal at rest, and errors are from five blocks.

| T set (K) | T found (K) | Enthalpy (meV/atom) | V (Å³/atom) | a (Å) | b (Å) | c (Å) | α (°) | β (°) | γ (°) |
| --- | --- | --- | --- | --- | --- | --- | --- | --- | --- |
| 300 | 300 | 78.4 ± 0.4 | 12.648 ± 0.005 | 5.805 ± 0.001 | 6.388 ± 0.005 | 7.656 ± 0.002 | 109.08 ± 0.22 | 100.43 ± 0.03 | 101.82 ± 0.10 |
| 675 | 677 | 180.7 ± 1.5 | 12.769 ± 0.005 | 5.826 ± 0.002 | 6.412 ± 0.007 | 7.684 ± 0.004 | 108.49 ± 0.32 | 100.47 ± 0.08 | 102.78 ± 0.21 |
| 1050 | 1051 | 287.5 ± 1.3 | 12.817 ± 0.017 | 5.847 ± 0.004 | 6.370 ± 0.006 | 7.711 ± 0.005 | 109.78 ± 0.30 | 100.39 ± 0.04 | 100.53 ± 0.35 |
| 1450 | 1451 | 430.3 ± 5.0 | 12.893 ± 0.010 | 5.888 ± 0.008 | 6.470 ± 0.048 | 7.743 ± 0.006 | 109.16 ± 0.19 | 100.65 ± 0.05 | 104.35 ± 1.07 |
| 1825 | 1834 | 557.0 ± 2.2 | 13.018 ± 0.022 | 5.913 ± 0.003 | 5.963 ± 0.006 | 7.805 ± 0.013 | 100.72 ± 0.47 | 100.72 ± 0.06 | 98.95 ± 0.25 |

A run that is still changing shows a drift. These are successive tenths of each measured stretch, as the enthalpy in meV per atom and V in Å³ per atom.

| Tenth | 300 K | 675 K | 1050 K | 1450 K | 1825 K |
| --- | --- | --- | --- | --- | --- |
| 1 | 77.8, 12.658 | 181.7, 12.769 | 285.7, 12.830 | 428.5, 12.890 | 541.0, 12.945 |
| 2 | 78.1, 12.658 | 173.9, 12.770 | 288.9, 12.859 | 439.1, 12.838 | 561.6, 12.977 |
| 3 | 79.7, 12.661 | 175.8, 12.748 | 287.7, 12.737 | 418.6, 12.895 | 556.1, 13.065 |
| 4 | 79.8, 12.644 | 185.2, 12.786 | 279.9, 12.767 | 422.2, 12.854 | 567.8, 13.106 |
| 5 | 77.7, 12.615 | 187.8, 12.736 | 288.9, 12.827 | 444.8, 12.894 | 563.6, 13.038 |
| 6 | 77.4, 12.646 | 183.5, 12.769 | 287.3, 12.848 | 437.2, 12.906 | 559.0, 12.983 |
| 7 | 77.6, 12.629 | 178.5, 12.803 | 291.4, 12.833 | 440.5, 12.932 | 544.3, 12.989 |
| 8 | 78.0, 12.654 | 176.1, 12.768 | 292.3, 12.833 | 439.3, 12.898 | 561.0, 12.975 |
| 9 | 78.0, 12.662 | 181.8, 12.782 | 292.2, 12.784 | 424.0, 12.955 | 565.3, 12.943 |
| 10 | 80.1, 12.649 | 183.2, 12.760 | 280.6, 12.851 | 409.1, 12.870 | 550.2, 13.154 |

Straight lines were put through the runs at 300, 675 and 1050 K. They take the two coldest runs, and further ones for as long as the framework stands, no element diffuses and the relaxed frame stays within 3 meV per atom of the coldest's (below). A line's slope is Σ (T − T̄) y / Σ (T − T̄)², where T is the temperature found and Σ (T − T̄)² = 282002 K². With y = ln V, the volume's expansion is 4.992/282002 = 18 ± 4 × 10⁻⁶/K. The same for a, b and c gives 10 ± 1, -4 ± 8 and 9 ± 1 × 10⁻⁶/K. With y the enthalpy in meV, the heat capacity is 78502/282002 = 0.2784 meV/K per atom, or 3.23 ± 0.05 k. The errors are from the blocks' errors, or from the points' scatter about the line where that is larger. These are means over that range with classical nuclei, and a classical harmonic crystal has exactly 3 k.

### Whether it survives

The last frame of each run was relaxed at 0 K, cell and all. A crystal that only vibrated returns to its starting energy, one that gathered defects ends above it, and an end below it is a lower structure or distortion that this box can hold. The framework counts as standing if the order's mean over the atoms is over 0.2 and some element's is over 0.3.

| T (K) | O order | Mn order | Ni order | Hg order | Mean order | Relaxed energy (meV/atom) | Relaxed V (Å³/atom) | Atoms off their sites |
| --- | --- | --- | --- | --- | --- | --- | --- | --- |
| 300 | 0.96 | 0.98 | 0.99 | 0.98 | 0.97 | 0.0 | 12.550 | 0 |
| 675 | 0.93 | 0.96 | 0.97 | 0.93 | 0.94 | 0.0 | 12.550 | 0 |
| 1050 | 0.89 | 0.94 | 0.95 | 0.88 | 0.91 | 0.0 | 12.555 | 0 |
| 1450 | 0.27 | 0.26 | 0.33 | 0.26 | 0.28 | 28.9 | 12.478 | 144 O, 48 Mn, 24 Ni, 31 Hg |
| 1825 | 0.23 | 0.32 | 0.32 | 0.14 | 0.25 | 29.5 | 12.367 | 144 O, 48 Mn, 24 Ni, 36 Hg |

The framework stood for 50 ps at 300, 675, 1050, 1450 and 1825 K. Relaxed at 0 K, the last frame from 300, 675 and 1050 K returned to the starting structure. That from 1825 K ended 29.5 meV per atom above the starting structure, with 252 atoms more than 0.7 Å from any starting site of their element, and 1450 K gave a higher state too. At 1450 and 1825 K a fifth or more of every element lay over 0.7 Å from any starting site of that element once the last frame was relaxed, as when a layer or chain slides or a part of the box changes its form. Hg diffused through the standing framework at 1450 and 1825 K, with D = 6.6 × 10⁻⁵ cm²/s at 1825 K, which may include some of that shift. Most Hg atoms were at some time over 1 Å from their first site at 1050 K, though no D was resolved. Wide swings, groups that turn or tilt, and a few hops can each do that.

### Thermal motion

The atoms' paths were followed over the last 40 ps of each run.

The mean squared displacement of O, in Å²:

| Time (ps) | 300 K | 675 K | 1050 K | 1450 K | 1825 K |
| --- | --- | --- | --- | --- | --- |
| 0.05 | 0.023 | 0.053 | 0.088 | 0.147 | 0.208 |
| 0.10 | 0.030 | 0.068 | 0.107 | 0.172 | 0.237 |
| 0.15 | 0.028 | 0.065 | 0.110 | 0.191 | 0.275 |
| 0.25 | 0.034 | 0.077 | 0.127 | 0.214 | 0.310 |
| 0.45 | 0.038 | 0.097 | 0.157 | 0.273 | 0.418 |
| 0.75 | 0.041 | 0.115 | 0.179 | 0.348 | 0.602 |
| 1.35 | 0.026 | 0.095 | 0.148 | 0.443 | 0.895 |
| 2.30 | 0.038 | 0.089 | 0.165 | 0.505 | 1.207 |
| 4.00 | 0.035 | 0.082 | 0.156 | 0.691 | 1.632 |
| 6.00 | 0.042 | 0.093 | 0.154 | 0.772 | 2.308 |
| 8.00 | 0.030 | 0.090 | 0.153 | 0.973 | 2.983 |
| 10.00 | 0.032 | 0.093 | 0.148 | 1.171 | 3.574 |
| 12.00 | 0.032 | 0.090 | 0.166 | 1.222 | 3.934 |
| 14.00 | 0.044 | 0.098 | 0.162 | 1.304 | 3.970 |
| 16.00 | 0.039 | 0.094 | 0.130 | 1.537 | 4.087 |

The mean squared displacement of Mn, in Å²:

| Time (ps) | 300 K | 675 K | 1050 K | 1450 K | 1825 K |
| --- | --- | --- | --- | --- | --- |
| 0.05 | 0.016 | 0.037 | 0.059 | 0.088 | 0.115 |
| 0.10 | 0.023 | 0.053 | 0.085 | 0.136 | 0.187 |
| 0.15 | 0.022 | 0.050 | 0.082 | 0.138 | 0.201 |
| 0.25 | 0.027 | 0.063 | 0.105 | 0.173 | 0.247 |
| 0.45 | 0.032 | 0.083 | 0.132 | 0.229 | 0.352 |
| 0.75 | 0.036 | 0.102 | 0.157 | 0.308 | 0.541 |
| 1.35 | 0.020 | 0.080 | 0.124 | 0.402 | 0.840 |
| 2.30 | 0.032 | 0.074 | 0.142 | 0.463 | 1.149 |
| 4.00 | 0.029 | 0.067 | 0.136 | 0.647 | 1.579 |
| 6.00 | 0.035 | 0.079 | 0.133 | 0.733 | 2.258 |
| 8.00 | 0.024 | 0.074 | 0.132 | 0.920 | 2.929 |
| 10.00 | 0.025 | 0.078 | 0.125 | 1.126 | 3.515 |
| 12.00 | 0.025 | 0.076 | 0.142 | 1.174 | 3.898 |
| 14.00 | 0.038 | 0.081 | 0.141 | 1.261 | 3.908 |
| 16.00 | 0.032 | 0.078 | 0.106 | 1.493 | 4.025 |

The mean squared displacement of Ni, in Å²:

| Time (ps) | 300 K | 675 K | 1050 K | 1450 K | 1825 K |
| --- | --- | --- | --- | --- | --- |
| 0.05 | 0.021 | 0.047 | 0.074 | 0.105 | 0.131 |
| 0.10 | 0.034 | 0.077 | 0.125 | 0.190 | 0.248 |
| 0.15 | 0.028 | 0.063 | 0.108 | 0.181 | 0.255 |
| 0.25 | 0.033 | 0.075 | 0.124 | 0.198 | 0.283 |
| 0.45 | 0.039 | 0.099 | 0.160 | 0.270 | 0.411 |
| 0.75 | 0.039 | 0.109 | 0.174 | 0.346 | 0.616 |
| 1.35 | 0.024 | 0.091 | 0.150 | 0.444 | 0.923 |
| 2.30 | 0.038 | 0.087 | 0.164 | 0.509 | 1.245 |
| 4.00 | 0.035 | 0.078 | 0.155 | 0.692 | 1.654 |
| 6.00 | 0.040 | 0.089 | 0.157 | 0.767 | 2.335 |
| 8.00 | 0.030 | 0.087 | 0.152 | 0.965 | 3.038 |
| 10.00 | 0.030 | 0.090 | 0.151 | 1.169 | 3.623 |
| 12.00 | 0.030 | 0.087 | 0.163 | 1.228 | 4.006 |
| 14.00 | 0.044 | 0.098 | 0.156 | 1.315 | 4.058 |
| 16.00 | 0.037 | 0.089 | 0.133 | 1.524 | 4.115 |

The mean squared displacement of Hg, in Å²:

| Time (ps) | 300 K | 675 K | 1050 K | 1450 K | 1825 K |
| --- | --- | --- | --- | --- | --- |
| 0.05 | 0.009 | 0.020 | 0.032 | 0.045 | 0.055 |
| 0.10 | 0.030 | 0.068 | 0.112 | 0.159 | 0.192 |
| 0.15 | 0.056 | 0.129 | 0.217 | 0.315 | 0.381 |
| 0.25 | 0.101 | 0.249 | 0.445 | 0.703 | 0.861 |
| 0.45 | 0.079 | 0.299 | 0.687 | 1.543 | 2.013 |
| 0.75 | 0.045 | 0.194 | 0.591 | 2.420 | 3.594 |
| 1.35 | 0.038 | 0.240 | 0.672 | 3.415 | 6.159 |
| 2.30 | 0.067 | 0.216 | 0.634 | 4.705 | 10.036 |
| 4.00 | 0.055 | 0.260 | 0.658 | 6.975 | 16.391 |
| 6.00 | 0.070 | 0.262 | 0.674 | 9.107 | 24.189 |
| 8.00 | 0.065 | 0.284 | 0.676 | 11.600 | 32.449 |
| 10.00 | 0.066 | 0.280 | 0.663 | 14.006 | 40.333 |
| 12.00 | 0.051 | 0.258 | 0.745 | 15.813 | 49.362 |
| 14.00 | 0.068 | 0.267 | 0.672 | 17.730 | 55.946 |
| 16.00 | 0.062 | 0.246 | 0.648 | 19.734 | 63.372 |

U is the variance of an atom's position along one direction, for the atoms that kept to one site, with their mean position over each picosecond within 1 Å of it, and B = 8π²U is the thermal factor that diffraction would measure. Their errors are from the scatter among copies of one site, and from how far the run was off its temperature, and are doubled, since the copies don't move independently. The counts and the furthest move compare an atom's mean position in the last picosecond with that in the first, so they leave out vibration and fast turning. D is a sixth of the slope of the mean squared displacement, between a tenth and four tenths of the run. It is resolved if it's over three times its error, from resampling the atoms, and ten atoms went beyond 2 Å, or if it's over twice its error and five went beyond 6 Å. The element then diffuses if two went beyond 6 Å, and otherwise D is an upper limit. Short of that, it changes place if any atom went beyond 2 Å, and strays if over a quarter of its atoms didn't keep to one site. Otherwise it vibrates, off its site if half its atoms ended over 0.5 Å from any. The box counts as shifted if a fifth of every element went beyond 2 Å, or lay off its sites once relaxed (half, if that changed the energy by over 1.5 meV per atom). U and B are then upper limits, and only an element that went half as far again as any other gets a D.

| T (K) | Element | Atoms | Kept one site | Median from a site (Å) | U (Å²) | B (Å²) | Over 2 Å | Over 6 Å | Furthest (Å) | D (cm²/s) | Verdict |
| --- | --- | --- | --- | --- | --- | --- | --- | --- | --- | --- | --- |
| 300 | O | 216 | 216 | 0.02 | 0.0058 ± 0.0001 | 0.45 ± 0.01 | 0 | 0 | 0.1 | not resolved | vibrates |
| 300 | Mn | 72 | 72 | 0.02 | 0.0047 ± 0.0002 | 0.37 ± 0.02 | 0 | 0 | 0.1 | not resolved | vibrates |
| 300 | Ni | 36 | 36 | 0.02 | 0.0056 ± 0.0003 | 0.44 ± 0.02 | 0 | 0 | 0.1 | not resolved | vibrates |
| 300 | Hg | 36 | 36 | 0.03 | 0.0105 ± 0.0006 | 0.83 ± 0.04 | 0 | 0 | 0.1 | not resolved | vibrates |
| 675 | O | 216 | 216 | 0.10 | 0.0158 ± 0.0004 | 1.25 ± 0.03 | 0 | 0 | 0.2 | not resolved | vibrates |
| 675 | Mn | 72 | 72 | 0.09 | 0.0135 ± 0.0006 | 1.06 ± 0.05 | 0 | 0 | 0.1 | not resolved | vibrates |
| 675 | Ni | 36 | 36 | 0.09 | 0.0156 ± 0.0008 | 1.23 ± 0.06 | 0 | 0 | 0.1 | not resolved | vibrates |
| 675 | Hg | 36 | 30 | 0.08 | 0.0307 ± 0.0041 | 2.42 ± 0.33 | 0 | 0 | 0.4 | not resolved | vibrates |
| 1050 | O | 216 | 216 | 0.06 | 0.0253 ± 0.0003 | 2.00 ± 0.02 | 0 | 0 | 0.2 | not resolved | vibrates |
| 1050 | Mn | 72 | 72 | 0.06 | 0.0214 ± 0.0004 | 1.69 ± 0.04 | 0 | 0 | 0.2 | not resolved | vibrates |
| 1050 | Ni | 36 | 36 | 0.06 | 0.0253 ± 0.0007 | 2.00 ± 0.05 | 0 | 0 | 0.2 | not resolved | vibrates |
| 1050 | Hg | 36 | 16 | 0.07 | 0.0667 ± 0.0067 | 5.26 ± 0.53 | 0 | 0 | 1.4 | not resolved | strays |
| 1450 | O | 216 | 36 | 1.19 | at most 0.0718 | at most 5.67 | 0 | 0 | 1.9 | not given | box shifted |
| 1450 | Mn | 72 | 13 | 1.16 | at most 0.0648 | at most 5.12 | 0 | 0 | 1.9 | not given | box shifted |
| 1450 | Ni | 36 | 5 | 1.20 | at most 0.0697 | at most 5.50 | 0 | 0 | 1.9 | not given | box shifted |
| 1450 | Hg | 36 | 0 | 0.92 | none | none | 33 | 12 | 15.4 | 1.78e-5 ± 3.34e-6 | diffuses |
| 1825 | O | 216 | 0 | 0.95 | none | none | 27 | 0 | 2.1 | not given | box shifted |
| 1825 | Mn | 72 | 0 | 1.01 | none | none | 9 | 0 | 2.1 | not given | box shifted |
| 1825 | Ni | 36 | 0 | 1.89 | none | none | 4 | 0 | 2.1 | not given | box shifted |
| 1825 | Hg | 36 | 0 | 1.81 | none | none | 34 | 25 | 27.3 | 6.59e-5 ± 8.77e-6 | diffuses |

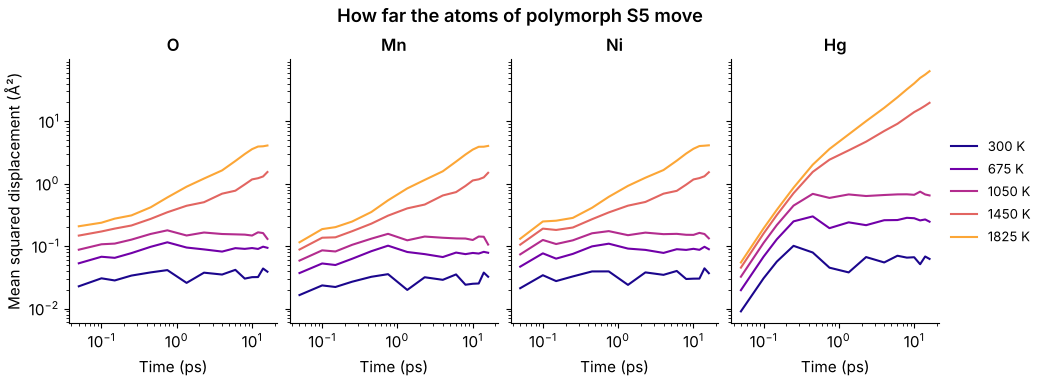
Each element's mean squared displacement against time in polymorph S5, with no defects put in. A level line is bounded motion, such as vibration or a group's turning, and one that keeps rising is hopping, diffusion or the sliding of layers or chains.

### Radial distributions

g(r) is the density of one element's atoms at a distance r from another's, over their mean density. It was gathered in the mean cell in steps of 0.05 Å, and is printed in steps of 0.1 Å from the first that isn't empty.

At 300 K:

| r (Å) | O–O | O–Mn | O–Ni | O–Hg | Mn–Mn | Mn–Ni | Mn–Hg | Ni–Ni | Ni–Hg | Hg–Hg |
| --- | --- | --- | --- | --- | --- | --- | --- | --- | --- | --- |
| 1.75 | 0 | 0.77 | 0 | 0 | 0 | 0 | 0 | 0 | 0 | 0 |
| 1.85 | 0 | 11.18 | 0.34 | 0.01 | 0 | 0 | 0 | 0 | 0 | 0 |
| 1.95 | 0 | 12.58 | 7.31 | 3.18 | 0 | 0 | 0 | 0 | 0 | 0 |
| 2.05 | 0 | 2.77 | 12.93 | 4.72 | 0 | 0 | 0 | 0 | 0 | 0 |
| 2.15 | 0 | 0.12 | 3.49 | 0.34 | 0 | 0 | 0 | 0 | 0 | 0 |
| 2.25 | 0 | 0 | 0.23 | 0.01 | 0 | 0 | 0 | 0 | 0 | 0 |
| 2.35 | 0.12 | 0 | 0.01 | 0 | 0 | 0 | 0 | 0 | 0 | 0 |
| 2.45 | 1.03 | 0 | 0 | 0.06 | 0 | 0 | 0 | 0 | 0 | 0 |
| 2.55 | 2.34 | 0 | 0 | 0.27 | 0 | 0 | 0 | 0 | 0 | 0 |
| 2.65 | 3.24 | 0 | 0 | 0.72 | 0.05 | 0.30 | 0 | 0.02 | 0 | 0 |
| 2.75 | 3.79 | 0 | 0 | 1.35 | 2.61 | 4.35 | 0 | 0.44 | 0 | 0 |
| 2.85 | 3.84 | 0 | 0 | 1.75 | 8.84 | 10.27 | 0 | 3.80 | 0 | 0 |
| 2.95 | 2.29 | 0 | 0 | 1.80 | 7.43 | 10.42 | 0.01 | 5.81 | 0.01 | 0 |
| 3.05 | 1.45 | 0 | 0 | 1.27 | 2.05 | 4.21 | 0.16 | 1.66 | 0.15 | 0 |
| 3.15 | 0.98 | 0 | 0.06 | 0.60 | 0.06 | 0.33 | 1.85 | 0.03 | 1.42 | 0 |
| 3.25 | 0.28 | 0.20 | 0.49 | 0.26 | 0 | 0 | 6.16 | 0 | 3.67 | 0 |
| 3.35 | 0.02 | 1.27 | 1.70 | 0.48 | 0 | 0 | 4.73 | 0 | 3.13 | 0 |
| 3.45 | 0 | 2.71 | 2.65 | 1.19 | 0 | 0 | 1.10 | 0 | 0.82 | 0 |
| 3.55 | 0 | 2.52 | 2.25 | 1.59 | 0 | 0 | 0.43 | 0 | 0.61 | 0 |
| 3.65 | 0.05 | 1.14 | 0.99 | 1.29 | 0 | 0 | 1.03 | 0 | 2.65 | 0 |
| 3.75 | 0.75 | 0.32 | 0.18 | 0.59 | 0 | 0 | 1.83 | 0 | 4.84 | 0 |
| 3.85 | 1.25 | 0.05 | 0.01 | 0.45 | 0 | 0 | 1.88 | 0 | 3.96 | 0.02 |
| 3.95 | 0.95 | 0 | 0 | 0.96 | 0 | 0 | 1.24 | 0 | 1.72 | 0.12 |
| 4.05 | 1.23 | 0 | 0 | 1.36 | 0 | 0 | 0.43 | 0 | 0.33 | 0.38 |
| 4.15 | 1.04 | 0 | 0 | 1.31 | 0 | 0 | 0.07 | 0 | 0.04 | 1.13 |
| 4.25 | 0.62 | 0.06 | 0.08 | 1.09 | 0 | 0 | 0.01 | 0 | 0.01 | 2.12 |
| 4.35 | 0.28 | 0.85 | 0.83 | 1.25 | 0 | 0 | 0.01 | 0 | 0.04 | 2.73 |
| 4.45 | 0.07 | 2.79 | 3.05 | 2.01 | 0 | 0 | 0.13 | 0 | 0.30 | 2.05 |
| 4.55 | 0.09 | 3.08 | 3.60 | 1.67 | 0 | 0 | 0.72 | 0 | 0.84 | 1.32 |
| 4.65 | 0.44 | 1.82 | 1.76 | 0.70 | 0 | 0 | 2.41 | 0 | 1.37 | 0.57 |
| 4.75 | 1.19 | 0.93 | 0.55 | 0.63 | 0 | 0.04 | 3.86 | 0.04 | 1.52 | 0.13 |
| 4.85 | 2.03 | 0.42 | 0.45 | 1.13 | 0.48 | 0.59 | 3.62 | 0.49 | 1.83 | 0.20 |
| 4.95 | 2.38 | 0.75 | 0.84 | 1.56 | 2.86 | 2.44 | 2.23 | 2.55 | 1.66 | 0.56 |
| 5.05 | 2.09 | 1.35 | 1.07 | 1.46 | 3.16 | 3.49 | 1.48 | 3.75 | 1.51 | 1.27 |
| 5.15 | 1.33 | 1.11 | 0.82 | 1.25 | 1.11 | 1.31 | 1.28 | 1.10 | 1.60 | 1.68 |
| 5.25 | 0.53 | 0.39 | 0.45 | 1.34 | 0.33 | 0.10 | 0.81 | 0.05 | 2.07 | 1.84 |
| 5.35 | 0.15 | 0.08 | 0.18 | 1.27 | 0.02 | 0.01 | 0.33 | 0 | 1.92 | 1.20 |
| 5.45 | 0.15 | 0.02 | 0.10 | 0.98 | 0 | 0.06 | 0.06 | 0 | 0.97 | 0.80 |
| 5.55 | 0.46 | 0.12 | 0.25 | 0.70 | 0.01 | 0.34 | 0.04 | 0.01 | 0.30 | 0.72 |
| 5.65 | 1.10 | 0.40 | 0.47 | 0.73 | 0.45 | 1.38 | 0.19 | 0.42 | 0.20 | 0.95 |
| 5.75 | 1.75 | 0.72 | 0.64 | 0.88 | 2.75 | 3.36 | 0.70 | 2.44 | 0.60 | 1.33 |
| 5.85 | 1.73 | 0.82 | 0.79 | 1.00 | 3.13 | 2.91 | 1.61 | 2.55 | 1.32 | 1.60 |
| 5.95 | 1.07 | 1.15 | 1.26 | 1.15 | 1.00 | 0.84 | 2.15 | 0.55 | 1.65 | 2.62 |

At 675 K:

| r (Å) | O–O | O–Mn | O–Ni | O–Hg | Mn–Mn | Mn–Ni | Mn–Hg | Ni–Ni | Ni–Hg | Hg–Hg |
| --- | --- | --- | --- | --- | --- | --- | --- | --- | --- | --- |
| 1.65 | 0 | 0.03 | 0 | 0 | 0 | 0 | 0 | 0 | 0 | 0 |
| 1.75 | 0 | 2.01 | 0.02 | 0 | 0 | 0 | 0 | 0 | 0 | 0 |
| 1.85 | 0 | 9.88 | 1.41 | 0.16 | 0 | 0 | 0 | 0 | 0 | 0 |
| 1.95 | 0 | 10.65 | 7.23 | 3.08 | 0 | 0 | 0 | 0 | 0 | 0 |
| 2.05 | 0 | 4.08 | 9.73 | 3.83 | 0 | 0 | 0 | 0 | 0 | 0 |
| 2.15 | 0 | 0.75 | 4.57 | 1.02 | 0 | 0 | 0 | 0 | 0 | 0 |
| 2.25 | 0.03 | 0.10 | 1.16 | 0.18 | 0 | 0 | 0 | 0 | 0 | 0 |
| 2.35 | 0.26 | 0.01 | 0.20 | 0.12 | 0 | 0 | 0 | 0 | 0 | 0 |
| 2.45 | 1.10 | 0 | 0.04 | 0.24 | 0 | 0 | 0 | 0 | 0 | 0 |
| 2.55 | 2.26 | 0 | 0.01 | 0.45 | 0.01 | 0.03 | 0 | 0 | 0 | 0 |
| 2.65 | 3.13 | 0 | 0 | 0.71 | 0.23 | 0.89 | 0 | 0.08 | 0 | 0 |
| 2.75 | 3.61 | 0 | 0 | 1.01 | 2.90 | 4.33 | 0 | 1.05 | 0 | 0 |
| 2.85 | 3.37 | 0 | 0 | 1.30 | 7.30 | 8.85 | 0 | 3.02 | 0.01 | 0 |
| 2.95 | 2.47 | 0 | 0 | 1.39 | 6.75 | 9.36 | 0.10 | 4.85 | 0.11 | 0 |
| 3.05 | 1.59 | 0 | 0.03 | 1.26 | 3.23 | 4.99 | 0.84 | 2.26 | 0.45 | 0 |
| 3.15 | 0.98 | 0.06 | 0.17 | 1.01 | 0.57 | 1.40 | 2.38 | 0.50 | 1.34 | 0 |
| 3.25 | 0.46 | 0.38 | 0.67 | 0.80 | 0.05 | 0.12 | 4.12 | 0.04 | 2.63 | 0.01 |
| 3.35 | 0.14 | 1.22 | 1.49 | 0.81 | 0 | 0 | 4.07 | 0 | 2.57 | 0 |
| 3.45 | 0.02 | 2.19 | 2.16 | 0.97 | 0 | 0 | 2.08 | 0 | 1.87 | 0 |
| 3.55 | 0.01 | 2.22 | 2.07 | 1.04 | 0 | 0 | 1.07 | 0 | 1.69 | 0.01 |
| 3.65 | 0.17 | 1.44 | 1.18 | 0.97 | 0 | 0 | 1.09 | 0 | 2.97 | 0.03 |
| 3.75 | 0.67 | 0.53 | 0.49 | 0.83 | 0 | 0 | 1.28 | 0 | 3.67 | 0.14 |
| 3.85 | 1.09 | 0.15 | 0.09 | 0.86 | 0 | 0 | 1.34 | 0 | 3.04 | 0.27 |
| 3.95 | 1.11 | 0.02 | 0.01 | 1.11 | 0 | 0 | 1.20 | 0 | 1.97 | 0.47 |
| 4.05 | 1.08 | 0 | 0 | 1.32 | 0 | 0 | 0.76 | 0 | 0.75 | 0.64 |
| 4.15 | 0.92 | 0.02 | 0.02 | 1.23 | 0 | 0 | 0.39 | 0 | 0.36 | 1.17 |
| 4.25 | 0.66 | 0.21 | 0.22 | 1.14 | 0 | 0 | 0.24 | 0 | 0.19 | 1.74 |
| 4.35 | 0.36 | 1.00 | 1.10 | 1.28 | 0 | 0 | 0.31 | 0 | 0.23 | 1.77 |
| 4.45 | 0.18 | 2.18 | 2.42 | 1.53 | 0 | 0 | 0.64 | 0 | 0.35 | 1.58 |
| 4.55 | 0.22 | 2.69 | 2.90 | 1.47 | 0 | 0 | 1.27 | 0 | 0.65 | 1.38 |
| 4.65 | 0.53 | 2.02 | 2.08 | 1.11 | 0 | 0.01 | 2.06 | 0 | 1.06 | 1.02 |
| 4.75 | 1.12 | 1.19 | 1.05 | 0.96 | 0.08 | 0.13 | 2.66 | 0.13 | 1.31 | 0.81 |
| 4.85 | 1.77 | 0.76 | 0.65 | 1.08 | 0.70 | 0.70 | 2.74 | 0.79 | 1.71 | 0.86 |
| 4.95 | 2.11 | 0.81 | 0.76 | 1.27 | 2.17 | 1.94 | 2.33 | 2.18 | 1.75 | 0.91 |
| 5.05 | 1.96 | 1.01 | 0.90 | 1.29 | 2.82 | 2.73 | 1.72 | 2.62 | 1.85 | 0.94 |
| 5.15 | 1.38 | 0.93 | 0.77 | 1.24 | 1.54 | 1.82 | 1.25 | 1.63 | 1.96 | 1.08 |
| 5.25 | 0.76 | 0.55 | 0.52 | 1.26 | 0.56 | 0.58 | 0.86 | 0.62 | 1.71 | 1.07 |
| 5.35 | 0.37 | 0.26 | 0.29 | 1.14 | 0.12 | 0.12 | 0.61 | 0.04 | 1.44 | 1.04 |
| 5.45 | 0.31 | 0.12 | 0.20 | 1.06 | 0.03 | 0.16 | 0.42 | 0 | 1.01 | 0.98 |
| 5.55 | 0.55 | 0.18 | 0.28 | 0.97 | 0.09 | 0.46 | 0.36 | 0.12 | 0.69 | 1.00 |
| 5.65 | 0.98 | 0.36 | 0.43 | 0.97 | 0.64 | 1.29 | 0.52 | 0.59 | 0.60 | 1.07 |
| 5.75 | 1.40 | 0.58 | 0.58 | 0.98 | 2.09 | 2.55 | 0.87 | 1.74 | 0.64 | 1.14 |
| 5.85 | 1.47 | 0.82 | 0.81 | 1.04 | 2.59 | 2.64 | 1.36 | 2.06 | 0.87 | 1.40 |
| 5.95 | 1.18 | 1.15 | 1.18 | 1.08 | 1.51 | 1.37 | 1.50 | 1.22 | 1.02 | 2.08 |

At 1050 K:

| r (Å) | O–O | O–Mn | O–Ni | O–Hg | Mn–Mn | Mn–Ni | Mn–Hg | Ni–Ni | Ni–Hg | Hg–Hg |
| --- | --- | --- | --- | --- | --- | --- | --- | --- | --- | --- |
| 1.65 | 0 | 0.11 | 0 | 0 | 0 | 0 | 0 | 0 | 0 | 0 |
| 1.75 | 0 | 2.73 | 0.17 | 0 | 0 | 0 | 0 | 0 | 0 | 0 |
| 1.85 | 0 | 8.97 | 2.41 | 0.25 | 0 | 0 | 0 | 0 | 0 | 0 |
| 1.95 | 0 | 9.54 | 6.81 | 2.41 | 0 | 0 | 0 | 0 | 0 | 0 |
| 2.05 | 0 | 4.39 | 7.71 | 3.30 | 0 | 0 | 0 | 0 | 0 | 0 |
| 2.15 | 0.01 | 1.34 | 4.56 | 1.59 | 0 | 0 | 0 | 0 | 0 | 0 |
| 2.25 | 0.07 | 0.27 | 1.92 | 0.58 | 0 | 0 | 0 | 0 | 0 | 0 |
| 2.35 | 0.40 | 0.05 | 0.53 | 0.40 | 0 | 0 | 0 | 0 | 0 | 0 |
| 2.45 | 1.17 | 0.01 | 0.16 | 0.53 | 0 | 0.01 | 0 | 0.02 | 0 | 0 |
| 2.55 | 2.18 | 0 | 0.04 | 0.70 | 0.01 | 0.18 | 0 | 0.07 | 0 | 0 |
| 2.65 | 2.99 | 0 | 0.01 | 0.86 | 0.49 | 1.11 | 0 | 0.40 | 0.02 | 0 |
| 2.75 | 3.34 | 0 | 0 | 0.99 | 2.60 | 4.09 | 0.01 | 1.28 | 0.04 | 0 |
| 2.85 | 3.11 | 0 | 0 | 1.09 | 6.30 | 7.65 | 0.06 | 2.56 | 0.14 | 0 |
| 2.95 | 2.44 | 0 | 0.01 | 1.09 | 6.74 | 8.69 | 0.31 | 3.60 | 0.47 | 0 |
| 3.05 | 1.72 | 0.03 | 0.08 | 1.04 | 3.64 | 5.50 | 1.05 | 2.54 | 1.16 | 0 |
| 3.15 | 1.05 | 0.11 | 0.27 | 0.90 | 1.00 | 2.01 | 2.23 | 1.03 | 1.85 | 0.03 |
| 3.25 | 0.57 | 0.46 | 0.71 | 0.86 | 0.14 | 0.51 | 3.43 | 0.25 | 2.22 | 0.02 |
| 3.35 | 0.25 | 1.17 | 1.36 | 0.85 | 0.01 | 0.06 | 3.33 | 0.03 | 2.14 | 0.08 |
| 3.45 | 0.09 | 1.84 | 1.84 | 0.88 | 0 | 0 | 2.56 | 0 | 1.66 | 0.04 |
| 3.55 | 0.06 | 1.99 | 1.86 | 0.95 | 0 | 0 | 1.72 | 0 | 1.94 | 0.12 |
| 3.65 | 0.25 | 1.51 | 1.25 | 0.93 | 0 | 0 | 1.57 | 0 | 2.29 | 0.20 |
| 3.75 | 0.72 | 0.73 | 0.63 | 0.95 | 0 | 0 | 1.20 | 0 | 2.78 | 0.51 |
| 3.85 | 1.07 | 0.27 | 0.25 | 1.04 | 0 | 0 | 1.07 | 0 | 2.41 | 0.43 |
| 3.95 | 1.11 | 0.07 | 0.07 | 1.11 | 0 | 0 | 0.92 | 0 | 2.08 | 0.61 |
| 4.05 | 0.98 | 0.02 | 0.02 | 1.15 | 0 | 0 | 0.70 | 0 | 1.39 | 0.88 |
| 4.15 | 0.79 | 0.05 | 0.07 | 1.07 | 0 | 0 | 0.58 | 0 | 0.77 | 1.10 |
| 4.25 | 0.57 | 0.31 | 0.37 | 1.18 | 0 | 0 | 0.53 | 0 | 0.63 | 1.19 |
| 4.35 | 0.40 | 0.99 | 1.09 | 1.32 | 0 | 0 | 0.60 | 0 | 0.57 | 1.34 |
| 4.45 | 0.30 | 1.92 | 2.05 | 1.47 | 0 | 0 | 0.86 | 0 | 0.75 | 1.25 |
| 4.55 | 0.38 | 2.38 | 2.52 | 1.47 | 0 | 0 | 1.29 | 0.01 | 0.82 | 1.26 |
| 4.65 | 0.66 | 2.07 | 2.14 | 1.36 | 0.01 | 0.04 | 1.74 | 0.06 | 0.98 | 1.08 |
| 4.75 | 1.12 | 1.48 | 1.44 | 1.21 | 0.15 | 0.22 | 2.20 | 0.20 | 1.13 | 1.01 |
| 4.85 | 1.56 | 0.99 | 0.93 | 1.19 | 0.71 | 0.76 | 2.32 | 0.77 | 1.30 | 1.04 |
| 4.95 | 1.81 | 0.86 | 0.78 | 1.25 | 1.69 | 1.73 | 2.20 | 1.69 | 1.29 | 0.95 |
| 5.05 | 1.72 | 0.83 | 0.68 | 1.25 | 2.33 | 2.22 | 1.85 | 2.22 | 1.39 | 0.99 |
| 5.15 | 1.38 | 0.78 | 0.63 | 1.22 | 1.83 | 1.86 | 1.47 | 1.76 | 1.43 | 0.98 |
| 5.25 | 0.96 | 0.58 | 0.49 | 1.13 | 0.91 | 0.93 | 1.04 | 0.92 | 1.35 | 1.06 |
| 5.35 | 0.65 | 0.38 | 0.40 | 1.06 | 0.27 | 0.34 | 0.74 | 0.29 | 1.41 | 0.92 |
| 5.45 | 0.55 | 0.30 | 0.34 | 0.99 | 0.11 | 0.27 | 0.51 | 0.07 | 1.33 | 1.02 |
| 5.55 | 0.67 | 0.32 | 0.39 | 0.93 | 0.24 | 0.53 | 0.50 | 0.15 | 1.19 | 0.95 |
| 5.65 | 0.92 | 0.40 | 0.43 | 0.94 | 0.80 | 1.18 | 0.63 | 0.69 | 1.13 | 0.87 |
| 5.75 | 1.16 | 0.52 | 0.58 | 0.95 | 1.75 | 1.97 | 0.87 | 1.33 | 1.05 | 1.17 |
| 5.85 | 1.22 | 0.71 | 0.76 | 0.97 | 2.18 | 2.36 | 0.99 | 1.87 | 0.94 | 1.42 |
| 5.95 | 1.08 | 1.05 | 1.11 | 0.98 | 1.72 | 1.73 | 1.08 | 1.73 | 0.85 | 1.88 |

At 1450 K:

| r (Å) | O–O | O–Mn | O–Ni | O–Hg | Mn–Mn | Mn–Ni | Mn–Hg | Ni–Ni | Ni–Hg | Hg–Hg |
| --- | --- | --- | --- | --- | --- | --- | --- | --- | --- | --- |
| 1.65 | 0 | 0.39 | 0.04 | 0 | 0 | 0 | 0 | 0 | 0 | 0 |
| 1.75 | 0 | 3.17 | 0.79 | 0.02 | 0 | 0 | 0 | 0 | 0 | 0 |
| 1.85 | 0 | 7.96 | 3.39 | 0.29 | 0 | 0 | 0 | 0 | 0 | 0 |
| 1.95 | 0 | 7.87 | 6.28 | 1.71 | 0 | 0 | 0 | 0 | 0 | 0 |
| 2.05 | 0 | 4.62 | 6.10 | 2.52 | 0 | 0 | 0 | 0 | 0 | 0 |
| 2.15 | 0.02 | 2.02 | 4.00 | 1.93 | 0 | 0 | 0 | 0 | 0 | 0 |
| 2.25 | 0.10 | 0.73 | 2.14 | 1.30 | 0 | 0 | 0 | 0 | 0 | 0 |
| 2.35 | 0.49 | 0.26 | 0.96 | 0.96 | 0 | 0 | 0 | 0 | 0 | 0 |
| 2.45 | 1.22 | 0.08 | 0.39 | 0.90 | 0 | 0.02 | 0 | 0.07 | 0 | 0 |
| 2.55 | 2.16 | 0.03 | 0.15 | 0.87 | 0.10 | 0.38 | 0 | 0.10 | 0.04 | 0 |
| 2.65 | 2.81 | 0.02 | 0.09 | 0.89 | 0.65 | 1.47 | 0.02 | 0.55 | 0.11 | 0.02 |
| 2.75 | 3.09 | 0.01 | 0.03 | 0.94 | 2.67 | 3.85 | 0.12 | 1.50 | 0.21 | 0 |
| 2.85 | 2.80 | 0 | 0.02 | 0.94 | 5.27 | 6.45 | 0.52 | 2.37 | 0.33 | 0.03 |
| 2.95 | 2.32 | 0.02 | 0.06 | 0.98 | 5.74 | 7.55 | 1.04 | 2.75 | 0.71 | 0.09 |
| 3.05 | 1.71 | 0.06 | 0.13 | 0.89 | 3.87 | 5.44 | 1.59 | 2.27 | 1.21 | 0.15 |
| 3.15 | 1.17 | 0.24 | 0.34 | 0.85 | 1.73 | 2.95 | 1.96 | 1.36 | 1.31 | 0.24 |
| 3.25 | 0.72 | 0.55 | 0.72 | 0.85 | 0.61 | 1.14 | 2.20 | 0.48 | 1.63 | 0.30 |
| 3.35 | 0.41 | 1.08 | 1.19 | 0.80 | 0.12 | 0.31 | 2.04 | 0.23 | 2.10 | 0.37 |
| 3.45 | 0.22 | 1.50 | 1.50 | 0.82 | 0.04 | 0.07 | 1.92 | 0.04 | 2.06 | 0.61 |
| 3.55 | 0.20 | 1.65 | 1.58 | 0.78 | 0 | 0.02 | 1.74 | 0.03 | 2.53 | 0.62 |
| 3.65 | 0.41 | 1.38 | 1.26 | 0.90 | 0 | 0.01 | 1.54 | 0.01 | 2.47 | 0.62 |
| 3.75 | 0.74 | 0.90 | 0.85 | 0.91 | 0 | 0 | 1.53 | 0 | 2.23 | 0.70 |
| 3.85 | 0.99 | 0.49 | 0.41 | 1.00 | 0 | 0 | 1.28 | 0 | 2.06 | 0.85 |
| 3.95 | 0.98 | 0.20 | 0.18 | 1.13 | 0 | 0 | 1.25 | 0 | 1.70 | 0.98 |
| 4.05 | 0.89 | 0.10 | 0.11 | 1.23 | 0 | 0 | 1.25 | 0.01 | 1.42 | 1.13 |
| 4.15 | 0.74 | 0.17 | 0.18 | 1.35 | 0 | 0 | 1.19 | 0.01 | 1.30 | 1.05 |
| 4.25 | 0.56 | 0.46 | 0.53 | 1.33 | 0 | 0 | 1.22 | 0 | 1.17 | 1.01 |
| 4.35 | 0.45 | 1.04 | 1.14 | 1.33 | 0 | 0.01 | 1.14 | 0 | 1.15 | 0.93 |
| 4.45 | 0.41 | 1.64 | 1.79 | 1.38 | 0 | 0.01 | 1.16 | 0.01 | 1.07 | 1.05 |
| 4.55 | 0.50 | 2.02 | 2.10 | 1.33 | 0.01 | 0.02 | 1.24 | 0.02 | 1.04 | 1.08 |
| 4.65 | 0.75 | 2.01 | 2.02 | 1.35 | 0.07 | 0.09 | 1.28 | 0.07 | 1.07 | 0.91 |
| 4.75 | 1.08 | 1.62 | 1.55 | 1.24 | 0.23 | 0.28 | 1.27 | 0.40 | 1.08 | 1.11 |
| 4.85 | 1.40 | 1.18 | 1.07 | 1.23 | 0.70 | 0.72 | 1.43 | 0.77 | 1.16 | 0.81 |
| 4.95 | 1.57 | 0.85 | 0.77 | 1.15 | 1.35 | 1.33 | 1.38 | 1.39 | 1.19 | 0.88 |
| 5.05 | 1.52 | 0.63 | 0.62 | 1.12 | 1.87 | 1.83 | 1.25 | 1.81 | 1.13 | 0.82 |
| 5.15 | 1.32 | 0.55 | 0.54 | 1.09 | 1.76 | 1.77 | 1.27 | 1.59 | 1.06 | 0.67 |
| 5.25 | 1.09 | 0.55 | 0.55 | 1.05 | 1.17 | 1.21 | 1.15 | 1.07 | 1.04 | 0.77 |
| 5.35 | 0.87 | 0.59 | 0.58 | 1.05 | 0.66 | 0.66 | 1.11 | 0.61 | 0.99 | 0.66 |
| 5.45 | 0.73 | 0.63 | 0.61 | 1.11 | 0.34 | 0.47 | 1.07 | 0.38 | 0.96 | 0.68 |
| 5.55 | 0.77 | 0.65 | 0.68 | 1.07 | 0.46 | 0.64 | 0.98 | 0.36 | 0.86 | 0.70 |
| 5.65 | 0.89 | 0.68 | 0.68 | 1.03 | 0.87 | 1.05 | 1.06 | 0.71 | 0.82 | 0.85 |
| 5.75 | 1.03 | 0.71 | 0.73 | 1.04 | 1.46 | 1.66 | 1.09 | 1.30 | 0.84 | 0.82 |
| 5.85 | 1.14 | 0.79 | 0.82 | 1.00 | 2.00 | 2.01 | 1.06 | 1.70 | 0.79 | 1.07 |
| 5.95 | 1.18 | 0.97 | 1.01 | 0.95 | 1.92 | 2.00 | 1.06 | 1.70 | 0.85 | 1.37 |

At 1825 K:

| r (Å) | O–O | O–Mn | O–Ni | O–Hg | Mn–Mn | Mn–Ni | Mn–Hg | Ni–Ni | Ni–Hg | Hg–Hg |
| --- | --- | --- | --- | --- | --- | --- | --- | --- | --- | --- |
| 1.55 | 0 | 0.02 | 0 | 0 | 0 | 0 | 0 | 0 | 0 | 0 |
| 1.65 | 0 | 0.64 | 0.17 | 0 | 0 | 0 | 0 | 0 | 0 | 0 |
| 1.75 | 0 | 3.55 | 1.29 | 0.02 | 0 | 0 | 0 | 0 | 0 | 0 |
| 1.85 | 0 | 7.11 | 3.95 | 0.35 | 0 | 0 | 0 | 0 | 0 | 0 |
| 1.95 | 0 | 7.01 | 5.58 | 1.37 | 0 | 0 | 0 | 0 | 0 | 0 |
| 2.05 | 0 | 4.46 | 5.45 | 2.22 | 0 | 0 | 0 | 0 | 0 | 0 |
| 2.15 | 0.03 | 2.24 | 3.58 | 2.09 | 0 | 0 | 0 | 0 | 0 | 0 |
| 2.25 | 0.18 | 1.08 | 2.09 | 1.55 | 0 | 0.01 | 0 | 0 | 0 | 0 |
| 2.35 | 0.57 | 0.49 | 1.18 | 1.23 | 0 | 0.01 | 0 | 0 | 0 | 0 |
| 2.45 | 1.26 | 0.21 | 0.61 | 1.01 | 0.02 | 0.09 | 0 | 0.02 | 0.01 | 0 |
| 2.55 | 2.03 | 0.10 | 0.27 | 1.03 | 0.12 | 0.41 | 0.01 | 0.26 | 0.11 | 0 |
| 2.65 | 2.60 | 0.04 | 0.14 | 0.97 | 0.76 | 1.48 | 0.06 | 0.65 | 0.25 | 0.05 |
| 2.75 | 2.80 | 0.03 | 0.09 | 0.91 | 2.29 | 3.37 | 0.21 | 1.52 | 0.42 | 0.03 |
| 2.85 | 2.65 | 0.02 | 0.06 | 0.84 | 4.52 | 5.89 | 0.45 | 2.02 | 0.76 | 0.10 |
| 2.95 | 2.25 | 0.04 | 0.08 | 0.84 | 5.13 | 6.73 | 0.76 | 2.80 | 1.20 | 0.19 |
| 3.05 | 1.76 | 0.11 | 0.20 | 0.82 | 4.01 | 5.44 | 1.30 | 1.96 | 1.67 | 0.43 |
| 3.15 | 1.24 | 0.25 | 0.35 | 0.83 | 2.32 | 3.45 | 1.53 | 1.35 | 1.79 | 0.42 |
| 3.25 | 0.84 | 0.56 | 0.70 | 0.75 | 1.02 | 1.69 | 1.88 | 0.67 | 1.96 | 0.40 |
| 3.35 | 0.55 | 0.96 | 1.04 | 0.77 | 0.33 | 0.58 | 2.05 | 0.39 | 1.98 | 0.78 |
| 3.45 | 0.36 | 1.34 | 1.32 | 0.83 | 0.08 | 0.23 | 1.95 | 0.08 | 1.78 | 0.59 |
| 3.55 | 0.35 | 1.41 | 1.41 | 0.80 | 0.05 | 0.08 | 1.82 | 0.04 | 1.81 | 0.82 |
| 3.65 | 0.48 | 1.35 | 1.25 | 0.88 | 0.01 | 0.02 | 1.85 | 0.02 | 2.03 | 0.86 |
| 3.75 | 0.75 | 0.99 | 0.89 | 0.98 | 0 | 0.01 | 1.76 | 0 | 1.79 | 1.06 |
| 3.85 | 0.91 | 0.57 | 0.58 | 1.02 | 0.01 | 0.01 | 1.67 | 0.02 | 1.58 | 1.01 |
| 3.95 | 0.95 | 0.33 | 0.30 | 1.17 | 0 | 0.01 | 1.46 | 0.01 | 1.51 | 0.97 |
| 4.05 | 0.83 | 0.21 | 0.23 | 1.23 | 0 | 0 | 1.43 | 0.01 | 1.38 | 0.98 |
| 4.15 | 0.70 | 0.25 | 0.27 | 1.30 | 0 | 0.01 | 1.34 | 0.01 | 1.40 | 1.00 |
| 4.25 | 0.57 | 0.53 | 0.61 | 1.30 | 0 | 0 | 1.28 | 0 | 1.19 | 0.88 |
| 4.35 | 0.51 | 0.96 | 1.07 | 1.34 | 0 | 0.01 | 1.28 | 0.01 | 1.11 | 0.91 |
| 4.45 | 0.49 | 1.46 | 1.53 | 1.34 | 0.01 | 0.02 | 1.16 | 0.01 | 1.16 | 0.78 |
| 4.55 | 0.58 | 1.84 | 1.88 | 1.37 | 0.01 | 0.02 | 1.19 | 0.06 | 1.10 | 0.95 |
| 4.65 | 0.76 | 1.84 | 1.89 | 1.34 | 0.08 | 0.11 | 1.23 | 0.14 | 1.02 | 0.87 |
| 4.75 | 1.01 | 1.63 | 1.57 | 1.35 | 0.24 | 0.30 | 1.15 | 0.31 | 1.06 | 0.79 |
| 4.85 | 1.26 | 1.31 | 1.23 | 1.22 | 0.61 | 0.66 | 1.15 | 0.66 | 1.04 | 0.66 |
| 4.95 | 1.39 | 1.00 | 0.96 | 1.18 | 1.20 | 1.18 | 1.22 | 1.11 | 1.07 | 0.73 |
| 5.05 | 1.43 | 0.78 | 0.71 | 1.10 | 1.59 | 1.50 | 1.18 | 1.41 | 1.07 | 0.78 |
| 5.15 | 1.30 | 0.66 | 0.62 | 1.08 | 1.65 | 1.66 | 1.15 | 1.59 | 1.08 | 0.72 |
| 5.25 | 1.14 | 0.62 | 0.61 | 1.03 | 1.35 | 1.26 | 1.13 | 1.37 | 0.98 | 0.76 |
| 5.35 | 0.98 | 0.63 | 0.61 | 1.03 | 0.89 | 0.92 | 1.15 | 0.91 | 1.11 | 0.60 |
| 5.45 | 0.86 | 0.67 | 0.61 | 1.05 | 0.64 | 0.66 | 1.08 | 0.65 | 1.03 | 0.67 |
| 5.55 | 0.86 | 0.63 | 0.64 | 1.03 | 0.59 | 0.69 | 1.03 | 0.68 | 1.08 | 0.74 |
| 5.65 | 0.93 | 0.64 | 0.64 | 0.99 | 0.91 | 0.96 | 1.00 | 1.06 | 0.98 | 0.70 |
| 5.75 | 1.01 | 0.68 | 0.68 | 0.98 | 1.42 | 1.40 | 1.04 | 1.31 | 1.04 | 1.03 |
| 5.85 | 1.09 | 0.75 | 0.80 | 0.95 | 1.88 | 1.78 | 1.03 | 1.69 | 1.01 | 1.11 |
| 5.95 | 1.11 | 0.88 | 0.91 | 0.95 | 1.87 | 1.79 | 0.92 | 1.88 | 0.96 | 1.24 |

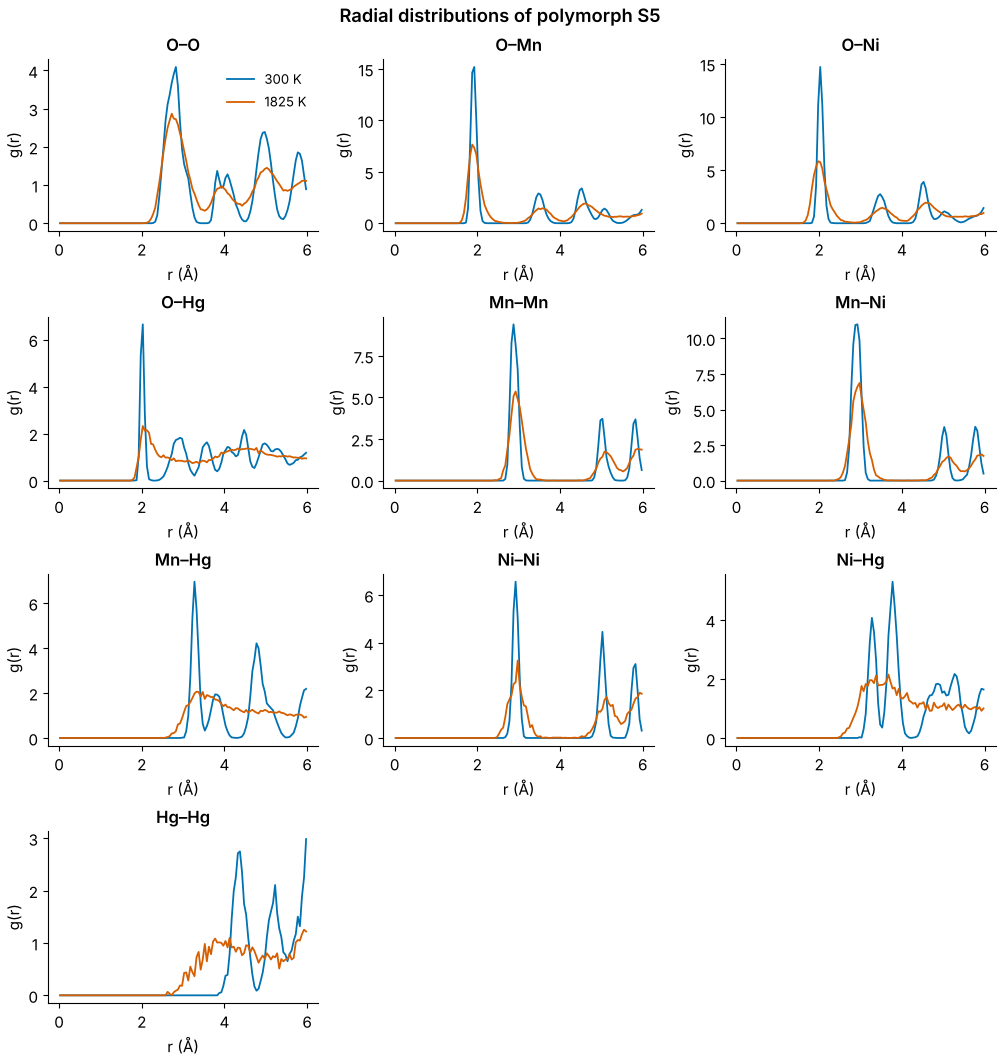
The radial distribution of each pair of elements in polymorph S5, at 300 and 1825 K.

The number of neighbours is the integral of 4πr²ρ g(r) out to the minimum after the first peak, on the finer steps. A peak under 0.8 doesn't count, and a pair is left out unless g(r), smoothed, then falls to under 1 and under 0.6 of the peak within the range gathered.

| T (K) | Pair | Peak (Å) | Height | Minimum (Å) | Of the second round the first | Of the first round the second |
| --- | --- | --- | --- | --- | --- | --- |
| 300 | O–O | 2.83 | 4.1 | 3.55 | 9.00 | 9.00 |
| 675 | O–O | 2.73 | 3.6 | 3.55 | 9.00 | 9.00 |
| 1050 | O–O | 2.78 | 3.4 | 3.55 | 9.00 | 9.00 |
| 1450 | O–O | 2.78 | 3.1 | 3.55 | 9.02 | 9.02 |
| 1825 | O–O | 2.73 | 2.9 | 3.55 | 9.01 | 9.01 |
| 300 | O–Mn | 1.93 | 15.2 | 2.45 | 2.00 | 6.00 |
| 675 | O–Mn | 1.93 | 12.3 | 2.75 | 2.00 | 6.00 |
| 1050 | O–Mn | 1.93 | 10.5 | 2.70 | 2.00 | 6.00 |
| 1450 | O–Mn | 1.88 | 8.6 | 2.85 | 2.00 | 6.00 |
| 1825 | O–Mn | 1.88 | 7.6 | 2.85 | 2.00 | 5.99 |
| 300 | O–Ni | 2.02 | 14.7 | 2.55 | 1.00 | 6.00 |
| 675 | O–Ni | 2.02 | 10.7 | 2.75 | 1.00 | 6.00 |
| 1050 | O–Ni | 2.02 | 8.0 | 2.80 | 1.00 | 6.00 |
| 1450 | O–Ni | 1.98 | 6.7 | 2.85 | 1.00 | 5.99 |
| 1825 | O–Ni | 1.98 | 5.8 | 2.90 | 1.00 | 5.98 |
| 300 | O–Hg | 2.02 | 6.6 | 2.35 | 0.33 | 2.00 |
| 675 | O–Hg | 2.02 | 4.6 | 2.35 | 0.34 | 2.02 |
| 1050 | O–Hg | 2.02 | 3.6 | 2.40 | 0.36 | 2.14 |
| 1450 | O–Hg | 2.08 | 2.6 | 3.50 | 1.21 | 7.23 |
| 1825 | O–Hg | 2.02 | 2.3 | 3.30 | 1.01 | 6.05 |
| 300 | Mn–Mn | 2.88 | 9.4 | 3.35 | 3.50 | 3.50 |
| 675 | Mn–Mn | 2.88 | 8.1 | 3.45 | 3.50 | 3.50 |
| 1050 | Mn–Mn | 2.93 | 7.3 | 3.50 | 3.50 | 3.50 |
| 1450 | Mn–Mn | 2.93 | 6.0 | 3.70 | 3.50 | 3.50 |
| 1825 | Mn–Mn | 2.93 | 5.4 | 4.05 | 3.50 | 3.50 |
| 300 | Mn–Ni | 2.93 | 11.0 | 3.35 | 2.50 | 5.00 |
| 675 | Mn–Ni | 2.93 | 10.0 | 3.50 | 2.50 | 5.00 |
| 1050 | Mn–Ni | 2.93 | 9.0 | 3.60 | 2.50 | 5.00 |
| 1450 | Mn–Ni | 2.93 | 7.6 | 3.90 | 2.50 | 5.00 |
| 1825 | Mn–Ni | 2.98 | 6.9 | 4.05 | 2.50 | 5.00 |
| 300 | Mn–Hg | 3.28 | 7.0 | 3.55 | 1.52 | 3.05 |
| 675 | Mn–Hg | 3.28 | 4.5 | 4.30 | 2.50 | 5.01 |
| 1050 | Mn–Hg | 3.28 | 3.6 | 4.30 | 2.55 | 5.10 |
| 300 | Ni–Ni | 2.93 | 6.6 | 3.30 | 1.00 | 1.00 |
| 675 | Ni–Ni | 2.93 | 5.7 | 3.45 | 1.00 | 1.00 |
| 1050 | Ni–Ni | 2.93 | 3.7 | 3.50 | 1.00 | 1.00 |
| 1450 | Ni–Ni | 2.93 | 2.9 | 3.80 | 1.00 | 1.00 |
| 1825 | Ni–Ni | 2.98 | 3.3 | 4.25 | 1.00 | 1.00 |
| 300 | Ni–Hg | 3.28 | 4.1 | 3.55 | 1.01 | 1.01 |
| 300 | Hg–Hg | 4.38 | 2.7 | 4.80 | 2.00 | 2.00 |
| 675 | Hg–Hg | 4.28 | 1.9 | 4.85 | 2.16 | 2.16 |

### Vibrational spectra

Each element's spectrum is the power of the Fourier transform of its velocities, in overlapping windows of 4 ps, with the frequencies corrected for the time step. For comparison the 1080 harmonic modes of the same box were found at 0 K by finite displacements, up to 21.4 THz, and none is imaginary beyond 0.3i THz. The difference between the two is from expansion and anharmonic motion.

The spectrum of O in 1/THz, smoothed by a Gaussian of σ = 0.30 THz, up to 24.2 THz and without the empty rows:

| THz | Harmonic | 300 K | 675 K | 1050 K | 1450 K | 1825 K |
| --- | --- | --- | --- | --- | --- | --- |
| 0.25 | 0.002 | 0.001 | 0.001 | 0.001 | 0.002 | 0.003 |
| 0.75 | 0.002 | 0.002 | 0.002 | 0.003 | 0.003 | 0.004 |
| 1.25 | 0.003 | 0.003 | 0.003 | 0.004 | 0.004 | 0.004 |
| 1.75 | 0.005 | 0.005 | 0.004 | 0.006 | 0.005 | 0.007 |
| 2.25 | 0.004 | 0.005 | 0.004 | 0.006 | 0.009 | 0.012 |
| 2.75 | 0.007 | 0.009 | 0.010 | 0.010 | 0.014 | 0.015 |
| 3.25 | 0.011 | 0.012 | 0.013 | 0.011 | 0.015 | 0.016 |
| 3.75 | 0.012 | 0.014 | 0.014 | 0.013 | 0.017 | 0.019 |
| 4.25 | 0.014 | 0.015 | 0.015 | 0.016 | 0.020 | 0.023 |
| 4.75 | 0.017 | 0.016 | 0.017 | 0.019 | 0.022 | 0.026 |
| 5.25 | 0.021 | 0.020 | 0.020 | 0.022 | 0.025 | 0.027 |
| 5.75 | 0.021 | 0.022 | 0.022 | 0.022 | 0.026 | 0.027 |
| 6.25 | 0.019 | 0.022 | 0.021 | 0.021 | 0.025 | 0.028 |
| 6.75 | 0.018 | 0.020 | 0.018 | 0.020 | 0.023 | 0.028 |
| 7.25 | 0.016 | 0.017 | 0.016 | 0.017 | 0.022 | 0.031 |
| 7.75 | 0.012 | 0.011 | 0.011 | 0.013 | 0.023 | 0.038 |
| 8.25 | 0.005 | 0.007 | 0.009 | 0.015 | 0.030 | 0.046 |
| 8.75 | 0.008 | 0.011 | 0.015 | 0.022 | 0.039 | 0.055 |
| 9.25 | 0.016 | 0.018 | 0.022 | 0.029 | 0.048 | 0.062 |
| 9.75 | 0.018 | 0.018 | 0.026 | 0.037 | 0.057 | 0.070 |
| 10.25 | 0.019 | 0.026 | 0.038 | 0.050 | 0.065 | 0.076 |
| 10.75 | 0.036 | 0.040 | 0.053 | 0.062 | 0.075 | 0.081 |
| 11.25 | 0.051 | 0.066 | 0.070 | 0.070 | 0.086 | 0.088 |
| 11.75 | 0.086 | 0.077 | 0.073 | 0.079 | 0.094 | 0.094 |
| 12.25 | 0.056 | 0.064 | 0.089 | 0.103 | 0.102 | 0.097 |
| 12.75 | 0.079 | 0.104 | 0.116 | 0.122 | 0.110 | 0.099 |
| 13.25 | 0.124 | 0.133 | 0.127 | 0.128 | 0.112 | 0.098 |
| 13.75 | 0.143 | 0.137 | 0.133 | 0.127 | 0.107 | 0.096 |
| 14.25 | 0.141 | 0.148 | 0.142 | 0.113 | 0.098 | 0.091 |
| 14.75 | 0.158 | 0.145 | 0.114 | 0.091 | 0.092 | 0.087 |
| 15.25 | 0.123 | 0.093 | 0.077 | 0.080 | 0.089 | 0.080 |
| 15.75 | 0.064 | 0.064 | 0.067 | 0.080 | 0.085 | 0.074 |
| 16.25 | 0.050 | 0.059 | 0.073 | 0.093 | 0.078 | 0.064 |
| 16.75 | 0.057 | 0.074 | 0.095 | 0.097 | 0.067 | 0.054 |
| 17.25 | 0.091 | 0.100 | 0.103 | 0.084 | 0.054 | 0.044 |
| 17.75 | 0.111 | 0.102 | 0.082 | 0.063 | 0.044 | 0.037 |
| 18.25 | 0.088 | 0.075 | 0.055 | 0.046 | 0.036 | 0.031 |
| 18.75 | 0.060 | 0.047 | 0.041 | 0.039 | 0.030 | 0.026 |
| 19.25 | 0.043 | 0.042 | 0.041 | 0.037 | 0.025 | 0.021 |
| 19.75 | 0.045 | 0.042 | 0.045 | 0.032 | 0.019 | 0.017 |
| 20.25 | 0.054 | 0.042 | 0.037 | 0.022 | 0.014 | 0.013 |
| 20.75 | 0.047 | 0.032 | 0.019 | 0.013 | 0.011 | 0.011 |
| 21.25 | 0.029 | 0.015 | 0.008 | 0.009 | 0.009 | 0.009 |
| 21.75 | 0.008 | 0.005 | 0.005 | 0.006 | 0.007 | 0.008 |
| 22.25 | 0.000 | 0.002 | 0.004 | 0.005 | 0.006 | 0.007 |
| 22.75 | 0.000 | 0.002 | 0.003 | 0.004 | 0.005 | 0.006 |
| 23.25 | 0.000 | 0.001 | 0.003 | 0.004 | 0.005 | 0.005 |
| 23.75 | 0.000 | 0.001 | 0.002 | 0.003 | 0.004 | 0.005 |
| 24.25 | 0.000 | 0.001 | 0.002 | 0.003 | 0.004 | 0.004 |

The spectrum of Mn in 1/THz, smoothed by a Gaussian of σ = 0.30 THz, up to 24.2 THz and without the empty rows:

| THz | Harmonic | 300 K | 675 K | 1050 K | 1450 K | 1825 K |
| --- | --- | --- | --- | --- | --- | --- |
| 0.25 | 0.006 | 0.003 | 0.003 | 0.005 | 0.009 | 0.010 |
| 0.75 | 0.008 | 0.008 | 0.006 | 0.010 | 0.011 | 0.012 |
| 1.25 | 0.009 | 0.010 | 0.010 | 0.014 | 0.013 | 0.013 |
| 1.75 | 0.016 | 0.017 | 0.013 | 0.019 | 0.016 | 0.020 |
| 2.25 | 0.014 | 0.018 | 0.015 | 0.020 | 0.028 | 0.038 |
| 2.75 | 0.025 | 0.035 | 0.034 | 0.034 | 0.048 | 0.049 |
| 3.25 | 0.038 | 0.042 | 0.043 | 0.038 | 0.048 | 0.050 |
| 3.75 | 0.043 | 0.049 | 0.047 | 0.043 | 0.051 | 0.061 |
| 4.25 | 0.045 | 0.047 | 0.051 | 0.053 | 0.065 | 0.079 |
| 4.75 | 0.058 | 0.054 | 0.064 | 0.072 | 0.085 | 0.103 |
| 5.25 | 0.083 | 0.081 | 0.087 | 0.098 | 0.113 | 0.117 |
| 5.75 | 0.108 | 0.109 | 0.114 | 0.114 | 0.131 | 0.126 |
| 6.25 | 0.118 | 0.134 | 0.131 | 0.135 | 0.133 | 0.119 |
| 6.75 | 0.130 | 0.145 | 0.134 | 0.141 | 0.112 | 0.091 |
| 7.25 | 0.129 | 0.132 | 0.118 | 0.106 | 0.079 | 0.073 |
| 7.75 | 0.087 | 0.079 | 0.068 | 0.058 | 0.059 | 0.068 |
| 8.25 | 0.033 | 0.038 | 0.041 | 0.049 | 0.065 | 0.076 |
| 8.75 | 0.045 | 0.051 | 0.060 | 0.070 | 0.076 | 0.083 |
| 9.25 | 0.081 | 0.081 | 0.088 | 0.077 | 0.074 | 0.079 |
| 9.75 | 0.089 | 0.071 | 0.068 | 0.062 | 0.068 | 0.075 |
| 10.25 | 0.053 | 0.052 | 0.055 | 0.058 | 0.062 | 0.067 |
| 10.75 | 0.050 | 0.045 | 0.049 | 0.056 | 0.058 | 0.058 |
| 11.25 | 0.035 | 0.043 | 0.053 | 0.057 | 0.054 | 0.050 |
| 11.75 | 0.057 | 0.057 | 0.057 | 0.050 | 0.047 | 0.044 |
| 12.25 | 0.052 | 0.041 | 0.045 | 0.045 | 0.043 | 0.040 |
| 12.75 | 0.037 | 0.040 | 0.042 | 0.044 | 0.041 | 0.037 |
| 13.25 | 0.041 | 0.041 | 0.039 | 0.040 | 0.038 | 0.036 |
| 13.75 | 0.040 | 0.036 | 0.036 | 0.036 | 0.036 | 0.035 |
| 14.25 | 0.035 | 0.038 | 0.037 | 0.033 | 0.036 | 0.035 |
| 14.75 | 0.037 | 0.036 | 0.034 | 0.032 | 0.038 | 0.034 |
| 15.25 | 0.033 | 0.030 | 0.030 | 0.035 | 0.040 | 0.034 |
| 15.75 | 0.026 | 0.027 | 0.034 | 0.042 | 0.041 | 0.032 |
| 16.25 | 0.026 | 0.036 | 0.046 | 0.051 | 0.037 | 0.027 |
| 16.75 | 0.045 | 0.049 | 0.056 | 0.050 | 0.030 | 0.022 |
| 17.25 | 0.062 | 0.057 | 0.052 | 0.043 | 0.023 | 0.017 |
| 17.75 | 0.057 | 0.052 | 0.045 | 0.032 | 0.017 | 0.013 |
| 18.25 | 0.047 | 0.046 | 0.032 | 0.019 | 0.012 | 0.010 |
| 18.75 | 0.043 | 0.028 | 0.018 | 0.012 | 0.009 | 0.008 |
| 19.25 | 0.024 | 0.015 | 0.011 | 0.008 | 0.007 | 0.006 |
| 19.75 | 0.014 | 0.009 | 0.008 | 0.006 | 0.005 | 0.005 |
| 20.25 | 0.009 | 0.007 | 0.005 | 0.004 | 0.004 | 0.004 |
| 20.75 | 0.007 | 0.004 | 0.003 | 0.003 | 0.003 | 0.004 |
| 21.25 | 0.002 | 0.002 | 0.002 | 0.002 | 0.003 | 0.003 |
| 21.75 | 0.000 | 0.001 | 0.001 | 0.002 | 0.002 | 0.003 |
| 22.25 | 0.000 | 0.001 | 0.001 | 0.001 | 0.002 | 0.002 |
| 22.75 | 0.000 | 0.000 | 0.001 | 0.001 | 0.002 | 0.002 |
| 23.25 | 0.000 | 0.000 | 0.001 | 0.001 | 0.002 | 0.002 |
| 23.75 | 0.000 | 0.000 | 0.001 | 0.001 | 0.002 | 0.002 |
| 24.25 | 0.000 | 0.000 | 0.001 | 0.001 | 0.002 | 0.002 |

The spectrum of Ni in 1/THz, smoothed by a Gaussian of σ = 0.30 THz, up to 24.2 THz and without the empty rows:

| THz | Harmonic | 300 K | 675 K | 1050 K | 1450 K | 1825 K |
| --- | --- | --- | --- | --- | --- | --- |
| 0.25 | 0.006 | 0.003 | 0.003 | 0.005 | 0.010 | 0.012 |
| 0.75 | 0.009 | 0.009 | 0.007 | 0.012 | 0.013 | 0.016 |
| 1.25 | 0.013 | 0.015 | 0.015 | 0.017 | 0.018 | 0.017 |
| 1.75 | 0.021 | 0.020 | 0.016 | 0.021 | 0.022 | 0.025 |
| 2.25 | 0.015 | 0.019 | 0.016 | 0.023 | 0.034 | 0.048 |
| 2.75 | 0.025 | 0.034 | 0.038 | 0.040 | 0.060 | 0.069 |
| 3.25 | 0.044 | 0.051 | 0.059 | 0.056 | 0.075 | 0.082 |
| 3.75 | 0.062 | 0.080 | 0.080 | 0.082 | 0.109 | 0.112 |
| 4.25 | 0.093 | 0.107 | 0.114 | 0.121 | 0.150 | 0.145 |
| 4.75 | 0.135 | 0.144 | 0.165 | 0.184 | 0.183 | 0.175 |
| 5.25 | 0.235 | 0.223 | 0.226 | 0.240 | 0.186 | 0.166 |
| 5.75 | 0.229 | 0.213 | 0.208 | 0.190 | 0.156 | 0.153 |
| 6.25 | 0.157 | 0.160 | 0.160 | 0.155 | 0.144 | 0.142 |
| 6.75 | 0.148 | 0.149 | 0.141 | 0.142 | 0.126 | 0.119 |
| 7.25 | 0.138 | 0.139 | 0.124 | 0.120 | 0.106 | 0.095 |
| 7.75 | 0.107 | 0.098 | 0.085 | 0.083 | 0.082 | 0.075 |
| 8.25 | 0.046 | 0.055 | 0.060 | 0.064 | 0.068 | 0.067 |
| 8.75 | 0.060 | 0.063 | 0.070 | 0.067 | 0.063 | 0.061 |
| 9.25 | 0.084 | 0.074 | 0.076 | 0.058 | 0.050 | 0.050 |
| 9.75 | 0.062 | 0.046 | 0.042 | 0.037 | 0.037 | 0.041 |
| 10.25 | 0.021 | 0.022 | 0.026 | 0.029 | 0.031 | 0.033 |
| 10.75 | 0.019 | 0.021 | 0.027 | 0.030 | 0.028 | 0.030 |
| 11.25 | 0.027 | 0.033 | 0.033 | 0.028 | 0.026 | 0.028 |
| 11.75 | 0.047 | 0.036 | 0.029 | 0.022 | 0.025 | 0.025 |
| 12.25 | 0.025 | 0.019 | 0.022 | 0.022 | 0.024 | 0.023 |
| 12.75 | 0.015 | 0.020 | 0.024 | 0.023 | 0.022 | 0.021 |
| 13.25 | 0.025 | 0.029 | 0.026 | 0.022 | 0.019 | 0.019 |
| 13.75 | 0.034 | 0.032 | 0.023 | 0.017 | 0.016 | 0.017 |
| 14.25 | 0.028 | 0.022 | 0.016 | 0.013 | 0.014 | 0.016 |
| 14.75 | 0.018 | 0.014 | 0.011 | 0.010 | 0.013 | 0.015 |
| 15.25 | 0.010 | 0.009 | 0.007 | 0.008 | 0.012 | 0.013 |
| 15.75 | 0.004 | 0.004 | 0.006 | 0.008 | 0.010 | 0.011 |
| 16.25 | 0.002 | 0.004 | 0.006 | 0.008 | 0.009 | 0.010 |
| 16.75 | 0.003 | 0.004 | 0.006 | 0.007 | 0.007 | 0.008 |
| 17.25 | 0.004 | 0.005 | 0.006 | 0.005 | 0.006 | 0.007 |
| 17.75 | 0.005 | 0.004 | 0.004 | 0.004 | 0.005 | 0.006 |
| 18.25 | 0.003 | 0.003 | 0.003 | 0.004 | 0.005 | 0.005 |
| 18.75 | 0.002 | 0.003 | 0.003 | 0.003 | 0.004 | 0.004 |
| 19.25 | 0.002 | 0.003 | 0.003 | 0.003 | 0.004 | 0.004 |
| 19.75 | 0.003 | 0.003 | 0.003 | 0.003 | 0.003 | 0.003 |
| 20.25 | 0.003 | 0.003 | 0.003 | 0.002 | 0.003 | 0.003 |
| 20.75 | 0.003 | 0.002 | 0.002 | 0.002 | 0.002 | 0.003 |
| 21.25 | 0.001 | 0.001 | 0.001 | 0.001 | 0.002 | 0.002 |
| 21.75 | 0.000 | 0.001 | 0.001 | 0.001 | 0.002 | 0.002 |
| 22.25 | 0.000 | 0.000 | 0.001 | 0.001 | 0.002 | 0.002 |
| 22.75 | 0.000 | 0.000 | 0.001 | 0.001 | 0.001 | 0.002 |
| 23.25 | 0.000 | 0.000 | 0.001 | 0.001 | 0.001 | 0.001 |
| 23.75 | 0.000 | 0.000 | 0.001 | 0.001 | 0.001 | 0.001 |
| 24.25 | 0.000 | 0.000 | 0.001 | 0.001 | 0.001 | 0.001 |

The spectrum of Hg in 1/THz, smoothed by a Gaussian of σ = 0.30 THz, up to 24.2 THz and without the empty rows:

| THz | Harmonic | 300 K | 675 K | 1050 K | 1450 K | 1825 K |
| --- | --- | --- | --- | --- | --- | --- |
| 0.25 | 0.016 | 0.005 | 0.037 | 0.084 | 0.304 | 0.389 |
| 0.75 | 0.032 | 0.069 | 0.160 | 0.290 | 0.462 | 0.424 |
| 1.25 | 0.386 | 0.491 | 0.591 | 0.581 | 0.345 | 0.277 |
| 1.75 | 0.743 | 0.646 | 0.495 | 0.379 | 0.168 | 0.145 |
| 2.25 | 0.212 | 0.203 | 0.127 | 0.114 | 0.099 | 0.114 |
| 2.75 | 0.083 | 0.082 | 0.094 | 0.090 | 0.103 | 0.104 |
| 3.25 | 0.103 | 0.080 | 0.100 | 0.087 | 0.087 | 0.080 |
| 3.75 | 0.073 | 0.077 | 0.063 | 0.064 | 0.066 | 0.061 |
| 4.25 | 0.047 | 0.057 | 0.047 | 0.047 | 0.055 | 0.053 |
| 4.75 | 0.045 | 0.046 | 0.049 | 0.048 | 0.048 | 0.045 |
| 5.25 | 0.050 | 0.047 | 0.046 | 0.043 | 0.040 | 0.037 |
| 5.75 | 0.038 | 0.037 | 0.039 | 0.034 | 0.032 | 0.030 |
| 6.25 | 0.032 | 0.033 | 0.030 | 0.026 | 0.025 | 0.021 |
| 6.75 | 0.024 | 0.026 | 0.022 | 0.022 | 0.017 | 0.013 |
| 7.25 | 0.023 | 0.024 | 0.018 | 0.015 | 0.010 | 0.009 |
| 7.75 | 0.013 | 0.013 | 0.010 | 0.007 | 0.006 | 0.006 |
| 8.25 | 0.005 | 0.005 | 0.005 | 0.004 | 0.004 | 0.005 |
| 8.75 | 0.004 | 0.004 | 0.003 | 0.003 | 0.004 | 0.004 |
| 9.25 | 0.003 | 0.003 | 0.003 | 0.003 | 0.003 | 0.003 |
| 9.75 | 0.002 | 0.002 | 0.002 | 0.002 | 0.003 | 0.003 |
| 10.25 | 0.001 | 0.001 | 0.002 | 0.002 | 0.003 | 0.003 |
| 10.75 | 0.001 | 0.001 | 0.002 | 0.002 | 0.002 | 0.002 |
| 11.25 | 0.001 | 0.002 | 0.002 | 0.002 | 0.002 | 0.002 |
| 11.75 | 0.003 | 0.002 | 0.002 | 0.001 | 0.002 | 0.002 |
| 12.25 | 0.001 | 0.001 | 0.001 | 0.001 | 0.002 | 0.002 |
| 12.75 | 0.001 | 0.001 | 0.001 | 0.001 | 0.001 | 0.001 |
| 13.25 | 0.001 | 0.001 | 0.001 | 0.001 | 0.001 | 0.001 |
| 13.75 | 0.001 | 0.001 | 0.001 | 0.001 | 0.001 | 0.001 |
| 14.25 | 0.001 | 0.001 | 0.001 | 0.001 | 0.001 | 0.001 |
| 14.75 | 0.001 | 0.001 | 0.001 | 0.001 | 0.001 | 0.001 |
| 15.25 | 0.001 | 0.001 | 0.001 | 0.001 | 0.001 | 0.001 |
| 15.75 | 0.000 | 0.001 | 0.001 | 0.001 | 0.001 | 0.001 |
| 16.25 | 0.000 | 0.001 | 0.001 | 0.001 | 0.001 | 0.002 |
| 16.75 | 0.001 | 0.001 | 0.001 | 0.001 | 0.002 | 0.002 |
| 17.25 | 0.001 | 0.001 | 0.001 | 0.001 | 0.002 | 0.002 |
| 17.75 | 0.001 | 0.001 | 0.001 | 0.002 | 0.002 | 0.002 |
| 18.25 | 0.001 | 0.001 | 0.002 | 0.003 | 0.002 | 0.002 |
| 18.75 | 0.001 | 0.001 | 0.003 | 0.003 | 0.002 | 0.002 |
| 19.25 | 0.001 | 0.004 | 0.005 | 0.004 | 0.002 | 0.001 |
| 19.75 | 0.005 | 0.006 | 0.006 | 0.004 | 0.002 | 0.001 |
| 20.25 | 0.009 | 0.006 | 0.007 | 0.003 | 0.001 | 0.001 |
| 20.75 | 0.007 | 0.007 | 0.004 | 0.002 | 0.001 | 0.001 |
| 21.25 | 0.009 | 0.004 | 0.001 | 0.001 | 0.001 | 0.001 |
| 21.75 | 0.003 | 0.001 | 0.001 | 0.001 | 0.001 | 0.000 |
| 22.25 | 0.000 | 0.000 | 0.001 | 0.001 | 0.000 | 0.000 |

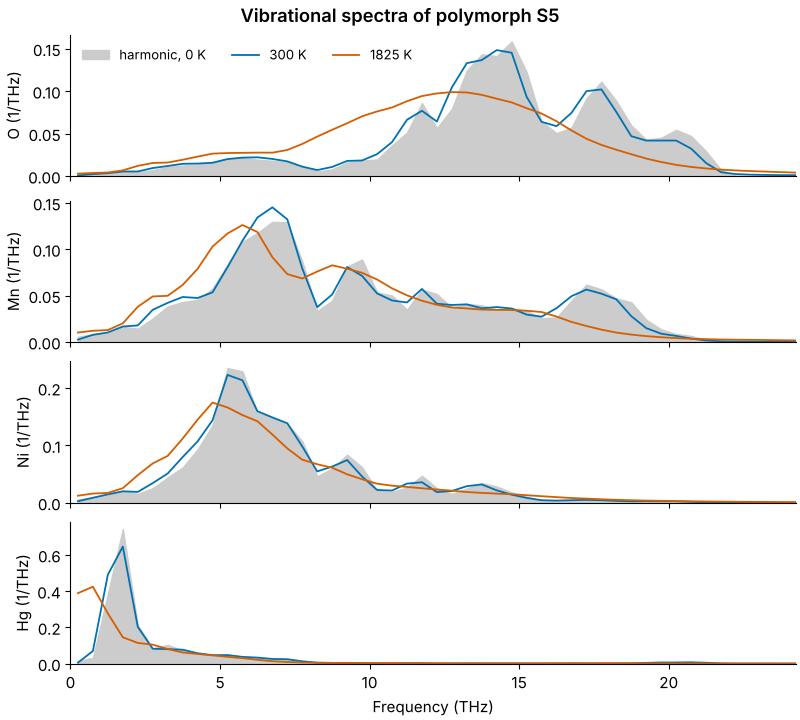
Each element's vibrational spectrum in polymorph S5, from its velocities at 300 and 1825 K, over the harmonic spectrum of the same box at 0 K (grey). Each curve has an area of 1.

Each element's mean frequency is the first moment of its spectrum before smoothing, from 0.2 THz to a quarter above the highest harmonic mode. Broad tails count in it, so it can rise while the peaks fall. The table has it in THz, with the error from the scatter between parts of the run, and its change from the harmonic one.

| Element | Harmonic | 300 K | 675 K | 1050 K | 1450 K | 1825 K |
| --- | --- | --- | --- | --- | --- | --- |
| O | 14.37 | 14.10 ± 0.04 (−1.9%) | 13.92 ± 0.02 (−3.2%) | 13.58 ± 0.05 (−5.5%) | 12.87 ± 0.03 (−10.5%) | 12.38 ± 0.02 (−13.9%) |
| Mn | 9.88 | 9.64 ± 0.06 (−2.4%) | 9.60 ± 0.02 (−2.9%) | 9.35 ± 0.06 (−5.4%) | 8.89 ± 0.03 (−10.0%) | 8.57 ± 0.04 (−13.3%) |
| Ni | 7.14 | 7.05 ± 0.04 (−1.3%) | 7.01 ± 0.03 (−1.8%) | 6.86 ± 0.01 (−3.9%) | 6.82 ± 0.05 (−4.4%) | 6.85 ± 0.03 (−4.1%) |
| Hg | 2.87 | 2.82 ± 0.01 (−1.7%) | 2.66 ± 0.02 (−7.4%) | 2.43 ± 0.05 (−15.3%) | 2.20 ± 0.09 (−23.4%) | 2.13 ± 0.04 (−25.7%) |

## Field gradients and hyperfine fields at the nuclei of Mn2NiHgO6, polymorph S5

A nucleus with a spin above 1/2 isn't spherical, so its energy depends on its direction in the gradient of the electric field at its site. That gradient is a traceless tensor, zero at a cubic site, and comes mostly from the atom's own p and d electrons close to the nucleus. It is therefore a sensitive mark of how a site is bonded. Its principal values are ordered so that |Vxx| ≤ |Vyy| ≤ |Vzz|, and it is described by Vzz and the asymmetry η = |Vxx − Vyy|/|Vzz|. The sign of Vzz means little where η is near 1.

VASP finds the tensor from the all-electron density that the PAW method rebuilds inside each atom. The structures are held as they were relaxed in r²SCAN+rVV10, and the dispersion term, which hardly touches the density, is left out here. Each run is made in r²SCAN+U and again in LAK, a meta-GGA of another design, and the difference is the error bar. Each functional has its own zero of total energy, so the two energies can't be compared. The bar shows how far a value hangs on the functional, and leaves out the error of the structure, vibrations and spin–orbit coupling. Like atoms' values are averaged. A gradient under 0.005×10²¹ V/m² gets no η or coupling, as all of it could be numerical noise. 

The coupling C_Q = eQVzz/h sets the levels of H = h C_Q [3Iz² − I(I + 1) + η(Ix² − Iy²)]/(4I(2I − 1)), whose transitions in no magnetic field are the lines of quadrupole resonance. Nuclear constants, which are inputs: ¹⁷O, spin 5/2, Q = -25.6 mb; ⁵⁵Mn, spin 5/2, Q = 330 mb; ⁶¹Ni, spin 3/2, Q = 162 mb; ²⁰¹Hg, spin 3/2, Q = 387 mb.

In a magnet, the spin density at and around a nucleus gives it a field. The contact part has a share from the valence electrons and one from the core, which their exchange polarises. VASP estimates the core's share afterwards, and in PBE whatever the valence's functional. The field at an ion with a large moment also hangs strongly on how exchange is treated, so it is far less sure than the change between two meta-GGAs says. The core here is only what the PAW file freezes, so a semicore s shell that the file treats as valence counts in the valence share. The two shares have opposite signs at an ion with a large moment. The dipolar part, from the spin density round the nucleus, is a traceless tensor, of which the principal value of largest size is given. The orbital part is left out.

Polymorph S5 has the space group P-1 and 20 atoms in its cell.

Spins in S5 are collinear and opposed, the lowest order found in this cell; in MnNiO3 are parallel (ferromagnetic), as relaxed, which need not be the lowest order; in Mn3Hg2O8 are parallel (ferromagnetic), as relaxed, which need not be the lowest order. The atoms of S5 stay where they were relaxed with parallel spins, and ± leaves out relaxing them again. U − J is 1.8 eV on Mn (set by HSE06's moment in polymorph S2) and 3.2 eV on Ni (set by HSE06's moment in polymorph S2), in r²SCAN and LAK alike. The orbitals' filling isn't controlled, so a shell that can be filled in several ways need not be in the lowest, or in the same one in every run.

For reference, MnNiO3, Mn3Hg2O8 and HgO are relaxed in the same way and put through the same calculation. They made up the lowest mixture of competing phases at 0 K in the learned potential of the structure search. DFT may favour another mixture, so a sample that split could hold other phases, with other spectra.

### Mn2NiHgO6, polymorph S5

Within 0.02 Å its space group is P-1, and its cell of 20 atoms has these vectors in Å, which fix x, y and z: a₁ = (5.7624, -0.0657, -0.0294); a₂ = (-1.3474, 6.2809, 0.0539); a₃ = (-1.3711, -2.8064, 6.9362). Each atom's number in VASP's tables for this cell (a supercell has its own), its site and its fractional coordinates are:

```
  1 O1    0.40132 0.17424 0.48521
  2 O2    0.92942 0.17023 0.50565
  3 O3    0.42116 0.83026 0.84939
  4 O2    0.07058 0.82977 0.49435
  5 O4    0.92147 0.83167 0.83668
  6 O1    0.59868 0.82576 0.51479
  7 O3    0.57884 0.16975 0.15061
  8 O5    0.23729 0.17870 0.84235
  9 O4    0.07853 0.16832 0.16332
 10 O6    0.76992 0.17733 0.84012
 11 O6    0.23008 0.82267 0.15988
 12 O5    0.76271 0.82130 0.15765
 13 Mn1   0.93005 0.00008 0.66593
 14 Mn2   0.25507 0.00664 0.99739
 15 Mn1   0.06995 0.99992 0.33407
 16 Mn2   0.74493 0.99336 0.00261
 17 Ni1   0.58307 0.98810 0.32748
 18 Ni1   0.41693 0.01190 0.67252
 19 Hg1   0.50000 0.50000 0.50000
 20 Hg2   0.00000 0.50000 0.00000
```

| Site | Atoms in the cell | Neighbours (within 1.2 times either atom's nearest, as they are or scaled by covalent radii, with no atom but hydrogen between; a cation among anions lists only those) |
| --- | --- | --- |
| O1 | 2 | 1 Mn at 1.92 Å; 1 Hg at 2.00 Å; 2 Ni at 2.01 Å |
| O2 | 2 | 2 Mn at 1.85–1.88 Å; 1 Ni at 2.04 Å |
| O3 | 2 | 2 Mn at 1.88 Å; 1 Ni at 2.04 Å |
| O4 | 2 | 3 Mn at 1.94–1.95 Å |
| O5 | 2 | 2 Mn at 1.86–1.88 Å; 1 Ni at 2.00 Å |
| O6 | 2 | 2 Mn at 1.96 Å; 1 Ni at 2.04 Å; 1 Hg at 2.04 Å |
| Mn1 | 2 | 6 O at 1.85–1.96 Å |
| Mn2 | 2 | 6 O at 1.86–1.96 Å |
| Ni1 | 2 | 6 O at 2.00–2.04 Å |
| Hg1 | 1 | 2 O at 2.00 Å |
| Hg2 | 1 | 2 O at 2.04 Å |

The main run is in r²SCAN+U, on a 4×4×4 mesh of k-points. Its settings, its last cycles and its gradients are:

```
ENCUT = 600
LASPH = True
EDIFF = 4e-06
ISMEAR = 0
SIGMA = 0.03
ISPIN = 2
LDAU = True
LDAUL = -1 2 2 -1
LDAUU = 0.0 1.8 3.2 0.0
METAGGA = R2SCAN
LEFG = True
LHYPERFINE = True
NGYROMAG = 1 1 1 1

       N       E                     dE             d eps       ncg     rms          rms(c)
DAV:  19    -0.286031291987E+03   -0.22642E-04   -0.11659E-04 29712   0.266E-01    0.467E-02
DAV:  20    -0.286031299114E+03   -0.71271E-05   -0.53020E-05 25784   0.180E-01    0.269E-02
DAV:  21    -0.286031299960E+03   -0.84586E-06   -0.32509E-05 21280   0.102E-01
   1 F= -.28603130E+03 E0= -.28603130E+03  d E =-.207827E-84  mag=     8.0001

Electric field gradients (V/A^2)
---------------------------------------------------------------------
 ion       V_xx      V_yy      V_zz      V_xy      V_xz      V_yz
---------------------------------------------------------------------
   1     -31.621    91.067   -59.446    16.014    28.925    18.663
   2     -10.232    -5.898    16.130   -22.568   -35.436   -23.445
   3      40.642   -39.414    -1.228   -10.227     1.305    24.876
   4     -10.232    -5.898    16.130   -22.568   -35.436   -23.445
   5      14.663   -17.525     2.862     7.637    -2.119   -13.660
   6     -31.621    91.067   -59.446    16.014    28.925    18.663
   7      40.642   -39.414    -1.228   -10.227     1.305    24.876
   8     -19.622     7.123    12.499     3.229    34.831   -21.855
   9      14.663   -17.525     2.862     7.637    -2.119   -13.660
  10     -43.068    43.773    -0.705    31.268    -1.601    45.027
  11     -43.068    43.773    -0.705    31.268    -1.601    45.027
  12     -19.622     7.123    12.499     3.229    34.831   -21.855
  13      -1.709    14.507   -12.798    -8.542    -2.971     7.650
  14     -16.232    11.375     4.857    -0.455    -1.923     6.793
  15      -1.709    14.507   -12.798    -8.542    -2.971     7.650
  16     -16.232    11.375     4.857    -0.455    -1.923     6.793
  17      -5.413     7.441    -2.028    10.577    14.723     3.137
  18      -5.413     7.441    -2.028    10.577    14.723     3.137
  19     401.924  -741.395   339.472   -76.592    25.798   -70.761
  20     190.485  -274.463    83.977  -207.756  -196.442  -444.571
```

For an error bar it is repeated in LAK+U, on a 4×4×4 mesh of k-points. Its settings, its last cycles and its gradients are:

```
ENCUT = 600
LASPH = True
EDIFF = 4e-06
ISMEAR = 0
SIGMA = 0.03
ISPIN = 2
LDAU = True
LDAUL = -1 2 2 -1
LDAUU = 0.0 1.8 3.2 0.0
METAGGA = LAK
LEFG = True
LHYPERFINE = True
NGYROMAG = 1 1 1 1

       N       E                     dE             d eps       ncg     rms          rms(c)
DAV:  20     0.470912051491E+02    0.48594E-04   -0.31582E-05 21160   0.134E-01    0.129E-02
DAV:  21     0.470912170969E+02    0.11948E-04   -0.10427E-05 16584   0.924E-02    0.963E-03
DAV:  22     0.470912152660E+02   -0.18309E-05   -0.95487E-06 16232   0.700E-02
   1 F= 0.47091215E+02 E0= 0.47091215E+02  d E =-.291224E-69  mag=     8.0001

Electric field gradients (V/A^2)
---------------------------------------------------------------------
 ion       V_xx      V_yy      V_zz      V_xy      V_xz      V_yz
---------------------------------------------------------------------
   1     -30.637    87.705   -57.069    16.162    29.344    19.576
   2     -11.831    -3.683    15.514   -22.882   -36.087   -22.662
   3      40.181   -37.903    -2.278    -9.914     1.728    26.514
   4     -11.831    -3.683    15.514   -22.882   -36.087   -22.662
   5      14.136   -16.471     2.335     7.556    -2.571   -12.184
   6     -30.637    87.705   -57.069    16.162    29.344    19.576
   7      40.181   -37.903    -2.278    -9.914     1.728    26.514
   8     -21.010     9.194    11.817     4.485    35.511   -21.401
   9      14.136   -16.471     2.335     7.556    -2.571   -12.184
  10     -42.315    43.400    -1.085    28.815    -3.045    42.404
  11     -42.315    43.400    -1.085    28.815    -3.045    42.404
  12     -21.010     9.194    11.817     4.485    35.511   -21.401
  13      -1.497    14.287   -12.790    -8.378    -3.022     7.332
  14     -15.958    10.988     4.970    -0.348    -2.046     6.641
  15      -1.497    14.287   -12.790    -8.378    -3.022     7.332
  16     -15.958    10.988     4.970    -0.348    -2.046     6.641
  17      -4.759     6.180    -1.422    10.301    14.084     2.266
  18      -4.759     6.180    -1.422    10.301    14.084     2.266
  19     397.749  -735.586   337.837   -76.482    26.292   -63.538
  20     185.754  -266.001    80.248  -212.487  -199.993  -443.013
```

VASP's hyperfine couplings need a net moment, so for those the cell is run in r²SCAN with its spins parallel, as a strong field would leave them.

```
       N       E                     dE             d eps       ncg     rms          rms(c)
DAV:  23    -0.285931815306E+03   -0.58734E-05   -0.34173E-06 13408   0.536E-02    0.638E-03
DAV:  24    -0.285931824174E+03   -0.88676E-05   -0.38205E-06 13376   0.102E-01    0.401E-03
DAV:  25    -0.285931826730E+03   -0.25565E-05   -0.25624E-06 12312   0.532E-02
   1 F= -.28593183E+03 E0= -.28593183E+03  d E =-.313536E-97  mag=    16.0000
```

In r²SCAN, every nucleus was given a gyromagnetic ratio of 1 MHz/T, so a coupling in MHz, times half of the cell's moment of 16.000 μB, is a field in tesla.

```
Fermi contact (isotropic) hyperfine coupling parameter (MHz)
 -------------------------------------------------------------
  ion      A_pw      A_1PS     A_1AE     A_1c      A_tot
 -------------------------------------------------------------
   1       0.147     0.146     1.389    -0.077     1.389
   2       0.096     0.096     0.704    -0.062     0.704
   3       0.087     0.086     0.729    -0.050     0.729
   4       0.096     0.096     0.704    -0.062     0.704
   5      -0.030    -0.030     0.243     0.050     0.243
   6       0.147     0.146     1.389    -0.077     1.389
   7       0.087     0.086     0.729    -0.050     0.729
   8       0.070     0.070     0.672    -0.035     0.673
   9      -0.030    -0.030     0.243     0.050     0.243
  10       0.045     0.045     0.869     0.004     0.869
  11       0.045     0.045     0.869     0.004     0.869
  12       0.070     0.070     0.672    -0.035     0.673
  13       5.089     5.085     7.149    -8.529     7.152
  14       5.108     5.105     7.345    -8.559     7.348
  15       5.089     5.085     7.149    -8.529     7.152
  16       5.108     5.105     7.345    -8.559     7.348
  17       4.249     4.251     5.552    -6.806     5.551
  18       4.249     4.251     5.552    -6.806     5.551
  19       0.000     0.000    10.308     0.042    10.308
  20       0.001     0.001    14.640     0.060    14.639

Dipolar hyperfine coupling parameters (MHz)
 ---------------------------------------------------------------------
  ion      A_xx      A_yy      A_zz      A_xy      A_xz      A_yz
 ---------------------------------------------------------------------
   1      -0.080    -0.077     0.158    -0.079    -0.190    -0.058
   2       0.159    -0.103    -0.055     0.249     0.362     0.173
   3      -0.281     0.285    -0.004     0.087    -0.045    -0.370
   4       0.159    -0.103    -0.055     0.249     0.362     0.173
   5      -0.024     0.043    -0.019    -0.071     0.014     0.044
   6      -0.080    -0.077     0.158    -0.079    -0.190    -0.058
   7      -0.281     0.285    -0.004     0.087    -0.045    -0.370
   8       0.223    -0.152    -0.072    -0.072    -0.374     0.164
   9      -0.024     0.043    -0.019    -0.071     0.014     0.044
  10       0.077    -0.061    -0.016    -0.009     0.163     0.016
  11       0.077    -0.061    -0.016    -0.009     0.163     0.016
  12       0.223    -0.152    -0.072    -0.072    -0.374     0.164
  13       0.075     0.025    -0.100     0.012     0.030     0.014
  14      -0.074     0.040     0.034     0.037    -0.041     0.012
  15       0.075     0.025    -0.100     0.012     0.030     0.014
  16      -0.074     0.040     0.034     0.037    -0.041     0.012
  17       0.189    -0.262     0.073    -0.075     0.035    -0.163
  18       0.189    -0.262     0.073    -0.075     0.035    -0.163
  19      -0.114     0.063     0.051     0.108    -0.063     0.122
  20      -0.054     0.207    -0.153    -0.091     0.005     0.131
```

VASP's hyperfine couplings need a net moment, so for those the cell is run in LAK with its spins parallel, as a strong field would leave them.

```
       N       E                     dE             d eps       ncg     rms          rms(c)
DAV:  19     0.472001513490E+02    0.42962E-05   -0.40062E-05 25488   0.125E-01    0.220E-02
DAV:  20     0.472001668336E+02    0.15485E-04   -0.19411E-05 20248   0.138E-01    0.107E-02
DAV:  21     0.472001653349E+02   -0.14988E-05   -0.12105E-05 18304   0.696E-02
   1 F= 0.47200165E+02 E0= 0.47200165E+02  d E =-.500046E-72  mag=    16.0000
```

In LAK, every nucleus was given a gyromagnetic ratio of 1 MHz/T, so a coupling in MHz, times half of the cell's moment of 16.000 μB, is a field in tesla.

```
Fermi contact (isotropic) hyperfine coupling parameter (MHz)
 -------------------------------------------------------------
  ion      A_pw      A_1PS     A_1AE     A_1c      A_tot
 -------------------------------------------------------------
   1       0.140     0.140     1.386    -0.071     1.387
   2       0.077     0.077     0.737    -0.039     0.737
   3       0.067     0.068     0.759    -0.027     0.759
   4       0.077     0.077     0.737    -0.039     0.737
   5      -0.044    -0.043     0.264     0.065     0.263
   6       0.140     0.140     1.386    -0.071     1.387
   7       0.067     0.068     0.759    -0.027     0.759
   8       0.055     0.055     0.704    -0.017     0.704
   9      -0.044    -0.043     0.264     0.065     0.263
  10       0.039     0.040     0.870     0.009     0.869
  11       0.039     0.040     0.870     0.009     0.869
  12       0.055     0.055     0.704    -0.017     0.704
  13       5.215     5.207     8.241    -8.691     8.250
  14       5.236     5.228     8.441    -8.724     8.450
  15       5.215     5.207     8.241    -8.691     8.250
  16       5.236     5.228     8.441    -8.724     8.450
  17       4.332     4.333     4.812    -6.962     4.812
  18       4.332     4.333     4.812    -6.962     4.812
  19      -0.001    -0.001    10.309     0.042    10.309
  20      -0.001    -0.001    14.938     0.061    14.938

Dipolar hyperfine coupling parameters (MHz)
 ---------------------------------------------------------------------
  ion      A_xx      A_yy      A_zz      A_xy      A_xz      A_yz
 ---------------------------------------------------------------------
   1      -0.079    -0.073     0.152    -0.077    -0.181    -0.057
   2       0.152    -0.107    -0.045     0.246     0.348     0.163
   3      -0.260     0.272    -0.012     0.084    -0.043    -0.362
   4       0.152    -0.107    -0.045     0.246     0.348     0.163
   5      -0.019     0.034    -0.015    -0.069     0.013     0.037
   6      -0.079    -0.073     0.152    -0.077    -0.181    -0.057
   7      -0.260     0.272    -0.012     0.084    -0.043    -0.362
   8       0.218    -0.153    -0.065    -0.073    -0.359     0.159
   9      -0.019     0.034    -0.015    -0.069     0.013     0.037
  10       0.075    -0.062    -0.013    -0.008     0.156     0.015
  11       0.075    -0.062    -0.013    -0.008     0.156     0.015
  12       0.218    -0.153    -0.065    -0.073    -0.359     0.159
  13       0.065     0.019    -0.084     0.011     0.025     0.008
  14      -0.059     0.029     0.029     0.034    -0.038     0.010
  15       0.065     0.019    -0.084     0.011     0.025     0.008
  16      -0.059     0.029     0.029     0.034    -0.038     0.010
  17       0.176    -0.248     0.071    -0.075     0.026    -0.152
  18       0.176    -0.248     0.071    -0.075     0.026    -0.152
  19      -0.103     0.047     0.056     0.115    -0.063     0.125
  20      -0.051     0.206    -0.155    -0.098    -0.006     0.123
```

At Hg1, atom 19 of the table, the tensor's principal values are 331.58, 419.27 and -750.86 V/Å². As 1 V/Å² is 10²⁰ V/m², Vzz = -75.086×10²¹ V/m², and η = |33.158 − (41.927)|/75.086 = 0.12. Its coupling is C_Q = eQVzz/h = 0.02418 × (387) × (-75.086) = -702.625 MHz.

| Site | Atoms | Vzz (10²¹ V/m²) | η |
| --- | --- | --- | --- |
| O1 | 2 | +9.640 ± 0.278 | 0.62 ± 0.02 |
| O2 | 2 | -5.555 ± 0.052 | 0.51 ± 0.03 |
| O3 | 2 | -5.270 ± 0.032 | 0.59 ± 0.03 |
| O4 | 2 | -2.526 ± 0.193 | 0.48 ± 0.08 |
| O5 | 2 | -4.614 ± 0.190 | 0.87 ± 0.10 |
| O6 | 2 | +7.738 ± 0.363 | 0.52 ± 0.02 |
| Mn1 | 2 | +2.021 ± 0.038 | 0.47 ± 0.02 |
| Mn2 | 2 | -1.641 ± 0.025 | 0.92 ± 0.02 |
| Ni1 | 2 | -1.992 ± 0.095 | 0.93 ± 0.04 |
| Hg1 | 1 | -75.086 ± 0.662 | 0.12 ± <0.01 |
| Hg2 | 1 | -66.755 ± 0.129 | 0.20 ± <0.01 |

| Site | Nucleus | C_Q (MHz) | Lines with no applied or hyperfine field (MHz) |
| --- | --- | --- | --- |
| O1 | ¹⁷O | -5.97 ± 0.17 | 1.21, 1.68 |
| O2 | ¹⁷O | +3.44 ± 0.03 | 0.64, 0.99 |
| O3 | ¹⁷O | +3.26 ± 0.02 | 0.65, 0.92 |
| O4 | ¹⁷O | +1.56 ± 0.12 | 0.29, 0.45 |
| O5 | ¹⁷O | +2.86 ± 0.12 | 0.69, 0.77 |
| O6 | ¹⁷O | -4.79 ± 0.22 | 0.90, 1.37 |
| Mn1 | ⁵⁵Mn | +16.13 ± 0.30 | 2.94, 4.65 |
| Mn2 | ⁵⁵Mn | -13.09 ± 0.20 | 3.27, 3.51 |
| Ni1 | ⁶¹Ni | -7.80 ± 0.37 | 4.43 |
| Hg1 | ²⁰¹Hg | -702.6 ± 6.2 | 352.1 |
| Hg2 | ²⁰¹Hg | -624.7 ± 1.2 | 314.4 |

A contact field is the valence coupling A_tot and the core's A_1c together. The table's values are r²SCAN's, but for its last column. At Mn2 the field is (7.348 + (-8.559)) × 8.000 = -9.69 T. A negative field opposes the cell's net magnetic moment. Moments are those inside a sphere round each atom.

| Site | Moment (μB) | Valence part (T) | Core part (T) | Contact field (T) | Largest dipolar part (T) | Contact field in LAK (T) |
| --- | --- | --- | --- | --- | --- | --- |
| O1 | +0.063 | +11.11 | -0.62 | +10.50 ± 0.03 | +2.11 | +10.53 |
| O2 | +0.039 | +5.63 | -0.50 | +5.14 ± 0.45 | +4.53 | +5.58 |
| O3 | +0.033 | +5.83 | -0.40 | +5.43 ± 0.42 | +4.39 | +5.86 |
| O4 | -0.025 | +1.94 | +0.40 | +2.34 ± 0.28 | +0.77 | +2.62 |
| O5 | +0.024 | +5.38 | -0.28 | +5.10 ± 0.39 | +4.10 | +5.50 |
| O6 | +0.013 | +6.95 | +0.03 | +6.98 ± 0.04 | +1.60 | +7.02 |
| Mn1 | +2.615 | +57.22 | -68.23 | -11.02 ± 7.49 | -0.85 | -3.53 |
| Mn2 | +2.625 | +58.78 | -68.47 | -9.69 ± 7.50 | -0.79 | -2.19 |
| Ni1 | +1.706 | +44.41 | -54.45 | -10.04 ± 7.16 | -2.67 | -17.20 |
| Hg1 | +0.004 | +82.46 | +0.34 | +82.80 ± 0.01 | -1.71 | +82.81 |
| Hg2 | +0.005 | +117.11 | +0.48 | +117.59 ± 2.40 | +2.18 | +119.99 |

### MnNiO3, a competing phase

Within 0.02 Å its space group is R-3, and its cell of 10 atoms has these vectors in Å, which fix x, y and z: a₁ = (-2.4503, 4.2441, 0.0000); a₂ = (2.4503, 4.2441, 0.0000); a₃ = (-2.4503, -1.4147, -4.5149). Each atom's number in VASP's tables for this cell (a supercell has its own), its site and its fractional coordinates are:

```
  1 O1    0.94622 0.49245 0.26419
  2 O1    0.22827 0.82551 0.26419
  3 O1    0.56133 0.21041 0.26419
  4 O1    0.05378 0.50754 0.73581
  5 O1    0.43868 0.78959 0.73581
  6 O1    0.77173 0.17449 0.73581
  7 Mn1   0.15723 0.68554 0.52832
  8 Mn1   0.84277 0.31446 0.47169
  9 Ni1   0.35305 0.29390 0.94084
 10 Ni1   0.64695 0.70610 0.05916
```

| Site | Atoms in the cell | Neighbours (within 1.2 times either atom's nearest, as they are or scaled by covalent radii, with no atom but hydrogen between; a cation among anions lists only those) |
| --- | --- | --- |
| O1 | 6 | 2 Mn at 1.89–1.92 Å; 2 Ni at 1.99–2.10 Å |
| Mn1 | 2 | 6 O at 1.89–1.92 Å |
| Ni1 | 2 | 6 O at 1.99–2.10 Å |

The main run is in r²SCAN+U, on a 6×7×5 mesh of k-points. Its settings, its last cycles and its gradients are:

```
ENCUT = 600
LASPH = True
EDIFF = 2e-06
ISMEAR = 0
SIGMA = 0.03
ISPIN = 2
LDAU = True
LDAUL = -1 2 2
LDAUU = 0.0 1.8 3.2
METAGGA = R2SCAN
LEFG = True
LHYPERFINE = True
NGYROMAG = 1 1 1

       N       E                     dE             d eps       ncg     rms          rms(c)
DAV:  22    -0.107333333623E+03    0.13601E-04   -0.11742E-05 26328   0.152E-01    0.379E-03
DAV:  23    -0.107333331252E+03    0.23717E-05   -0.19206E-05 34984   0.617E-02    0.318E-03
DAV:  24    -0.107333331634E+03   -0.38226E-06   -0.99578E-07 20296   0.326E-02
   1 F= -.10733333E+03 E0= -.10733333E+03  d E =-.598010E-28  mag=     9.9999

Electric field gradients (V/A^2)
---------------------------------------------------------------------
 ion       V_xx      V_yy      V_zz      V_xy      V_xz      V_yz
---------------------------------------------------------------------
   1     -37.497    36.455     1.041    -1.380    50.589     7.697
   2      16.753   -17.796     1.043    32.716   -31.958    39.966
   3      19.155   -20.196     1.042   -31.317   -18.630   -47.659
   4     -37.497    36.456     1.041    -1.380    50.589     7.697
   5      19.155   -20.196     1.041   -31.317   -18.630   -47.659
   6      16.753   -17.796     1.043    32.716   -31.957    39.966
   7      -2.128    -2.132     4.259    -0.001    -0.003    -0.003
   8      -2.128    -2.131     4.259    -0.001    -0.003    -0.003
   9       0.287     0.287    -0.574    -0.000     0.002    -0.000
  10       0.287     0.287    -0.574    -0.000     0.002    -0.000
```

For an error bar it is repeated in LAK+U, on a 6×7×5 mesh of k-points. Its settings, its last cycles and its gradients are:

```
ENCUT = 600
LASPH = True
EDIFF = 2e-06
ISMEAR = 0
SIGMA = 0.03
ISPIN = 2
LDAU = True
LDAUL = -1 2 2
LDAUU = 0.0 1.8 3.2
METAGGA = LAK
LEFG = True
LHYPERFINE = True
NGYROMAG = 1 1 1

       N       E                     dE             d eps       ncg     rms          rms(c)
DAV:  25    -0.280990003368E+02    0.48486E-05   -0.89124E-07 20656   0.297E-02    0.771E-04
DAV:  26    -0.280989963397E+02    0.39971E-05   -0.84171E-07 20520   0.334E-02    0.540E-04
DAV:  27    -0.280989958321E+02    0.50761E-06   -0.18058E-06 21488   0.255E-02
   1 F= -.28098996E+02 E0= -.28098996E+02  d E =-.168556E-98  mag=    10.0000

Electric field gradients (V/A^2)
---------------------------------------------------------------------
 ion       V_xx      V_yy      V_zz      V_xy      V_xz      V_yz
---------------------------------------------------------------------
   1     -36.931    36.126     0.805    -0.914    49.106     6.936
   2      17.055   -17.862     0.807    32.095   -30.558    39.062
   3      18.647   -19.452     0.805   -31.165   -18.548   -45.995
   4     -36.932    36.127     0.805    -0.913    49.106     6.936
   5      18.646   -19.452     0.805   -31.166   -18.549   -45.995
   6      17.055   -17.862     0.807    32.096   -30.558    39.063
   7      -1.977    -1.982     3.958    -0.002    -0.003    -0.003
   8      -1.977    -1.981     3.958    -0.002    -0.003    -0.003
   9       0.362     0.361    -0.724    -0.000     0.002    -0.000
  10       0.362     0.361    -0.723    -0.000     0.001    -0.000
```

In r²SCAN, every nucleus was given a gyromagnetic ratio of 1 MHz/T, so a coupling in MHz, times half of the cell's moment of 10.000 μB, is a field in tesla.

```
Fermi contact (isotropic) hyperfine coupling parameter (MHz)
 -------------------------------------------------------------
  ion      A_pw      A_1PS     A_1AE     A_1c      A_tot
 -------------------------------------------------------------
   1       0.182     0.182     1.920    -0.082     1.920
   2       0.182     0.182     1.920    -0.082     1.920
   3       0.182     0.182     1.920    -0.082     1.920
   4       0.182     0.182     1.920    -0.082     1.920
   5       0.182     0.182     1.920    -0.082     1.920
   6       0.182     0.182     1.920    -0.082     1.920
   7       8.336     8.331    11.465   -13.979    11.471
   8       8.336     8.331    11.465   -13.979    11.471
   9       6.739     6.742     8.332   -10.793     8.329
  10       6.739     6.742     8.332   -10.793     8.329

Dipolar hyperfine coupling parameters (MHz)
 ---------------------------------------------------------------------
  ion      A_xx      A_yy      A_zz      A_xy      A_xz      A_yz
 ---------------------------------------------------------------------
   1       0.432    -0.430    -0.002    -0.155    -0.224     0.182
   2      -0.349     0.351    -0.002    -0.295    -0.046    -0.285
   3      -0.080     0.082    -0.002     0.451     0.270     0.103
   4       0.432    -0.430    -0.002    -0.155    -0.224     0.182
   5      -0.080     0.082    -0.002     0.451     0.270     0.103
   6      -0.349     0.351    -0.002    -0.295    -0.046    -0.285
   7       0.020     0.020    -0.041    -0.000    -0.000    -0.000
   8       0.020     0.020    -0.041    -0.000    -0.000    -0.000
   9      -0.037    -0.037     0.075    -0.000    -0.000    -0.000
  10      -0.037    -0.037     0.075    -0.000    -0.000    -0.000
```

In LAK, every nucleus was given a gyromagnetic ratio of 1 MHz/T, so a coupling in MHz, times half of the cell's moment of 10.000 μB, is a field in tesla.

```
Fermi contact (isotropic) hyperfine coupling parameter (MHz)
 -------------------------------------------------------------
  ion      A_pw      A_1PS     A_1AE     A_1c      A_tot
 -------------------------------------------------------------
   1       0.166     0.166     1.950    -0.064     1.950
   2       0.166     0.166     1.950    -0.064     1.950
   3       0.166     0.166     1.950    -0.064     1.950
   4       0.166     0.166     1.950    -0.064     1.950
   5       0.166     0.166     1.950    -0.064     1.950
   6       0.166     0.166     1.950    -0.064     1.950
   7       8.519     8.506    13.231   -14.205    13.244
   8       8.519     8.506    13.231   -14.205    13.244
   9       6.859     6.860     7.013   -11.023     7.012
  10       6.859     6.860     7.013   -11.023     7.012

Dipolar hyperfine coupling parameters (MHz)
 ---------------------------------------------------------------------
  ion      A_xx      A_yy      A_zz      A_xy      A_xz      A_yz
 ---------------------------------------------------------------------
   1       0.415    -0.412    -0.004    -0.150    -0.214     0.176
   2      -0.335     0.339    -0.004    -0.283    -0.045    -0.273
   3      -0.075     0.079    -0.004     0.433     0.260     0.097
   4       0.415    -0.412    -0.004    -0.150    -0.214     0.176
   5      -0.075     0.079    -0.004     0.433     0.260     0.097
   6      -0.335     0.339    -0.004    -0.283    -0.045    -0.273
   7       0.019     0.019    -0.038    -0.000    -0.000    -0.000
   8       0.019     0.019    -0.038    -0.000    -0.000    -0.000
   9      -0.035    -0.035     0.069     0.000    -0.000    -0.000
  10      -0.035    -0.035     0.069     0.000    -0.000    -0.000
```

At Mn1, atom 7 of the table, the tensor's principal values are -2.13, -2.13 and 4.26 V/Å². As 1 V/Å² is 10²⁰ V/m², Vzz = 0.426×10²¹ V/m², and η = |-0.213 − (-0.213)|/0.426 = 0.00. Its coupling is C_Q = eQVzz/h = 0.02418 × (330) × (0.426) = 3.398 MHz.

| Site | Atoms | Vzz (10²¹ V/m²) | η |
| --- | --- | --- | --- |
| O1 | 6 | -7.264 ± 0.176 | 0.15 ± <0.01 |
| Mn1 | 2 | +0.426 ± 0.030 | 0.00 ± <0.01 |
| Ni1 | 2 | -0.057 ± 0.015 | 0.00 ± <0.01 |

| Site | Nucleus | C_Q (MHz) | Lines with no applied or hyperfine field (MHz) |
| --- | --- | --- | --- |
| O1 | ¹⁷O | +4.50 ± 0.11 | 0.69, 1.34 |
| Mn1 | ⁵⁵Mn | +3.40 ± 0.24 | 0.51, 1.02 |
| Ni1 | ⁶¹Ni | -0.225 ± 0.059 | 0.112 |

A contact field is the valence coupling A_tot and the core's A_1c together. The table's values are r²SCAN's, but for its last column. At Mn1 the field is (11.471 + (-13.979)) × 5.000 = -12.54 T. A negative field opposes the cell's net magnetic moment. Moments are those inside a sphere round each atom.

| Site | Moment (μB) | Valence part (T) | Core part (T) | Contact field (T) | Largest dipolar part (T) | Contact field in LAK (T) |
| --- | --- | --- | --- | --- | --- | --- |
| O1 | +0.045 | +9.60 | -0.41 | +9.19 ± 0.24 | +2.87 | +9.43 |
| Mn1 | +2.708 | +57.35 | -69.89 | -12.54 ± 7.73 | -0.20 | -4.81 |
| Ni1 | +1.698 | +41.64 | -53.96 | -12.32 ± 7.74 | +0.37 | -20.06 |

### Mn3Hg2O8, a competing phase

Within 0.02 Å its space group is C2/m, and its cell of 13 atoms has these vectors in Å, which fix x, y and z: a₁ = (1.5231, 0.0000, -4.7077); a₂ = (0.0000, -5.7940, 0.0000); a₃ = (-5.4912, 2.8970, -0.0145). Each atom's number in VASP's tables for this cell (a supercell has its own), its site and its fractional coordinates are:

```
  1 O1    0.54920 0.39905 0.79811
  2 O1    0.45080 0.60095 0.20189
  3 O2    0.60519 0.90566 0.81132
  4 O2    0.39481 0.09434 0.18868
  5 O3    0.88296 0.32144 0.19757
  6 O3    0.88296 0.87613 0.19757
  7 O3    0.11704 0.12387 0.80243
  8 O3    0.11704 0.67856 0.80243
  9 Mn1   0.00000 0.00000 0.00000
 10 Mn2   0.50000 0.74239 0.00000
 11 Mn2   0.50000 0.25761 0.00000
 12 Hg1   0.16375 0.72242 0.44484
 13 Hg1   0.83625 0.27758 0.55516
```

| Site | Atoms in the cell | Neighbours (within 1.2 times either atom's nearest, as they are or scaled by covalent radii, with no atom but hydrogen between; a cation among anions lists only those) |
| --- | --- | --- |
| O1 | 2 | 2 Mn at 1.85 Å; 1 Hg at 2.23 Å |
| O2 | 2 | 3 Mn at 1.91–1.98 Å; 1 Hg at 2.48 Å |
| O3 | 4 | 2 Mn at 1.89 Å; 2 Hg at 2.28–2.42 Å |
| Mn1 | 1 | 6 O at 1.89–1.91 Å |
| Mn2 | 2 | 6 O at 1.85–1.98 Å |
| Hg1 | 2 | 6 O at 2.23–2.48 Å |

The main run is in r²SCAN+U, on a 5×5×5 mesh of k-points. Its settings, its last cycles and its gradients are:

```
ENCUT = 600
LASPH = True
EDIFF = 2.5999999999999997e-06
ISMEAR = 0
SIGMA = 0.03
ISPIN = 2
LDAU = True
LDAUL = -1 2 -1
LDAUU = 0.0 1.8 0.0
METAGGA = R2SCAN
LEFG = True
LHYPERFINE = True
NGYROMAG = 1 1 1

       N       E                     dE             d eps       ncg     rms          rms(c)
DAV:  19    -0.212236606681E+03   -0.39328E-05   -0.19791E-06  9256   0.301E-02    0.212E-02
DAV:  20    -0.212236609920E+03   -0.32388E-05   -0.26520E-06  8944   0.412E-02    0.134E-02
DAV:  21    -0.212236610169E+03   -0.24976E-06   -0.43358E-06  9176   0.301E-02
   1 F= -.21223661E+03 E0= -.21223661E+03  d E =-.315779E-21  mag=     9.0000

Electric field gradients (V/A^2)
---------------------------------------------------------------------
 ion       V_xx      V_yy      V_zz      V_xy      V_xz      V_yz
---------------------------------------------------------------------
   1      40.237    41.601   -81.838    -0.001   -48.440     0.000
   2      40.237    41.600   -81.837     0.000   -48.441     0.000
   3     -23.604     6.812    16.792     0.001     7.382     0.001
   4     -23.604     6.811    16.793     0.001     7.382     0.000
   5       5.173   -27.172    21.999    40.336    20.516   -13.326
   6       5.173   -27.173    22.000   -40.336    20.516    13.325
   7       5.173   -27.173    22.000   -40.337    20.516    13.326
   8       5.173   -27.173    22.000    40.337    20.516   -13.326
   9      -3.851    -9.547    13.398     0.001    29.110     0.000
  10      26.474    -3.801   -22.673    -0.002   -16.423    -0.000
  11      26.474    -3.801   -22.673    -0.001   -16.423    -0.000
  12    -144.419    85.904    58.515    -0.002   -11.430    -0.000
  13    -144.420    85.904    58.516    -0.002   -11.431    -0.000
```

For an error bar it is repeated in LAK+U, on a 5×5×5 mesh of k-points. Its settings, its last cycles and its gradients are:

```
ENCUT = 600
LASPH = True
EDIFF = 2.5999999999999997e-06
ISMEAR = 0
SIGMA = 0.03
ISPIN = 2
LDAU = True
LDAUL = -1 2 -1
LDAUU = 0.0 1.8 0.0
METAGGA = LAK
LEFG = True
LHYPERFINE = True
NGYROMAG = 1 1 1

       N       E                     dE             d eps       ncg     rms          rms(c)
DAV:  19     0.596511606089E+02    0.12698E-04   -0.10986E-06  9072   0.310E-02    0.242E-02
DAV:  20     0.596511571518E+02   -0.34572E-05   -0.94542E-06 12192   0.564E-02    0.577E-03
DAV:  21     0.596511547364E+02   -0.24154E-05   -0.42105E-06  9088   0.310E-02
   1 F= 0.59651155E+02 E0= 0.59651155E+02  d E =-.755895E-29  mag=     9.0000

Electric field gradients (V/A^2)
---------------------------------------------------------------------
 ion       V_xx      V_yy      V_zz      V_xy      V_xz      V_yz
---------------------------------------------------------------------
   1      38.915    41.855   -80.770    -0.000   -44.754     0.000
   2      38.915    41.854   -80.769     0.000   -44.754     0.000
   3     -22.291     7.248    15.043     0.000     5.879     0.000
   4     -22.291     7.247    15.044     0.001     5.879     0.000
   5       4.569   -27.074    22.505    39.672    19.753   -14.436
   6       4.569   -27.075    22.506   -39.672    19.753    14.436
   7       4.569   -27.075    22.506   -39.672    19.753    14.437
   8       4.568   -27.074    22.506    39.673    19.753   -14.437
   9      -4.405    -9.702    14.107     0.002    28.998     0.001
  10      26.176    -3.423   -22.753    -0.001   -16.597    -0.000
  11      26.176    -3.423   -22.753    -0.001   -16.597    -0.000
  12    -142.586    87.287    55.299    -0.002   -10.273    -0.000
  13    -142.587    87.287    55.300    -0.002   -10.274    -0.000
```

In r²SCAN, every nucleus was given a gyromagnetic ratio of 1 MHz/T, so a coupling in MHz, times half of the cell's moment of 9.000 μB, is a field in tesla.

```
Fermi contact (isotropic) hyperfine coupling parameter (MHz)
 -------------------------------------------------------------
  ion      A_pw      A_1PS     A_1AE     A_1c      A_tot
 -------------------------------------------------------------
   1       0.055     0.055     0.551    -0.025     0.552
   2       0.055     0.055     0.551    -0.025     0.552
   3      -0.107    -0.107     0.356     0.142     0.356
   4      -0.107    -0.107     0.356     0.142     0.356
   5      -0.008    -0.008     0.484     0.040     0.484
   6      -0.008    -0.008     0.484     0.040     0.484
   7      -0.008    -0.008     0.484     0.040     0.484
   8      -0.008    -0.008     0.484     0.040     0.484
   9       9.092     9.086    12.471   -15.244    12.477
  10       8.972     8.966    12.959   -15.039    12.965
  11       8.972     8.966    12.959   -15.039    12.965
  12      -0.010    -0.010    29.640     0.117    29.640
  13      -0.010    -0.010    29.640     0.117    29.640

Dipolar hyperfine coupling parameters (MHz)
 ---------------------------------------------------------------------
  ion      A_xx      A_yy      A_zz      A_xy      A_xz      A_yz
 ---------------------------------------------------------------------
   1      -0.275    -0.381     0.656     0.000     0.078     0.000
   2      -0.275    -0.381     0.656    -0.000     0.078     0.000
   3       0.167     0.030    -0.196     0.000    -0.037    -0.000
   4       0.167     0.030    -0.196    -0.000    -0.037     0.000
   5      -0.023     0.111    -0.088    -0.247    -0.059     0.316
   6      -0.023     0.111    -0.088     0.247    -0.059    -0.316
   7      -0.023     0.111    -0.088     0.247    -0.059    -0.316
   8      -0.023     0.111    -0.088    -0.247    -0.059     0.316
   9      -0.080     0.123    -0.044     0.000     0.193     0.000
  10       0.061    -0.129     0.068    -0.000    -0.117    -0.000
  11       0.061    -0.129     0.068    -0.000    -0.117    -0.000
  12       0.312    -0.090    -0.222     0.000     0.069     0.000
  13       0.312    -0.090    -0.222     0.000     0.069     0.000
```

In LAK, every nucleus was given a gyromagnetic ratio of 1 MHz/T, so a coupling in MHz, times half of the cell's moment of 9.000 μB, is a field in tesla.

```
Fermi contact (isotropic) hyperfine coupling parameter (MHz)
 -------------------------------------------------------------
  ion      A_pw      A_1PS     A_1AE     A_1c      A_tot
 -------------------------------------------------------------
   1       0.026     0.026     0.596     0.009     0.595
   2       0.026     0.026     0.596     0.009     0.595
   3      -0.130    -0.128     0.351     0.166     0.350
   4      -0.130    -0.128     0.351     0.166     0.350
   5      -0.028    -0.027     0.499     0.063     0.499
   6      -0.028    -0.027     0.499     0.063     0.499
   7      -0.028    -0.027     0.499     0.063     0.499
   8      -0.028    -0.027     0.499     0.063     0.499
   9       9.319     9.304    14.468   -15.537    14.483
  10       9.206     9.191    14.985   -15.342    14.999
  11       9.206     9.191    14.985   -15.342    14.999
  12      -0.015    -0.015    29.379     0.114    29.379
  13      -0.015    -0.015    29.379     0.114    29.379

Dipolar hyperfine coupling parameters (MHz)
 ---------------------------------------------------------------------
  ion      A_xx      A_yy      A_zz      A_xy      A_xz      A_yz
 ---------------------------------------------------------------------
   1      -0.282    -0.352     0.634     0.000     0.073     0.000
   2      -0.282    -0.352     0.634    -0.000     0.073    -0.000
   3       0.148     0.037    -0.184    -0.000    -0.046    -0.000
   4       0.148     0.037    -0.184    -0.000    -0.046    -0.000
   5      -0.023     0.104    -0.081    -0.241    -0.064     0.303
   6      -0.023     0.104    -0.081     0.241    -0.064    -0.303
   7      -0.023     0.104    -0.081     0.241    -0.064    -0.303
   8      -0.023     0.104    -0.081    -0.241    -0.064     0.303
   9      -0.080     0.107    -0.028     0.000     0.168     0.000
  10       0.042    -0.103     0.061     0.000    -0.112    -0.000
  11       0.042    -0.103     0.061    -0.000    -0.112    -0.000
  12       0.322    -0.077    -0.245     0.000     0.075     0.000
  13       0.322    -0.077    -0.245     0.000     0.075     0.000
```

At Hg1, atom 12 of the table, the tensor's principal values are 59.16, 85.90 and -145.06 V/Å². As 1 V/Å² is 10²⁰ V/m², Vzz = -14.506×10²¹ V/m², and η = |5.916 − (8.590)|/14.506 = 0.18. Its coupling is C_Q = eQVzz/h = 0.02418 × (387) × (-14.506) = -135.743 MHz.

| Site | Atoms | Vzz (10²¹ V/m²) | η |
| --- | --- | --- | --- |
| O1 | 2 | -9.872 ± 0.307 | 0.16 ± 0.03 |
| O2 | 2 | -2.491 ± 0.172 | 0.45 ± 0.08 |
| O3 | 4 | -6.067 ± 0.025 | 0.31 ± 0.04 |
| Mn1 | 1 | +3.513 ± 0.016 | 0.46 ± 0.01 |
| Mn2 | 2 | +3.146 ± 0.018 | 0.76 ± 0.02 |
| Hg1 | 2 | -14.506 ± 0.194 | 0.18 ± 0.04 |

| Site | Nucleus | C_Q (MHz) | Lines with no applied or hyperfine field (MHz) |
| --- | --- | --- | --- |
| O1 | ¹⁷O | +6.11 ± 0.19 | 0.94, 1.82 |
| O2 | ¹⁷O | +1.54 ± 0.11 | 0.28, 0.45 |
| O3 | ¹⁷O | +3.76 ± 0.02 | 0.62, 1.11 |
| Mn1 | ⁵⁵Mn | +28.03 ± 0.12 | 5.07, 8.10 |
| Mn2 | ⁵⁵Mn | +25.10 ± 0.15 | 5.63, 6.91 |
| Hg1 | ²⁰¹Hg | -135.7 ± 1.8 | 68.3 |

A contact field is the valence coupling A_tot and the core's A_1c together. The table's values are r²SCAN's, but for its last column. At Mn1 the field is (12.477 + (-15.244)) × 4.500 = -12.45 T. A negative field opposes the cell's net magnetic moment. Moments are those inside a sphere round each atom.

| Site | Moment (μB) | Valence part (T) | Core part (T) | Contact field (T) | Largest dipolar part (T) | Contact field in LAK (T) |
| --- | --- | --- | --- | --- | --- | --- |
| O1 | +0.009 | +2.48 | -0.11 | +2.37 ± 0.35 | +2.98 | +2.72 |
| O2 | -0.041 | +1.60 | +0.64 | +2.24 ± 0.08 | -0.90 | +2.32 |
| O3 | -0.009 | +2.18 | +0.18 | +2.36 ± 0.17 | +2.07 | +2.53 |
| Mn1 | +2.628 | +56.15 | -68.60 | -12.45 ± 7.71 | -1.15 | -4.74 |
| Mn2 | +2.589 | +58.34 | -67.68 | -9.33 ± 7.79 | +0.82 | -1.54 |
| Hg1 | +0.004 | +133.38 | +0.53 | +133.91 ± 1.19 | +1.44 | +132.72 |

### HgO, a competing phase

Within 0.02 Å its space group is Pnma, and its cell of 8 atoms has these vectors in Å, which fix x, y and z: a₁ = (0.0000, 0.0000, -3.5205); a₂ = (0.0000, -5.4971, 0.0000); a₃ = (-6.6438, 0.0000, 0.0000). Each atom's number in VASP's tables for this cell (a supercell has its own), its site and its fractional coordinates are:

```
  1 O1    0.91463 0.75000 0.36372
  2 O1    0.08537 0.25000 0.63628
  3 O1    0.41463 0.25000 0.13628
  4 O1    0.58537 0.75000 0.86372
  5 Hg1   0.75124 0.25000 0.38526
  6 Hg1   0.24876 0.75000 0.61474
  7 Hg1   0.74876 0.25000 0.88526
  8 Hg1   0.25124 0.75000 0.11474
```

| Site | Atoms in the cell | Neighbours (within 1.2 times either atom's nearest, as they are or scaled by covalent radii, with no atom but hydrogen between; a cation among anions lists only those) |
| --- | --- | --- |
| O1 | 4 | 2 Hg at 2.03–2.04 Å |
| Hg1 | 4 | 2 O at 2.03–2.04 Å |

The main run is in r²SCAN, on a 7×4×4 mesh of k-points. Its settings, its last cycles and its gradients are:

```
ENCUT = 600
LASPH = True
EDIFF = 1.6e-06
ISMEAR = 0
SIGMA = 0.03
METAGGA = R2SCAN
LEFG = True

       N       E                     dE             d eps       ncg     rms          rms(c)
DAV:   7    -0.224405801703E+03   -0.18429E-05   -0.26591E-06  2908   0.261E-02    0.342E-03
DAV:   8    -0.224405803401E+03   -0.16981E-05   -0.12646E-06  2624   0.120E-02    0.127E-03
DAV:   9    -0.224405803583E+03   -0.18193E-06   -0.56644E-07  2524   0.949E-03
   1 F= -.22440580E+03 E0= -.22440580E+03  d E =-.355281E-20

Electric field gradients (V/A^2)
---------------------------------------------------------------------
 ion       V_xx      V_yy      V_zz      V_xy      V_xz      V_yz
---------------------------------------------------------------------
   1      94.237  -124.827    30.591     0.000    -1.281    -0.000
   2      94.237  -124.827    30.591     0.000    -1.281     0.000
   3      94.237  -124.827    30.591    -0.000     1.281     0.000
   4      94.237  -124.827    30.591     0.000     1.281    -0.000
   5    -330.112   261.487    68.624    -0.000  -505.279    -0.000
   6    -330.112   261.487    68.624    -0.000  -505.279    -0.000
   7    -330.112   261.487    68.624    -0.000   505.279     0.000
   8    -330.112   261.487    68.624     0.000   505.279     0.000
```

For an error bar it is repeated in LAK, on a 7×4×4 mesh of k-points. Its settings, its last cycles and its gradients are:

```
ENCUT = 600
LASPH = True
EDIFF = 1.6e-06
ISMEAR = 0
SIGMA = 0.03
METAGGA = LAK
LEFG = True

       N       E                     dE             d eps       ncg     rms          rms(c)
DAV:   6     0.210511111396E+03   -0.33979E-05   -0.29513E-04  6024   0.128E-01    0.392E-02
DAV:   7     0.210511108302E+03   -0.30934E-05   -0.41231E-05  5020   0.857E-02    0.198E-02
DAV:   8     0.210511108576E+03    0.27395E-06   -0.10392E-05  4164   0.445E-02
   1 F= 0.21051111E+03 E0= 0.21051111E+03  d E =-.163128E-39

Electric field gradients (V/A^2)
---------------------------------------------------------------------
 ion       V_xx      V_yy      V_zz      V_xy      V_xz      V_yz
---------------------------------------------------------------------
   1      91.683  -121.065    29.382     0.000    -1.389    -0.000
   2      91.683  -121.065    29.382     0.000    -1.389     0.000
   3      91.683  -121.065    29.382    -0.000     1.389     0.000
   4      91.683  -121.065    29.382     0.000     1.389    -0.000
   5    -334.268   268.396    65.872    -0.000  -510.663    -0.000
   6    -334.268   268.396    65.872    -0.000  -510.663    -0.000
   7    -334.268   268.396    65.872     0.000   510.663     0.000
   8    -334.268   268.396    65.872     0.000   510.663     0.000
```

At Hg1, atom 5 of the table, the tensor's principal values are 261.49, 412.45 and -673.93 V/Å². As 1 V/Å² is 10²⁰ V/m², Vzz = -67.393×10²¹ V/m², and η = |26.149 − (41.245)|/67.393 = 0.22. Its coupling is C_Q = eQVzz/h = 0.02418 × (387) × (-67.393) = -630.641 MHz.

| Site | Atoms | Vzz (10²¹ V/m²) | η |
| --- | --- | --- | --- |
| O1 | 4 | -12.483 ± 0.376 | 0.51 ± <0.01 |
| Hg1 | 4 | -67.393 ± 0.872 | 0.22 ± 0.01 |

| Site | Nucleus | C_Q (MHz) | Lines with no applied or hyperfine field (MHz) |
| --- | --- | --- | --- |
| O1 | ¹⁷O | +7.73 ± 0.23 | 1.45, 2.22 |
| Hg1 | ²⁰¹Hg | -630.6 ± 8.2 | 317.9 |

### Mössbauer parameters from our DFT code

A Mössbauer spectrum senses three things at a nucleus. The electrons' density there moves the centre of the lines, which is the isomer shift. An electric field gradient splits them through the nucleus's quadrupole moment, and a magnetic field splits them through its magnetic moment.

The VASP runs don't give the electrons' total density at a nucleus, so a second plane-wave program, our DFT code, was given the same cell and atomic positions for S5 and MnNiO3. It was set to use r²SCAN and HSE06, a cutoff of 500 eV, Gaussian smearing and no spin–orbit coupling, with the atoms held still. Its PAW datasets are its own defaults, not VASP's. It was given no Hubbard U, since a value found for VASP doesn't carry over to it, so for S5 and MnNiO3 the two programs also differ in that. Spins in S5 and MnNiO3 were collinear and started from the same moments as in VASP's runs for the field gradients.

Our DFT code returns values at every nucleus. Those at Ni, which this study treats as a Mössbauer element, are listed below, rounded and with the atoms numbered as in VASP's tables. The column 'density' is the electrons' density at the nucleus in e/Å³. The column 'spin' is the density of spin-up minus spin-down electrons there, inner shells included, in the same unit, and 'moment' is the atom's spin moment in μB. The last six columns are the Cartesian components of the electric field gradient in 10²¹ V/m².

```
S5, r²SCAN, 3×3×3 k-points, smearing of 0.03 eV
warnings on these values: gradients_without_spin_orbit, stability_check_not_made
atom site       density      spin  moment       xx       yy       zz       xy       xz       yz
  17 Ni1     130263.947    2.7524  -1.557   -0.620    0.892   -0.273    1.001    1.508    0.473
  18 Ni1     130263.947    2.7524  -1.557   -0.620    0.892   -0.273    1.001    1.508    0.473

S5, HSE06, 3×3×3 k-points, smearing of 0.03 eV
warnings on these values: gradients_without_spin_orbit, stability_check_not_made
atom site       density      spin  moment       xx       yy       zz       xy       xz       yz
  17 Ni1     130243.417    3.9964  -1.661   -0.181    0.299   -0.118    0.946    1.611    0.046
  18 Ni1     130243.417    3.9964  -1.661   -0.181    0.299   -0.118    0.946    1.611    0.046
```

```
MnNiO3, r²SCAN, 5×5×4 k-points, smearing of 0.03 eV
warnings on these values: symmetry_narrowed_by_mesh, stability_check_not_made
atom site       density      spin  moment       xx       yy       zz       xy       xz       yz
   9 Ni1     130263.705   -0.8766   1.610   -0.011   -0.012    0.023    0.000   -0.001   -0.001
  10 Ni1     130263.705   -0.8766   1.610   -0.011   -0.012    0.023    0.000   -0.001   -0.001

MnNiO3, HSE06, 5×5×4 k-points, smearing of 0.03 eV
warnings on these values: symmetry_narrowed_by_mesh, stability_check_not_made
atom site       density      spin  moment       xx       yy       zz       xy       xz       yz
   9 Ni1     130242.968   -2.3360   1.688    0.072    0.072   -0.144    0.000   -0.001   -0.001
  10 Ni1     130242.968   -2.3360   1.688    0.072    0.072   -0.144    0.000   -0.001   -0.001
```

The warning gradients_without_spin_orbit means that spin–orbit coupling, which was left out, can change the field gradients at and near heavy atoms. The warning stability_check_not_made means that the run didn't test whether a lower electronic state lies close to the one that it found. The warning symmetry_narrowed_by_mesh means that the k-mesh has less symmetry than the crystal and the electrons take the mesh's, so like atoms can differ and a gradient can gain parts that the crystal's symmetry forbids.

Where a site has several atoms, its value is their mean. Where r²SCAN gives a and HSE06 gives b, the result is (a + b)/2 ± |a − b|/2. That ± shows how much the choice of functional matters. It leaves out any error that both runs share, such as from the structure or from the atoms' vibrations.

The isomer shift between two sites of one isotope is δ = α Δρ, where Δρ is the difference between the electrons' densities at their nuclei. The factor α depends on how the nucleus's size changes when it is excited, and can have either sign. These runs don't give α, so no shift is stated in mm/s, and whether a spectrometer would resolve two sites is left open. The ratios between one element's differences in density are still those between its differences in isomer shift. A measured line also moves with the atoms' vibrations (the second-order Doppler shift), which isn't included.

Nearly all of the density at a nucleus comes from the innermost shells, which bonding hardly changes, and its total depends on the functional. So a difference is only taken within one functional, from a calculated site that serves as the element's zero. The zero for Ni is Ni1 of MnNiO3. There r²SCAN's total minus HSE06's is 130263.705 − 130242.968 = +20.737 e/Å³.

| Phase | Site | Atoms | r²SCAN | HSE06 | Density difference Δρ (e/Å³) |
| --- | --- | --- | --- | --- | --- |
| S5 | Ni1 | 2 | 130263.947 − 130263.705 = +0.242 | 130243.417 − 130242.968 = +0.449 | +0.35 ± 0.10 |
| MnNiO3 | Ni1 | 2 | 130263.705 − 130263.705 = +0.000 | 130242.968 − 130242.968 = +0.000 | 0 (by definition) |

The field gradient sets the quadrupole splitting, and our DFT code's is a second program's value to set beside VASP's. Each atom's tensor above is diagonalised by itself, and the site's eigenvalues are named so that |Vzz| ≥ |Vyy| ≥ |Vxx|. The asymmetry is η = (Vxx − Vyy)/Vzz. It is left out where |Vzz| is under 0.05 × 10²¹ V/m², since it is then a ratio of two nearly vanishing numbers. The eigenvalues are in 10²¹ V/m².

| Phase | Site | Functional | Vxx | Vyy | Vzz | η |
| --- | --- | --- | --- | --- | --- | --- |
| S5 | Ni1 | r²SCAN | +0.009 | +2.026 | -2.037 | (0.009 − 2.026)/(-2.037) = 0.990 |
| S5 | Ni1 | HSE06 | +0.148 | +1.809 | -1.957 | (0.148 − 1.809)/(-1.957) = 0.849 |
| MnNiO3 | Ni1 | r²SCAN | -0.011 | -0.012 | +0.023 | none |
| MnNiO3 | Ni1 | HSE06 | +0.072 | +0.072 | -0.144 | (0.072 − 0.072)/(-0.144) = 0.000 |

Ni1 of MnNiO3 lies on an axis of threefold or higher symmetry, so its η is 0. A run can give another value only because its k-mesh lacks that axis.

At Ni1 of MnNiO3 the two runs give Vzz opposite signs, so both values are kept in place of a mean. Taken together, the runs give these gradients.

| Phase | Site | Atoms | Vzz (10²¹ V/m²) | η |
| --- | --- | --- | --- | --- |
| S5 | Ni1 | 2 | -2.00 ± 0.04 | 0.92 ± 0.07 |
| MnNiO3 | Ni1 | 2 | +0.02 (r²SCAN), -0.14 (HSE06) | 0 (by symmetry) |

A spin density s at the nucleus makes the Fermi contact field B = (2/3) μ₀ μB s, which splits the lines magnetically while the spins are ordered. With SciPy's physical constants, 1 e/Å³ gives (2/3) × 1.25664×10⁻⁶ T m/A × 9.27401×10⁻²⁴ A m² × 10³⁰ m⁻³ = 7.769 T. Where a site's atoms have moments of at least 0.5 μB in every run, s is multiplied by the sign of the atom's moment, so that a negative field opposes that moment.

| Phase | Site | Atoms | Cell's starting spins | r²SCAN | HSE06 | Contact field (T) |
| --- | --- | --- | --- | --- | --- | --- |
| S5 | Ni1 | 2 | opposed | 7.769 × (-2.7524) = -21.38 | 7.769 × (-3.9964) = -31.05 | -26.2 ± 4.8 |
| MnNiO3 | Ni1 | 2 | parallel | 7.769 × (-0.8766) = -6.81 | 7.769 × (-2.3360) = -18.15 | -12.5 ± 5.7 |

This is only the contact part of the hyperfine field. A measured splitting also holds the orbital and dipolar parts, which aren't included here. For S5 our DFT code started from opposed spins, whereas VASP's hyperfine runs started from parallel ones, so the two programs' fields can differ in what an atom's neighbours add.

### Pictures

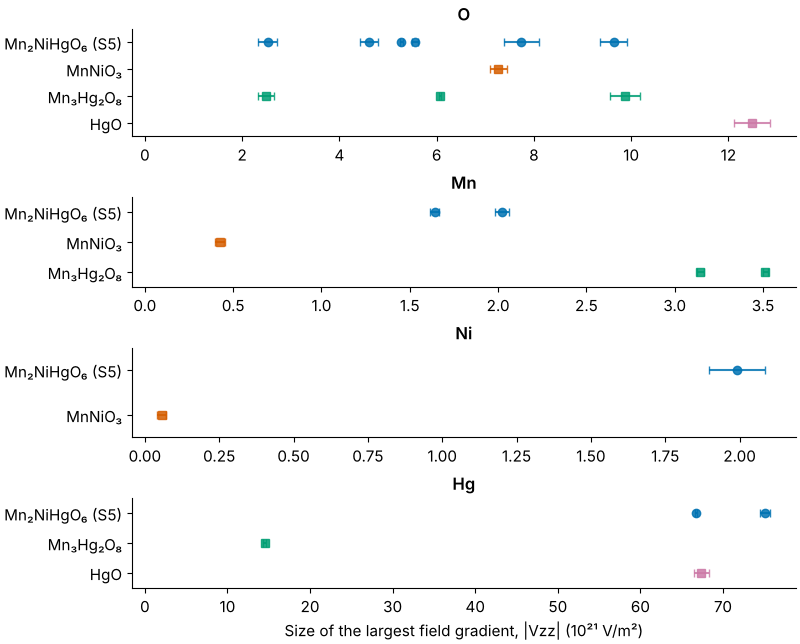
The size of the largest principal field gradient, |Vzz|, at each site of Mn2NiHgO6 (S5), as circles, and of its competing phases, as squares, in VASP's r²SCAN+U. A bar is the change to LAK. Each element has its own scale.


Each is the whole time from the start to the converged result. Like runs can differ several times over from one machine to another.

```
Our DFT code, r²SCAN, densities at the nuclei, Mn2NiHgO6 (S5), 20 atoms, 500 eV, 3×3×3 k-points: 0.33 min on 16 virtual CPU cores (Intel(R) Xeon(R) Processor @ 2.30GHz)
Our DFT code, HSE06, densities at the nuclei, Mn2NiHgO6 (S5), 20 atoms, 500 eV, 3×3×3 k-points: 3.5 min on 16 virtual CPU cores (Intel(R) Xeon(R) Processor @ 2.30GHz)
Our DFT code, r²SCAN, densities at the nuclei, MnNiO3, 10 atoms, 500 eV, 5×5×4 k-points: 0.40 min on 16 virtual CPU cores (Intel(R) Xeon(R) Processor @ 2.50GHz)
Our DFT code, HSE06, densities at the nuclei, MnNiO3, 10 atoms, 500 eV, 5×5×4 k-points: 3.3 min on 16 virtual CPU cores (Intel(R) Xeon(R) Processor @ 2.50GHz)
```

## Core-level photoemission of Mn2NiHgO6, polymorph S5

A core electron's binding energy is the cost of taking it out, and has two parts. The first is the depth of its level in the ground state, which follows the electrostatic potential at the atom. The second is the energy that the other electrons gain as they screen the hole. The second's change between crystals can outweigh the first's, so both are calculated. What the hole adds to the depth is E(hole) − E(ground) + the level in that supercell + the images' correction, or in a metal less the Fermi level in place of that correction. Softer PAW files move the zero of all levels, so a supercell's level differs from that in the crystal's own cell.

The depths come from the crystal's own cell, in r²SCAN+U at a cutoff of 500 eV, on the structure that r²SCAN+rVV10 relaxed. They are repeated in LAK, a meta-GGA of another design, for an error bar. A level includes exchange and correlation, and feels the potential over its own shell, so its shifts differ from shell to shell, and from those of the electrostatic potential at the core. The holes are made one at a time in supercells, in the same functional at 450 eV with the atoms held, and with softer PAW files for the atoms that only screen. They are made on sites that are picked to differ in depth and in neighbours, and each other site takes the screening of the one that is most like it in both.

Every energy with a hole holds a constant of that atom's PAW file, so the sums below aren't binding energies, and only their differences between crystals or sites have meaning. Each crystal's energies are counted from its own valence top, or from its Fermi level if it has no gap. A spectrometer counts from the Fermi level, whose place in a gap depends on the sample, so a measurement would shift all of one insulator's lines together, and their spacings are the safer test. Spin–orbit partners, multiplets and satellites aren't calculated.

Polymorph S5 has the space group P-1 and 20 atoms in its cell.

Spins in S5 are collinear and opposed, the lowest order found in this cell; in MnNiO3 are parallel (ferromagnetic), as relaxed, which need not be the lowest order; in Mn3Hg2O8 are parallel (ferromagnetic), as relaxed, which need not be the lowest order. The atoms of S5 stay where they were relaxed with parallel spins, and ± leaves out relaxing them again. A hole's supercell may have them parallel. U − J is 1.8 eV on Mn (set by HSE06's moment in polymorph S2) and 3.2 eV on Ni (set by HSE06's moment in polymorph S2), in r²SCAN and LAK alike. The orbitals' filling isn't controlled, so a shell that can be filled in several ways need not be in the lowest, or in the same one in every run.

For reference, MnNiO3, Mn3Hg2O8 and HgO are relaxed in the same way and put through the same calculation. They made up the lowest mixture of competing phases at 0 K in the learned potential of the structure search. DFT may favour another mixture, so a sample that split could hold other phases, with other spectra.

### Mn2NiHgO6, polymorph S5

Within 0.02 Å its space group is P-1, and its cell of 20 atoms has these vectors in Å, which fix x, y and z: a₁ = (5.7624, -0.0657, -0.0294); a₂ = (-1.3474, 6.2809, 0.0539); a₃ = (-1.3711, -2.8064, 6.9362). Each atom's number in VASP's tables for this cell (a supercell has its own), its site and its fractional coordinates are:

(This output is printed above, under “Field gradients and hyperfine fields at the nuclei of Mn2NiHgO6, polymorph S5”.)

(This table is printed above, under “Field gradients and hyperfine fields at the nuclei of Mn2NiHgO6, polymorph S5”.)

The ground state in r²SCAN+U, on a 4×4×4 mesh, where the highest filled level is at 3.4454 and the lowest empty one at 5.2420 eV. Its core levels, by atom, are:

```
       N       E                     dE             d eps       ncg     rms          rms(c)
DAV:  22    -0.285921723055E+03   -0.24851E-05   -0.52586E-06 14802   0.481E-02
   1 F= -.28592172E+03 E0= -.28592172E+03  d E =-.247484E-13  mag=     8.0001

the core state eigenenergies are
   1-  1s   -515.0068
   2-  1s   -514.5542
   3-  1s   -514.5402
   4-  1s   -514.5542
   5-  1s   -514.8208
   6-  1s   -515.0068
   7-  1s   -514.5402
   8-  1s   -514.6447
   9-  1s   -514.8208
  10-  1s   -515.3461
  11-  1s   -515.3461
  12-  1s   -514.6447
  13-  1s  -6472.4192  2s   -751.7486  2p   -638.8373
  14-  1s  -6472.4611  2s   -751.7742  2p   -638.8644
  15-  1s  -6472.4192  2s   -751.7486  2p   -638.8373
  16-  1s  -6472.4611  2s   -751.7742  2p   -638.8644
  17-  1s  -8258.4621  2s   -988.1656  2p   -852.1309
  18-  1s  -8258.4621  2s   -988.1656  2p   -852.1309
  19-  1s -83355.9233  2s -14811.0608  2p -12778.9146  3s  -3529.7004  3p  -2940.9767
       3d  -2323.5931  4s   -782.8316  4p   -588.7665  4d   -358.2885  4f   -102.5749
  20-  1s -83355.8648  2s -14810.9891  2p -12778.8429  3s  -3529.6327  3p  -2940.9091
       3d  -2323.5241  4s   -782.7696  4p   -588.7045  4d   -358.2262  4f   -102.5138
```

The ground state in LAK+U, on a 4×4×4 mesh, where the highest filled level is at 3.6076 and the lowest empty one at 5.3714 eV. Its core levels, by atom, are:

```
       N       E                     dE             d eps       ncg     rms          rms(c)
DAV:  22     0.471765997130E+02    0.35053E-06   -0.45346E-06 14744   0.538E-02
   1 F= 0.47176600E+02 E0= 0.47176600E+02  d E =-.262736E-13  mag=     8.0000

the core state eigenenergies are
   1-  1s   -515.4088
   2-  1s   -515.0148
   3-  1s   -515.0043
   4-  1s   -515.0148
   5-  1s   -515.2844
   6-  1s   -515.4088
   7-  1s   -515.0043
   8-  1s   -515.0953
   9-  1s   -515.2844
  10-  1s   -515.7702
  11-  1s   -515.7702
  12-  1s   -515.0953
  13-  1s  -6482.0699  2s   -756.2033  2p   -643.8316
  14-  1s  -6482.1177  2s   -756.2357  2p   -643.8652
  15-  1s  -6482.0699  2s   -756.2033  2p   -643.8316
  16-  1s  -6482.1177  2s   -756.2357  2p   -643.8652
  17-  1s  -8269.3923  2s   -993.2558  2p   -857.8978
  18-  1s  -8269.3923  2s   -993.2558  2p   -857.8978
  19-  1s -83390.5552  2s -14832.9603  2p -12803.0031  3s  -3539.5051  3p  -2951.3683
       3d  -2335.3479  4s   -787.4313  4p   -593.3039  4d   -362.8891  4f   -106.5810
  20-  1s -83390.4952  2s -14832.8860  2p -12802.9287  3s  -3539.4360  3p  -2951.2994
       3d  -2335.2775  4s   -787.3692  4p   -593.2415  4d   -362.8260  4f   -106.5197
```

A level's depth is the highest filled level less its own energy:

| Site | Shell | Depth in r²SCAN (eV) | Depth in LAK (eV) |
| --- | --- | --- | --- |
| O1 | 1s | 518.452 | 519.016 |
| O2 | 1s | 518.000 | 518.622 |
| O3 | 1s | 517.986 | 518.612 |
| O4 | 1s | 518.266 | 518.892 |
| O5 | 1s | 518.090 | 518.703 |
| O6 | 1s | 518.791 | 519.378 |
| Mn1 | 2p | 642.283 | 647.439 |
| Mn2 | 2p | 642.310 | 647.473 |
| Ni1 | 2p | 855.576 | 861.505 |
| Hg1 | 4f | 106.020 | 110.189 |
| Hg2 | 4f | 105.959 | 110.127 |

Its holes are made in a supercell of 60 atoms, in which a hole's images lie at least 8.3 Å away. The electron leaves the cell, whose charge a uniform background cancels.

The charge's images are screened by the electrons' permittivity, which r²SCAN gives, for independent particles and at zero frequency, as:

```
  frequency dependent      REAL DIELECTRIC FUNCTION (independent particle, no local field effects) density-density
     E(ev)        X           Y           Z          XY          YZ          ZX
  --------------------------------------------------------------------------------------------------------------
    0.000000    5.909363    5.574479    5.920154    0.113708   -0.189585    0.089046
```

With it, Ewald's sum for a point charge in this supercell gives 0.388 eV, which the images have taken off the hole's energy and is added back.

A hole in O1's 1s shell, on a 3×3×3 mesh, with a net moment of 48 μB before it. The net moment is held, since making a hole flips no spin. The settings with the hole are below, and then the last cycles without it and with it.

```
ENCUT = 450
LREAL = Auto
NBANDS = 321
ISMEAR = 0
SIGMA = 0.03
ISPIN = 2
LDAU = True
LDAUL = -1 -1 2 2 -1
LDAUU = 0.0 0.0 1.8 3.2 0.0
METAGGA = R2SCAN
ICORELEVEL = 2
CLNT = 1
CLN = 1
CLL = 0
CLZ = 1
NELECT = 576.0
NUPDOWN = 48

       N       E                     dE             d eps       ncg     rms          rms(c)
DAV:  38    -0.856553089036E+03   -0.58506E-04   -0.61245E-04 13410   0.976E-02    0.461E-03
DAV:  39    -0.856553131849E+03   -0.42813E-04   -0.43114E-04 13210   0.109E-01
   1 F= -.85655313E+03 E0= -.85655313E+03  d E =-.728461E-27  mag=    48.0000
the core state eigenenergies are
   1-  1s   -516.2726

       N       E                     dE             d eps       ncg     rms          rms(c)
DAV:  18    -0.986191748075E+03   -0.65069E-04   -0.67213E-04 18480   0.171E-01    0.307E-02
DAV:  19    -0.986191793200E+03   -0.45125E-04   -0.40616E-04 16390   0.140E-01
   1 F= -.98619179E+03 E0= -.98619179E+03  d E =-.243040E-13  mag=    48.0000
```

VASP's list of core levels for the supercell without the hole has it at -516.2726 eV. So the hole adds (-986.192) − (-856.553) + (-516.273) + 0.388 = -645.524 eV to the level's depth.

A hole in O3's 1s shell, on a 3×3×3 mesh, with a net moment of 48 μB before it. The net moment is held, since making a hole flips no spin. The settings with the hole are below, and then the last cycles without it and with it.

```
ENCUT = 450
LREAL = Auto
NBANDS = 321
ISMEAR = 0
SIGMA = 0.03
ISPIN = 2
LDAU = True
LDAUL = -1 -1 2 2 -1
LDAUU = 0.0 0.0 1.8 3.2 0.0
METAGGA = R2SCAN
ICORELEVEL = 2
CLNT = 1
CLN = 1
CLL = 0
CLZ = 1
NELECT = 576.0
NUPDOWN = 48

       N       E                     dE             d eps       ncg     rms          rms(c)
DAV:  37    -0.856561310784E+03   -0.81550E-04   -0.82924E-04 13500   0.135E-01    0.434E-03
DAV:  38    -0.856561367686E+03   -0.56902E-04   -0.58908E-04 13340   0.101E-01
   1 F= -.85656137E+03 E0= -.85656137E+03  d E =-.762177E-35  mag=    48.0000
the core state eigenenergies are
   1-  1s   -515.7915

       N       E                     dE             d eps       ncg     rms          rms(c)
DAV:  17    -0.986949705114E+03   -0.86150E-04   -0.86560E-04 20730   0.191E-01    0.299E-02
DAV:  18    -0.986949746850E+03   -0.41737E-04   -0.46284E-04 16270   0.144E-01
   1 F= -.98694975E+03 E0= -.98694975E+03  d E =-.271097E-16  mag=    48.0000
```

VASP's list of core levels for the supercell without the hole has it at -515.7915 eV. So the hole adds (-986.950) − (-856.561) + (-515.792) + 0.388 = -645.792 eV to the level's depth.

A hole in O4's 1s shell, on a 3×3×3 mesh, with a net moment of 48 μB before it. The net moment is held, since making a hole flips no spin. The settings with the hole are below, and then the last cycles without it and with it.

```
ENCUT = 450
LREAL = Auto
NBANDS = 321
ISMEAR = 0
SIGMA = 0.03
ISPIN = 2
LDAU = True
LDAUL = -1 -1 2 2 -1
LDAUU = 0.0 0.0 1.8 3.2 0.0
METAGGA = R2SCAN
ICORELEVEL = 2
CLNT = 1
CLN = 1
CLL = 0
CLZ = 1
NELECT = 576.0
NUPDOWN = 48

       N       E                     dE             d eps       ncg     rms          rms(c)
DAV:  37    -0.856558651898E+03   -0.70851E-04   -0.72786E-04 13450   0.925E-02    0.324E-02
DAV:  38    -0.856558701778E+03   -0.49881E-04   -0.53354E-04 13400   0.995E-02
   1 F= -.85655870E+03 E0= -.85655870E+03  d E =-.642755E-28  mag=    48.0000
the core state eigenenergies are
   1-  1s   -516.1344

       N       E                     dE             d eps       ncg     rms          rms(c)
DAV:  17    -0.986654853447E+03   -0.54356E-04   -0.97148E-04 19730   0.201E-01    0.271E-02
DAV:  18    -0.986654906578E+03   -0.53131E-04   -0.58602E-04 18160   0.165E-01
   1 F= -.98665491E+03 E0= -.98665491E+03  d E =-.199507E-26  mag=    48.0000
```

VASP's list of core levels for the supercell without the hole has it at -516.1344 eV. So the hole adds (-986.655) − (-856.559) + (-516.134) + 0.388 = -645.843 eV to the level's depth.

A hole in Mn1's 2p shell, on a 3×3×3 mesh, with a net moment of 48 μB before it. The atom's own moment goes from 2.62 to 3.12 μB. The net moment is held, since making a hole flips no spin. The hole pulls an empty level down to the valence top or below it, and the gap, which is negative if an empty level of one spin lies under a filled one of the other, goes from 1.56 to 0.08 eV. Electrons flow into that level, and the charge may spread. The settings with the hole are below, and then the last cycles without it and with it.

```
ENCUT = 450
LREAL = Auto
NBANDS = 321
ISMEAR = 0
SIGMA = 0.1
ISPIN = 2
LDAU = True
LDAUL = -1 2 2 2 -1
LDAUU = 0.0 1.8 1.8 3.2 0.0
METAGGA = R2SCAN
ICORELEVEL = 2
CLNT = 2
CLN = 2
CLL = 1
CLZ = 1
NELECT = 576.0
NUPDOWN = 48

       N       E                     dE             d eps       ncg     rms          rms(c)
DAV:  42    -0.856568505843E+03   -0.65075E-04   -0.38409E-04 13400   0.954E-02    0.481E-01
DAV:  43    -0.856568534950E+03   -0.29106E-04   -0.24447E-04 12468   0.102E-01
   1 F= -.85656853E+03 E0= -.85656853E+03  d E =-.745540E-17  mag=    48.0001
the core state eigenenergies are
  37-  1s  -6473.5246  2s   -752.8773  2p   -639.9625

       N       E                     dE             d eps       ncg     rms          rms(c)
DAV:  46    -0.124522556692E+04   -0.76895E-04   -0.77566E-04 12376   0.117E-01    0.131E-02
DAV:  47    -0.124522562305E+04   -0.56133E-04   -0.59066E-04 12184   0.111E-01
   1 F= -.12452256E+04 E0= -.12452095E+04  d E =-.322899E-01  mag=    48.0000
```

VASP's list of core levels for the supercell without the hole has it at -639.9625 eV. So the hole adds (-1245.209) − (-856.569) + (-639.962) + 0.388 = -1028.216 eV to the level's depth.

A hole in Ni1's 2p shell, on a 3×3×3 mesh, with a net moment of 48 μB before it. The atom's own moment goes from 1.71 to 0.96 μB. The net moment is held, since making a hole flips no spin. The settings with the hole are below, and then the last cycles without it and with it.

```
ENCUT = 450
LREAL = Auto
NBANDS = 321
ISMEAR = 0
SIGMA = 0.1
ISPIN = 2
LDAU = True
LDAUL = -1 2 2 2 -1
LDAUU = 0.0 1.8 3.2 3.2 0.0
METAGGA = R2SCAN
ICORELEVEL = 2
CLNT = 3
CLN = 2
CLL = 1
CLZ = 1
NELECT = 576.0
NUPDOWN = 48

       N       E                     dE             d eps       ncg     rms          rms(c)
DAV:  42    -0.856568505847E+03   -0.65071E-04   -0.38409E-04 13400   0.954E-02    0.481E-01
DAV:  43    -0.856568534954E+03   -0.29107E-04   -0.24447E-04 12468   0.102E-01
   1 F= -.85656853E+03 E0= -.85656853E+03  d E =-.745546E-17  mag=    48.0001
the core state eigenenergies are
  49-  1s  -8259.4213  2s   -989.1622  2p   -853.1194

       N       E                     dE             d eps       ncg     rms          rms(c)
DAV:  28    -0.142504117837E+04   -0.61198E-04   -0.18581E-03 29936   0.390E-01    0.160E-01
DAV:  29    -0.142504120844E+04   -0.30069E-04   -0.34038E-04 14440   0.196E-01
   1 F= -.14250412E+04 E0= -.14250412E+04  d E =-.190842E-08  mag=    48.0000
```

VASP's list of core levels for the supercell without the hole has it at -853.1194 eV. So the hole adds (-1425.041) − (-856.569) + (-853.119) + 0.388 = -1421.204 eV to the level's depth.

A hole in Hg1's 4f shell, on a 3×3×3 mesh, with a net moment of 48 μB before it. The net moment is held, since making a hole flips no spin. The settings with the hole are below, and then the last cycles without it and with it.

```
ENCUT = 450
LREAL = Auto
NBANDS = 325
ISMEAR = 0
SIGMA = 0.03
ISPIN = 2
LDAU = True
LDAUL = -1 2 2 -1 -1
LDAUU = 0.0 1.8 3.2 0.0 0.0
NELECT = 584.0
METAGGA = R2SCAN
ICORELEVEL = 2
CLNT = 4
CLN = 4
CLL = 3
CLZ = 1
NUPDOWN = 48

       N       E                     dE             d eps       ncg     rms          rms(c)
DAV:  40    -0.856621046286E+03   -0.60940E-04   -0.60605E-04 13160   0.106E-01    0.257E-03
DAV:  41    -0.856621090352E+03   -0.44066E-04   -0.44116E-04 12960   0.961E-02
   1 F= -.85662109E+03 E0= -.85662109E+03  d E =-.438954E-29  mag=    48.0000
the core state eigenenergies are
  55-  1s -83356.8820  2s -14812.0323  2p -12779.8850  3s  -3530.6893  3p  -2941.9659
       3d  -2324.5803  4s   -783.8459  4p   -589.7833  4d   -359.3077  4f   -103.5967

       N       E                     dE             d eps       ncg     rms          rms(c)
DAV:  23    -0.125539588839E+04    0.10100E-03   -0.18688E-03 29600   0.232E-01    0.802E-01
DAV:  24    -0.125539588938E+04   -0.99411E-06   -0.44768E-04 20160   0.179E-01
   1 F= -.12553959E+04 E0= -.12553959E+04  d E =-.130653E-16  mag=    48.0000
```

VASP's list of core levels for the supercell without the hole has it at -103.5967 eV. So the hole adds (-1255.396) − (-856.621) + (-103.597) + 0.388 = -501.984 eV to the level's depth.

| Site | Depth (eV) | Hole taken from | What it adds (eV) | Sum (eV) |
| --- | --- | --- | --- | --- |
| O1 | 518.452 | O1 | -645.524 | -127.071 |
| O2 | 518.000 | O3 | -645.792 | -127.793 |
| O3 | 517.986 | O3 | -645.792 | -127.807 |
| O4 | 518.266 | O4 | -645.843 | -127.577 |
| O5 | 518.090 | O3 | -645.792 | -127.702 |
| O6 | 518.791 | O1 | -645.524 | -126.732 |
| Mn1 | 642.283 | Mn1 | -1028.216 | -385.933 |
| Mn2 | 642.310 | Mn1 | -1028.216 | -385.906 |
| Ni1 | 855.576 | Ni1 | -1421.204 | -565.628 |
| Hg1 | 106.020 | Hg1 | -501.984 | -395.963 |
| Hg2 | 105.959 | Hg1 | -501.984 | -396.025 |

### MnNiO3, a competing phase

Within 0.02 Å its space group is R-3, and its cell of 10 atoms has these vectors in Å, which fix x, y and z: a₁ = (-2.4503, 4.2441, 0.0000); a₂ = (2.4503, 4.2441, 0.0000); a₃ = (-2.4503, -1.4147, -4.5149). Each atom's number in VASP's tables for this cell (a supercell has its own), its site and its fractional coordinates are:

(This output is printed above, under “Field gradients and hyperfine fields at the nuclei of Mn2NiHgO6, polymorph S5”.)

(This table is printed above, under “Field gradients and hyperfine fields at the nuclei of Mn2NiHgO6, polymorph S5”.)

The ground state in r²SCAN+U, on a 6×7×5 mesh, where the highest filled level is at 5.6413 and the lowest empty one at 7.5920 eV. Its core levels, by atom, are:

```
       N       E                     dE             d eps       ncg     rms          rms(c)
DAV:  23    -0.107263762589E+03    0.15332E-05   -0.91501E-06 28760   0.569E-02
   1 F= -.10726376E+03 E0= -.10726376E+03  d E =-.250895E-60  mag=    10.0000

the core state eigenenergies are
   1-  1s   -512.3523
   2-  1s   -512.3523
   3-  1s   -512.3524
   4-  1s   -512.3525
   5-  1s   -512.3524
   6-  1s   -512.3525
   7-  1s  -6470.1823  2s   -749.5074  2p   -636.5961
   8-  1s  -6470.1822  2s   -749.5073  2p   -636.5960
   9-  1s  -8256.6422  2s   -986.3494  2p   -850.3146
  10-  1s  -8256.6423  2s   -986.3495  2p   -850.3147
```

The ground state in LAK+U, on a 6×7×5 mesh, where the highest filled level is at 5.8503 and the lowest empty one at 7.8538 eV. Its core levels, by atom, are:

```
       N       E                     dE             d eps       ncg     rms          rms(c)
DAV:  24    -0.280411248629E+02    0.19805E-05   -0.25687E-06 22168   0.411E-02
   1 F= -.28041125E+02 E0= -.28041125E+02  d E =-.337673E-17  mag=     9.9999

the core state eigenenergies are
   1-  1s   -512.6927
   2-  1s   -512.6927
   3-  1s   -512.6928
   4-  1s   -512.6929
   5-  1s   -512.6928
   6-  1s   -512.6929
   7-  1s  -6479.7493  2s   -753.8799  2p   -641.5077
   8-  1s  -6479.7492  2s   -753.8798  2p   -641.5076
   9-  1s  -8267.4975  2s   -991.3691  2p   -856.0101
  10-  1s  -8267.4976  2s   -991.3692  2p   -856.0102
```

A level's depth is the highest filled level less its own energy:

| Site | Shell | Depth in r²SCAN (eV) | Depth in LAK (eV) |
| --- | --- | --- | --- |
| O1 | 1s | 517.994 | 518.543 |
| Mn1 | 2p | 642.237 | 647.358 |
| Ni1 | 2p | 855.956 | 861.860 |

Its holes are made in a supercell of 60 atoms, in which a hole's images lie at least 8.7 Å away. The electron leaves the cell, whose charge a uniform background cancels.

The charge's images are screened by the electrons' permittivity, which r²SCAN gives, for independent particles and at zero frequency, as:

```
  frequency dependent      REAL DIELECTRIC FUNCTION (independent particle, no local field effects) density-density
     E(ev)        X           Y           Z          XY          YZ          ZX
  --------------------------------------------------------------------------------------------------------------
    0.000000    7.713028    7.713028    7.415813   -0.000103   -0.000000    0.000000
```

With it, Ewald's sum for a point charge in this supercell gives 0.329 eV, which the images have taken off the hole's energy and is added back.

A hole in O1's 1s shell, on a 3×3×3 mesh, with a net moment of 60 μB before it. The net moment is held, since making a hole flips no spin. The settings with the hole are below, and then the last cycles without it and with it.

```
ENCUT = 450
LREAL = Auto
NBANDS = 351
ISMEAR = 0
SIGMA = 0.03
ISPIN = 2
LDAU = True
LDAUL = -1 -1 2 2
LDAUU = 0.0 0.0 1.8 3.2
METAGGA = R2SCAN
ICORELEVEL = 2
CLNT = 1
CLN = 1
CLL = 0
CLZ = 1
NELECT = 612.0
NUPDOWN = 60

       N       E                     dE             d eps       ncg     rms          rms(c)
DAV:  41    -0.643054177058E+03   -0.60640E-04   -0.60719E-04 15208   0.110E-01    0.398E-03
DAV:  42    -0.643054221573E+03   -0.44515E-04   -0.44282E-04 15168   0.896E-02
   1 F= -.64305422E+03 E0= -.64305422E+03  d E =-.593471E-43  mag=    60.0000
the core state eigenenergies are
   1-  1s   -513.2069

       N       E                     dE             d eps       ncg     rms          rms(c)
DAV:  16    -0.775897861526E+03   -0.62580E-04   -0.43889E-04 17568   0.165E-01    0.421E-02
DAV:  17    -0.775897908163E+03   -0.46637E-04   -0.30161E-04 16848   0.154E-01
   1 F= -.77589791E+03 E0= -.77589791E+03  d E =-.405158E-13  mag=    60.0000
```

VASP's list of core levels for the supercell without the hole has it at -513.2069 eV. So the hole adds (-775.898) − (-643.054) + (-513.207) + 0.329 = -645.721 eV to the level's depth.

A hole in Mn1's 2p shell, on a 3×3×3 mesh, with a net moment of 60 μB before it. The atom's own moment goes from 2.71 to 3.22 μB. The net moment is held, since making a hole flips no spin. The settings with the hole are below, and then the last cycles without it and with it.

```
ENCUT = 450
LREAL = Auto
NBANDS = 351
ISMEAR = 0
SIGMA = 0.1
ISPIN = 2
LDAU = True
LDAUL = -1 2 2 2
LDAUU = 0.0 1.8 1.8 3.2
METAGGA = R2SCAN
ICORELEVEL = 2
CLNT = 2
CLN = 2
CLL = 1
CLZ = 1
NELECT = 612.0
NUPDOWN = 60

       N       E                     dE             d eps       ncg     rms          rms(c)
DAV:  40    -0.643069702678E+03   -0.80443E-04   -0.79376E-04 15312   0.120E-01    0.741E-03
DAV:  41    -0.643069760063E+03   -0.57385E-04   -0.57665E-04 15184   0.875E-02
   1 F= -.64306976E+03 E0= -.64306976E+03  d E =-.476060E-21  mag=    60.0000
the core state eigenenergies are
  37-  1s  -6470.8597  2s   -750.2065  2p   -637.2920

       N       E                     dE             d eps       ncg     rms          rms(c)
DAV:  37    -0.103462101442E+04   -0.69432E-04   -0.36191E-04 17136   0.148E-01    0.246E-02
DAV:  38    -0.103462106805E+04   -0.53631E-04   -0.50153E-04 21528   0.119E-01
   1 F= -.10346211E+04 E0= -.10346209E+04  d E =-.273160E-03  mag=    60.0000
```

VASP's list of core levels for the supercell without the hole has it at -637.2920 eV. So the hole adds (-1034.621) − (-643.070) + (-637.292) + 0.329 = -1028.514 eV to the level's depth.

A hole in Ni1's 2p shell, on a 3×3×3 mesh, with a net moment of 60 μB before it. The atom's own moment goes from 1.70 to 0.94 μB. The net moment is held, since making a hole flips no spin. The settings with the hole are below, and then the last cycles without it and with it.

```
ENCUT = 450
LREAL = Auto
NBANDS = 351
ISMEAR = 0
SIGMA = 0.1
ISPIN = 2
LDAU = True
LDAUL = -1 2 2 2
LDAUU = 0.0 1.8 3.2 3.2
METAGGA = R2SCAN
ICORELEVEL = 2
CLNT = 3
CLN = 2
CLL = 1
CLZ = 1
NELECT = 612.0
NUPDOWN = 60

       N       E                     dE             d eps       ncg     rms          rms(c)
DAV:  40    -0.643069702677E+03   -0.80443E-04   -0.79376E-04 15312   0.120E-01    0.741E-03
DAV:  41    -0.643069760062E+03   -0.57386E-04   -0.57665E-04 15184   0.875E-02
   1 F= -.64306976E+03 E0= -.64306976E+03  d E =-.476071E-21  mag=    60.0000
the core state eigenenergies are
  49-  1s  -8257.3025  2s   -987.0354  2p   -850.9964

       N       E                     dE             d eps       ncg     rms          rms(c)
DAV:  32    -0.121391628802E+04   -0.18074E-04   -0.71393E-04 25320   0.375E-01    0.600E-02
DAV:  33    -0.121391629981E+04   -0.11790E-04   -0.14142E-04 15496   0.143E-01
   1 F= -.12139163E+04 E0= -.12139163E+04  d E =-.154269E-04  mag=    60.0000
```

VASP's list of core levels for the supercell without the hole has it at -850.9964 eV. So the hole adds (-1213.916) − (-643.070) + (-850.996) + 0.329 = -1421.514 eV to the level's depth.

| Site | Depth (eV) | Hole taken from | What it adds (eV) | Sum (eV) |
| --- | --- | --- | --- | --- |
| O1 | 517.994 | O1 | -645.721 | -127.728 |
| Mn1 | 642.237 | Mn1 | -1028.514 | -386.277 |
| Ni1 | 855.956 | Ni1 | -1421.514 | -565.558 |

### Mn3Hg2O8, a competing phase

Within 0.02 Å its space group is C2/m, and its cell of 13 atoms has these vectors in Å, which fix x, y and z: a₁ = (1.5231, 0.0000, -4.7077); a₂ = (0.0000, -5.7940, 0.0000); a₃ = (-5.4912, 2.8970, -0.0145). Each atom's number in VASP's tables for this cell (a supercell has its own), its site and its fractional coordinates are:

(This output is printed above, under “Field gradients and hyperfine fields at the nuclei of Mn2NiHgO6, polymorph S5”.)

(This table is printed above, under “Field gradients and hyperfine fields at the nuclei of Mn2NiHgO6, polymorph S5”.)

The ground state in r²SCAN+U, on a 5×5×5 mesh, where the highest filled level is at 4.7452 and the lowest empty one at 6.2516 eV. Its core levels, by atom, are:

```
       N       E                     dE             d eps       ncg     rms          rms(c)
DAV:  21    -0.212180796264E+03    0.49075E-06   -0.28183E-06  8120   0.355E-02
   1 F= -.21218080E+03 E0= -.21218080E+03  d E =-.149344E-14  mag=     9.0000

the core state eigenenergies are
   1-  1s   -513.4355
   2-  1s   -513.4351
   3-  1s   -513.7408
   4-  1s   -513.7403
   5-  1s   -513.4078
   6-  1s   -513.4077
   7-  1s   -513.4080
   8-  1s   -513.4079
   9-  1s  -6471.1397  2s   -750.4828  2p   -637.5704
  10-  1s  -6471.2034  2s   -750.5329  2p   -637.6220
  11-  1s  -6471.2035  2s   -750.5330  2p   -637.6220
  12-  1s -83353.5762  2s -14808.6654  2p -12776.5185  3s  -3527.3273  3p  -2938.6040
       3d  -2321.2144  4s   -780.4895  4p   -586.4255  4d   -355.9473  4f   -100.2393
  13-  1s -83353.5762  2s -14808.6654  2p -12776.5185  3s  -3527.3272  3p  -2938.6039
       3d  -2321.2144  4s   -780.4895  4p   -586.4255  4d   -355.9472  4f   -100.2393
```

The ground state in LAK+U, on a 5×5×5 mesh, where the highest filled level is at 4.9304 and the lowest empty one at 6.4998 eV. Its core levels, by atom, are:

```
       N       E                     dE             d eps       ncg     rms          rms(c)
DAV:  22     0.596862957698E+02   -0.10823E-05   -0.16463E-06  7800   0.287E-02
   1 F= 0.59686296E+02 E0= 0.59686296E+02  d E =-.245006E-49  mag=     9.0000

the core state eigenenergies are
   1-  1s   -513.8108
   2-  1s   -513.8104
   3-  1s   -514.1232
   4-  1s   -514.1227
   5-  1s   -513.7381
   6-  1s   -513.7381
   7-  1s   -513.7384
   8-  1s   -513.7382
   9-  1s  -6480.7229  2s   -754.8695  2p   -642.4969
  10-  1s  -6480.7990  2s   -754.9337  2p   -642.5624
  11-  1s  -6480.7990  2s   -754.9338  2p   -642.5624
  12-  1s -83388.1001  2s -14830.4549  2p -12800.4965  3s  -3537.0294  3p  -2948.8933
       3d  -2332.8662  4s   -784.9964  4p   -590.8690  4d   -360.4529  4f   -104.1534
  13-  1s -83388.1000  2s -14830.4548  2p -12800.4964  3s  -3537.0294  3p  -2948.8932
       3d  -2332.8661  4s   -784.9963  4p   -590.8689  4d   -360.4528  4f   -104.1533
```

A level's depth is the highest filled level less its own energy:

| Site | Shell | Depth in r²SCAN (eV) | Depth in LAK (eV) |
| --- | --- | --- | --- |
| O1 | 1s | 518.181 | 518.741 |
| O2 | 1s | 518.486 | 519.053 |
| O3 | 1s | 518.153 | 518.669 |
| Mn1 | 2p | 642.316 | 647.427 |
| Mn2 | 2p | 642.367 | 647.493 |
| Hg1 | 4f | 104.984 | 109.084 |

Its holes are made in a supercell of 65 atoms, in which a hole's images lie at least 8.9 Å away. The electron leaves the cell, whose charge a uniform background cancels.

The charge's images are screened by the electrons' permittivity, which r²SCAN gives, for independent particles and at zero frequency, as:

```
  frequency dependent      REAL DIELECTRIC FUNCTION (independent particle, no local field effects) density-density
     E(ev)        X           Y           Z          XY          YZ          ZX
  --------------------------------------------------------------------------------------------------------------
    0.000000    7.142983    7.389111    7.727096    0.000000    0.000000   -0.033091
```

With it, Ewald's sum for a point charge in this supercell gives 0.307 eV, which the images have taken off the hole's energy and is added back.

A hole in O1's 1s shell, on a 3×3×3 mesh, with a net moment of 45 μB before it. The net moment is held, since making a hole flips no spin. The settings with the hole are below, and then the last cycles without it and with it.

```
ENCUT = 450
LREAL = Auto
NBANDS = 333
ISMEAR = 0
SIGMA = 0.03
ISPIN = 2
LDAU = True
LDAUL = -1 -1 2 -1
LDAUU = 0.0 0.0 1.8 0.0
METAGGA = R2SCAN
ICORELEVEL = 2
CLNT = 1
CLN = 1
CLL = 0
CLZ = 1
NELECT = 585.0
NUPDOWN = 45

       N       E                     dE             d eps       ncg     rms          rms(c)
DAV:  20    -0.106028737614E+04   -0.30577E-04   -0.17162E-03 27090   0.139E-01    0.924E-02
DAV:  21    -0.106028738484E+04   -0.87036E-05   -0.28270E-04 13970   0.120E-01
   1 F= -.10602874E+04 E0= -.10602874E+04  d E =-.324999E-11  mag=    45.0004
the core state eigenenergies are
   1-  1s   -515.1895

       N       E                     dE             d eps       ncg     rms          rms(c)
DAV:  14    -0.119137695586E+04   -0.11729E-03   -0.98309E-04 22420   0.186E-01    0.769E-02
DAV:  15    -0.119137696283E+04   -0.69692E-05   -0.12508E-04 14090   0.984E-02
   1 F= -.11913770E+04 E0= -.11913770E+04  d E =-.274533E-12  mag=    45.0000
```

VASP's list of core levels for the supercell without the hole has it at -515.1895 eV. So the hole adds (-1191.377) − (-1060.287) + (-515.189) + 0.307 = -645.972 eV to the level's depth.

A hole in O2's 1s shell, on a 3×3×3 mesh, with a net moment of 45 μB before it. The net moment is held, since making a hole flips no spin. The settings with the hole are below, and then the last cycles without it and with it.

```
ENCUT = 450
LREAL = Auto
NBANDS = 333
ISMEAR = 0
SIGMA = 0.03
ISPIN = 2
LDAU = True
LDAUL = -1 -1 2 -1
LDAUU = 0.0 0.0 1.8 0.0
METAGGA = R2SCAN
ICORELEVEL = 2
CLNT = 1
CLN = 1
CLL = 0
CLZ = 1
NELECT = 585.0
NUPDOWN = 45

       N       E                     dE             d eps       ncg     rms          rms(c)
DAV:  20    -0.106029215791E+04   -0.47570E-04   -0.18118E-03 28200   0.140E-01    0.909E-02
DAV:  21    -0.106029215451E+04    0.34059E-05   -0.29364E-04 13950   0.122E-01
   1 F= -.10602922E+04 E0= -.10602922E+04  d E =-.213825E-11  mag=    45.0004
the core state eigenenergies are
   1-  1s   -515.4911

       N       E                     dE             d eps       ncg     rms          rms(c)
DAV:  14    -0.119108477043E+04   -0.87985E-04   -0.10372E-03 23280   0.134E-01    0.605E-02
DAV:  15    -0.119108476764E+04    0.27819E-05   -0.85929E-05 13200   0.933E-02
   1 F= -.11910848E+04 E0= -.11910848E+04  d E =-.254127E-14  mag=    45.0000
```

VASP's list of core levels for the supercell without the hole has it at -515.4911 eV. So the hole adds (-1191.085) − (-1060.292) + (-515.491) + 0.307 = -645.976 eV to the level's depth.

A hole in Mn1's 2p shell, on a 3×3×3 mesh, with a net moment of 45 μB before it. The atom's own moment goes from 2.63 to 3.03 μB. The net moment is held, since making a hole flips no spin. The settings with the hole are below, and then the last cycles without it and with it.

```
ENCUT = 450
LREAL = Auto
NBANDS = 333
ISMEAR = 0
SIGMA = 0.1
ISPIN = 2
LDAU = True
LDAUL = -1 2 2 -1
LDAUU = 0.0 1.8 1.8 0.0
METAGGA = R2SCAN
ICORELEVEL = 2
CLNT = 2
CLN = 2
CLL = 1
CLZ = 1
NELECT = 585.0
NUPDOWN = 45

       N       E                     dE             d eps       ncg     rms          rms(c)
DAV:  19    -0.106030853480E+04   -0.15030E-03   -0.84681E-04 21520   0.247E-01    0.786E-02
DAV:  20    -0.106030850444E+04    0.30355E-04   -0.41265E-04 17608   0.126E-01
   1 F= -.10603085E+04 E0= -.10603085E+04  d E =-.181730E-15  mag=    45.0005
the core state eigenenergies are
  41-  1s  -6472.7132  2s   -752.0781  2p   -639.1623

       N       E                     dE             d eps       ncg     rms          rms(c)
DAV:  29    -0.144990605507E+04   -0.69099E-04   -0.32656E-04 17968   0.105E-01    0.274E-02
DAV:  30    -0.144990607126E+04   -0.16195E-04   -0.73369E-05 13498   0.675E-02
   1 F= -.14499061E+04 E0= -.14499046E+04  d E =-.286645E-02  mag=    45.0000
```

VASP's list of core levels for the supercell without the hole has it at -639.1623 eV. So the hole adds (-1449.905) − (-1060.309) + (-639.162) + 0.307 = -1028.451 eV to the level's depth.

A hole in Hg1's 4f shell, on a 3×3×3 mesh, with a net moment of 45 μB before it. The net moment is held, since making a hole flips no spin. The settings with the hole are below, and then the last cycles without it and with it.

```
ENCUT = 450
LREAL = Auto
NBANDS = 337
ISMEAR = 0
SIGMA = 0.03
ISPIN = 2
LDAU = True
LDAUL = -1 2 -1 -1
LDAUU = 0.0 1.8 0.0 0.0
NELECT = 593.0
METAGGA = R2SCAN
ICORELEVEL = 2
CLNT = 3
CLN = 4
CLL = 3
CLZ = 1
NUPDOWN = 45

       N       E                     dE             d eps       ncg     rms          rms(c)
DAV:  22    -0.106030698731E+04   -0.66056E-04   -0.88307E-04 14720   0.135E-01    0.180E-01
DAV:  23    -0.106030702765E+04   -0.40341E-04   -0.49190E-04 14320   0.870E-02
   1 F= -.10603070E+04 E0= -.10603070E+04  d E =-.226386E-22  mag=    45.0001
the core state eigenenergies are
  56-  1s -83355.0153  2s -14810.1174  2p -12777.9694  3s  -3528.7967  3p  -2940.0736
       3d  -2322.6821  4s   -781.9841  4p   -587.9227  4d   -357.4468  4f   -101.7414

       N       E                     dE             d eps       ncg     rms          rms(c)
DAV:  19    -0.146103202934E+04    0.16362E-03   -0.25350E-03 30984   0.248E-01    0.351E-01
DAV:  20    -0.146103206223E+04   -0.32891E-04   -0.44051E-04 18224   0.151E-01
   1 F= -.14610321E+04 E0= -.14610321E+04  d E =-.291457E-27  mag=    45.0000
```

VASP's list of core levels for the supercell without the hole has it at -101.7414 eV. So the hole adds (-1461.032) − (-1060.307) + (-101.741) + 0.307 = -502.159 eV to the level's depth.

| Site | Depth (eV) | Hole taken from | What it adds (eV) | Sum (eV) |
| --- | --- | --- | --- | --- |
| O1 | 518.181 | O1 | -645.972 | -127.791 |
| O2 | 518.486 | O2 | -645.976 | -127.491 |
| O3 | 518.153 | O1 | -645.972 | -127.819 |
| Mn1 | 642.316 | Mn1 | -1028.451 | -386.136 |
| Mn2 | 642.367 | Mn1 | -1028.451 | -386.084 |
| Hg1 | 104.984 | Hg1 | -502.159 | -397.175 |

### HgO, a competing phase

Within 0.02 Å its space group is Pnma, and its cell of 8 atoms has these vectors in Å, which fix x, y and z: a₁ = (0.0000, 0.0000, -3.5205); a₂ = (0.0000, -5.4971, 0.0000); a₃ = (-6.6438, 0.0000, 0.0000). Each atom's number in VASP's tables for this cell (a supercell has its own), its site and its fractional coordinates are:

```
  1 O1    0.91463 0.75000 0.36372
  2 O1    0.08537 0.25000 0.63628
  3 O1    0.41463 0.25000 0.13628
  4 O1    0.58537 0.75000 0.86372
  5 Hg1   0.75124 0.25000 0.38526
  6 Hg1   0.24876 0.75000 0.61474
  7 Hg1   0.74876 0.25000 0.88526
  8 Hg1   0.25124 0.75000 0.11474
```

| Site | Atoms in the cell | Neighbours (within 1.2 times either atom's nearest, as they are or scaled by covalent radii, with no atom but hydrogen between; a cation among anions lists only those) |
| --- | --- | --- |
| O1 | 4 | 2 Hg at 2.03–2.04 Å |
| Hg1 | 4 | 2 O at 2.03–2.04 Å |

The ground state in r²SCAN, on a 7×4×4 mesh, where the highest filled level is at 3.7496 and the lowest empty one at 5.2892 eV. Its core levels, by atom, are:

```
       N       E                     dE             d eps       ncg     rms          rms(c)
DAV:   7    -0.224378729004E+03    0.67202E-06   -0.41803E-06  3428   0.184E-02
   1 F= -.22437873E+03 E0= -.22437873E+03  d E =-.339626E-20

the core state eigenenergies are
   1-  1s   -514.5090
   2-  1s   -514.5090
   3-  1s   -514.5090
   4-  1s   -514.5090
   5-  1s -83355.2149  2s -14810.3552  2p -12778.2087  3s  -3528.9997  3p  -2940.2761
       3d  -2322.8919  4s   -782.1380  4p   -588.0736  4d   -357.5963  4f   -101.8840
   6-  1s -83355.2149  2s -14810.3552  2p -12778.2087  3s  -3528.9997  3p  -2940.2761
       3d  -2322.8919  4s   -782.1380  4p   -588.0736  4d   -357.5963  4f   -101.8840
   7-  1s -83355.2149  2s -14810.3552  2p -12778.2087  3s  -3528.9997  3p  -2940.2761
       3d  -2322.8919  4s   -782.1380  4p   -588.0736  4d   -357.5963  4f   -101.8840
   8-  1s -83355.2149  2s -14810.3552  2p -12778.2087  3s  -3528.9997  3p  -2940.2761
       3d  -2322.8919  4s   -782.1380  4p   -588.0736  4d   -357.5963  4f   -101.8840
```

The ground state in LAK, on a 7×4×4 mesh, where the highest filled level is at 3.9573 and the lowest empty one at 5.5956 eV. Its core levels, by atom, are:

```
       N       E                     dE             d eps       ncg     rms          rms(c)
DAV:  11     0.210529780470E+03    0.29524E-06   -0.46540E-07  2452   0.716E-03
   1 F= 0.21052978E+03 E0= 0.21052978E+03  d E =-.597427E-40

the core state eigenenergies are
   1-  1s   -514.8180
   2-  1s   -514.8180
   3-  1s   -514.8180
   4-  1s   -514.8180
   5-  1s -83389.7744  2s -14832.1829  2p -12802.2253  3s  -3538.7355  3p  -2950.5989
       3d  -2334.5774  4s   -786.6735  4p   -592.5473  4d   -362.1335  4f   -105.8273
   6-  1s -83389.7744  2s -14832.1829  2p -12802.2253  3s  -3538.7355  3p  -2950.5989
       3d  -2334.5774  4s   -786.6735  4p   -592.5473  4d   -362.1335  4f   -105.8273
   7-  1s -83389.7744  2s -14832.1829  2p -12802.2253  3s  -3538.7355  3p  -2950.5989
       3d  -2334.5774  4s   -786.6735  4p   -592.5473  4d   -362.1335  4f   -105.8273
   8-  1s -83389.7744  2s -14832.1829  2p -12802.2253  3s  -3538.7355  3p  -2950.5989
       3d  -2334.5774  4s   -786.6735  4p   -592.5473  4d   -362.1335  4f   -105.8273
```

A level's depth is the highest filled level less its own energy:

| Site | Shell | Depth in r²SCAN (eV) | Depth in LAK (eV) |
| --- | --- | --- | --- |
| O1 | 1s | 518.259 | 518.775 |
| Hg1 | 4f | 105.634 | 109.785 |

Its holes are made in a supercell of 32 atoms, in which a hole's images lie at least 8.6 Å away. The electron leaves the cell, whose charge a uniform background cancels.

The charge's images are screened by the electrons' permittivity, which r²SCAN gives, for independent particles and at zero frequency, as:

```
  frequency dependent      REAL DIELECTRIC FUNCTION (independent particle, no local field effects) density-density
     E(ev)        X           Y           Z          XY          YZ          ZX
  --------------------------------------------------------------------------------------------------------------
    0.000000    6.904270    4.944346    5.982648    0.000000    0.000000    0.000000
```

With it, Ewald's sum for a point charge in this supercell gives 0.440 eV, which the images have taken off the hole's energy and is added back.

A hole in O1's 1s shell, on a 3×3×3 mesh. The settings with the hole are below, and then the last cycles without it and with it.

```
ENCUT = 450
LREAL = Auto
NBANDS = 152
ISMEAR = 0
SIGMA = 0.03
METAGGA = R2SCAN
ICORELEVEL = 2
CLNT = 1
CLN = 1
CLL = 0
CLZ = 1
NELECT = 288.0

       N       E                     dE             d eps       ncg     rms          rms(c)
DAV:   5    -0.896798490719E+03    0.59129E-04   -0.16542E-03  3816   0.173E-01    0.557E-02
DAV:   6    -0.896798495961E+03   -0.52420E-05   -0.14453E-04  2472   0.474E-02
   1 F= -.89679850E+03 E0= -.89679850E+03  d E =-.238330E-15
the core state eigenenergies are
   1-  1s   -517.3403

       N       E                     dE             d eps       ncg     rms          rms(c)
DAV:  13    -0.102597506833E+04   -0.44035E-04   -0.45339E-04  3200   0.864E-02    0.850E-02
DAV:  14    -0.102597508299E+04   -0.14660E-04   -0.64815E-05  2208   0.354E-02
   1 F= -.10259751E+04 E0= -.10259751E+04  d E =-.799313E-14
```

VASP's list of core levels for the supercell without the hole has it at -517.3403 eV. So the hole adds (-1025.975) − (-896.798) + (-517.340) + 0.440 = -646.076 eV to the level's depth.

A hole in Hg1's 4f shell, on a 3×3×3 mesh. The settings with the hole are below, and then the last cycles without it and with it.

```
ENCUT = 450
LREAL = Auto
NBANDS = 156
ISMEAR = 0
SIGMA = 0.03
NELECT = 296.0
METAGGA = R2SCAN
ICORELEVEL = 2
CLNT = 2
CLN = 4
CLL = 3
CLZ = 1

       N       E                     dE             d eps       ncg     rms          rms(c)
DAV:   7    -0.896832980545E+03    0.75296E-04   -0.75849E-04  4344   0.151E-01    0.287E-02
DAV:   8    -0.896832990981E+03   -0.10436E-04   -0.80804E-05  2112   0.379E-02
   1 F= -.89683299E+03 E0= -.89683299E+03  d E =-.294348E-24
the core state eigenenergies are
  17-  1s -83357.7012  2s -14812.8545  2p -12780.7069  3s  -3531.5168  3p  -2942.7935
       3d  -2325.4072  4s   -784.6808  4p   -590.6190  4d   -360.1441  4f   -104.4345

       N       E                     dE             d eps       ncg     rms          rms(c)
DAV:  11    -0.129499599538E+04    0.42791E-04   -0.46365E-04  3728   0.828E-02    0.995E-02
DAV:  12    -0.129499600246E+04   -0.70771E-05   -0.14683E-04  2696   0.437E-02
   1 F= -.12949960E+04 E0= -.12949960E+04  d E =-.188050E-87
```

VASP's list of core levels for the supercell without the hole has it at -104.4345 eV. So the hole adds (-1294.996) − (-896.833) + (-104.434) + 0.440 = -502.157 eV to the level's depth.

| Site | Depth (eV) | Hole taken from | What it adds (eV) | Sum (eV) |
| --- | --- | --- | --- | --- |
| O1 | 518.259 | O1 | -646.076 | -127.818 |
| Hg1 | 105.634 | Hg1 | -502.157 | -396.523 |

### Shifts

The mean of O's sums in MnNiO3, weighted by atoms, is -127.728 eV. So O1's line lies at -127.071 − (-127.728) = +0.66 eV from it. The column without the hole is the same difference of the depths alone, and the error bar is how much that changes in LAK.

| Element | Reference | Mean of its sums (eV) |
| --- | --- | --- |
| O | MnNiO3 | -127.728 |
| Mn | MnNiO3 | -386.277 |
| Ni | MnNiO3 | -565.558 |
| Hg | Mn3Hg2O8 | -397.175 |

| Line | Phase | Site | Atoms | Reference | Shift (eV) | That shell's level, without the hole (eV) | Own hole |
| --- | --- | --- | --- | --- | --- | --- | --- |
| O 1s | S5 | O1 | 2 | MnNiO3 | +0.66 ± 0.01 | +0.46 | yes |
| O 1s | S5 | O2 | 2 | MnNiO3 | -0.06 ± 0.07 | +0.01 | no |
| O 1s | S5 | O3 | 2 | MnNiO3 | -0.08 ± 0.08 | -0.01 | yes |
| O 1s | S5 | O4 | 2 | MnNiO3 | +0.15 ± 0.08 | +0.27 | yes |
| O 1s | S5 | O5 | 2 | MnNiO3 | +0.03 ± 0.06 | +0.10 | no |
| O 1s | S5 | O6 | 2 | MnNiO3 | +1.00 ± 0.04 | +0.80 | no |
| O 1s | Mn3Hg2O8 | O1 | 2 | MnNiO3 | -0.06 ± 0.01 | +0.19 | yes |
| O 1s | Mn3Hg2O8 | O2 | 2 | MnNiO3 | +0.24 ± 0.02 | +0.49 | yes |
| O 1s | Mn3Hg2O8 | O3 | 4 | MnNiO3 | -0.09 ± 0.03 | +0.16 | no |
| O 1s | HgO | O1 | 4 | MnNiO3 | -0.09 ± 0.03 | +0.26 | yes |
| Mn 2p | S5 | Mn1 | 2 | MnNiO3 | +0.34 ± 0.42 | +0.05 | yes |
| Mn 2p | S5 | Mn2 | 2 | MnNiO3 | +0.37 ± 0.43 | +0.07 | no |
| Mn 2p | Mn3Hg2O8 | Mn1 | 1 | MnNiO3 | +0.14 ± 0.01 | +0.08 | yes |
| Mn 2p | Mn3Hg2O8 | Mn2 | 2 | MnNiO3 | +0.19 ± 0.01 | +0.13 | no |
| Ni 2p | S5 | Ni1 | 2 | MnNiO3 | -0.07 ± 0.02 | -0.38 | yes |
| Hg 4f | S5 | Hg1 | 1 | Mn3Hg2O8 | +1.21 ± 0.07 | +1.04 | yes |
| Hg 4f | S5 | Hg2 | 1 | Mn3Hg2O8 | +1.15 ± 0.07 | +0.97 | no |
| Hg 4f | HgO | Hg1 | 4 | Mn3Hg2O8 | +0.65 ± 0.05 | +0.65 | yes |

Where a site's hole closes the gap, its crystal's correction for images is in doubt for that site and those that borrow from it, and for the element's mean by their share of its atoms. The difference between the doubts of the two that are compared is added to the ± of a shift, and for each of its two elements to that of a spacing.

The spacing of two elements' lines needs no valence top, and no correction for images while both holes stay compact, so its change from a competing phase is the surer mark. Its error bar is how much the same change, taken from the depths alone, differs in LAK.

| Lines | Phase | Competing phase | Difference of the mean sums (eV) | The same in the competing phase (eV) | Change (eV) |
| --- | --- | --- | --- | --- | --- |
| Mn 2p − O 1s | S5 | MnNiO3 | -258.473 | -258.549 | +0.08 ± 0.41 |
| Mn 2p − O 1s | S5 | Mn3Hg2O8 | -258.473 | -258.371 | -0.10 ± 0.42 |
| Ni 2p − O 1s | S5 | MnNiO3 | -438.181 | -437.830 | -0.35 ± 0.03 |
| Hg 4f − O 1s | S5 | Mn3Hg2O8 | -268.547 | -269.445 | +0.90 ± <0.01 |
| Hg 4f − O 1s | S5 | HgO | -268.547 | -268.706 | +0.16 ± 0.07 |
| Ni 2p − Mn 2p | S5 | MnNiO3 | -179.709 | -179.281 | -0.43 ± 0.40 |
| Hg 4f − Mn 2p | S5 | Mn3Hg2O8 | -10.075 | -11.074 | +1.00 ± 0.42 |

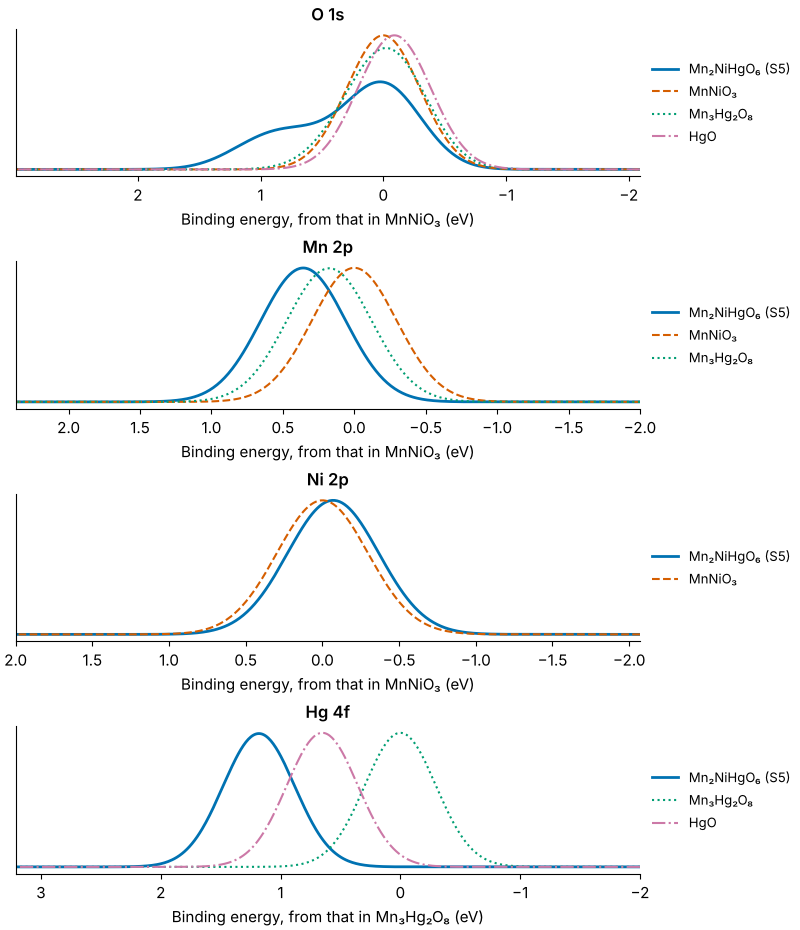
The core-level photoemission lines of Mn2NiHgO6 (S5) and of its competing phases, with a core hole, in r²SCAN+U. Each crystal's energies are counted from its own valence top, or Fermi level if it has no gap, so unless both are metals, an offset between two crystals' lines includes the difference between those zeros. Each panel's zero is the mean line of the phase that its axis names. Lines are drawn 0.7 eV wide, without spin–orbit partners or satellites.


Each is the whole time from the start to the converged result. Like runs can differ several times over from one machine to another.

```
```

## Valence photoemission of Mn2NiHgO6, polymorph S5

An X-ray ejects a valence electron from close to a nucleus, where its orbital is much as in the free atom. So the spectrum is the density of filled states, with each element's s, p, d and f parts weighted by that atomic shell's cross-section: I(E) = Σ (σ/s) × D(E), with s the share that is explained below. The weights fall at different rates as the photons harden, so two photon energies tell the orbitals apart.

The states are from r²SCAN+U, at a cutoff of 500 eV, on the structure that r²SCAN+rVV10 relaxed, and are repeated in LAK, a meta-GGA of another design, for an error bar. Their energies are Kohn–Sham levels, which put localised bands at too small a binding energy. Spin–orbit splitting, satellites, lifetimes and the angle of emission are left out. Spectra are broadened to 0.6 eV at half height.

A cross-section is for a whole electron, while D(E) counts only the part of each state that lies inside the atoms' spheres. So each cross-section is divided by the share of the free atom's orbital that lies inside the same sphere. That is rough where the share is small, as for a cation's empty outer shells.

Nothing bound by more than 34 eV is shown.

Polymorph S5 has the space group P-1 and 20 atoms in its cell.

Spins in S5 are collinear and opposed, the lowest order found in this cell; in MnNiO3 are parallel (ferromagnetic), as relaxed, which need not be the lowest order; in Mn3Hg2O8 are parallel (ferromagnetic), as relaxed, which need not be the lowest order. The atoms of S5 stay where they were relaxed with parallel spins, and ± leaves out relaxing them again. U − J is 1.8 eV on Mn (set by HSE06's moment in polymorph S2) and 3.2 eV on Ni (set by HSE06's moment in polymorph S2), in r²SCAN and LAK alike. The orbitals' filling isn't controlled, so a shell that can be filled in several ways need not be in the lowest, or in the same one in every run.

For reference, MnNiO3, Mn3Hg2O8 and HgO are relaxed in the same way and put through the same calculation. They made up the lowest mixture of competing phases at 0 K in the learned potential of the structure search. DFT may favour another mixture, so a sample that split could hold other phases, with other spectra.

The cross-sections are calculated for free atoms in their ground configurations, in the Hartree–Fock–Slater model, without relativity. For each electron of a shell l they are σ = (4π²αω/3)[l R(l − 1)² + (l + 1) R(l + 1)²]/(2l + 1), with R the radial dipole integral to the continuum. Each orbital is given the cross-section of the element's outermost shell of that kind. Where the filled s or p shell beneath is in the valence too, states within 6 eV of that deep band's peak are given the deep shell's cross-section instead. A d or f part with no such shell in the valence is mostly the neighbours' tails, and gets no weight.

| Shell | Level in the free atom (eV) | Barns per electron at 1.5 keV | Barns per electron at 6 keV | Radius set for the sphere (Å) | Share inside it |
| --- | --- | --- | --- | --- | --- |
| O 2s | -29.2 | 934 | 18.3 | 0.85 | 0.85 |
| O 2p | -14.2 | 63.5 | 0.31 | 0.85 | 0.778 |
| Mn 4s | -7.2 | 308 | 14.9 | 1.39 | 0.402 |
| Mn 4p | -3.6 | 81 | 1.36 | 1.39 | 0.135 |
| Mn 3d | -12.1 | 278 | 1.03 | 1.39 | 0.973 |
| Ni 4s | -7.9 | 370 | 19.3 | 1.24 | 0.391 |
| Ni 4p | -3.7 | 98.6 | 1.93 | 1.24 | 0.119 |
| Ni 3d | -15.2 | 661 | 2.87 | 1.24 | 0.979 |
| Hg 6s | -7.7 | 355 | 27.6 | 1.32 | 0.361 |
| Hg 6p | -3.6 | 130 | 9.32 | 1.32 | 0.107 |
| Hg 5d | -17.3 | 2990 | 113 | 1.32 | 0.955 |

### Mn2NiHgO6, polymorph S5

In r²SCAN+U, on a 5×5×4 mesh, the highest filled level is at 3.4457 eV. The settings and the last cycles are below, and then, as a sample of VASP's projections, those of the highest filled band of spin up at the first k-point. The atoms are 12 O, 4 Mn, 2 Ni, 2 Hg, in that order.

```
ENCUT = 500
ISMEAR = 0
SIGMA = 0.03
ISPIN = 2
LDAU = True
LDAUL = -1 2 2 -1
LDAUU = 0.0 1.8 3.2 0.0
METAGGA = R2SCAN
LORBIT = 1
RWIGS = 0.85 1.39 1.24 1.32

       N       E                     dE             d eps       ncg     rms          rms(c)
DAV:  19    -0.285922527466E+03   -0.26506E-04   -0.74424E-05 25968   0.318E-01    0.388E-02
DAV:  20    -0.285922537334E+03   -0.98676E-05   -0.39921E-05 22112   0.186E-01
   1 F= -.28592254E+03 E0= -.28592254E+03  d E =-.198176E-23  mag=     8.0001

band   108 # energy    2.56912750 # occ.  1.00000000
ion      s     py     pz     px    dxy    dyz    dz2    dxz  x2-y2  fy3x2   fxyz   fyz2    fz3   fxz2   fzx2    fx3    tot
    1  0.000  0.002  0.010  0.011  0.000  0.000  0.000  0.000  0.000  0.000  0.000  0.000  0.000  0.000  0.000  0.000  0.023
    2  0.000  0.027  0.001  0.003  0.000  0.000  0.000  0.000  0.000  0.000  0.000  0.000  0.000  0.000  0.000  0.000  0.031
    3  0.000  0.000  0.000  0.000  0.000  0.000  0.000  0.000  0.000  0.000  0.000  0.000  0.000  0.000  0.000  0.000  0.001
    4  0.000  0.027  0.001  0.003  0.000  0.000  0.000  0.000  0.000  0.000  0.000  0.000  0.000  0.000  0.000  0.000  0.031
    5  0.000  0.007  0.001  0.000  0.000  0.000  0.000  0.000  0.000  0.000  0.000  0.000  0.000  0.000  0.000  0.000  0.009
    6  0.000  0.002  0.010  0.011  0.000  0.000  0.000  0.000  0.000  0.000  0.000  0.000  0.000  0.000  0.000  0.000  0.023
    7  0.000  0.000  0.000  0.000  0.000  0.000  0.000  0.000  0.000  0.000  0.000  0.000  0.000  0.000  0.000  0.000  0.001
    8  0.001  0.054  0.000  0.001  0.000  0.000  0.000  0.000  0.000  0.000  0.000  0.000  0.000  0.000  0.000  0.000  0.056
    9  0.000  0.007  0.001  0.000  0.000  0.000  0.000  0.000  0.000  0.000  0.000  0.000  0.000  0.000  0.000  0.000  0.009
   10  0.000  0.029  0.009  0.001  0.000  0.000  0.000  0.000  0.000  0.000  0.000  0.000  0.000  0.000  0.000  0.000  0.038
   11  0.000  0.029  0.009  0.001  0.000  0.000  0.000  0.000  0.000  0.000  0.000  0.000  0.000  0.000  0.000  0.000  0.038
   12  0.001  0.054  0.000  0.001  0.000  0.000  0.000  0.000  0.000  0.000  0.000  0.000  0.000  0.000  0.000  0.000  0.056
   13  0.000  0.001  0.005  0.002  0.012  0.000  0.000  0.004  0.002  0.000  0.000  0.001  0.000  0.000  0.000  0.000  0.027
   14  0.000  0.005  0.003  0.000  0.002  0.000  0.002  0.005  0.004  0.000  0.000  0.001  0.000  0.000  0.001  0.000  0.025
   15  0.000  0.001  0.005  0.002  0.012  0.000  0.000  0.004  0.002  0.000  0.000  0.001  0.000  0.000  0.000  0.000  0.027
   16  0.000  0.005  0.003  0.000  0.002  0.000  0.002  0.005  0.004  0.000  0.000  0.001  0.000  0.000  0.001  0.000  0.025
   17  0.000  0.000  0.000  0.000  0.174  0.002  0.002  0.049  0.000  0.000  0.000  0.000  0.000  0.000  0.000  0.000  0.229
   18  0.000  0.000  0.000  0.000  0.174  0.002  0.002  0.049  0.000  0.000  0.000  0.000  0.000  0.000  0.000  0.000  0.229
   19  0.002  0.000  0.000  0.000  0.004  0.003  0.000  0.000  0.000  0.000  0.000  0.000  0.000  0.000  0.000  0.000  0.009
   20  0.006  0.000  0.000  0.000  0.005  0.005  0.006  0.006  0.000  0.000  0.000  0.000  0.000  0.000  0.000  0.000  0.028
tot    0.012  0.250  0.059  0.035  0.384  0.013  0.015  0.122  0.013  0.001  0.001  0.002  0.001  0.001  0.003  0.000  0.913
```

In LAK+U, on a 5×5×4 mesh, the highest filled level is at 3.6052 eV. The settings and the last cycles are below, and then, as a sample of VASP's projections, those of the highest filled band of spin up at the first k-point. The atoms are 12 O, 4 Mn, 2 Ni, 2 Hg, in that order.

```
ENCUT = 500
ISMEAR = 0
SIGMA = 0.03
ISPIN = 2
LDAU = True
LDAUL = -1 2 2 -1
LDAUU = 0.0 1.8 3.2 0.0
METAGGA = LAK
LORBIT = 1
RWIGS = 0.85 1.39 1.24 1.32

       N       E                     dE             d eps       ncg     rms          rms(c)
DAV:  20     0.471757422722E+02    0.48984E-04   -0.29146E-05 21792   0.119E-01    0.125E-02
DAV:  21     0.471757557587E+02    0.13487E-04   -0.16330E-05 20016   0.111E-01
   1 F= 0.47175756E+02 E0= 0.47175756E+02  d E =-.204230E-93  mag=     8.0000

band   108 # energy    2.71440057 # occ.  1.00000000
ion      s     py     pz     px    dxy    dyz    dz2    dxz  x2-y2  fy3x2   fxyz   fyz2    fz3   fxz2   fzx2    fx3    tot
    1  0.000  0.002  0.009  0.012  0.000  0.000  0.000  0.000  0.000  0.000  0.000  0.000  0.000  0.000  0.000  0.000  0.023
    2  0.000  0.027  0.001  0.003  0.000  0.000  0.000  0.000  0.000  0.000  0.000  0.000  0.000  0.000  0.000  0.000  0.031
    3  0.000  0.001  0.001  0.000  0.000  0.000  0.000  0.000  0.000  0.000  0.000  0.000  0.000  0.000  0.000  0.000  0.001
    4  0.000  0.027  0.001  0.003  0.000  0.000  0.000  0.000  0.000  0.000  0.000  0.000  0.000  0.000  0.000  0.000  0.031
    5  0.000  0.007  0.001  0.000  0.000  0.000  0.000  0.000  0.000  0.000  0.000  0.000  0.000  0.000  0.000  0.000  0.008
    6  0.000  0.002  0.009  0.012  0.000  0.000  0.000  0.000  0.000  0.000  0.000  0.000  0.000  0.000  0.000  0.000  0.023
    7  0.000  0.001  0.001  0.000  0.000  0.000  0.000  0.000  0.000  0.000  0.000  0.000  0.000  0.000  0.000  0.000  0.001
    8  0.001  0.054  0.000  0.000  0.000  0.000  0.000  0.000  0.000  0.000  0.000  0.000  0.000  0.000  0.000  0.000  0.056
    9  0.000  0.007  0.001  0.000  0.000  0.000  0.000  0.000  0.000  0.000  0.000  0.000  0.000  0.000  0.000  0.000  0.008
   10  0.000  0.028  0.008  0.001  0.000  0.000  0.000  0.000  0.000  0.000  0.000  0.000  0.000  0.000  0.000  0.000  0.036
   11  0.000  0.028  0.008  0.001  0.000  0.000  0.000  0.000  0.000  0.000  0.000  0.000  0.000  0.000  0.000  0.000  0.036
   12  0.001  0.054  0.000  0.000  0.000  0.000  0.000  0.000  0.000  0.000  0.000  0.000  0.000  0.000  0.000  0.000  0.056
   13  0.000  0.001  0.005  0.002  0.008  0.000  0.000  0.003  0.002  0.000  0.000  0.001  0.000  0.000  0.000  0.000  0.022
   14  0.000  0.004  0.003  0.000  0.001  0.000  0.002  0.005  0.003  0.000  0.000  0.001  0.000  0.000  0.001  0.000  0.021
   15  0.000  0.001  0.005  0.002  0.008  0.000  0.000  0.003  0.002  0.000  0.000  0.001  0.000  0.000  0.000  0.000  0.022
   16  0.000  0.004  0.003  0.000  0.001  0.000  0.002  0.005  0.003  0.000  0.000  0.001  0.000  0.000  0.001  0.000  0.021
   17  0.000  0.000  0.000  0.000  0.184  0.002  0.002  0.049  0.000  0.000  0.000  0.000  0.000  0.000  0.000  0.000  0.238
   18  0.000  0.000  0.000  0.000  0.184  0.002  0.002  0.049  0.000  0.000  0.000  0.000  0.000  0.000  0.000  0.000  0.238
   19  0.002  0.000  0.000  0.000  0.004  0.002  0.000  0.000  0.001  0.000  0.000  0.000  0.000  0.000  0.000  0.000  0.009
   20  0.007  0.000  0.000  0.000  0.005  0.005  0.006  0.006  0.000  0.000  0.000  0.000  0.000  0.000  0.000  0.000  0.028
tot    0.013  0.247  0.054  0.036  0.395  0.011  0.013  0.121  0.011  0.001  0.001  0.003  0.001  0.001  0.003  0.000  0.911
```

The filled states of r²SCAN+U, per eV and atom, summed from VASP's projections with a Gaussian of standard deviation 0.15 eV, and the two spectra in barns per eV and atom, are below. Rows with next to no filled states are left out.

| Binding energy (eV) | O s | O p | Mn s | Mn p | Mn d | Mn f | Ni s | Ni p | Ni d | Hg s | Hg p | Hg d | At 1.5 keV | At 6 keV |
| --- | --- | --- | --- | --- | --- | --- | --- | --- | --- | --- | --- | --- | --- | --- |
| -0.4 | 0.000 | 0.000 | 0.000 | 0.000 | 0.000 | 0.000 | 0.000 | 0.000 | 0.000 | 0.000 | 0.000 | 0.000 | 3.87 | 0.0498 |
| -0.2 | 0.000 | 0.009 | 0.000 | 0.000 | 0.001 | 0.000 | 0.000 | 0.000 | 0.005 | 0.000 | 0.000 | 0.000 | 14.8 | 0.187 |
| 0.0 | 0.000 | 0.054 | 0.000 | 0.000 | 0.005 | 0.001 | 0.000 | 0.000 | 0.031 | 0.001 | 0.000 | 0.002 | 35.5 | 0.442 |
| 0.2 | 0.001 | 0.097 | 0.000 | 0.001 | 0.008 | 0.002 | 0.000 | 0.000 | 0.057 | 0.001 | 0.001 | 0.003 | 63 | 0.765 |
| 0.4 | 0.002 | 0.114 | 0.000 | 0.002 | 0.011 | 0.003 | 0.000 | 0.001 | 0.075 | 0.003 | 0.001 | 0.003 | 103 | 1.2 |
| 0.6 | 0.003 | 0.180 | 0.001 | 0.005 | 0.029 | 0.006 | 0.000 | 0.002 | 0.154 | 0.004 | 0.001 | 0.006 | 166 | 1.83 |
| 0.8 | 0.003 | 0.269 | 0.003 | 0.012 | 0.062 | 0.010 | 0.001 | 0.003 | 0.265 | 0.004 | 0.001 | 0.009 | 226 | 2.43 |
| 1.0 | 0.003 | 0.267 | 0.004 | 0.014 | 0.073 | 0.011 | 0.001 | 0.003 | 0.248 | 0.003 | 0.001 | 0.009 | 256 | 2.85 |
| 1.2 | 0.003 | 0.322 | 0.003 | 0.016 | 0.084 | 0.015 | 0.001 | 0.004 | 0.204 | 0.004 | 0.001 | 0.012 | 272 | 3.31 |
| 1.4 | 0.004 | 0.443 | 0.003 | 0.021 | 0.108 | 0.021 | 0.002 | 0.006 | 0.221 | 0.004 | 0.001 | 0.017 | 298 | 3.93 |
| 1.6 | 0.005 | 0.464 | 0.004 | 0.023 | 0.122 | 0.021 | 0.003 | 0.006 | 0.242 | 0.005 | 0.002 | 0.020 | 324 | 4.52 |
| 1.8 | 0.005 | 0.423 | 0.005 | 0.024 | 0.125 | 0.017 | 0.004 | 0.006 | 0.245 | 0.007 | 0.002 | 0.021 | 336 | 4.94 |
| 2.0 | 0.005 | 0.373 | 0.006 | 0.023 | 0.114 | 0.014 | 0.003 | 0.005 | 0.241 | 0.008 | 0.002 | 0.022 | 335 | 5.29 |
| 2.2 | 0.004 | 0.347 | 0.007 | 0.024 | 0.114 | 0.013 | 0.003 | 0.005 | 0.211 | 0.010 | 0.003 | 0.024 | 329 | 5.74 |
| 2.4 | 0.005 | 0.380 | 0.008 | 0.027 | 0.135 | 0.013 | 0.003 | 0.007 | 0.172 | 0.014 | 0.003 | 0.029 | 323 | 6.31 |
| 2.6 | 0.005 | 0.390 | 0.007 | 0.029 | 0.148 | 0.014 | 0.003 | 0.008 | 0.126 | 0.017 | 0.003 | 0.032 | 315 | 6.77 |
| 2.8 | 0.005 | 0.355 | 0.007 | 0.027 | 0.156 | 0.012 | 0.003 | 0.007 | 0.093 | 0.017 | 0.003 | 0.033 | 309 | 7.08 |
| 3.0 | 0.006 | 0.337 | 0.009 | 0.024 | 0.166 | 0.011 | 0.003 | 0.006 | 0.099 | 0.016 | 0.003 | 0.036 | 316 | 7.55 |
| 3.2 | 0.007 | 0.321 | 0.009 | 0.022 | 0.156 | 0.010 | 0.003 | 0.005 | 0.107 | 0.016 | 0.002 | 0.045 | 335 | 8.35 |
| 3.4 | 0.007 | 0.308 | 0.009 | 0.022 | 0.147 | 0.009 | 0.004 | 0.005 | 0.093 | 0.015 | 0.002 | 0.055 | 356 | 9.28 |
| 3.6 | 0.008 | 0.328 | 0.012 | 0.023 | 0.166 | 0.009 | 0.005 | 0.005 | 0.082 | 0.014 | 0.002 | 0.063 | 370 | 9.93 |
| 3.8 | 0.009 | 0.326 | 0.014 | 0.023 | 0.179 | 0.008 | 0.006 | 0.004 | 0.069 | 0.011 | 0.002 | 0.064 | 364 | 9.89 |
| 4.0 | 0.007 | 0.289 | 0.015 | 0.019 | 0.173 | 0.007 | 0.005 | 0.004 | 0.049 | 0.007 | 0.002 | 0.057 | 342 | 9.29 |
| 4.2 | 0.006 | 0.280 | 0.016 | 0.018 | 0.177 | 0.006 | 0.004 | 0.004 | 0.042 | 0.005 | 0.002 | 0.052 | 330 | 8.9 |
| 4.4 | 0.006 | 0.281 | 0.015 | 0.019 | 0.195 | 0.005 | 0.003 | 0.004 | 0.043 | 0.004 | 0.002 | 0.057 | 349 | 9.43 |
| 4.6 | 0.006 | 0.283 | 0.014 | 0.019 | 0.215 | 0.004 | 0.003 | 0.004 | 0.051 | 0.004 | 0.002 | 0.074 | 400 | 10.9 |
| 4.8 | 0.006 | 0.294 | 0.015 | 0.021 | 0.232 | 0.004 | 0.003 | 0.004 | 0.071 | 0.005 | 0.002 | 0.091 | 472 | 13 |
| 5.0 | 0.006 | 0.334 | 0.018 | 0.024 | 0.252 | 0.003 | 0.003 | 0.005 | 0.110 | 0.006 | 0.003 | 0.104 | 568 | 15.9 |
| 5.2 | 0.006 | 0.356 | 0.021 | 0.025 | 0.260 | 0.003 | 0.003 | 0.005 | 0.136 | 0.006 | 0.004 | 0.126 | 741 | 22.2 |
| 5.4 | 0.005 | 0.297 | 0.021 | 0.019 | 0.216 | 0.002 | 0.003 | 0.004 | 0.114 | 0.005 | 0.004 | 0.206 | 1120 | 36.9 |
| 5.6 | 0.004 | 0.234 | 0.016 | 0.014 | 0.171 | 0.002 | 0.004 | 0.003 | 0.093 | 0.003 | 0.005 | 0.532 | 1630 | 56.9 |
| 5.8 | 0.004 | 0.218 | 0.013 | 0.014 | 0.153 | 0.001 | 0.005 | 0.003 | 0.079 | 0.002 | 0.005 | 0.731 | 1780 | 63.4 |
| 6.0 | 0.003 | 0.177 | 0.011 | 0.011 | 0.148 | 0.001 | 0.005 | 0.003 | 0.049 | 0.001 | 0.004 | 0.367 | 1340 | 47.6 |
| 6.2 | 0.003 | 0.114 | 0.008 | 0.007 | 0.133 | 0.001 | 0.003 | 0.002 | 0.016 | 0.001 | 0.002 | 0.128 | 807 | 28.3 |
| 6.4 | 0.002 | 0.085 | 0.006 | 0.005 | 0.103 | 0.001 | 0.002 | 0.002 | 0.006 | 0.001 | 0.001 | 0.113 | 665 | 23.5 |
| 6.6 | 0.002 | 0.116 | 0.007 | 0.006 | 0.077 | 0.001 | 0.002 | 0.002 | 0.013 | 0.000 | 0.001 | 0.279 | 839 | 30.2 |
| 6.8 | 0.002 | 0.152 | 0.012 | 0.009 | 0.072 | 0.001 | 0.004 | 0.003 | 0.017 | 0.000 | 0.001 | 0.383 | 905 | 32.8 |
| 7.0 | 0.002 | 0.095 | 0.009 | 0.005 | 0.057 | 0.001 | 0.003 | 0.001 | 0.008 | 0.000 | 0.001 | 0.185 | 655 | 23.7 |
| 7.2 | 0.001 | 0.045 | 0.004 | 0.002 | 0.042 | 0.000 | 0.002 | 0.001 | 0.002 | 0.000 | 0.000 | 0.050 | 332 | 11.9 |
| 7.4 | 0.001 | 0.024 | 0.002 | 0.001 | 0.024 | 0.000 | 0.002 | 0.000 | 0.001 | 0.000 | 0.000 | 0.021 | 181 | 6.44 |
| 7.6 | 0.001 | 0.033 | 0.001 | 0.001 | 0.012 | 0.000 | 0.001 | 0.001 | 0.004 | 0.002 | 0.000 | 0.043 | 216 | 7.81 |
| 7.8 | 0.004 | 0.084 | 0.002 | 0.003 | 0.015 | 0.001 | 0.002 | 0.002 | 0.010 | 0.007 | 0.000 | 0.114 | 322 | 11.8 |
| 8.0 | 0.004 | 0.102 | 0.003 | 0.003 | 0.017 | 0.001 | 0.004 | 0.003 | 0.009 | 0.009 | 0.000 | 0.134 | 352 | 13 |
| 8.2 | 0.002 | 0.064 | 0.002 | 0.002 | 0.012 | 0.000 | 0.003 | 0.002 | 0.004 | 0.006 | 0.000 | 0.079 | 257 | 9.49 |
| 8.4 | 0.000 | 0.016 | 0.000 | 0.000 | 0.003 | 0.000 | 0.001 | 0.000 | 0.001 | 0.001 | 0.000 | 0.019 | 122 | 4.5 |
| 8.6 | 0.000 | 0.001 | 0.000 | 0.000 | 0.000 | 0.000 | 0.000 | 0.000 | 0.000 | 0.000 | 0.000 | 0.001 | 36.2 | 1.34 |
| 17.8 | 0.010 | 0.000 | 0.000 | 0.001 | 0.001 | 0.000 | 0.000 | 0.000 | 0.000 | 0.000 | 0.000 | 0.000 | 76.7 | 1.47 |
| 18.0 | 0.134 | 0.001 | 0.000 | 0.007 | 0.010 | 0.004 | 0.000 | 0.001 | 0.001 | 0.000 | 0.000 | 0.000 | 237 | 4.55 |
| 18.2 | 0.436 | 0.003 | 0.001 | 0.024 | 0.033 | 0.011 | 0.001 | 0.002 | 0.003 | 0.000 | 0.000 | 0.000 | 476 | 9.16 |
| 18.4 | 0.658 | 0.005 | 0.003 | 0.040 | 0.051 | 0.014 | 0.001 | 0.004 | 0.004 | 0.000 | 0.000 | 0.000 | 674 | 13.1 |
| 18.6 | 0.716 | 0.006 | 0.008 | 0.044 | 0.052 | 0.013 | 0.002 | 0.004 | 0.004 | 0.000 | 0.001 | 0.001 | 722 | 14.2 |
| 18.8 | 0.490 | 0.004 | 0.011 | 0.027 | 0.026 | 0.008 | 0.001 | 0.003 | 0.003 | 0.001 | 0.002 | 0.001 | 645 | 12.9 |
| 19.0 | 0.461 | 0.003 | 0.014 | 0.021 | 0.017 | 0.006 | 0.002 | 0.003 | 0.003 | 0.001 | 0.003 | 0.003 | 550 | 11.3 |
| 19.2 | 0.398 | 0.003 | 0.014 | 0.015 | 0.013 | 0.004 | 0.002 | 0.003 | 0.003 | 0.002 | 0.002 | 0.006 | 455 | 9.61 |
| 19.4 | 0.257 | 0.001 | 0.009 | 0.008 | 0.007 | 0.002 | 0.002 | 0.002 | 0.002 | 0.002 | 0.001 | 0.006 | 342 | 7.37 |
| 19.6 | 0.154 | 0.001 | 0.007 | 0.005 | 0.003 | 0.001 | 0.001 | 0.001 | 0.001 | 0.001 | 0.001 | 0.003 | 257 | 5.66 |
| 19.8 | 0.186 | 0.001 | 0.013 | 0.006 | 0.002 | 0.001 | 0.002 | 0.001 | 0.000 | 0.002 | 0.001 | 0.003 | 230 | 5.14 |
| 20.0 | 0.191 | 0.002 | 0.019 | 0.005 | 0.002 | 0.001 | 0.002 | 0.001 | 0.000 | 0.002 | 0.001 | 0.003 | 212 | 4.82 |
| 20.2 | 0.141 | 0.001 | 0.017 | 0.002 | 0.001 | 0.000 | 0.002 | 0.001 | 0.000 | 0.001 | 0.000 | 0.002 | 160 | 3.68 |
| 20.4 | 0.051 | 0.000 | 0.007 | 0.001 | 0.000 | 0.000 | 0.001 | 0.000 | 0.000 | 0.000 | 0.000 | 0.001 | 86.7 | 2.01 |
| 20.6 | 0.006 | 0.000 | 0.001 | 0.000 | 0.000 | 0.000 | 0.000 | 0.000 | 0.000 | 0.000 | 0.000 | 0.000 | 31 | 0.721 |

The peaks at 1.5 keV are below. A peak's place in LAK is the energy that has the same share of the electrons above it.

| Phase | Binding energy (eV) | In LAK (eV) | Height (b/eV per atom) | Made of |
| --- | --- | --- | --- | --- |
| S5 | 5.7 ± <0.1 | 5.7 | 1780 | Hg d 91% |
| S5 | 6.7 ± <0.1 | 6.7 | 911 | Hg d 93% |
| S5 | 7.9 ± <0.1 | 7.9 | 353 | Hg d 91% |
| S5 | 18.6 ± 0.5 | 19.1 | 722 | O s 93% |

### MnNiO3, a competing phase

In r²SCAN+U, on a 7×8×6 mesh, the highest filled level is at 5.6543 eV. The settings and the last cycles are below, and then, as a sample of VASP's projections, those of the highest filled band of spin up at the first k-point. The atoms are 6 O, 2 Mn, 2 Ni, in that order.

```
ENCUT = 500
ISMEAR = 0
SIGMA = 0.03
ISPIN = 2
LDAU = True
LDAUL = -1 2 2
LDAUU = 0.0 1.8 3.2
METAGGA = R2SCAN
LORBIT = 1
RWIGS = 0.85 1.39 1.24

       N       E                     dE             d eps       ncg     rms          rms(c)
DAV:  20    -0.107263570001E+03   -0.31232E-04   -0.19384E-05 34936   0.206E-01    0.144E-02
DAV:  21    -0.107263575993E+03   -0.59915E-05   -0.27206E-05 38816   0.201E-01
   1 F= -.10726358E+03 E0= -.10726358E+03  d E =-.458912E-19  mag=    10.0001

band    56 # energy    5.27933243 # occ.  1.00000000
ion      s     py     pz     px    dxy    dyz    dz2    dxz  x2-y2  fy3x2   fxyz   fyz2    fz3   fxz2   fzx2    fx3    tot
    1  0.000  0.000  0.062  0.102  0.000  0.000  0.000  0.000  0.000  0.000  0.000  0.000  0.000  0.000  0.000  0.000  0.164
    2  0.001  0.044  0.007  0.023  0.000  0.000  0.000  0.000  0.000  0.000  0.000  0.000  0.000  0.000  0.000  0.000  0.075
    3  0.001  0.002  0.028  0.002  0.000  0.000  0.000  0.000  0.000  0.000  0.000  0.000  0.000  0.000  0.000  0.000  0.034
    4  0.000  0.000  0.062  0.102  0.000  0.000  0.000  0.000  0.000  0.000  0.000  0.000  0.000  0.000  0.000  0.000  0.164
    5  0.001  0.002  0.028  0.002  0.000  0.000  0.000  0.000  0.000  0.000  0.000  0.000  0.000  0.000  0.000  0.000  0.034
    6  0.001  0.044  0.007  0.023  0.000  0.000  0.000  0.000  0.000  0.000  0.000  0.000  0.000  0.000  0.000  0.000  0.075
    7  0.000  0.000  0.000  0.003  0.003  0.025  0.000  0.015  0.007  0.000  0.001  0.003  0.000  0.000  0.000  0.000  0.058
    8  0.000  0.000  0.000  0.003  0.003  0.025  0.000  0.015  0.007  0.000  0.001  0.003  0.000  0.000  0.000  0.000  0.058
    9  0.000  0.000  0.000  0.001  0.004  0.048  0.000  0.023  0.017  0.000  0.000  0.000  0.000  0.000  0.000  0.000  0.092
   10  0.000  0.000  0.000  0.001  0.004  0.048  0.000  0.023  0.017  0.000  0.000  0.000  0.000  0.000  0.000  0.000  0.092
tot    0.005  0.092  0.193  0.263  0.014  0.147  0.000  0.075  0.048  0.000  0.003  0.007  0.000  0.001  0.000  0.000  0.846
```

In LAK+U, on a 7×8×6 mesh, the highest filled level is at 5.8624 eV. The settings and the last cycles are below, and then, as a sample of VASP's projections, those of the highest filled band of spin up at the first k-point. The atoms are 6 O, 2 Mn, 2 Ni, in that order.

```
ENCUT = 500
ISMEAR = 0
SIGMA = 0.03
ISPIN = 2
LDAU = True
LDAUL = -1 2 2
LDAUU = 0.0 1.8 3.2
METAGGA = LAK
LORBIT = 1
RWIGS = 0.85 1.39 1.24

       N       E                     dE             d eps       ncg     rms          rms(c)
DAV:  21    -0.280409356721E+02    0.12195E-04   -0.35329E-05 38880   0.354E-01    0.112E-02
DAV:  22    -0.280409289472E+02    0.67249E-05   -0.31553E-05 36680   0.172E-01
   1 F= -.28040929E+02 E0= -.28040929E+02  d E =-.142483E-44  mag=    10.0001

band    56 # energy    5.51366934 # occ.  1.00000000
ion      s     py     pz     px    dxy    dyz    dz2    dxz  x2-y2  fy3x2   fxyz   fyz2    fz3   fxz2   fzx2    fx3    tot
    1  0.000  0.000  0.065  0.095  0.000  0.000  0.000  0.000  0.000  0.000  0.000  0.000  0.000  0.000  0.000  0.000  0.161
    2  0.001  0.050  0.011  0.026  0.000  0.000  0.000  0.000  0.000  0.000  0.000  0.000  0.000  0.000  0.000  0.000  0.088
    3  0.001  0.000  0.022  0.001  0.000  0.000  0.000  0.000  0.000  0.000  0.000  0.000  0.000  0.000  0.000  0.000  0.026
    4  0.000  0.000  0.065  0.095  0.000  0.000  0.000  0.000  0.000  0.000  0.000  0.000  0.000  0.000  0.000  0.000  0.161
    5  0.001  0.000  0.022  0.001  0.000  0.000  0.000  0.000  0.000  0.000  0.000  0.000  0.000  0.000  0.000  0.000  0.026
    6  0.001  0.050  0.011  0.026  0.000  0.000  0.000  0.000  0.000  0.000  0.000  0.000  0.000  0.000  0.000  0.000  0.088
    7  0.000  0.001  0.000  0.003  0.003  0.026  0.000  0.010  0.005  0.000  0.001  0.003  0.000  0.000  0.000  0.000  0.052
    8  0.000  0.001  0.000  0.003  0.003  0.026  0.000  0.010  0.005  0.000  0.001  0.003  0.000  0.000  0.000  0.000  0.052
    9  0.000  0.000  0.000  0.001  0.006  0.054  0.000  0.019  0.016  0.000  0.000  0.000  0.000  0.000  0.000  0.000  0.096
   10  0.000  0.000  0.000  0.001  0.006  0.054  0.000  0.019  0.016  0.000  0.000  0.000  0.000  0.000  0.000  0.000  0.096
tot    0.005  0.102  0.197  0.252  0.018  0.160  0.000  0.057  0.042  0.000  0.003  0.006  0.000  0.001  0.000  0.000  0.843
```

The filled states of r²SCAN+U, per eV and atom, summed from VASP's projections with a Gaussian of standard deviation 0.15 eV, and the two spectra in barns per eV and atom, are below. Rows with next to no filled states are left out.

| Binding energy (eV) | O s | O p | Mn s | Mn p | Mn d | Mn f | Ni s | Ni p | Ni d | At 1.5 keV | At 6 keV |
| --- | --- | --- | --- | --- | --- | --- | --- | --- | --- | --- | --- |
| -0.4 | 0.000 | 0.000 | 0.000 | 0.000 | 0.000 | 0.000 | 0.000 | 0.000 | 0.000 | 4.5 | 0.0254 |
| -0.2 | 0.000 | 0.014 | 0.000 | 0.000 | 0.003 | 0.000 | 0.000 | 0.000 | 0.005 | 17.9 | 0.102 |
| 0.0 | 0.001 | 0.093 | 0.000 | 0.003 | 0.020 | 0.003 | 0.000 | 0.000 | 0.037 | 44 | 0.255 |
| 0.2 | 0.002 | 0.182 | 0.001 | 0.005 | 0.038 | 0.006 | 0.000 | 0.001 | 0.074 | 75 | 0.444 |
| 0.4 | 0.003 | 0.192 | 0.001 | 0.007 | 0.041 | 0.006 | 0.001 | 0.002 | 0.086 | 108 | 0.655 |
| 0.6 | 0.004 | 0.232 | 0.001 | 0.009 | 0.047 | 0.008 | 0.001 | 0.003 | 0.133 | 157 | 0.956 |
| 0.8 | 0.005 | 0.336 | 0.002 | 0.012 | 0.060 | 0.013 | 0.002 | 0.005 | 0.249 | 225 | 1.34 |
| 1.0 | 0.004 | 0.356 | 0.003 | 0.014 | 0.066 | 0.014 | 0.002 | 0.006 | 0.343 | 291 | 1.7 |
| 1.2 | 0.004 | 0.336 | 0.003 | 0.015 | 0.076 | 0.012 | 0.002 | 0.007 | 0.412 | 336 | 1.95 |
| 1.4 | 0.004 | 0.340 | 0.003 | 0.018 | 0.091 | 0.012 | 0.003 | 0.007 | 0.422 | 362 | 2.12 |
| 1.6 | 0.004 | 0.338 | 0.005 | 0.020 | 0.096 | 0.012 | 0.003 | 0.008 | 0.437 | 376 | 2.26 |
| 1.8 | 0.004 | 0.339 | 0.007 | 0.020 | 0.102 | 0.011 | 0.004 | 0.009 | 0.439 | 381 | 2.38 |
| 2.0 | 0.004 | 0.393 | 0.007 | 0.024 | 0.110 | 0.013 | 0.005 | 0.010 | 0.417 | 376 | 2.45 |
| 2.2 | 0.004 | 0.414 | 0.008 | 0.023 | 0.103 | 0.014 | 0.005 | 0.011 | 0.389 | 364 | 2.47 |
| 2.4 | 0.004 | 0.396 | 0.009 | 0.023 | 0.104 | 0.013 | 0.006 | 0.012 | 0.348 | 354 | 2.47 |
| 2.6 | 0.004 | 0.367 | 0.009 | 0.024 | 0.121 | 0.012 | 0.007 | 0.012 | 0.374 | 356 | 2.49 |
| 2.8 | 0.003 | 0.334 | 0.009 | 0.023 | 0.131 | 0.012 | 0.006 | 0.011 | 0.397 | 356 | 2.45 |
| 3.0 | 0.003 | 0.287 | 0.008 | 0.018 | 0.132 | 0.011 | 0.005 | 0.009 | 0.373 | 340 | 2.31 |
| 3.2 | 0.004 | 0.258 | 0.009 | 0.016 | 0.164 | 0.009 | 0.005 | 0.008 | 0.308 | 311 | 2.13 |
| 3.4 | 0.004 | 0.250 | 0.008 | 0.016 | 0.202 | 0.009 | 0.005 | 0.008 | 0.257 | 280 | 1.95 |
| 3.6 | 0.003 | 0.243 | 0.006 | 0.016 | 0.222 | 0.008 | 0.005 | 0.008 | 0.193 | 253 | 1.8 |
| 3.8 | 0.003 | 0.269 | 0.007 | 0.017 | 0.247 | 0.007 | 0.005 | 0.008 | 0.154 | 237 | 1.73 |
| 4.0 | 0.004 | 0.276 | 0.007 | 0.018 | 0.259 | 0.006 | 0.005 | 0.008 | 0.157 | 234 | 1.72 |
| 4.2 | 0.005 | 0.296 | 0.006 | 0.021 | 0.249 | 0.006 | 0.004 | 0.008 | 0.165 | 231 | 1.72 |
| 4.4 | 0.005 | 0.311 | 0.007 | 0.021 | 0.232 | 0.006 | 0.004 | 0.008 | 0.149 | 218 | 1.69 |
| 4.6 | 0.004 | 0.290 | 0.008 | 0.021 | 0.195 | 0.005 | 0.005 | 0.008 | 0.121 | 194 | 1.61 |
| 4.8 | 0.004 | 0.241 | 0.008 | 0.020 | 0.135 | 0.004 | 0.004 | 0.008 | 0.096 | 172 | 1.54 |
| 5.0 | 0.003 | 0.254 | 0.009 | 0.023 | 0.112 | 0.004 | 0.004 | 0.010 | 0.093 | 171 | 1.59 |
| 5.2 | 0.003 | 0.295 | 0.010 | 0.025 | 0.140 | 0.004 | 0.004 | 0.013 | 0.125 | 195 | 1.79 |
| 5.4 | 0.003 | 0.319 | 0.012 | 0.023 | 0.171 | 0.004 | 0.006 | 0.013 | 0.175 | 228 | 2.11 |
| 5.6 | 0.004 | 0.320 | 0.018 | 0.020 | 0.162 | 0.004 | 0.009 | 0.012 | 0.216 | 249 | 2.46 |
| 5.8 | 0.004 | 0.318 | 0.024 | 0.018 | 0.144 | 0.004 | 0.014 | 0.010 | 0.206 | 244 | 2.73 |
| 6.0 | 0.003 | 0.280 | 0.024 | 0.019 | 0.121 | 0.003 | 0.018 | 0.008 | 0.137 | 220 | 2.83 |
| 6.2 | 0.003 | 0.278 | 0.024 | 0.020 | 0.140 | 0.002 | 0.023 | 0.008 | 0.109 | 195 | 2.74 |
| 6.4 | 0.002 | 0.231 | 0.021 | 0.016 | 0.149 | 0.002 | 0.017 | 0.007 | 0.095 | 169 | 2.38 |
| 6.6 | 0.002 | 0.160 | 0.016 | 0.011 | 0.128 | 0.001 | 0.009 | 0.005 | 0.074 | 141 | 1.9 |
| 6.8 | 0.001 | 0.136 | 0.016 | 0.009 | 0.115 | 0.001 | 0.007 | 0.005 | 0.061 | 115 | 1.56 |
| 7.0 | 0.001 | 0.115 | 0.013 | 0.006 | 0.102 | 0.001 | 0.010 | 0.004 | 0.039 | 90.2 | 1.32 |
| 7.2 | 0.001 | 0.089 | 0.009 | 0.004 | 0.087 | 0.001 | 0.011 | 0.002 | 0.019 | 62.1 | 0.998 |
| 7.4 | 0.000 | 0.035 | 0.004 | 0.001 | 0.034 | 0.000 | 0.005 | 0.001 | 0.006 | 32.9 | 0.57 |
| 7.6 | 0.000 | 0.004 | 0.001 | 0.000 | 0.004 | 0.000 | 0.001 | 0.000 | 0.001 | 11.8 | 0.215 |
| 18.0 | 0.018 | 0.000 | 0.000 | 0.001 | 0.001 | 0.000 | 0.000 | 0.000 | 0.000 | 151 | 2.91 |
| 18.2 | 0.253 | 0.000 | 0.001 | 0.012 | 0.015 | 0.004 | 0.000 | 0.002 | 0.004 | 468 | 9.02 |
| 18.4 | 0.927 | 0.001 | 0.003 | 0.043 | 0.056 | 0.016 | 0.002 | 0.009 | 0.013 | 882 | 17 |
| 18.6 | 1.203 | 0.002 | 0.006 | 0.055 | 0.073 | 0.019 | 0.005 | 0.013 | 0.015 | 1040 | 20.2 |
| 18.8 | 0.682 | 0.001 | 0.008 | 0.033 | 0.037 | 0.010 | 0.005 | 0.008 | 0.007 | 828 | 16.2 |
| 19.0 | 0.326 | 0.001 | 0.009 | 0.018 | 0.011 | 0.005 | 0.005 | 0.004 | 0.002 | 514 | 10.2 |
| 19.2 | 0.223 | 0.001 | 0.011 | 0.012 | 0.005 | 0.003 | 0.004 | 0.002 | 0.002 | 325 | 6.68 |
| 19.4 | 0.191 | 0.001 | 0.017 | 0.007 | 0.003 | 0.001 | 0.003 | 0.002 | 0.001 | 253 | 5.35 |
| 19.6 | 0.193 | 0.001 | 0.022 | 0.005 | 0.002 | 0.001 | 0.003 | 0.002 | 0.001 | 219 | 4.75 |
| 19.8 | 0.148 | 0.001 | 0.019 | 0.003 | 0.001 | 0.001 | 0.003 | 0.002 | 0.001 | 176 | 3.88 |
| 20.0 | 0.092 | 0.000 | 0.013 | 0.001 | 0.000 | 0.000 | 0.003 | 0.001 | 0.000 | 119 | 2.66 |
| 20.2 | 0.044 | 0.000 | 0.006 | 0.000 | 0.000 | 0.000 | 0.002 | 0.000 | 0.000 | 65.1 | 1.47 |
| 20.4 | 0.011 | 0.000 | 0.002 | 0.000 | 0.000 | 0.000 | 0.000 | 0.000 | 0.000 | 27.1 | 0.618 |
| 20.6 | 0.001 | 0.000 | 0.000 | 0.000 | 0.000 | 0.000 | 0.000 | 0.000 | 0.000 | 7.84 | 0.18 |

The peaks at 1.5 keV are below. A peak's place in LAK is the energy that has the same share of the electrons above it.

| Phase | Binding energy (eV) | In LAK (eV) | Height (b/eV per atom) | Made of |
| --- | --- | --- | --- | --- |
| MnNiO3 | 1.8 ± <0.1 | 1.8 | 381 | Ni d 76% |
| MnNiO3 | 5.7 ± <0.1 | 5.7 | 250 | Ni d 52%, Mn d 17%, O p 10% |
| MnNiO3 | 18.6 ± 0.5 | 19.1 | 1040 | O s 94% |

### Mn3Hg2O8, a competing phase

In r²SCAN+U, on a 6×6×5 mesh, the highest filled level is at 4.7465 eV. The settings and the last cycles are below, and then, as a sample of VASP's projections, those of the highest filled band of spin up at the first k-point. The atoms are 8 O, 3 Mn, 2 Hg, in that order.

```
ENCUT = 500
ISMEAR = 0
SIGMA = 0.03
ISPIN = 2
LDAU = True
LDAUL = -1 2 -1
LDAUU = 0.0 1.8 0.0
METAGGA = R2SCAN
LORBIT = 1
RWIGS = 0.85 1.39 1.32

       N       E                     dE             d eps       ncg     rms          rms(c)
DAV:  17    -0.212180597354E+03    0.13022E-04   -0.80549E-05 37880   0.206E-01    0.372E-02
DAV:  18    -0.212180602846E+03   -0.54924E-05   -0.14392E-05 19360   0.786E-02
   1 F= -.21218060E+03 E0= -.21218060E+03  d E =-.242947E-13  mag=     8.9999

band    71 # energy    4.74649085 # occ.  1.00000000
ion      s     py     pz     px    dxy    dyz    dz2    dxz  x2-y2  fy3x2   fxyz   fyz2    fz3   fxz2   fzx2    fx3    tot
    1  0.000  0.001  0.000  0.000  0.000  0.000  0.000  0.000  0.000  0.000  0.000  0.000  0.000  0.000  0.000  0.000  0.001
    2  0.000  0.001  0.000  0.000  0.000  0.000  0.000  0.000  0.000  0.000  0.000  0.000  0.000  0.000  0.000  0.000  0.001
    3  0.000  0.004  0.000  0.000  0.000  0.000  0.000  0.000  0.000  0.000  0.000  0.000  0.000  0.000  0.000  0.000  0.004
    4  0.000  0.004  0.000  0.000  0.000  0.000  0.000  0.000  0.000  0.000  0.000  0.000  0.000  0.000  0.000  0.000  0.004
    5  0.000  0.079  0.033  0.036  0.000  0.000  0.000  0.000  0.000  0.000  0.000  0.000  0.000  0.000  0.000  0.000  0.149
    6  0.000  0.079  0.033  0.037  0.000  0.000  0.000  0.000  0.000  0.000  0.000  0.000  0.000  0.000  0.000  0.000  0.149
    7  0.000  0.079  0.033  0.036  0.000  0.000  0.000  0.000  0.000  0.000  0.000  0.000  0.000  0.000  0.000  0.000  0.149
    8  0.000  0.079  0.033  0.036  0.000  0.000  0.000  0.000  0.000  0.000  0.000  0.000  0.000  0.000  0.000  0.000  0.149
    9  0.000  0.000  0.000  0.000  0.014  0.003  0.000  0.000  0.000  0.000  0.000  0.000  0.000  0.000  0.000  0.000  0.017
   10  0.000  0.000  0.002  0.000  0.000  0.035  0.000  0.000  0.000  0.000  0.000  0.000  0.001  0.002  0.000  0.000  0.040
   11  0.000  0.000  0.002  0.000  0.000  0.035  0.000  0.000  0.000  0.000  0.000  0.000  0.001  0.002  0.000  0.000  0.040
   12  0.000  0.000  0.000  0.000  0.063  0.006  0.000  0.000  0.000  0.000  0.001  0.000  0.000  0.000  0.000  0.000  0.071
   13  0.000  0.000  0.000  0.000  0.063  0.006  0.000  0.000  0.000  0.000  0.001  0.000  0.000  0.000  0.000  0.000  0.071
tot    0.000  0.325  0.137  0.147  0.141  0.086  0.000  0.000  0.000  0.000  0.001  0.000  0.001  0.004  0.000  0.000  0.844
```

In LAK+U, on a 6×6×5 mesh, the highest filled level is at 4.9302 eV. The settings and the last cycles are below, and then, as a sample of VASP's projections, those of the highest filled band of spin up at the first k-point. The atoms are 8 O, 3 Mn, 2 Hg, in that order.

```
ENCUT = 500
ISMEAR = 0
SIGMA = 0.03
ISPIN = 2
LDAU = True
LDAUL = -1 2 -1
LDAUU = 0.0 1.8 0.0
METAGGA = LAK
LORBIT = 1
RWIGS = 0.85 1.39 1.32

       N       E                     dE             d eps       ncg     rms          rms(c)
DAV:  18     0.596864837236E+02   -0.34780E-04   -0.72822E-05 32160   0.104E-01    0.279E-02
DAV:  19     0.596864834199E+02   -0.30375E-06   -0.13719E-05 19584   0.700E-02
   1 F= 0.59686483E+02 E0= 0.59686483E+02  d E =-.728888E-13  mag=     8.9998

band    71 # energy    4.93018662 # occ.  1.00000000
ion      s     py     pz     px    dxy    dyz    dz2    dxz  x2-y2  fy3x2   fxyz   fyz2    fz3   fxz2   fzx2    fx3    tot
    1  0.000  0.001  0.000  0.000  0.000  0.000  0.000  0.000  0.000  0.000  0.000  0.000  0.000  0.000  0.000  0.000  0.001
    2  0.000  0.001  0.000  0.000  0.000  0.000  0.000  0.000  0.000  0.000  0.000  0.000  0.000  0.000  0.000  0.000  0.001
    3  0.000  0.004  0.000  0.000  0.000  0.000  0.000  0.000  0.000  0.000  0.000  0.000  0.000  0.000  0.000  0.000  0.004
    4  0.000  0.004  0.000  0.000  0.000  0.000  0.000  0.000  0.000  0.000  0.000  0.000  0.000  0.000  0.000  0.000  0.004
    5  0.000  0.081  0.033  0.037  0.000  0.000  0.000  0.000  0.000  0.000  0.000  0.000  0.000  0.000  0.000  0.000  0.151
    6  0.000  0.081  0.033  0.037  0.000  0.000  0.000  0.000  0.000  0.000  0.000  0.000  0.000  0.000  0.000  0.000  0.151
    7  0.000  0.081  0.033  0.037  0.000  0.000  0.000  0.000  0.000  0.000  0.000  0.000  0.000  0.000  0.000  0.000  0.151
    8  0.000  0.081  0.033  0.037  0.000  0.000  0.000  0.000  0.000  0.000  0.000  0.000  0.000  0.000  0.000  0.000  0.151
    9  0.000  0.000  0.000  0.000  0.012  0.003  0.000  0.000  0.000  0.000  0.000  0.000  0.000  0.000  0.000  0.000  0.015
   10  0.000  0.000  0.002  0.000  0.000  0.030  0.000  0.000  0.000  0.000  0.000  0.000  0.001  0.002  0.000  0.000  0.036
   11  0.000  0.000  0.002  0.000  0.000  0.030  0.000  0.000  0.000  0.000  0.000  0.000  0.001  0.002  0.000  0.000  0.036
   12  0.000  0.000  0.000  0.000  0.063  0.006  0.000  0.000  0.000  0.000  0.001  0.000  0.000  0.000  0.000  0.000  0.070
   13  0.000  0.000  0.000  0.000  0.063  0.006  0.000  0.000  0.000  0.000  0.001  0.000  0.000  0.000  0.000  0.000  0.070
tot    0.000  0.331  0.134  0.150  0.138  0.076  0.000  0.000  0.000  0.000  0.001  0.000  0.001  0.004  0.000  0.000  0.839
```

The filled states of r²SCAN+U, per eV and atom, summed from VASP's projections with a Gaussian of standard deviation 0.15 eV, and the two spectra in barns per eV and atom, are below. Rows with next to no filled states are left out.

| Binding energy (eV) | O s | O p | Mn s | Mn p | Mn d | Mn f | Hg s | Hg p | Hg d | At 1.5 keV | At 6 keV |
| --- | --- | --- | --- | --- | --- | --- | --- | --- | --- | --- | --- |
| -0.2 | 0.000 | 0.005 | 0.000 | 0.000 | 0.001 | 0.000 | 0.000 | 0.000 | 0.001 | 15.2 | 0.487 |
| 0.0 | 0.000 | 0.039 | 0.000 | 0.000 | 0.008 | 0.001 | 0.000 | 0.000 | 0.008 | 43.6 | 1.39 |
| 0.2 | 0.000 | 0.105 | 0.000 | 0.001 | 0.024 | 0.003 | 0.000 | 0.001 | 0.022 | 89.6 | 2.88 |
| 0.4 | 0.001 | 0.178 | 0.000 | 0.002 | 0.034 | 0.006 | 0.000 | 0.001 | 0.036 | 146 | 4.71 |
| 0.6 | 0.002 | 0.275 | 0.001 | 0.005 | 0.042 | 0.010 | 0.001 | 0.002 | 0.056 | 199 | 6.42 |
| 0.8 | 0.002 | 0.326 | 0.001 | 0.008 | 0.055 | 0.012 | 0.001 | 0.003 | 0.060 | 234 | 7.45 |
| 1.0 | 0.003 | 0.357 | 0.001 | 0.011 | 0.071 | 0.014 | 0.002 | 0.004 | 0.058 | 255 | 8 |
| 1.2 | 0.004 | 0.380 | 0.002 | 0.015 | 0.086 | 0.016 | 0.002 | 0.005 | 0.061 | 284 | 8.82 |
| 1.4 | 0.006 | 0.422 | 0.003 | 0.022 | 0.109 | 0.018 | 0.003 | 0.005 | 0.075 | 328 | 10.1 |
| 1.6 | 0.008 | 0.459 | 0.004 | 0.029 | 0.134 | 0.019 | 0.004 | 0.007 | 0.085 | 370 | 11.5 |
| 1.8 | 0.008 | 0.462 | 0.004 | 0.033 | 0.153 | 0.020 | 0.006 | 0.008 | 0.089 | 392 | 12.2 |
| 2.0 | 0.008 | 0.436 | 0.005 | 0.034 | 0.161 | 0.018 | 0.007 | 0.008 | 0.087 | 389 | 12.1 |
| 2.2 | 0.007 | 0.395 | 0.006 | 0.032 | 0.144 | 0.017 | 0.006 | 0.007 | 0.079 | 366 | 11.4 |
| 2.4 | 0.007 | 0.368 | 0.007 | 0.031 | 0.138 | 0.016 | 0.006 | 0.007 | 0.071 | 337 | 10.5 |
| 2.6 | 0.006 | 0.321 | 0.008 | 0.028 | 0.120 | 0.014 | 0.006 | 0.005 | 0.061 | 324 | 10.1 |
| 2.8 | 0.007 | 0.297 | 0.010 | 0.028 | 0.128 | 0.012 | 0.007 | 0.004 | 0.070 | 344 | 10.8 |
| 3.0 | 0.008 | 0.306 | 0.015 | 0.028 | 0.176 | 0.012 | 0.008 | 0.004 | 0.089 | 383 | 12.2 |
| 3.2 | 0.007 | 0.288 | 0.019 | 0.026 | 0.183 | 0.011 | 0.008 | 0.004 | 0.094 | 410 | 13.1 |
| 3.4 | 0.006 | 0.274 | 0.017 | 0.027 | 0.164 | 0.009 | 0.008 | 0.004 | 0.096 | 423 | 13.6 |
| 3.6 | 0.005 | 0.251 | 0.012 | 0.027 | 0.181 | 0.008 | 0.009 | 0.003 | 0.097 | 450 | 14.6 |
| 3.8 | 0.005 | 0.250 | 0.012 | 0.027 | 0.222 | 0.007 | 0.010 | 0.003 | 0.116 | 524 | 17.1 |
| 4.0 | 0.005 | 0.265 | 0.014 | 0.027 | 0.240 | 0.007 | 0.010 | 0.003 | 0.156 | 662 | 22 |
| 4.2 | 0.006 | 0.305 | 0.016 | 0.027 | 0.284 | 0.007 | 0.009 | 0.003 | 0.223 | 850 | 28.7 |
| 4.4 | 0.006 | 0.329 | 0.018 | 0.025 | 0.329 | 0.007 | 0.009 | 0.003 | 0.286 | 1050 | 36 |
| 4.6 | 0.005 | 0.300 | 0.018 | 0.020 | 0.317 | 0.006 | 0.008 | 0.003 | 0.357 | 1210 | 42.1 |
| 4.8 | 0.004 | 0.260 | 0.018 | 0.016 | 0.259 | 0.005 | 0.008 | 0.004 | 0.385 | 1270 | 44.9 |
| 5.0 | 0.003 | 0.234 | 0.017 | 0.014 | 0.202 | 0.004 | 0.008 | 0.003 | 0.352 | 1260 | 45.2 |
| 5.2 | 0.003 | 0.225 | 0.014 | 0.014 | 0.184 | 0.004 | 0.009 | 0.003 | 0.356 | 1290 | 46.7 |
| 5.4 | 0.003 | 0.223 | 0.011 | 0.013 | 0.175 | 0.004 | 0.009 | 0.002 | 0.414 | 1410 | 51.3 |
| 5.6 | 0.003 | 0.241 | 0.010 | 0.015 | 0.169 | 0.005 | 0.009 | 0.003 | 0.481 | 1570 | 57.1 |
| 5.8 | 0.003 | 0.260 | 0.012 | 0.018 | 0.166 | 0.004 | 0.009 | 0.003 | 0.511 | 1690 | 61.6 |
| 6.0 | 0.003 | 0.275 | 0.014 | 0.020 | 0.159 | 0.004 | 0.009 | 0.003 | 0.547 | 1730 | 63.1 |
| 6.2 | 0.003 | 0.287 | 0.018 | 0.022 | 0.149 | 0.004 | 0.011 | 0.002 | 0.520 | 1620 | 59.4 |
| 6.4 | 0.003 | 0.281 | 0.023 | 0.022 | 0.131 | 0.003 | 0.013 | 0.002 | 0.423 | 1350 | 49.2 |
| 6.6 | 0.002 | 0.222 | 0.020 | 0.016 | 0.119 | 0.002 | 0.011 | 0.002 | 0.266 | 960 | 34.8 |
| 6.8 | 0.002 | 0.158 | 0.016 | 0.011 | 0.117 | 0.001 | 0.008 | 0.002 | 0.140 | 599 | 21.4 |
| 7.0 | 0.002 | 0.114 | 0.012 | 0.007 | 0.109 | 0.001 | 0.007 | 0.001 | 0.073 | 346 | 12 |
| 7.2 | 0.001 | 0.073 | 0.007 | 0.004 | 0.079 | 0.000 | 0.005 | 0.001 | 0.038 | 193 | 6.53 |
| 7.4 | 0.001 | 0.045 | 0.004 | 0.002 | 0.052 | 0.000 | 0.004 | 0.001 | 0.018 | 102 | 3.37 |
| 7.6 | 0.001 | 0.022 | 0.002 | 0.001 | 0.026 | 0.000 | 0.002 | 0.000 | 0.007 | 48.3 | 1.56 |
| 7.8 | 0.000 | 0.006 | 0.001 | 0.000 | 0.007 | 0.000 | 0.001 | 0.000 | 0.002 | 18.5 | 0.593 |
| 8.0 | 0.000 | 0.001 | 0.000 | 0.000 | 0.001 | 0.000 | 0.000 | 0.000 | 0.000 | 5.25 | 0.168 |
| 17.8 | 0.001 | 0.000 | 0.000 | 0.000 | 0.000 | 0.000 | 0.000 | 0.000 | 0.000 | 40.6 | 0.805 |
| 18.0 | 0.031 | 0.000 | 0.000 | 0.002 | 0.002 | 0.001 | 0.000 | 0.000 | 0.000 | 192 | 3.81 |
| 18.2 | 0.354 | 0.001 | 0.000 | 0.021 | 0.023 | 0.009 | 0.000 | 0.001 | 0.003 | 533 | 10.6 |
| 18.4 | 0.990 | 0.002 | 0.002 | 0.055 | 0.068 | 0.022 | 0.002 | 0.003 | 0.007 | 910 | 18.1 |
| 18.6 | 1.053 | 0.003 | 0.006 | 0.053 | 0.080 | 0.019 | 0.003 | 0.003 | 0.006 | 1020 | 20.4 |
| 18.8 | 0.715 | 0.003 | 0.010 | 0.040 | 0.050 | 0.012 | 0.003 | 0.002 | 0.003 | 837 | 16.7 |
| 19.0 | 0.408 | 0.003 | 0.018 | 0.027 | 0.017 | 0.007 | 0.001 | 0.001 | 0.002 | 560 | 11.4 |
| 19.2 | 0.261 | 0.002 | 0.020 | 0.015 | 0.007 | 0.004 | 0.001 | 0.001 | 0.001 | 340 | 7.06 |
| 19.4 | 0.111 | 0.001 | 0.010 | 0.006 | 0.002 | 0.001 | 0.000 | 0.000 | 0.000 | 204 | 4.35 |
| 19.6 | 0.093 | 0.001 | 0.011 | 0.005 | 0.001 | 0.001 | 0.000 | 0.000 | 0.000 | 160 | 3.5 |
| 19.8 | 0.158 | 0.002 | 0.023 | 0.006 | 0.002 | 0.001 | 0.001 | 0.000 | 0.000 | 170 | 3.79 |
| 20.0 | 0.164 | 0.002 | 0.026 | 0.004 | 0.002 | 0.001 | 0.001 | 0.000 | 0.000 | 159 | 3.59 |
| 20.2 | 0.076 | 0.001 | 0.013 | 0.001 | 0.001 | 0.000 | 0.000 | 0.000 | 0.000 | 102 | 2.33 |
| 20.4 | 0.011 | 0.000 | 0.002 | 0.000 | 0.000 | 0.000 | 0.000 | 0.000 | 0.000 | 41.9 | 0.958 |
| 20.6 | 0.000 | 0.000 | 0.000 | 0.000 | 0.000 | 0.000 | 0.000 | 0.000 | 0.000 | 10.4 | 0.24 |

The peaks at 1.5 keV are below. A peak's place in LAK is the energy that has the same share of the electrons above it.

| Phase | Binding energy (eV) | In LAK (eV) | Height (b/eV per atom) | Made of |
| --- | --- | --- | --- | --- |
| Mn3Hg2O8 | 6.0 ± <0.1 | 6.0 | 1730 | Hg d 94% |
| Mn3Hg2O8 | 18.6 ± 0.5 | 19.1 | 1020 | O s 93% |

### HgO, a competing phase

In r²SCAN, on a 8×5×4 mesh, the highest filled level is at 3.6935 eV. The settings and the last cycles are below, and then, as a sample of VASP's projections, those of the highest filled band at the first k-point. The atoms are 4 O, 4 Hg, in that order.

```
ENCUT = 500
ISMEAR = 0
SIGMA = 0.03
METAGGA = R2SCAN
LORBIT = 1
RWIGS = 0.85 1.32

       N       E                     dE             d eps       ncg     rms          rms(c)
DAV:   5    -0.224379388053E+03    0.23816E-04   -0.22170E-04  7848   0.204E-01    0.584E-02
DAV:   6    -0.224379393899E+03   -0.58458E-05   -0.37068E-05  4960   0.626E-02
   1 F= -.22437939E+03 E0= -.22437939E+03  d E =-.148390E-18

band    52 # energy    2.90431332 # occ.  2.00000000
ion      s     py     pz     px    dxy    dyz    dz2    dxz  x2-y2  fy3x2   fxyz   fyz2    fz3   fxz2   fzx2    fx3    tot
    1  0.000  0.130  0.000  0.000  0.000  0.000  0.000  0.000  0.000  0.000  0.000  0.000  0.000  0.000  0.000  0.000  0.130
    2  0.000  0.130  0.000  0.000  0.000  0.000  0.000  0.000  0.000  0.000  0.000  0.000  0.000  0.000  0.000  0.000  0.130
    3  0.000  0.130  0.000  0.000  0.000  0.000  0.000  0.000  0.000  0.000  0.000  0.000  0.000  0.000  0.000  0.000  0.130
    4  0.000  0.130  0.000  0.000  0.000  0.000  0.000  0.000  0.000  0.000  0.000  0.000  0.000  0.000  0.000  0.000  0.130
    5  0.000  0.004  0.000  0.000  0.036  0.015  0.000  0.000  0.000  0.000  0.000  0.000  0.000  0.000  0.000  0.000  0.055
    6  0.000  0.004  0.000  0.000  0.036  0.015  0.000  0.000  0.000  0.000  0.000  0.000  0.000  0.000  0.000  0.000  0.055
    7  0.000  0.004  0.000  0.000  0.036  0.015  0.000  0.000  0.000  0.000  0.000  0.000  0.000  0.000  0.000  0.000  0.055
    8  0.000  0.004  0.000  0.000  0.036  0.015  0.000  0.000  0.000  0.000  0.000  0.000  0.000  0.000  0.000  0.000  0.055
tot    0.000  0.534  0.000  0.000  0.144  0.058  0.000  0.000  0.000  0.001  0.000  0.000  0.000  0.000  0.000  0.000  0.738
```

In LAK, on a 8×5×4 mesh, the highest filled level is at 3.9031 eV. The settings and the last cycles are below, and then, as a sample of VASP's projections, those of the highest filled band at the first k-point. The atoms are 4 O, 4 Hg, in that order.

```
ENCUT = 500
ISMEAR = 0
SIGMA = 0.03
METAGGA = LAK
LORBIT = 1
RWIGS = 0.85 1.32

       N       E                     dE             d eps       ncg     rms          rms(c)
DAV:  10     0.210529089530E+03    0.95761E-05   -0.37034E-06  3056   0.215E-02    0.102E-02
DAV:  11     0.210529089947E+03    0.41716E-06   -0.11849E-06  2980   0.122E-02
   1 F= 0.21052909E+03 E0= 0.21052909E+03  d E =-.417402E-69

band    52 # energy    3.11726782 # occ.  2.00000000
ion      s     py     pz     px    dxy    dyz    dz2    dxz  x2-y2  fy3x2   fxyz   fyz2    fz3   fxz2   fzx2    fx3    tot
    1  0.000  0.131  0.000  0.000  0.000  0.000  0.000  0.000  0.000  0.000  0.000  0.000  0.000  0.000  0.000  0.000  0.131
    2  0.000  0.131  0.000  0.000  0.000  0.000  0.000  0.000  0.000  0.000  0.000  0.000  0.000  0.000  0.000  0.000  0.131
    3  0.000  0.131  0.000  0.000  0.000  0.000  0.000  0.000  0.000  0.000  0.000  0.000  0.000  0.000  0.000  0.000  0.131
    4  0.000  0.131  0.000  0.000  0.000  0.000  0.000  0.000  0.000  0.000  0.000  0.000  0.000  0.000  0.000  0.000  0.131
    5  0.000  0.004  0.000  0.000  0.035  0.014  0.000  0.000  0.000  0.000  0.000  0.000  0.000  0.000  0.000  0.000  0.052
    6  0.000  0.004  0.000  0.000  0.035  0.014  0.000  0.000  0.000  0.000  0.000  0.000  0.000  0.000  0.000  0.000  0.052
    7  0.000  0.004  0.000  0.000  0.035  0.014  0.000  0.000  0.000  0.000  0.000  0.000  0.000  0.000  0.000  0.000  0.052
    8  0.000  0.004  0.000  0.000  0.035  0.014  0.000  0.000  0.000  0.000  0.000  0.000  0.000  0.000  0.000  0.000  0.052
tot    0.000  0.540  0.000  0.000  0.138  0.056  0.000  0.000  0.000  0.001  0.000  0.000  0.000  0.000  0.000  0.000  0.735
```

The filled states of r²SCAN, per eV and atom, summed from VASP's projections with a Gaussian of standard deviation 0.15 eV, and the two spectra in barns per eV and atom, are below. Rows with next to no filled states are left out.

| Binding energy (eV) | O s | O p | Hg s | Hg p | Hg d | Hg f | At 1.5 keV | At 6 keV |
| --- | --- | --- | --- | --- | --- | --- | --- | --- |
| -0.4 | 0.000 | 0.001 | 0.000 | 0.000 | 0.000 | 0.000 | 21 | 0.783 |
| -0.2 | 0.000 | 0.029 | 0.001 | 0.000 | 0.010 | 0.000 | 78.1 | 2.92 |
| 0.0 | 0.000 | 0.148 | 0.008 | 0.001 | 0.049 | 0.000 | 189 | 7.12 |
| 0.2 | 0.001 | 0.288 | 0.018 | 0.003 | 0.093 | 0.001 | 332 | 12.6 |
| 0.4 | 0.002 | 0.434 | 0.030 | 0.006 | 0.135 | 0.003 | 459 | 17.6 |
| 0.6 | 0.003 | 0.515 | 0.040 | 0.009 | 0.158 | 0.004 | 519 | 20.1 |
| 0.8 | 0.003 | 0.419 | 0.040 | 0.010 | 0.135 | 0.004 | 494 | 19.4 |
| 1.0 | 0.003 | 0.310 | 0.037 | 0.011 | 0.104 | 0.003 | 438 | 17.5 |
| 1.2 | 0.004 | 0.286 | 0.038 | 0.014 | 0.095 | 0.003 | 425 | 17.1 |
| 1.4 | 0.006 | 0.367 | 0.034 | 0.022 | 0.112 | 0.005 | 475 | 19 |
| 1.6 | 0.008 | 0.535 | 0.027 | 0.036 | 0.150 | 0.008 | 545 | 21.6 |
| 1.8 | 0.008 | 0.584 | 0.028 | 0.042 | 0.159 | 0.009 | 559 | 22.2 |
| 2.0 | 0.006 | 0.439 | 0.027 | 0.032 | 0.115 | 0.008 | 515 | 20.7 |
| 2.2 | 0.005 | 0.353 | 0.037 | 0.029 | 0.115 | 0.006 | 479 | 19.7 |
| 2.4 | 0.005 | 0.275 | 0.047 | 0.025 | 0.120 | 0.005 | 474 | 19.9 |
| 2.6 | 0.004 | 0.183 | 0.052 | 0.016 | 0.108 | 0.003 | 515 | 21.9 |
| 2.8 | 0.006 | 0.189 | 0.082 | 0.015 | 0.158 | 0.003 | 635 | 27.2 |
| 3.0 | 0.009 | 0.204 | 0.110 | 0.015 | 0.218 | 0.003 | 793 | 33.9 |
| 3.2 | 0.011 | 0.224 | 0.121 | 0.019 | 0.247 | 0.004 | 904 | 38.7 |
| 3.4 | 0.012 | 0.259 | 0.130 | 0.025 | 0.262 | 0.005 | 907 | 38.9 |
| 3.6 | 0.012 | 0.230 | 0.120 | 0.023 | 0.218 | 0.005 | 747 | 32.2 |
| 3.8 | 0.008 | 0.112 | 0.066 | 0.011 | 0.105 | 0.003 | 460 | 20 |
| 4.0 | 0.002 | 0.023 | 0.015 | 0.002 | 0.022 | 0.001 | 200 | 8.7 |
| 4.2 | 0.000 | 0.001 | 0.001 | 0.000 | 0.002 | 0.000 | 90.5 | 3.74 |
| 4.4 | 0.001 | 0.001 | 0.000 | 0.000 | 0.013 | 0.000 | 218 | 8.25 |
| 4.6 | 0.004 | 0.004 | 0.000 | 0.000 | 0.090 | 0.000 | 913 | 34.4 |
| 4.8 | 0.007 | 0.009 | 0.001 | 0.000 | 0.458 | 0.000 | 2860 | 108 |
| 5.0 | 0.011 | 0.022 | 0.003 | 0.002 | 2.066 | 0.000 | 5940 | 224 |
| 5.2 | 0.013 | 0.039 | 0.004 | 0.003 | 3.362 | 0.001 | 8110 | 306 |
| 5.4 | 0.008 | 0.055 | 0.005 | 0.005 | 2.623 | 0.001 | 7920 | 299 |
| 5.6 | 0.005 | 0.083 | 0.008 | 0.009 | 1.876 | 0.001 | 6650 | 251 |
| 5.8 | 0.005 | 0.123 | 0.014 | 0.012 | 1.866 | 0.001 | 5570 | 210 |
| 6.0 | 0.004 | 0.122 | 0.012 | 0.010 | 1.495 | 0.001 | 4530 | 171 |
| 6.2 | 0.002 | 0.100 | 0.007 | 0.007 | 0.902 | 0.001 | 3580 | 135 |
| 6.4 | 0.003 | 0.131 | 0.009 | 0.006 | 0.980 | 0.001 | 3190 | 121 |
| 6.6 | 0.012 | 0.198 | 0.016 | 0.007 | 1.042 | 0.001 | 3080 | 116 |
| 6.8 | 0.022 | 0.254 | 0.025 | 0.009 | 0.979 | 0.001 | 2620 | 98.7 |
| 7.0 | 0.011 | 0.125 | 0.015 | 0.004 | 0.467 | 0.001 | 1750 | 66.1 |
| 7.2 | 0.003 | 0.052 | 0.007 | 0.001 | 0.155 | 0.000 | 1110 | 42 |
| 7.4 | 0.004 | 0.145 | 0.021 | 0.003 | 0.350 | 0.001 | 984 | 37.5 |
| 7.6 | 0.003 | 0.150 | 0.023 | 0.002 | 0.358 | 0.000 | 922 | 35.2 |
| 7.8 | 0.000 | 0.082 | 0.015 | 0.000 | 0.192 | 0.000 | 629 | 24 |
| 8.0 | 0.000 | 0.021 | 0.005 | 0.000 | 0.048 | 0.000 | 288 | 11 |
| 8.2 | 0.000 | 0.002 | 0.000 | 0.000 | 0.003 | 0.000 | 85.1 | 3.27 |
| 17.4 | 0.000 | 0.000 | 0.000 | 0.000 | 0.000 | 0.000 | 34.2 | 0.756 |
| 17.6 | 0.027 | 0.000 | 0.000 | 0.001 | 0.000 | 0.000 | 158 | 3.52 |
| 17.8 | 0.302 | 0.001 | 0.001 | 0.011 | 0.003 | 0.003 | 431 | 9.66 |
| 18.0 | 0.766 | 0.004 | 0.005 | 0.026 | 0.013 | 0.008 | 744 | 16.9 |
| 18.2 | 0.768 | 0.005 | 0.012 | 0.019 | 0.029 | 0.006 | 925 | 21.5 |
| 18.4 | 0.783 | 0.006 | 0.022 | 0.010 | 0.050 | 0.003 | 922 | 21.9 |
| 18.6 | 0.621 | 0.005 | 0.023 | 0.004 | 0.047 | 0.001 | 723 | 17.5 |
| 18.8 | 0.219 | 0.002 | 0.010 | 0.001 | 0.016 | 0.000 | 401 | 9.79 |
| 19.0 | 0.029 | 0.000 | 0.002 | 0.000 | 0.002 | 0.000 | 145 | 3.57 |
| 19.2 | 0.001 | 0.000 | 0.000 | 0.000 | 0.000 | 0.000 | 33.1 | 0.814 |

The peaks at 1.5 keV are below. A peak's place in LAK is the energy that has the same share of the electrons above it.

| Phase | Binding energy (eV) | In LAK (eV) | Height (b/eV per atom) | Made of |
| --- | --- | --- | --- | --- |
| HgO | 3.3 ± <0.1 | 3.3 | 923 | Hg d 81%, Hg s 13% |
| HgO | 5.3 ± 0.1 | 5.4 | 8280 | Hg d 100% |
| HgO | 18.3 ± 0.4 | 18.7 | 947 | O s 85%, Hg d 12% |

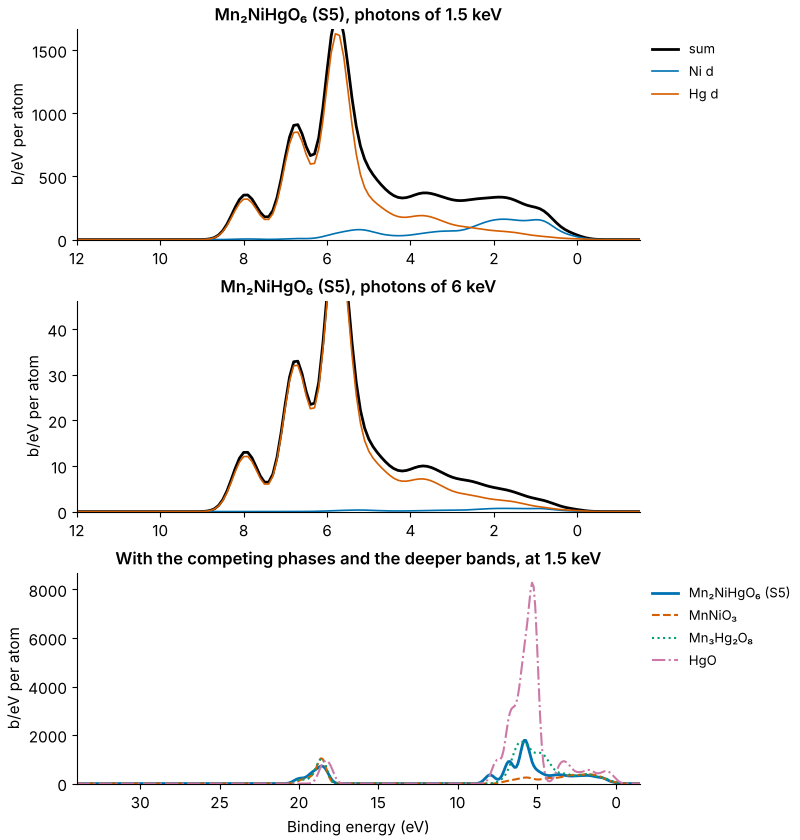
The valence photoemission of Mn2NiHgO6 (S5) in r²SCAN+U without spin–orbit coupling, by orbital at two photon energies, and beside its competing phases. Each crystal's energies are counted from its own valence top, or Fermi level if it has no gap, and lines are drawn 0.6 eV wide. The first two panels are scaled to the upper band, so a deeper peak may run off them.


Each is the whole time from the start to the converged result. Like runs can differ several times over from one machine to another.

```
```

